# Simulated properties of Zr2Si3Se9O, polymorph S1 (part 1 of 2)

The nominal charges in Zr2Si3Se9O are Zr +4, Si +4, Se -2 and O -2. A structure search gave the polymorphs and their orderings their names. “The learned potential” is the interatomic potential of that search. PET-MAD and PET-OMat are open learned potentials, and are named wherever they're used. Our DFT code, like VASP, is a plane-wave DFT code. These logs supplement a report on the compound, whose other calculations supply the inputs that aren't derived here.

S1, an ordered state, as relaxed in r²SCAN+rVV10 with no U, in fractional coordinates:
Cm; a 30.055, b 3.583, c 21.730, α 90.0, β 91.4, γ 90.0
Zr 2a 0.564 0.000 0.923
Zr 2a 0.524 0.500 0.086
Zr 2a 0.873 0.000 0.512
Zr 2a 0.835 0.500 0.677
Zr 2a 0.765 0.000 0.198
Zr 2a 0.694 0.500 0.338
Si 2a 0.739 0.500 0.028
Si 2a 0.608 0.500 0.761
Si 2a 0.543 0.000 0.217
Si 2a 0.504 0.500 0.772
Si 2a 0.990 0.500 0.453
Si 2a 0.770 0.000 0.772
Si 2a 0.915 0.500 0.350
Si 2a 0.841 0.500 0.060
Si 2a 0.685 0.000 0.473
Se 2a 0.713 0.500 0.126
Se 2a 0.641 0.000 0.714
Se 2a 0.620 0.500 0.865
Se 2a 0.739 0.500 0.822
Se 2a 0.588 0.000 0.136
Se 2a 0.978 0.500 0.161
Se 2a 0.594 0.500 0.005
Se 2a 0.993 0.500 0.006
Se 2a 0.710 0.000 0.974
Se 2a 0.500 0.500 0.876
Se 2a 0.537 0.500 0.460
Se 2a 0.944 0.500 0.534
Se 2a 0.678 0.500 0.539
Se 2a 0.846 0.000 0.777
Se 2a 0.763 0.000 0.668
Se 2a 0.892 0.000 0.637
Se 2a 0.814 0.500 0.550
Se 2a 0.966 0.500 0.731
Se 2a 0.858 0.500 0.417
Se 2a 0.883 0.000 0.031
Se 2a 0.831 0.500 0.164
Se 2a 0.552 0.500 0.284
Se 2a 0.745 0.000 0.413
Se 2a 0.634 0.000 0.393
Se 2a 0.778 0.500 0.287
Se 2a 0.680 0.000 0.250
Se 2a 0.909 0.000 0.284
O 2a 0.793 0.500 0.025
O 2a 0.555 0.500 0.746
O 2a 0.963 0.500 0.386
Zr has 7 Se at 2.64–2.85 Å; Si has 4 Se/O at 1.62–2.31 Å.
By those neighbours, the Zr polyhedra share edges and faces with one another and form chains; the Si polyhedra share corners with one another and form chains. All the bonds between cations and anions together form chains.

A calculation below may use another cell or other axes, or relax the structure again.

## Elastic constants of Zr2Si3Se9O, polymorph S1

The elastic tensor says how hard the crystal is to deform in each way, and so whether it is mechanically stable, how stiff a polycrystal or a film of it would be, and how fast sound travels in it. It is found here by straining the cell a little, relaxing the atoms and reading the stress.

### The set-up

The calculations are in VASP, with the projector augmented-wave method, plane waves up to 600 eV and r²SCAN+rVV10. The cell has 45 atoms, and its k-mesh is 5×2×1, centred on Γ. There is no spin polarisation or spin–orbit coupling. Every distorted cell keeps that mesh and the same Fourier grids, of which the finer is 54×240×320, so that the errors of the grids cancel between cells. VASP calculates one fixed geometry at a time, which is called a point, and a quasi-Newton optimiser outside it moves the atoms between points, with a first guess at the curvatures that it corrects as it goes. The first point of a run starts from rough orbitals in PBE.

These settings move the minimum a little, so the cell was relaxed again, from where an earlier relaxation had ended, and then the atoms alone. The points' volumes were 1169.61, 1190.30, 1167.45, 1170.84, 1169.22, 1169.22, 1169.22, 1169.22, 1169.22, 1169.22, 1169.22, 1169.22 and 1169.22 Å³. A soft crystal's stress depends strongly on where its atoms sit, so the limit on forces is 3 meV/Å, or 6 after eight points. VASP's input for the last of these points was:

```
ENCUT = 600
PREC = Normal
LASPH = True
GGA_COMPAT = False
LMAXMIX = 6
LREAL = False
ISIF = 2
ALGO = Normal
EDIFF = 2.25e-06
NELM = 100
NELMIN = 14
NBANDS = 185
ISMEAR = 0
SIGMA = 0.03
NGXF = 54
NGYF = 240
NGZF = 320
NGX = 24
NGY = 96
NGZ = 144
AMIX = 0.4
AMIX_MAG = 0.6
BMIX_MAG = 0.3
AMIN = 0.1
METAGGA = R2SCAN
LUSE_VDW = True
IVDW_NL = 2
BPARAM = 11.95
CPARAM = 0.0093
```

At the first point the electrons settled in these cycles, whose columns are the step, the energy in eV, its change, the change of the band energy, the number of evaluations, and the residuals of the orbitals and of the density:

```
DAV:   1    -0.675082340888E+03   -0.67508E+03   -0.13196E+01  2904   0.116E+01    0.571E+00
DAV:   2    -0.674656570018E+03    0.42577E+00   -0.95036E-01  3152   0.396E+00    0.353E+00
DAV:   3    -0.674664891688E+03   -0.83217E-02   -0.60264E-01  3128   0.198E+00    0.129E+00
DAV:   4    -0.674659943981E+03    0.49477E-02   -0.77454E-02  3376   0.118E+00    0.373E-01
DAV:   5    -0.674660250316E+03   -0.30633E-03   -0.19436E-02  3184   0.377E-01    0.148E-01
DAV:   6    -0.674659987758E+03    0.26256E-03   -0.23144E-03  3368   0.193E-01    0.753E-02
DAV:   7    -0.674659986122E+03    0.16360E-05   -0.11679E-03  3376   0.122E-01    0.413E-02
DAV:   8    -0.674659972613E+03    0.13508E-04   -0.21080E-04  3272   0.713E-02    0.166E-02
DAV:   9    -0.674659987389E+03   -0.14775E-04   -0.10531E-04  3192   0.255E-02    0.130E-02
DAV:  10    -0.674659993208E+03   -0.58192E-05   -0.18800E-05  2896   0.217E-02    0.498E-03
DAV:  11    -0.674660001018E+03   -0.78103E-05   -0.13649E-05  2576   0.944E-03    0.318E-03
DAV:  12    -0.674660002188E+03   -0.11698E-05   -0.14884E-06  1736   0.591E-03
```

For each point the next listing has VASP's last cycle, its energy in eV and its stress, and then the largest force. The stress is in kbar, in the order xx, yy, zz, xy, yz, zx, and is positive in compression. Below, stresses are multiplied by −0.1, to be in GPa and positive in tension, and are put in the order xx, yy, zz, yz, xz, xy.

```
point 1
DAV:  12    -0.674660002188E+03   -0.11698E-05   -0.14884E-06  1736   0.591E-03
   1 F= -.67466000E+03 E0= -.67466000E+03  d E =-.613768E-16
  in kB      -0.73588    -4.25825    -0.35796     0.00000     0.00000    -0.13504
  largest force 35.7 meV/Å
point 2
DAV:  14    -0.674637562583E+03   -0.24618E-06   -0.77202E-07  1608   0.459E-03
   1 F= -.67463756E+03 E0= -.67463756E+03  d E =-.131284E-12
  in kB      -3.36258    -6.59268    -2.56436     0.00000     0.00000    -0.34203
  largest force 178.5 meV/Å
point 3
DAV:  14    -0.674663620369E+03   -0.10216E-05   -0.90800E-07  1592   0.492E-03
   1 F= -.67466362E+03 E0= -.67466362E+03  d E =-.497548E-39
  in kB      -1.06166    -0.06199    -1.01805     0.00000     0.00000    -0.10703
  largest force 45.4 meV/Å
point 4
DAV:   9    -0.674664191095E+03    0.15296E-05   -0.19474E-06  1680   0.605E-03
   1 F= -.67466419E+03 E0= -.67466419E+03  d E =-.777680E-40
  in kB      -1.49533    -1.14005    -1.67601    -0.00000     0.00000     0.08003
  largest force 34.8 meV/Å
point 5
DAV:   9    -0.674664558303E+03   -0.22324E-05   -0.12059E-06  1536   0.676E-03
   1 F= -.67466456E+03 E0= -.67466456E+03  d E =-.818415E-40
  in kB      -1.06449    -1.30335    -1.05790     0.00000     0.00000    -0.00070
  largest force 3.9 meV/Å
point 6
DAV:   5    -0.674664558935E+03   -0.59568E-07   -0.16646E-07  1296   0.215E-03
   1 F= -.67466456E+03 E0= -.67466456E+03  d E =-.631895E-39
  in kB      -1.06579    -1.30489    -1.05708     0.00000     0.00000    -0.00017
  largest force 4.2 meV/Å
point 7
DAV:   7    -0.674664620897E+03    0.34805E-06   -0.61900E-06  1984   0.669E-03
   1 F= -.67466462E+03 E0= -.67466462E+03  d E =-.206266E-11
  in kB      -1.13302    -1.36247    -1.17057     0.00000     0.00000    -0.02308
  largest force 2.8 meV/Å
point 8
DAV:   9    -0.674664180025E+03    0.43919E-06   -0.10837E-05  2368   0.126E-02
   1 F= -.67466418E+03 E0= -.67466418E+03  d E =-.530280E-40
  in kB      -1.39110    -1.60780    -1.66783     0.00000     0.00000    -0.14772
  largest force 22.6 meV/Å
point 9
DAV:   9    -0.674664693338E+03    0.11080E-06   -0.32210E-06  1904   0.723E-03
   1 F= -.67466469E+03 E0= -.67466469E+03  d E =-.270679E-40
  in kB      -1.16915    -1.39639    -1.23826     0.00000     0.00000    -0.04852
  largest force 3.5 meV/Å
point 10
DAV:  14    -0.674664701233E+03    0.17644E-08   -0.26011E-08  1272   0.917E-04
   1 F= -.67466470E+03 E0= -.67466470E+03  d E =-.500024E-38
  in kB      -1.16599    -1.38149    -1.17914     0.00000     0.00000    -0.06278
  largest force 6.5 meV/Å
point 11
DAV:  14    -0.674664715299E+03   -0.24156E-08   -0.28655E-08  1248   0.984E-04
   1 F= -.67466472E+03 E0= -.67466472E+03  d E =-.158371E-36
  in kB      -1.16113    -1.36816    -1.15070     0.00000     0.00000    -0.06931
  largest force 3.3 meV/Å
point 12
DAV:  14    -0.674664722052E+03   -0.18554E-08   -0.18868E-08  1200   0.808E-04
   1 F= -.67466472E+03 E0= -.67466472E+03  d E =-.751268E-36
  in kB      -1.12950    -1.36065    -1.15150     0.00000     0.00000    -0.05799
  largest force 0.7 meV/Å
point 13
DAV:  14    -0.674664722058E+03    0.50932E-10   -0.29241E-10  1176   0.942E-05
   1 F= -.67466472E+03 E0= -.67466472E+03  d E =-.240549E-35
  in kB      -1.12950    -1.36072    -1.15155     0.00000     0.00000    -0.05797
  largest force 0.7 meV/Å
```

The last point's cell, and its atoms' positions in Å and forces in eV/Å, follow. The atoms are in the order 3 O, 9 Si, 27 Se and 6 Zr.

```
  volume of cell :     1169.22
      direct lattice vectors                 reciprocal lattice vectors
     0.000000000 -3.574355367  0.000000000     0.033244514 -0.279770727  0.000837154
    15.040177689  1.787177683 -0.004067351     0.066489029  0.000000000  0.001674308
    -0.547690714 -0.000000000 21.749542293     0.000012434  0.000000000  0.045978292

 POSITION                                       TOTAL-FORCE (eV/Angst)
 -----------------------------------------------------------------------------------
      8.77880     -0.00000      0.53003        -0.000178     -0.000000      0.000322
      1.27694     -0.00000     16.22765         0.000651     -0.000000      0.000158
     13.70957     -0.00000      8.40105        -0.000317      0.000000     -0.000105
      7.15068     -0.00000      0.61025        -0.000262      0.000000     -0.000251
      2.86725     -0.00000     16.55144        -0.000076      0.000000     -0.000221
      1.14239     -1.78718      4.71877         0.000042     -0.000000      0.000064
     -0.25921     -0.00000     16.76643        -0.000118     -0.000000      0.000115
     14.47472     -0.00000      9.84338         0.000024     -0.000000      0.000099
      7.73471     -1.78718     16.81041        -0.000255     -0.000000      0.000205
     12.28665      0.00000      7.60950        -0.000003     -0.000000      0.000184
     10.20876      0.00000      1.30377         0.000272      0.000000     -0.000181
      5.29088     -1.78718     10.27637        -0.000125     -0.000000      0.000152
      6.33771     -0.00000      2.73173         0.000012      0.000000     -0.000089
      3.89627     -1.78718     15.54696         0.000035     -0.000000      0.000329
      3.15251      0.00000     18.81301         0.000005      0.000000     -0.000078
      6.77147     -0.00000     17.90259         0.000436      0.000000     -0.000085
      2.55818     -1.78718      2.95721        -0.000041      0.000000     -0.000096
     14.26064     -0.00000      3.47892         0.000219      0.000000     -0.000085
      2.82010      0.00000      0.10438        -0.000268      0.000000     -0.000346
     14.82895      0.00000      0.09474         0.000274     -0.000000      0.000150
      5.76438     -1.78718     21.19113         0.000267     -0.000000      0.000224
     -0.46033     -0.00000     19.02356         0.000180     -0.000000      0.000064
      0.86654     -0.00000     10.00799        -0.000069      0.000000     -0.000265
     13.06608     -0.00000     11.61070        -0.000109      0.000000     -0.000365
      5.05949      0.00000     11.72114         0.000333      0.000000     -0.000357
     10.00641     -1.78718     16.90085        -0.000015      0.000000     -0.000194
      7.55513     -1.78718     14.54435         0.000054     -0.000000      0.000125
     11.46444     -1.78718     13.86548        -0.000435     -0.000000      0.000118
      9.14460      0.00000     11.98730         0.000391      0.000000     -0.000218
     13.65941     -0.00000     15.86637         0.000225     -0.000000      0.000019
     10.53909     -0.00000      9.06824        -0.000222      0.000000     -0.000017
     11.50176     -1.78718      0.65844        -0.000137     -0.000000      0.000206
      9.86793      0.00000      3.55268        -0.000305     -0.000000      0.000134
      1.35009     -0.00000      6.16931        -0.000003      0.000000     -0.000277
      7.14981     -1.78718      8.98230        -0.000323      0.000000     -0.000194
      3.82180     -1.78718      8.52850         0.000177     -0.000000     -0.000015
      8.19135     -0.00000      6.23230        -0.000210      0.000000     -0.000424
      5.28197     -1.78718      5.43343         0.000058     -0.000000      0.000493
     12.14020     -1.78718      6.17880        -0.000231     -0.000000      0.000073
      1.42007     -1.78718     20.08044        -0.000058      0.000000     -0.000117
      0.65811     -0.00000      1.85085        -0.000393     -0.000000      0.000111
     10.94483     -1.78718     11.15371         0.000367      0.000000     -0.000028
      9.73581      0.00000     14.73986        -0.000081     -0.000000      0.000178
      7.84870     -1.78718      4.29307         0.000516     -0.000000      0.000244
      5.64952     -0.00000      7.35532        -0.000303     -0.000000      0.000239
 -----------------------------------------------------------------------------------
    total drift:                               -0.004318     -0.000224     -0.021504
```

This is the unstrained structure of polymorph S1. Reduced by its symmetry, with the conventional cell in Å and degrees and one atom of each site, it is:

```
Cm; a 30.080, b 3.574, c 21.756, α 90.0, β 91.5, γ 90.0
Zr 2a 0.064 0.500 0.923
Zr 2a 0.023 0.000 0.085
Zr 2a 0.373 0.500 0.513
Zr 2a 0.336 0.000 0.678
Zr 2a 0.265 0.500 0.197
Zr 2a 0.194 0.000 0.338
Si 2a 0.238 0.000 0.028
Si 2a 0.109 0.000 0.761
Si 2a 0.042 0.500 0.217
Si 2a 0.005 0.000 0.771
Si 2a 0.489 0.000 0.453
Si 2a 0.271 0.500 0.773
Si 2a 0.415 0.000 0.350
Si 2a 0.340 0.000 0.060
Si 2a 0.184 0.500 0.473
Se 2a 0.213 0.000 0.126
Se 2a 0.143 0.500 0.715
Se 2a 0.121 0.000 0.865
Se 2a 0.240 0.000 0.823
Se 2a 0.088 0.500 0.136
Se 2a 0.477 0.000 0.160
Se 2a 0.094 0.000 0.005
Se 2a 0.493 0.000 0.005
Se 2a 0.209 0.500 0.974
Se 2a 0.001 0.000 0.875
Se 2a 0.037 0.000 0.460
Se 2a 0.444 0.000 0.534
Se 2a 0.178 0.000 0.539
Se 2a 0.347 0.500 0.777
Se 2a 0.263 0.500 0.669
Se 2a 0.393 0.500 0.638
Se 2a 0.314 0.000 0.551
Se 2a 0.467 0.000 0.730
Se 2a 0.358 0.000 0.417
Se 2a 0.383 0.500 0.030
Se 2a 0.331 0.000 0.163
Se 2a 0.050 0.000 0.284
Se 2a 0.245 0.500 0.413
Se 2a 0.134 0.500 0.392
Se 2a 0.278 0.000 0.287
Se 2a 0.180 0.500 0.250
Se 2a 0.409 0.500 0.284
O 2a 0.292 0.000 0.024
O 2a 0.056 0.000 0.746
O 2a 0.463 0.000 0.386
Zr has 7 Se at 2.64–2.84 Å; Si has 4 Se/O at 1.62–2.31 Å.
```

Tensors and directions refer to the frame that has x along a and y along b. In it the conventional cell's vectors, in Å, are:

```
a = 30.0804 0.0000 -0.0081
b = 0.0000 3.5744 0.0000
c = -0.5477 0.0000 21.7495
```

### The strained cells

Hooke's law in Voigt's notation is σ = C ε, where the indices 1 to 6 stand for xx, yy, zz, yz, xz and xy, and a shear is the engineering strain, twice the tensor's entry. The symmetry of this cell leaves 13 independent constants. Each strain gives six stresses, and 4 strains fix them all. Each is taken with both signs, and half the difference of the two stresses is used, which cancels the stress at rest and the term of second order. In each run the first point has the atoms carried along by the strain, and the later ones relax them at a fixed cell. The last geometry is calculated again, from its own orbitals, since the stress settles later than the energy. The forces' change between such repeats is their noise, and can take them a little over the limit.

Strain 1 is ε₁ = 1%.

```
point 1
DAV:  12    -0.674611292105E+03   -0.11965E-05   -0.18085E-06  1752   0.711E-03
   1 F= -.67461129E+03 E0= -.67461129E+03  d E =-.463928E-11
  in kB     -15.63942    -4.33161    -5.23181    -0.00000    -0.00000    -0.01152
  largest force 439.6 meV/Å
point 2
DAV:  10    -0.674656872845E+03   -0.35677E-06   -0.83227E-06  2288   0.861E-03
   1 F= -.67465687E+03 E0= -.67465687E+03  d E =-.833589E-43
  in kB      -2.29839    -1.85017    -1.87687     0.00000    -0.00000     0.08271
  largest force 23.2 meV/Å
point 3
DAV:   7    -0.674657325553E+03    0.13873E-05   -0.22137E-05  2728   0.108E-02
   1 F= -.67465733E+03 E0= -.67465733E+03  d E =-.536345E-12
  in kB      -3.11292    -2.10310    -2.24696     0.00000    -0.00000     0.14099
  largest force 21.9 meV/Å
point 4
DAV:   8    -0.674657371161E+03    0.51808E-06   -0.40982E-06  1920   0.657E-03
   1 F= -.67465737E+03 E0= -.67465737E+03  d E =-.188570E-41
  in kB      -3.35274    -2.13874    -2.19016     0.00000    -0.00000     0.16870
  largest force 8.0 meV/Å
point 5
DAV:  14    -0.674657452446E+03   -0.12333E-08   -0.21332E-08  1296   0.833E-04
   1 F= -.67465745E+03 E0= -.67465745E+03  d E =-.207717E-39
  in kB      -3.16816    -2.09513    -2.15412     0.00000    -0.00000     0.12722
  largest force 5.1 meV/Å
point 6
DAV:  14    -0.674657467910E+03   -0.77998E-08   -0.27454E-08  1296   0.103E-03
   1 F= -.67465747E+03 E0= -.67465747E+03  d E =-.567055E-38
  in kB      -3.05434    -2.07673    -2.16594     0.00000    -0.00000     0.13104
  largest force 1.8 meV/Å
point 7
DAV:  14    -0.674657467915E+03   -0.29104E-10   -0.63439E-10  1288   0.131E-04
   1 F= -.67465747E+03 E0= -.67465747E+03  d E =-.779122E-37
  in kB      -3.05442    -2.07683    -2.16603     0.00000    -0.00000     0.13105
  largest force 1.8 meV/Å
```

The last point's cell, positions and forces are:

```
  volume of cell :     1180.92
      direct lattice vectors                 reciprocal lattice vectors
    -0.000000000 -3.574355400 -0.000000000     0.032915361 -0.279770725  0.000837154
    15.190579500  1.787177700 -0.004067400     0.065830722 -0.000000000  0.001674308
    -0.553167600  0.000000000 21.749542300     0.000012311 -0.000000000  0.045978292

 POSITION                                       TOTAL-FORCE (eV/Angst)
 -----------------------------------------------------------------------------------
      8.85714      0.00000      0.54070         0.000435     -0.000000     -0.000027
      1.30870      0.00000     16.21956        -0.000484     -0.000000     -0.001163
     13.81830      0.00000      8.40594         0.000188     -0.000000     -0.000066
      7.22844      0.00000      0.61688        -0.001613      0.000000      0.000811
      2.89861      0.00000     16.54727         0.001642      0.000000      0.000409
      1.16252     -1.78718      4.71583         0.000576     -0.000000     -0.000076
     -0.22988     -0.00000     16.75284        -0.000372      0.000000      0.000831
     14.58748      0.00000      9.84592         0.000677     -0.000000     -0.000715
      7.80567     -1.78718     16.79592         0.000054      0.000000      0.000208
     12.39688      0.00000      7.61187        -0.000225     -0.000000     -0.000249
     10.28656      0.00000      1.31650         0.000627      0.000000      0.000500
      5.35214     -1.78718     10.28003        -0.001153      0.000000      0.000068
      6.41030     -0.00000      2.73708        -0.001155     -0.000000     -0.000344
      3.93249     -1.78718     15.54680         0.000393     -0.000000     -0.000040
      3.18236     -0.00000     18.80968         0.000810     -0.000000     -0.000726
      6.83399      0.00000     17.88143        -0.000729     -0.000000     -0.000681
      2.58373     -1.78718      2.95806         0.001512     -0.000000     -0.000446
     14.43450      0.00000      3.47107        -0.000655      0.000000      0.000590
      2.85008     -0.00000      0.09997         0.000758      0.000000     -0.000052
     15.00436      0.00000      0.08902        -0.000500     -0.000000     -0.000541
      5.83575     -1.78718     21.19734        -0.000042     -0.000000     -0.000113
     -0.43136      0.00000     19.01160        -0.001563     -0.000000     -0.000242
      0.83058      0.00000     10.00480         0.000824      0.000000      0.000020
     13.17879      0.00000     11.61562        -0.000188      0.000000      0.000595
      5.12588     -0.00000     11.72552        -0.000010      0.000000      0.000339
     10.07812     -1.78718     16.89762         0.000738      0.000000      0.000768
      7.64087     -1.78718     14.52913        -0.000929     -0.000000     -0.001120
     11.56471     -1.78718     13.87835         0.001083     -0.000000     -0.000956
      9.25091      0.00000     11.98265        -0.001153      0.000000      0.001164
     13.83554      0.00000     15.85539        -0.000887     -0.000000     -0.000451
     10.64818      0.00000      9.07136        -0.001552      0.000000     -0.000149
     11.58198     -1.78718      0.67504         0.000221      0.000000      0.000008
      9.93905      0.00000      3.56516         0.001287     -0.000000     -0.000227
      1.36600     -0.00000      6.16710        -0.000119     -0.000000     -0.000024
      7.21054     -1.78718      8.98509         0.001644      0.000000     -0.000082
      3.87814     -1.78718      8.53596        -0.000950      0.000000      0.000202
      8.25493      0.00000      6.24145        -0.000305     -0.000000      0.000034
      5.34507     -1.78718      5.43775        -0.001338     -0.000000     -0.000097
     12.25380     -1.78718      6.18037         0.000056     -0.000000     -0.000355
      1.44579     -1.78718     20.07458         0.000511      0.000000      0.000839
      0.68590      0.00000      1.84467        -0.000412      0.000000      0.000224
     11.05626     -1.78718     11.15886        -0.000033      0.000000      0.000544
      9.82425      0.00000     14.73497         0.001171      0.000000      0.000314
      7.91768     -1.78718      4.30141         0.000840      0.000000      0.000763
      5.70851      0.00000      7.36054         0.000319     -0.000000     -0.000288
 -----------------------------------------------------------------------------------
    total drift:                               -0.004802     -0.000183     -0.018243
```

Strain 1 reversed is ε₁ = −1%.

```
point 1
DAV:  12    -0.674608363219E+03   -0.14561E-05   -0.16558E-06  1760   0.582E-03
   1 F= -.67460836E+03 E0= -.67460836E+03  d E =-.354899E-18
  in kB      14.30921     1.87755     3.18247    -0.00000     0.00000    -0.14132
  largest force 485.8 meV/Å
point 2
DAV:   9    -0.674654774873E+03   -0.63491E-06   -0.11003E-05  2552   0.128E-02
   1 F= -.67465477E+03 E0= -.67465477E+03  d E =-.448965E-39
  in kB       1.06331    -0.65378    -0.13872    -0.00000     0.00000    -0.32549
  largest force 28.0 meV/Å
point 3
DAV:  10    -0.674654757675E+03   -0.36451E-06   -0.33167E-06  1848   0.602E-03
   1 F= -.67465476E+03 E0= -.67465476E+03  d E =-.949248E-39
  in kB       1.12300    -0.45743     0.08022    -0.00000     0.00000    -0.24292
  largest force 36.6 meV/Å
point 4
DAV:   8    -0.674655499249E+03    0.19275E-05   -0.11691E-05  2664   0.107E-02
   1 F= -.67465550E+03 E0= -.67465550E+03  d E =-.509345E-38
  in kB       1.28622    -0.47191    -0.00946    -0.00000     0.00000    -0.31387
  largest force 6.2 meV/Å
point 5
DAV:  14    -0.674655505249E+03   -0.47294E-08   -0.31362E-08  1288   0.105E-03
   1 F= -.67465551E+03 E0= -.67465551E+03  d E =-.156855E-11
  in kB       1.25851    -0.48815     0.01703    -0.00000     0.00000    -0.31361
  largest force 5.8 meV/Å
point 6
DAV:  14    -0.674655519848E+03    0.53114E-09   -0.91998E-09  1296   0.560E-04
   1 F= -.67465552E+03 E0= -.67465552E+03  d E =-.450223E-11
  in kB       1.25935    -0.48562     0.00938    -0.00000     0.00000    -0.30965
  largest force 0.9 meV/Å
point 7
DAV:  14    -0.674655519853E+03   -0.47294E-09   -0.43464E-10  1248   0.110E-04
   1 F= -.67465552E+03 E0= -.67465552E+03  d E =-.126032E-10
  in kB       1.25958    -0.48529     0.00967    -0.00000     0.00000    -0.30966
  largest force 0.9 meV/Å
```

The last point's cell, positions and forces are:

```
  volume of cell :     1157.53
      direct lattice vectors                 reciprocal lattice vectors
    -0.000000000 -3.574355400  0.000000000     0.033580318 -0.279770725  0.000837154
    14.889775900  1.787177700 -0.004067400     0.067160635  0.000000000  0.001674308
    -0.542213800  0.000000000 21.749542300     0.000012560  0.000000000  0.045978292

 POSITION                                       TOTAL-FORCE (eV/Angst)
 -----------------------------------------------------------------------------------
      8.69860     -0.00000      0.52091         0.000247     -0.000000     -0.000667
      1.24808      0.00000     16.23488        -0.000115     -0.000000     -0.000590
     13.59814      0.00000      8.39554        -0.000112     -0.000000     -0.000238
      7.07123      0.00000      0.60503        -0.000266      0.000000      0.000112
      2.83860      0.00000     16.55460         0.000088      0.000000      0.000146
      1.12556     -1.78718      4.72033        -0.000501      0.000000      0.000191
     -0.28582      0.00000     16.77828        -0.000817     -0.000000     -0.000321
     14.35837      0.00000      9.84058        -0.000246     -0.000000     -0.000016
      7.66502     -1.78718     16.82607        -0.000346     -0.000000     -0.000292
     12.17391      0.00000      7.60637        -0.000025     -0.000000     -0.000073
     10.12878     -0.00000      1.29276         0.000067      0.000000      0.000250
      5.22797     -1.78718     10.27394         0.000266      0.000000      0.000179
      6.26419     -0.00000      2.72792        -0.000091      0.000000      0.000047
      3.86234     -1.78718     15.54606        -0.000010     -0.000000     -0.000084
      3.12452     -0.00000     18.81523        -0.000094      0.000000      0.000131
      6.71149      0.00000     17.92578        -0.000277     -0.000000     -0.000123
      2.53570     -1.78718      2.95483        -0.000174      0.000000      0.000293
     14.09003     -0.00000      3.48584        -0.000171     -0.000000     -0.000388
      2.79162      0.00000      0.10670         0.000131     -0.000000     -0.000084
     14.65755      0.00000      0.09935         0.000321      0.000000      0.000211
      5.69229     -1.78718     21.18591         0.000095     -0.000000     -0.000030
     14.40199     -1.78718     19.02951         0.000411     -0.000000     -0.000086
      0.89842      0.00000     10.01182         0.000158     -0.000000     -0.000022
     12.94980      0.00000     11.60509         0.000656      0.000000      0.000314
      4.99092      0.00000     11.71776         0.000116     -0.000000     -0.000042
      9.93564     -1.78718     16.90453        -0.000028      0.000000      0.000335
      7.47027     -1.78718     14.56086         0.000464      0.000000      0.000027
     11.36299     -1.78718     13.85170         0.000259      0.000000      0.000371
      9.03631      0.00000     11.99245         0.000711     -0.000000      0.000004
     13.48770      0.00000     15.87371         0.000139     -0.000000     -0.000001
     10.42789      0.00000      9.06444         0.000202      0.000000      0.000774
     11.41899     -1.78718      0.64356         0.000106     -0.000000     -0.000204
      9.79515      0.00000      3.54183        -0.000310      0.000000      0.000054
      1.33711     -0.00000      6.17013         0.000211      0.000000      0.000246
      7.08753     -1.78718      8.98123        -0.000321     -0.000000     -0.000305
      3.76496     -1.78718      8.52130         0.000133     -0.000000     -0.000096
      8.12679     -0.00000      6.22478        -0.000069     -0.000000     -0.000200
      5.21852     -1.78718      5.43044         0.000201      0.000000      0.000186
     12.02440     -1.78718      6.17652        -0.000085      0.000000      0.000263
      1.39606     -1.78718     20.08409        -0.000298     -0.000000     -0.000057
      0.63347      0.00000      1.85634        -0.000191      0.000000      0.000094
     10.83042     -1.78718     11.14805        -0.000127     -0.000000     -0.000256
      9.64783     -0.00000     14.74558        -0.000457     -0.000000     -0.000264
      7.77873     -1.78718      4.28657         0.000520      0.000000      0.000084
      5.58971      0.00000      7.35141        -0.000373      0.000000      0.000129
 -----------------------------------------------------------------------------------
    total drift:                               -0.002433     -0.000249     -0.016862
```

Strain 2 is ε₂ = 1%.

```
point 1
DAV:  12    -0.674604378646E+03   -0.14297E-05   -0.14182E-06  1744   0.528E-03
   1 F= -.67460438E+03 E0= -.67460438E+03  d E =-.100654E-19
  in kB      -4.14810   -17.24989    -4.60864     0.00000     0.00000    -0.04519
  largest force 117.3 meV/Å
point 2
DAV:   9    -0.674612087308E+03    0.50950E-06   -0.31698E-06  1712   0.661E-03
   1 F= -.67461209E+03 E0= -.67461209E+03  d E =-.269836E-20
  in kB      -1.61581   -14.88599    -1.46758     0.00000     0.00000    -0.01314
  largest force 39.0 meV/Å
point 3
DAV:   9    -0.674611639829E+03    0.21774E-05   -0.21905E-05  3160   0.106E-02
   1 F= -.67461164E+03 E0= -.67461164E+03  d E =-.475822E-18
  in kB      -1.87534   -14.95377    -1.82589     0.00000     0.00000    -0.03327
  largest force 67.1 meV/Å
point 4
DAV:   9    -0.674612512962E+03    0.19692E-05   -0.11783E-05  2896   0.874E-03
   1 F= -.67461251E+03 E0= -.67461251E+03  d E =-.724588E-17
  in kB      -1.92194   -15.09514    -1.83509     0.00000     0.00000    -0.02431
  largest force 3.9 meV/Å
point 5
DAV:  14    -0.674612532046E+03   -0.37107E-09   -0.13504E-08  1296   0.651E-04
   1 F= -.67461253E+03 E0= -.67461253E+03  d E =-.114819E-15
  in kB      -1.90962   -15.08031    -1.82494     0.00000     0.00000    -0.02402
  largest force 1.7 meV/Å
point 6
DAV:  14    -0.674612465889E+03   -0.88075E-08   -0.66040E-08  1296   0.148E-03
   1 F= -.67461247E+03 E0= -.67461247E+03  d E =-.195856E-14
  in kB      -1.87921   -15.04945    -1.79685     0.00000     0.00000    -0.01336
  largest force 10.5 meV/Å
point 7
DAV:  14    -0.674612541990E+03   -0.35798E-08   -0.33429E-08  1296   0.114E-03
   1 F= -.67461254E+03 E0= -.67461254E+03  d E =-.747372E-13
  in kB      -1.90934   -15.08037    -1.83239     0.00000     0.00000    -0.01819
  largest force 1.4 meV/Å
point 8
DAV:  14    -0.674612541999E+03   -0.15280E-09   -0.43856E-10  1224   0.103E-04
   1 F= -.67461254E+03 E0= -.67461254E+03  d E =-.720276E-12
  in kB      -1.90904   -15.08007    -1.83204     0.00000     0.00000    -0.01817
  largest force 1.4 meV/Å
```

The last point's cell, positions and forces are:

```
  volume of cell :     1180.92
      direct lattice vectors                 reciprocal lattice vectors
    -0.000000000 -3.610099000  0.000000000     0.033244514 -0.277000714  0.000837154
    15.040177700  1.805049500 -0.004067400     0.066489029  0.000000000  0.001674308
    -0.547690700 -0.000000000 21.749542300     0.000012434  0.000000000  0.045978292

 POSITION                                       TOTAL-FORCE (eV/Angst)
 -----------------------------------------------------------------------------------
      8.78193     -0.00000      0.53294         0.000688     -0.000000      0.000367
      1.27223     -0.00000     16.23145        -0.000170     -0.000000      0.000130
     13.70796     -0.00000      8.39771        -0.001144      0.000000     -0.000716
      7.15361     -0.00000      0.61331         0.000060      0.000000     -0.000276
      2.86259      0.00000     16.55750        -0.000068      0.000000     -0.000089
      1.14688     -1.80505      4.71456        -0.000067      0.000000     -0.000254
     -0.26299     -0.00000     16.77334         0.000396     -0.000000      0.000162
     14.47287      0.00000      9.84028         0.000153      0.000000     -0.000295
      7.73871     -1.80505     16.80328         0.000232      0.000000     -0.000437
     12.28272      0.00000      7.60996         0.000217     -0.000000      0.000392
     10.20967     -0.00000      1.31124        -0.000444     -0.000000      0.000089
      5.28733     -1.80505     10.26790        -0.000278      0.000000     -0.000448
      6.34156     -0.00000      2.73614        -0.000020     -0.000000      0.000237
      3.88570     -1.80505     15.55968         0.000278      0.000000     -0.000146
      3.14692     -0.00000     18.81969         0.000177     -0.000000      0.000011
      6.77816     -0.00000     17.88717        -0.000414     -0.000000      0.000473
      2.55783     -1.80505      2.94866         0.000372     -0.000000      0.000061
     14.26371     -0.00000      3.47796        -0.000241     -0.000000      0.000217
      2.81398      0.00000      0.10228         0.000187     -0.000000      0.000283
     14.83442     -0.00000      0.10199        -0.000198      0.000000     -0.000556
      5.77473     -1.80505     21.19930        -0.000429     -0.000000      0.000027
     -0.45746     -0.00000     19.03197        -0.000410     -0.000000      0.000104
      0.85625      0.00000     10.00057        -0.000116     -0.000000      0.000108
     13.06336      0.00000     11.60849        -0.000348     -0.000000      0.000087
      5.06036     -0.00000     11.70475         0.000474     -0.000000      0.000421
     10.01047     -1.80505     16.89452        -0.000227     -0.000000      0.000428
      7.56594     -1.80505     14.53648        -0.000171      0.000000     -0.000470
     11.46428     -1.80505     13.86552         0.000267      0.000000     -0.000419
      9.15615     -0.00000     11.98827        -0.001084      0.000000     -0.000344
     13.66208     -0.00000     15.87861        -0.000304     -0.000000      0.000002
     10.53918     -0.00000      9.07445        -0.000167      0.000000     -0.000441
     11.49591     -1.80505      0.67152         0.000143      0.000000     -0.000061
      9.86256      0.00000      3.55944         0.000537     -0.000000     -0.000023
      1.35801     -0.00000      6.15650        -0.000081     -0.000000      0.000296
      7.14515     -1.80505      8.97132         0.000554     -0.000000      0.000305
      3.81879     -1.80505      8.51962         0.000016     -0.000000      0.000270
      8.18304     -0.00000      6.22742         0.000734     -0.000000      0.000973
      5.28504     -1.80505      5.43586         0.000343      0.000000     -0.000360
     12.13631     -1.80505      6.18793        -0.000289      0.000000     -0.000338
      1.41874     -1.80505     20.08567         0.000110     -0.000000      0.000015
      0.65860     -0.00000      1.85100         0.000104     -0.000000      0.000058
     10.94720     -1.80505     11.15545         0.000654     -0.000000      0.000578
      9.74266     -0.00000     14.73656        -0.000093      0.000000     -0.000124
      7.84652     -1.80505      4.29595        -0.000169      0.000000     -0.000163
      5.64550      0.00000      7.35048         0.000235      0.000000     -0.000130
 -----------------------------------------------------------------------------------
    total drift:                               -0.002669     -0.000024     -0.019511
```

Strain 2 reversed is ε₂ = −1%.

```
point 1
DAV:  12    -0.674604287975E+03   -0.10900E-05   -0.19801E-06  1808   0.726E-03
   1 F= -.67460429E+03 E0= -.67460429E+03  d E =-.101951E-23
  in kB       2.06828    15.73327     2.51287     0.00000    -0.00000    -0.06056
  largest force 127.3 meV/Å
point 2
DAV:   8    -0.674612594487E+03   -0.11282E-05   -0.85674E-06  2024   0.880E-03
   1 F= -.67461259E+03 E0= -.67461259E+03  d E =-.444745E-22
  in kB      -0.47259    13.20834    -0.59495     0.00000    -0.00000    -0.08574
  largest force 8.1 meV/Å
point 3
DAV:   7    -0.674612665923E+03    0.58821E-06   -0.14667E-05  2518   0.866E-03
   1 F= -.67461267E+03 E0= -.67461267E+03  d E =-.659138E-24
  in kB      -0.32636    13.32873    -0.44005     0.00000    -0.00000    -0.10711
  largest force 4.4 meV/Å
point 4
DAV:   6    -0.674612682986E+03    0.77055E-06   -0.32635E-06  1808   0.103E-02
   1 F= -.67461268E+03 E0= -.67461268E+03  d E =-.251241E-25
  in kB      -0.27598    13.36434    -0.39477     0.00000    -0.00000    -0.12237
  largest force 2.0 meV/Å
point 5
DAV:  14    -0.674612683017E+03    0.25466E-10   -0.28826E-09  1296   0.273E-04
   1 F= -.67461268E+03 E0= -.67461268E+03  d E =-.956241E-28
  in kB      -0.27491    13.36523    -0.39425     0.00000    -0.00000    -0.12082
  largest force 2.5 meV/Å
```

The last point's cell, positions and forces are:

```
  volume of cell :     1157.53
      direct lattice vectors                 reciprocal lattice vectors
    -0.000000000 -3.538611800  0.000000000     0.033244514 -0.282596695  0.000837154
    15.040177700  1.769305900 -0.004067400     0.066489029  0.000000000  0.001674308
    -0.547690700 -0.000000000 21.749542300     0.000012434  0.000000000  0.045978292

 POSITION                                       TOTAL-FORCE (eV/Angst)
 -----------------------------------------------------------------------------------
      8.77297     -0.00000      0.52862         0.001346     -0.000000      0.000333
      1.28543     -0.00000     16.22266        -0.001743     -0.000000      0.001787
     13.71229     -0.00000      8.40486        -0.001287      0.000000     -0.000151
      7.14506     -0.00000      0.60826         0.000497      0.000000     -0.000120
      2.87529     -0.00000     16.54589        -0.000089      0.000000     -0.000316
      1.13847     -1.76931      4.72145         0.000393      0.000000     -0.000100
     -0.25206     -0.00000     16.75735         0.000688     -0.000000      0.000082
     14.47773     -0.00000      9.84695        -0.000026      0.000000     -0.001191
      7.73204     -1.76931     16.81711         0.000581     -0.000000      0.000359
     12.29163      0.00000      7.60967         0.000184      0.000000     -0.000374
     10.20517     -0.00000      1.29769        -0.000092      0.000000     -0.000019
      5.29262     -1.76931     10.28531        -0.000102      0.000000     -0.000029
      6.33076     -0.00000      2.72806         0.000364     -0.000000      0.000189
      3.91122     -1.76931     15.53582        -0.000269      0.000000     -0.000326
      3.15942     -0.00000     18.80696         0.000121      0.000000     -0.000448
      6.76627     -0.00000     17.91765         0.000239     -0.000000      0.001361
      2.55809     -1.76931      2.96370         0.000631     -0.000000      0.000581
     14.25743     -0.00000      3.47950         0.000121     -0.000000      0.000254
      2.82507     -0.00000      0.10580         0.000289      0.000000     -0.000069
     14.82288      0.00000      0.08624        -0.000613      0.000000     -0.000961
      5.75227     -1.76931     21.18333        -0.000575     -0.000000      0.000289
     -0.46197     -0.00000     19.01281        -0.001110      0.000000     -0.000293
      0.87806     -0.00000     10.01539         0.000100     -0.000000      0.000125
     13.07010     -0.00000     11.61325        -0.000373      0.000000     -0.000057
      5.05735     -0.00000     11.73802        -0.000292     -0.000000      0.000538
     10.00362     -1.76931     16.90704         0.000341     -0.000000      0.000022
      7.54555     -1.76931     14.55190        -0.000961     -0.000000      0.000167
     11.46551     -1.76931     13.86561         0.000760      0.000000     -0.000746
      9.13481      0.00000     11.98654        -0.001538      0.000000     -0.000136
     13.66064     -0.00000     15.85120        -0.000618      0.000000     -0.000250
     10.53985     -0.00000      9.06231        -0.000575      0.000000     -0.000880
     11.50506     -1.76931      0.64683         0.000314      0.000000     -0.000087
      9.87044      0.00000      3.54724         0.000678      0.000000     -0.000348
      1.34401     -0.00000      6.18050        -0.001365     -0.000000      0.000330
      7.15214     -1.76931      8.99331         0.000467     -0.000000      0.000898
      3.82225     -1.76931      8.53853         0.000269     -0.000000      0.000043
      8.19629     -0.00000      6.23769         0.000737     -0.000000      0.000894
      5.27600     -1.76931      5.43210        -0.000089      0.000000     -0.001112
     12.14484     -1.76931      6.17026        -0.000169      0.000000     -0.000655
      1.42156     -1.76931     20.07432        -0.000058     -0.000000      0.000309
      0.65665     -0.00000      1.84955         0.000116      0.000000     -0.000430
     10.94382     -1.76931     11.15209         0.001067     -0.000000      0.000905
      9.73004     -0.00000     14.74316         0.001255     -0.000000      0.000280
      7.84798     -1.76931      4.29106        -0.000660      0.000000     -0.000559
      5.65048      0.00000      7.36106         0.001046      0.000000     -0.000089
 -----------------------------------------------------------------------------------
    total drift:                               -0.004279     -0.000301     -0.021689
```

Strain 3 is ε₃ = 1%, ε₄ = 1.5%.

```
point 1
DAV:  12    -0.674573786104E+03   -0.15309E-05   -0.18960E-06  1768   0.671E-03
   1 F= -.67457379E+03 E0= -.67457379E+03  d E =-.143579E-40
  in kB      -5.09612    -4.61439   -15.88574    -0.12339    -6.55541     0.26500
  largest force 322.5 meV/Å
point 2
DAV:  12    -0.674645236709E+03    0.19229E-05   -0.95493E-06  2136   0.137E-02
   1 F= -.67464524E+03 E0= -.67464524E+03  d E =-.601527E-41
  in kB      -1.58250    -1.73818    -1.58295     0.02270    -1.01760     0.14326
  largest force 87.1 meV/Å
point 3
DAV:  10    -0.674645851583E+03   -0.60654E-06   -0.51966E-06  2288   0.922E-03
   1 F= -.67464585E+03 E0= -.67464585E+03  d E =-.159617E-41
  in kB      -2.10887    -2.01559    -2.58955     0.08222    -1.35395    -0.02655
  largest force 113.3 meV/Å
point 4
DAV:  10    -0.674648902134E+03   -0.38680E-06   -0.54652E-06  2056   0.711E-03
   1 F= -.67464890E+03 E0= -.67464890E+03  d E =-.265420E-39
  in kB      -1.96319    -2.08182    -3.02528     0.08288    -1.75833     0.04593
  largest force 18.2 meV/Å
point 5
DAV:  14    -0.674648936663E+03   -0.85056E-08   -0.41524E-08  1336   0.112E-03
   1 F= -.67464894E+03 E0= -.67464894E+03  d E =-.210468E-11
  in kB      -1.96430    -2.04916    -2.84936     0.08478    -1.60354     0.09366
  largest force 23.3 meV/Å
point 6
DAV:  14    -0.674649067407E+03   -0.36380E-10   -0.15074E-08  1296   0.737E-04
   1 F= -.67464907E+03 E0= -.67464907E+03  d E =-.217541E-41
  in kB      -1.96148    -2.04233    -2.82952     0.08606    -1.58023     0.06278
  largest force 1.8 meV/Å
point 7
DAV:  14    -0.674649067405E+03    0.10987E-08   -0.39819E-10  1264   0.101E-04
   1 F= -.67464907E+03 E0= -.67464907E+03  d E =-.110686E-39
  in kB      -1.96157    -2.04239    -2.82959     0.08608    -1.58023     0.06279
  largest force 1.8 meV/Å
```

The last point's cell, positions and forces are:

```
  volume of cell :     1180.85
      direct lattice vectors                 reciprocal lattice vectors
     0.000000000 -3.574355400 -0.026807700     0.033244515 -0.279792524  0.002906533
    15.040177700  1.787147200  0.009295800     0.066489029 -0.000012434  0.001657823
    -0.547690700  0.163121600 21.967037700     0.000012434 -0.000341442  0.045525597

 POSITION                                       TOTAL-FORCE (eV/Angst)
 -----------------------------------------------------------------------------------
      8.79189      0.03696      0.58006         0.000249      0.000100     -0.000121
      1.26646      0.15731     16.45552        -0.000195     -0.000158      0.000045
     13.69196      0.08817      8.48427        -0.000817      0.000394     -0.000110
      7.16323      0.04046      0.65051         0.000068     -0.000202     -0.000117
      2.85789      0.16328     16.77496        -0.000007     -0.000051     -0.000387
      1.13626     -1.82038      4.72429         0.001192      0.000511      0.000220
     -0.27066     -3.41268     16.96436         0.000024     -0.000159     -0.000165
     14.46871      0.09478      9.91978         0.000487      0.000180      0.000092
      7.74861     -1.69305     16.91829        -0.000139      0.000398      0.000124
     12.26556      0.09657      7.69967         0.000579      0.000009      0.000186
     10.21911      0.03899      1.35809         0.000075      0.000140     -0.000033
      5.28482     -1.78170     10.30750        -0.000483     -0.000099     -0.000420
      6.34401      0.04003      2.77092         0.000212     -0.000817      0.000068
      3.88287     -1.61729     15.75281        -0.000258     -0.000552     -0.000297
      3.15232      0.16176     19.03630         0.000029      0.000343      0.000148
      6.79150      0.08846     18.03141        -0.000206      0.000628      0.000027
      2.55473     -1.81895      2.96343         0.000622      0.000570      0.000241
     14.25589     -0.01731      3.49641         0.000565      0.000487      0.000884
      2.81817     -0.00737      0.11516         0.000042     -0.000510     -0.000099
     14.83081     -0.00737      0.10886        -0.000282      0.000179     -0.000383
      5.78589     -1.57707     21.42797        -0.000081     -0.000226     -0.000154
     -0.46433     -3.40432     19.22287        -0.000399     -0.000437      0.000242
      0.86219      0.09293     10.06697        -0.000047     -0.000199      0.000007
     13.07472      0.11068     11.70102        -0.000355      0.000727      0.000196
      5.05408     -0.00502     11.76542        -0.000020      0.000405      0.000777
     10.02114     -1.69352     16.99479        -0.000153      0.001209      0.001284
      7.56178     -1.68809     14.65211        -0.000324     -0.000282     -0.000584
     11.48274     -1.68065     13.96072        -0.000173      0.000278     -0.000126
      9.15068      0.11154     12.09818        -0.000730      0.000526      0.000153
     13.65032      0.16591     16.08545         0.000053     -0.000203     -0.000129
     10.52923      0.10308      9.17288        -0.000197     -0.000558     -0.000537
     11.51346     -1.74420      0.70174        -0.000016     -0.000393     -0.000082
      9.87181      0.03538      3.60617         0.000346      0.000002      0.000280
      1.34174     -0.04326      6.18915        -0.000163     -0.000034      0.000138
      7.14576     -1.77045      9.01707         0.000322      0.000967      0.000498
      3.81784     -1.76725      8.55717        -0.000621      0.000231      0.000112
      8.19112      0.02265      6.28141        -0.000292     -0.000337      0.000726
      5.28249     -1.75197      5.46395        -0.000437     -0.000029     -0.001522
     12.11495     -1.68170      6.25542         0.000047     -0.000114     -0.000257
      1.41948     -1.63091     20.29404         0.000054      0.000545      0.000182
      0.65595     -0.01053      1.86751         0.000567     -0.001482     -0.000001
     10.94986     -1.68897     11.24604         0.000137     -0.001251      0.000505
      9.74984      0.10690     14.84710        -0.000008     -0.000879     -0.001400
      7.85026     -1.75461      4.32711        -0.000713      0.000629     -0.000512
      5.64783      0.02403      7.40108         0.001448     -0.000486      0.000298
 -----------------------------------------------------------------------------------
    total drift:                               -0.001836      0.007415     -0.005579
```

Strain 3 reversed is ε₃ = −1%, ε₄ = −1.5%.

```
point 1
DAV:  12    -0.674567385502E+03   -0.14105E-05   -0.15244E-06  1720   0.528E-03
   1 F= -.67456739E+03 E0= -.67456739E+03  d E =-.394195E-18
  in kB       3.32778     2.52984    14.95136     0.17990     7.21823    -0.39218
  largest force 348.1 meV/Å
point 2
DAV:  11    -0.674640918914E+03    0.13411E-05   -0.21502E-05  2928   0.147E-02
   1 F= -.67464092E+03 E0= -.67464092E+03  d E =-.440722E-12
  in kB       0.20385    -0.64244     0.99893    -0.01464     1.51401    -0.25175
  largest force 39.1 meV/Å
point 3
DAV:  10    -0.674644113534E+03   -0.48395E-06   -0.64868E-06  2112   0.879E-03
   1 F= -.67464411E+03 E0= -.67464411E+03  d E =-.263675E-11
  in kB       0.13083    -0.63451     1.22964    -0.13974     2.03553    -0.28506
  largest force 19.2 meV/Å
point 4
DAV:   8    -0.674644763751E+03    0.14861E-05   -0.14764E-05  2864   0.132E-02
   1 F= -.67464476E+03 E0= -.67464476E+03  d E =-.106794E-10
  in kB       0.20254    -0.57725     1.44709    -0.11935     2.08976    -0.27041
  largest force 8.9 meV/Å
point 5
DAV:  14    -0.674644811638E+03    0.40964E-08   -0.27051E-08  1296   0.872E-04
   1 F= -.67464481E+03 E0= -.67464481E+03  d E =-.388570E-40
  in kB       0.19033    -0.58010     1.37851    -0.09482     2.03420    -0.23798
  largest force 6.3 meV/Å
point 6
DAV:  14    -0.674644866361E+03   -0.47476E-08   -0.30537E-08  1296   0.110E-03
   1 F= -.67464487E+03 E0= -.67464487E+03  d E =-.462421E-39
  in kB       0.18169    -0.60113     1.30408    -0.10200     2.02408    -0.23001
  largest force 3.0 meV/Å
point 7
DAV:  14    -0.674644899774E+03   -0.12333E-08   -0.24131E-08  1272   0.933E-04
   1 F= -.67464490E+03 E0= -.67464490E+03  d E =-.219284E-38
  in kB       0.17688    -0.61350     1.29949    -0.11812     2.03825    -0.24521
  largest force 1.3 meV/Å
point 8
DAV:  14    -0.674644899775E+03    0.94587E-09   -0.89910E-10  1224   0.132E-04
   1 F= -.67464490E+03 E0= -.67464490E+03  d E =-.606527E-38
  in kB       0.17682    -0.61343     1.29964    -0.11810     2.03823    -0.24521
  largest force 1.3 meV/Å
```

The last point's cell, positions and forces are:

```
  volume of cell :     1157.47
      direct lattice vectors                 reciprocal lattice vectors
    -0.000000000 -3.574355400  0.026807700     0.033244514 -0.279780279 -0.001273938
    15.040177700  1.787208200 -0.017430600     0.066489029  0.000012685  0.001691316
    -0.547690700 -0.163121600 21.532046900     0.000012434  0.000348341  0.046445358

 POSITION                                       TOTAL-FORCE (eV/Angst)
 -----------------------------------------------------------------------------------
      8.75706     -0.02668      0.48355        -0.000086     -0.000525      0.000080
      1.29414     -0.15501     16.00143         0.000751     -0.000488     -0.000092
     13.72445     -0.08475      8.31328         0.000158     -0.000240     -0.000661
      7.12993     -0.03036      0.57807         0.000202     -0.000325      0.001044
      2.88277     -0.16147     16.33148        -0.000291      0.000353      0.000162
      1.14559     -1.76305      4.71115        -0.000702     -0.000076      0.000029
     -0.24122     -0.16137     16.54223         0.000556      0.000309     -0.000087
     14.48036     -0.09355      9.76074        -0.000606      0.000132      0.000404
      7.72574     -1.88508     16.69590         0.000348      0.000095     -0.000065
     12.30421     -0.09348      7.51658        -0.000140      0.000424      0.000423
     10.19157     -0.03088      1.24958        -0.000495     -0.000025     -0.000107
      5.29704     -1.79702     10.24898        -0.000307     -0.000224     -0.000265
      6.32689     -0.03428      2.70150        -0.000186     -0.000190     -0.000707
      3.91611     -1.95506     15.34585         0.000394      0.000145      0.000347
      3.15633     -0.16120     18.59304        -0.000166      0.000066     -0.000266
      6.75728     -0.09277     17.76710         0.000463     -0.000388     -0.000760
      2.56211     -1.75804      2.95188        -0.000167     -0.000006     -0.000286
     14.26525      0.00432      3.45551        -0.000098      0.000099     -0.000065
      2.82477      0.00136      0.09596         0.000340     -0.000011      0.000050
     14.82744      0.00341      0.07818        -0.000026      0.000152     -0.000272
      5.73121     -1.98645     20.96593        -0.000081      0.000356      0.000207
     -0.45236     -0.17623     18.79757         0.000292      0.000082     -0.000197
      0.87025     -0.09160      9.94153         0.000138     -0.000289      0.000164
     13.05959     -0.11151     11.51536        -0.000057      0.000556     -0.000346
      5.06486     -0.00015     11.67969         0.000018     -0.000295     -0.000209
      9.99622     -1.88192     16.79925        -0.000030     -0.000022     -0.000235
      7.55150     -1.89015     14.43052         0.000258      0.000003      0.000902
     11.44990     -1.89621     13.76549        -0.000133      0.000142      0.000105
      9.13889     -0.11188     11.87281         0.000364      0.000781     -0.000229
     13.67574     -0.16522     15.64810         0.000250      0.000136      0.000035
     10.54774     -0.10258      8.96247         0.000202      0.000175     -0.000096
     11.48160     -1.82231      0.61230        -0.000054      0.000090      0.000092
      9.86081     -0.02843      3.49980        -0.000272     -0.000286     -0.000214
      1.35288      0.03377      6.14728        -0.000275      0.000172     -0.000661
      7.15394     -1.80613      8.95155         0.000292      0.000538      0.000120
      3.82515     -1.80992      8.50483        -0.000157     -0.000070      0.000014
      8.19069     -0.01863      6.18693        -0.000008     -0.000442     -0.000219
      5.28051     -1.82132      5.41071        -0.000026      0.000662      0.000382
     12.16019     -1.88914      6.10034        -0.000270     -0.000323     -0.000072
      1.42304     -1.94314     19.86866        -0.000328      0.000640      0.000277
      0.66233     -0.00075      1.83189        -0.000568     -0.000391      0.000402
     10.94206     -1.88527     11.05892         0.000018     -0.001269     -0.000323
      9.72451     -0.10654     14.62509         0.000324      0.000127      0.000971
      7.84525     -1.81253      4.26360        -0.000066      0.000546      0.000302
      5.65071     -0.02494      7.31718         0.000224     -0.000893     -0.000077
 -----------------------------------------------------------------------------------
    total drift:                               -0.001309      0.012780     -0.014523
```

Strain 4 is ε₅ = 1.5%, ε₆ = 1.5%.

```
point 1
DAV:  12    -0.674589376009E+03   -0.16232E-05   -0.16565E-06  1768   0.564E-03
   1 F= -.67458938E+03 E0= -.67458938E+03  d E =-.222149E-22
  in kB      -0.71833    -1.14061    -0.39976    -5.93672    -0.05510    -7.79251
  largest force 411.6 meV/Å
point 2
DAV:  10    -0.674649806479E+03    0.13002E-05   -0.67332E-06  2232   0.961E-03
   1 F= -.67464981E+03 E0= -.67464981E+03  d E =-.519132E-40
  in kB      -0.50671    -1.15829    -0.66750    -0.93779     0.12071    -0.87148
  largest force 34.6 meV/Å
point 3
DAV:   9    -0.674650491853E+03   -0.49309E-06   -0.42775E-06  1832   0.684E-03
   1 F= -.67465049E+03 E0= -.67465049E+03  d E =-.111533E-40
  in kB      -0.62514    -1.31010    -0.82126    -1.15120     0.12499    -1.13963
  largest force 62.2 meV/Å
point 4
DAV:   8    -0.674651343480E+03    0.13915E-05   -0.11503E-05  2368   0.106E-02
   1 F= -.67465134E+03 E0= -.67465134E+03  d E =-.196767E-38
  in kB      -0.67173    -1.37653    -0.82672    -1.28025     0.12735    -1.25222
  largest force 14.1 meV/Å
point 5
DAV:  14    -0.674651541952E+03   -0.94587E-08   -0.40346E-08  1296   0.112E-03
   1 F= -.67465154E+03 E0= -.67465154E+03  d E =-.940489E-36
  in kB      -0.67952    -1.34070    -0.87140    -1.18238     0.11332    -1.16911
  largest force 5.7 meV/Å
point 6
DAV:  14    -0.674651632907E+03   -0.14697E-08   -0.26945E-08  1296   0.922E-04
   1 F= -.67465163E+03 E0= -.67465163E+03  d E =-.101822E-34
  in kB      -0.65480    -1.34150    -0.84217    -1.14182     0.11901    -1.13401
  largest force 3.1 meV/Å
point 7
DAV:  14    -0.674651687781E+03   -0.43947E-08   -0.27339E-08  1296   0.925E-04
   1 F= -.67465169E+03 E0= -.67465169E+03  d E =-.327917E-34
  in kB      -0.65688    -1.36505    -0.86075    -1.14271     0.13104    -1.12280
  largest force 3.5 meV/Å
point 8
DAV:  14    -0.674651708564E+03   -0.37944E-08   -0.28067E-08  1296   0.977E-04
   1 F= -.67465171E+03 E0= -.67465171E+03  d E =-.474575E-34
  in kB      -0.65832    -1.37114    -0.84077    -1.15002     0.12740    -1.12306
  largest force 1.6 meV/Å
point 9
DAV:  14    -0.674651708575E+03   -0.14552E-10   -0.51142E-10  1224   0.108E-04
   1 F= -.67465171E+03 E0= -.67465171E+03  d E =-.612600E-34
  in kB      -0.65820    -1.37106    -0.84076    -1.15005     0.12744    -1.12301
  largest force 1.6 meV/Å
```

The last point's cell, positions and forces are:

```
  volume of cell :     1169.09
      direct lattice vectors                 reciprocal lattice vectors
    -0.026807700 -3.574355400  0.000000000     0.035340492 -0.280035779  0.000572100
    15.053551000  1.899979000  0.108733900     0.066483951 -0.000498630  0.001175678
    -0.384569100 -0.004107700 21.745434600    -0.000332440  0.000002493  0.045980786

 POSITION                                       TOTAL-FORCE (eV/Angst)
 -----------------------------------------------------------------------------------
      8.79660      0.05602      0.58689         0.000467      0.000000     -0.000740
      1.36991     -0.01581     16.22215        -0.001053      0.000384     -0.000164
     13.77836      0.09420      8.47861         0.000481      0.000277     -0.000004
      7.16932      0.05746      0.67965         0.000001      0.000397     -0.000626
      2.96356     -0.02534     16.52919         0.000080      0.000101      0.000078
      1.20216     -1.78546      4.72525         0.000158      0.000385      0.000341
     -0.16120     -0.00560     16.77633         0.000087      0.000477      0.000070
     14.54508      0.08861      9.92013         0.000058     -0.000560      0.000581
      7.81328     -1.67214     16.88582        -0.000947      0.000115     -0.000015
     12.35277      0.09937      7.69113        -0.000582     -0.000420     -0.000234
     10.23171      0.05081      1.35146         0.000064     -0.000169      0.000417
      5.34784     -1.73809     10.34702         0.000194     -0.000288     -0.000110
      6.37653      0.04669      2.80809         0.000506      0.000397     -0.000287
      3.97184     -1.81883     15.51724        -0.000568      0.000465      0.000059
      3.27372     -0.03262     18.78721        -0.000195      0.000265      0.000219
      6.85876      0.11992     17.97209         0.000496      0.000040      0.001200
      2.60250     -1.80562      2.95183         0.000167      0.000000      0.000005
     14.32259      0.12987      3.61479         0.000197      0.000269     -0.000243
      2.83165     -0.01204      0.08654        -0.000320      0.000026     -0.000263
     14.84127      0.11473      0.23440         0.000185      0.000463      0.000466
      5.91894     -1.72774     21.26668        -0.000209     -0.000177     -0.000184
     -0.36210     -3.57085     19.03633         0.000223     -0.000067     -0.000008
      0.93577     -0.03358      9.97557         0.000117     -0.000156      0.000079
     13.14305      0.09012     11.69109        -0.000247      0.000004     -0.000437
      5.12894      0.04961     11.79132         0.000170      0.000425      0.000078
     10.08400     -1.68606     16.98450        -0.000027     -0.000114     -0.000246
      7.63911     -1.66039     14.62085         0.000231     -0.000408      0.000281
     11.54735     -1.68670     13.95052        -0.000401     -0.000163      0.000061
      9.22710      0.11573     12.07500         0.000215     -0.000476     -0.000206
     13.74931      0.11464     15.99801        -0.000113     -0.000146      0.000060
     10.60998      0.10854      9.15432         0.000291      0.000184     -0.000018
     11.50769     -1.74469      0.70172        -0.000151      0.000143     -0.000066
      9.91049      0.04965      3.60397        -0.000241      0.000132      0.000125
      1.43075      0.00189      6.17393        -0.000012      0.000215      0.000013
      7.20648     -1.72564      9.05301        -0.000134     -0.000979      0.000138
      3.87928     -1.74372      8.59856         0.000021      0.000077     -0.000316
      8.25450      0.03635      6.29813        -0.000239      0.000731     -0.000911
      5.32237     -1.72515      5.50430         0.000417     -0.000700      0.001086
     12.18823     -1.68711      6.26115         0.000014     -0.000220      0.000091
      1.54634     -1.80805     20.07265         0.000030     -0.000836     -0.000120
      0.70256      0.00762      1.86326        -0.000036     -0.000372      0.000390
     11.01099     -1.68112     11.23875         0.000266      0.000531      0.000067
      9.83116      0.10621     14.82260         0.000185      0.000079     -0.000583
      7.88424     -1.72821      4.35892         0.000434     -0.001294      0.000895
      5.71762      0.03744      7.42511        -0.000278      0.000961     -0.001019
 -----------------------------------------------------------------------------------
    total drift:                                0.000060     -0.003434     -0.017059
```

Strain 4 reversed is ε₅ = −1.5%, ε₆ = −1.5%.

```
point 1
DAV:  12    -0.674590964413E+03   -0.10257E-05   -0.13919E-06  1704   0.548E-03
   1 F= -.67459096E+03 E0= -.67459096E+03  d E =-.249476E-31
  in kB      -0.91606    -1.16658    -1.38618     5.87025     0.24458     7.63330
  largest force 417.7 meV/Å
point 2
DAV:  10    -0.674649582819E+03    0.11017E-06   -0.49129E-06  2008   0.692E-03
   1 F= -.67464958E+03 E0= -.67464958E+03  d E =-.230342E-42
  in kB      -1.02914    -1.32315    -1.11696     0.91551     0.09244     0.77339
  largest force 53.5 meV/Å
point 3
DAV:   9    -0.674650739284E+03   -0.67399E-06   -0.79307E-06  2232   0.813E-03
   1 F= -.67465074E+03 E0= -.67465074E+03  d E =-.132159E-11
  in kB      -1.23882    -1.40284    -1.22647     1.23710    -0.03484     1.23153
  largest force 51.2 meV/Å
point 4
DAV:   8    -0.674651262821E+03    0.19953E-05   -0.80458E-06  2184   0.100E-02
   1 F= -.67465126E+03 E0= -.67465126E+03  d E =-.118272E-10
  in kB      -1.29864    -1.43549    -1.30930     1.35743    -0.04651     1.32049
  largest force 10.5 meV/Å
point 5
DAV:  14    -0.674651377851E+03   -0.60609E-08   -0.40823E-08  1296   0.127E-03
   1 F= -.67465138E+03 E0= -.67465138E+03  d E =-.268676E-39
  in kB      -1.29173    -1.42888    -1.34771     1.28141    -0.04896     1.25817
  largest force 7.6 meV/Å
point 6
DAV:  14    -0.674651450827E+03   -0.22301E-08   -0.30595E-08  1296   0.102E-03
   1 F= -.67465145E+03 E0= -.67465145E+03  d E =-.154329E-38
  in kB      -1.26594    -1.41768    -1.29091     1.23768    -0.03885     1.23079
  largest force 4.2 meV/Å
point 7
DAV:  14    -0.674651509794E+03   -0.28922E-08   -0.32993E-08  1296   0.116E-03
   1 F= -.67465151E+03 E0= -.67465151E+03  d E =-.589873E-38
  in kB      -1.28073    -1.43033    -1.29983     1.23540    -0.04992     1.23456
  largest force 3.0 meV/Å
point 8
DAV:  14    -0.674651544558E+03   -0.34779E-08   -0.25131E-08  1296   0.995E-04
   1 F= -.67465154E+03 E0= -.67465154E+03  d E =-.163035E-37
  in kB      -1.28541    -1.43657    -1.30646     1.24302    -0.06457     1.23800
  largest force 2.1 meV/Å
point 9
DAV:  14    -0.674651544559E+03    0.18917E-09   -0.64870E-10  1200   0.122E-04
   1 F= -.67465154E+03 E0= -.67465154E+03  d E =-.314212E-37
  in kB      -1.28550    -1.43659    -1.30646     1.24301    -0.06455     1.23793
  largest force 2.0 meV/Å
```

The last point's cell, positions and forces are:

```
  volume of cell :     1169.09
      direct lattice vectors                 reciprocal lattice vectors
     0.026807700 -3.574355400 -0.000000000     0.031156018 -0.279537054  0.001070824
    15.026804400  1.674376400 -0.116868700     0.066509068  0.000498819  0.002173126
    -0.710812300  0.004107700 21.753650000     0.000357311  0.000002680  0.045980972

 POSITION                                       TOTAL-FORCE (eV/Angst)
 -----------------------------------------------------------------------------------
      8.75848     -0.04809      0.47744         0.000129     -0.000198     -0.000112
      1.17204      0.00545     16.22542         0.000758     -0.000423     -0.000457
     13.64231     -0.08983      8.32572         0.000223     -0.000485      0.000418
      7.13008     -0.05229      0.54754        -0.000409     -0.000150     -0.000344
      2.75969      0.01244     16.56110         0.000270      0.000325      0.000592
      1.09433     -1.78560      4.70680        -0.001636     -0.000185      0.000098
     -0.36703      0.00097     16.75421        -0.000760     -0.000538      0.000059
     14.40412     -0.08607      9.76963        -0.000667      0.000462     -0.000250
      7.65559     -1.90117     16.73760         0.000072     -0.000026     -0.000252
     12.22289     -0.09556      7.52899         0.000111     -0.000340     -0.000895
     10.18459     -0.04289      1.25744        -0.000307      0.000340      0.000016
      5.23738     -1.83956     10.21182        -0.000165     -0.000065     -0.000296
      6.29980     -0.04880      2.66283         0.000040     -0.000072      0.000487
      3.80640     -1.76868     15.56105         0.000312      0.000004      0.000121
      3.02436      0.02029     18.82520         0.000068      0.000050      0.000163
      6.68609     -0.11812     17.83760        -0.000082     -0.000149      0.000387
      2.52378     -1.77123      2.95568        -0.000298     -0.000585     -0.000061
     14.20954     -0.12223      3.34014        -0.000374     -0.000374     -0.000466
      2.81100      0.01520      0.11177        -0.000177     -0.000236      0.000371
     14.82046     -0.11452     -0.04637         0.000173     -0.000477     -0.000104
      5.60692     -1.84092     21.12385         0.000197      0.000046     -0.000225
     -0.59039      0.00175     19.00865         0.000313     -0.000208     -0.000087
      0.79656      0.03635     10.04450         0.000084     -0.000037      0.000214
     12.98735     -0.09191     11.53200        -0.000004      0.000017      0.000366
      4.99244     -0.05360     11.65649         0.000009     -0.000061      0.000244
      9.92805     -1.89039     16.81610         0.000249      0.000312     -0.000262
      7.46614     -1.91298     14.47077         0.000525      0.000183      0.000308
     11.37682     -1.89001     13.77953        -0.000003      0.000129      0.000025
      9.06023     -0.11824     11.89872         0.000618      0.000230      0.000214
     13.55766     -0.11917     15.73585         0.000373      0.000471     -0.000094
     10.46969     -0.10870      8.98200        -0.000018      0.000009      0.000040
     11.49220     -1.82180      0.61292         0.000069     -0.000196      0.000006
      9.82735     -0.04160      3.50313        -0.000185      0.000067      0.000090
      1.27994      0.00163      6.15905         0.000556     -0.000098      0.000442
      7.09824     -1.84429      8.91950         0.001105      0.000344      0.000597
      3.76954     -1.83870      8.46391         0.000866     -0.000400     -0.000034
      8.13330     -0.03739      6.17204         0.000620     -0.000045      0.000091
      5.24561     -1.84805      5.36927         0.000731      0.000091      0.000428
     12.09623     -1.88311      6.09767        -0.000112      0.000172      0.000124
      1.29098     -1.77509     20.08067        -0.000117      0.000064      0.000019
      0.62252      0.00137      1.83442        -0.000200      0.000805     -0.000362
     10.87765     -1.89518     11.06858        -0.001233      0.000868     -0.001295
      9.63623     -0.11026     14.65648        -0.000371      0.000342      0.000082
      7.81593     -1.83744      4.23243         0.000082     -0.000279     -0.000277
      5.58772     -0.04548      7.29316        -0.001436      0.000297     -0.000129
 -----------------------------------------------------------------------------------
    total drift:                                0.001933      0.000432     -0.002312
```

### From the stresses to their changes

With a finite basis, VASP's normal stresses carry an offset, which its energies don't, and which falls as one over the volume. It can be read from any strain that changes the volume, provided that both its cells settled and stayed in the same state. Between the two signs, Simpson's rule gives the work per volume as (σ₊ + 4σ₀ + σ₋)·ε/3, and the excess of that over the rise in energy per volume, divided by the change in relative volume, is the offset.

| strain | work (MPa) | rise in energy (MPa) | change in relative volume | offset (GPa) |
| --- | --- | --- | --- | --- |
| 1 | 2.10 | -0.27 | 0.020 | 0.119 |
| 2 | 2.39 | 0.02 | 0.020 | 0.118 |
| 3 | 1.82 | -0.57 | 0.020 | 0.119 |

Their median, 0.119 GPa, times the unstrained volume over the cell's own, is taken off every normal stress from here on. The values span 0.001 GPa. That leaves the unstrained cell with a stress of -0.006 0.018 -0.003 0.000 0.006 0.000 GPa.

Strain 1. Less the offset, the relaxed stress is 0.188 0.090 0.099 0.000 -0.013 0.000 GPa, and the opposite strain's -0.246 -0.071 -0.121 0.000 0.031 0.000. Half their difference is 0.217 0.081 0.110 0.000 -0.022 0.000 GPa. From the first points, with the atoms clamped, it is 1.499 0.312 0.422 0.000 -0.006 0.000 GPa. The atoms relaxed away from where the strain put them. Taking half the difference between the two signs, the root mean square and the largest shift of each element are, in mÅ: O 20.8 and 27.5; Si 19.3 and 33.1; Se 21.7 and 42.7; Zr 12.1 and 20.5.

Strain 2. Less the offset, the relaxed stress is 0.074 1.391 0.066 0.000 0.002 0.000 GPa, and the opposite strain's -0.092 -1.456 -0.080 0.000 0.012 0.000. Half their difference is 0.083 1.423 0.073 0.000 -0.005 0.000 GPa. From the first points, with the atoms clamped, it is 0.312 1.650 0.357 0.000 -0.001 0.000 GPa. The atoms relaxed away from where the strain put them. Taking half the difference between the two signs, the root mean square and the largest shift of each element are, in mÅ: O 5.9 and 7.9; Si 7.1 and 9.7; Se 10.6 and 17.5; Zr 4.7 and 7.1.

Strain 3. Less the offset, the relaxed stress is 0.079 0.087 0.166 0.158 -0.006 -0.009 GPa, and the opposite strain's -0.137 -0.058 -0.250 -0.204 0.025 0.012. Half their difference is 0.108 0.073 0.208 0.181 -0.015 -0.010 GPa. From the first points, with the atoms clamped, it is 0.422 0.358 1.543 0.689 -0.033 0.015 GPa. The atoms relaxed away from where the strain put them. Taking half the difference between the two signs, the root mean square and the largest shift of each element are, in mÅ: O 55.7 and 74.7; Si 60.8 and 92.0; Se 55.2 and 117.1; Zr 28.1 and 44.1.

Strain 4. Less the offset, the relaxed stress is -0.053 0.019 -0.034 -0.013 0.112 0.115 GPa, and the opposite strain's 0.010 0.025 0.012 0.006 -0.124 -0.124. Half their difference is -0.031 -0.003 -0.023 -0.010 0.118 0.120 GPa. From the first points, with the atoms clamped, it is -0.010 -0.001 -0.049 0.015 0.771 0.590 GPa. The atoms relaxed away from where the strain put them. Taking half the difference between the two signs, the root mean square and the largest shift of each element are, in mÅ: O 28.5 and 32.4; Si 40.8 and 67.8; Se 46.5 and 85.0; Zr 28.6 and 38.9.

### Checks

The energies give a second estimate of each strain's stiffness, ε·Cε/|ε|², which owes nothing to the stresses. It can be much noisier, since the number of plane waves changes in steps with the cell, and so is only a check against gross errors. The sag is the work done on a cell, by the trapezoid rule, less its rise in energy, as a mean over the two signs. It is near zero if the response is linear, and large if the atoms or electrons fell into another state.

| strain | stiffness from the stresses (GPa) | from the energies (GPa) | mean sag (meV/atom) | largest shift of an atom (mÅ) | largest stress that the fit misses (GPa) |
| --- | --- | --- | --- | --- | --- |
| 1 | 21.7 | 22.6 | -0.007 | 44.7 | 0.001 |
| 2 | 142.3 | 142.8 | -0.004 | 18.6 | 0.002 |
| 3 | 14.7 | 15.0 | -0.006 | 118.3 | 0.001 |
| 4 | 7.9 | 8.0 | -0.002 | 89.1 | 0.001 |

To test the k-mesh, strain 1's relaxed cells were calculated again on a 7×2×2 mesh, without relaxing further. Less the offset, the stress came out, in GPa, as:

```
strain 1          0.1564 0.3034 0.0473 0.0000 -0.0085 0.0000
strain 1 reversed -0.2788 0.1446 -0.1726 0.0000 0.0355 0.0000
```

Divided by the strain's smallest component, 1%, the change in half their difference moves a constant by at most 0.13 GPa.

To test the strain's size, strain 4 was repeated at half of it.

For ε₅ = 0.75%, ε₆ = 0.75%, the points were:

```
point 1
DAV:  12    -0.674645595414E+03   -0.14231E-05   -0.15680E-06  1744   0.577E-03
   1 F= -.67464560E+03 E0= -.67464560E+03  d E =-.204329E-16
  in kB      -1.00657    -1.29693    -0.84508    -2.95958    -0.05251    -3.92152
  largest force 206.3 meV/Å
point 2
DAV:   9    -0.674660753688E+03    0.56525E-06   -0.18245E-05  2712   0.167E-02
   1 F= -.67466075E+03 E0= -.67466075E+03  d E =-.175880E-37
  in kB      -0.91657    -1.31102    -1.04055    -0.49675     0.02815    -0.49238
  largest force 12.6 meV/Å
point 3
DAV:   7    -0.674660968515E+03    0.19433E-05   -0.17112E-05  2744   0.101E-02
   1 F= -.67466097E+03 E0= -.67466097E+03  d E =-.384341E-40
  in kB      -0.90316    -1.31963    -0.92223    -0.60698     0.04804    -0.63146
  largest force 8.9 meV/Å
point 4
DAV:   8    -0.674660950391E+03    0.90754E-06   -0.44365E-06  1912   0.793E-03
   1 F= -.67466095E+03 E0= -.67466095E+03  d E =-.726679E-40
  in kB      -0.90978    -1.34631    -0.99095    -0.67957     0.11302    -0.70994
  largest force 8.3 meV/Å
point 5
DAV:  14    -0.674661072472E+03   -0.78398E-08   -0.33167E-08  1296   0.108E-03
   1 F= -.67466107E+03 E0= -.67466107E+03  d E =-.865209E-39
  in kB      -0.91924    -1.34185    -1.02494    -0.64022     0.06834    -0.66745
  largest force 4.0 meV/Å
point 6
DAV:  14    -0.674661101306E+03   -0.48312E-08   -0.31223E-08  1296   0.881E-04
   1 F= -.67466110E+03 E0= -.67466110E+03  d E =-.501551E-38
  in kB      -0.91426    -1.33807    -1.01422    -0.58219     0.04272    -0.61061
  largest force 2.5 meV/Å
point 7
DAV:  14    -0.674661101314E+03    0.24374E-09   -0.61524E-10  1296   0.120E-04
   1 F= -.67466110E+03 E0= -.67466110E+03  d E =-.743699E-12
  in kB      -0.91427    -1.33796    -1.01418    -0.58227     0.04280    -0.61063
  largest force 2.6 meV/Å
```

For ε₅ = −0.75%, ε₆ = −0.75%, the points were:

```
point 1
DAV:  12    -0.674646400154E+03   -0.13566E-05   -0.15179E-06  1728   0.529E-03
   1 F= -.67464640E+03 E0= -.67464640E+03  d E =-.108668E-39
  in kB      -1.10247    -1.31316    -1.33828     2.94229     0.09745     3.79124
  largest force 208.1 meV/Å
point 2
DAV:   9    -0.674661135599E+03   -0.24946E-06   -0.35486E-06  1872   0.689E-03
   1 F= -.67466114E+03 E0= -.67466114E+03  d E =-.121046E-10
  in kB      -1.18346    -1.35583    -1.18587     0.49704     0.01228     0.39151
  largest force 19.7 meV/Å
point 3
DAV:   8    -0.674661352481E+03    0.11023E-05   -0.45526E-06  1888   0.751E-03
   1 F= -.67466135E+03 E0= -.67466135E+03  d E =-.285483E-38
  in kB      -1.19219    -1.36992    -1.15102     0.59893    -0.03174     0.53977
  largest force 22.9 meV/Å
point 4
DAV:   7    -0.674661538764E+03    0.55698E-06   -0.84209E-06  2432   0.681E-03
   1 F= -.67466154E+03 E0= -.67466154E+03  d E =-.309252E-37
  in kB      -1.25749    -1.39581    -1.25574     0.67366    -0.04096     0.59641
  largest force 6.2 meV/Å
point 5
DAV:  14    -0.674661546463E+03   -0.64756E-09   -0.35439E-08  1296   0.109E-03
   1 F= -.67466155E+03 E0= -.67466155E+03  d E =-.185891E-36
  in kB      -1.22624    -1.38788    -1.24418     0.65851    -0.04673     0.58581
  largest force 4.8 meV/Å
point 6
DAV:  14    -0.674661574570E+03   -0.90586E-09   -0.17091E-08  1296   0.782E-04
   1 F= -.67466157E+03 E0= -.67466157E+03  d E =-.435210E-36
  in kB      -1.23227    -1.38913    -1.24879     0.63792    -0.04216     0.57111
  largest force 1.6 meV/Å
point 7
DAV:  14    -0.674661574571E+03    0.12369E-09   -0.45085E-10  1272   0.114E-04
   1 F= -.67466157E+03 E0= -.67466157E+03  d E =-.606172E-36
  in kB      -1.23238    -1.38915    -1.24879     0.63792    -0.04217     0.57109
  largest force 1.6 meV/Å
```

Less the offset, the relaxed stress is -0.027 0.015 -0.017 -0.004 0.061 0.058 GPa, and the opposite strain's 0.005 0.020 0.006 0.004 -0.057 -0.064. Half their difference is -0.016 -0.003 -0.012 -0.004 0.059 0.061 GPa. Doubled, that is -0.032 -0.005 -0.023 -0.008 0.118 0.122 GPa, against the whole strain's -0.031 -0.003 -0.023 -0.010 0.118 0.120. The difference has a part of 0.0008 GPa that is common to the three normal stresses, and at most 0.0024 GPa besides. The first is read as noise in the pressure, which any strain would have, and over a normal strain of 1% it is 0.08 GPa in a constant. The second holds noise as well as any curvature, and over the whole strain's smallest component, 1.5%, it is 0.16 GPa.

### The tensor

A least-squares fit of a tensor with the crystal's symmetry to all these stresses has 7 to spare. It leaves at most 0.20 GPa unexplained in a constant, and a standard deviation of 0.12 GPa. With the atoms relaxed it is, in GPa:

```
    21.7      8.2     10.9      0.0     -2.1      0.0
     8.2    142.3      7.3      0.0     -0.3      0.0
    10.9      7.3     20.8      0.0     -1.5      0.0
     0.0      0.0      0.0     12.1      0.0     -0.7
    -2.1     -0.3     -1.5      0.0      7.9      0.0
     0.0      0.0      0.0     -0.7      0.0      8.0
```

With the atoms clamped it is:

```
   149.9     31.2     42.2      0.0     -0.7      0.0
    31.2    165.0     35.8      0.0     -0.1      0.0
    42.2     35.8    154.3      0.0     -3.3      0.0
     0.0      0.0      0.0     45.9      0.0      1.0
    -0.7     -0.1     -3.3      0.0     51.4      0.0
     0.0      0.0      0.0      1.0      0.0     39.4
```

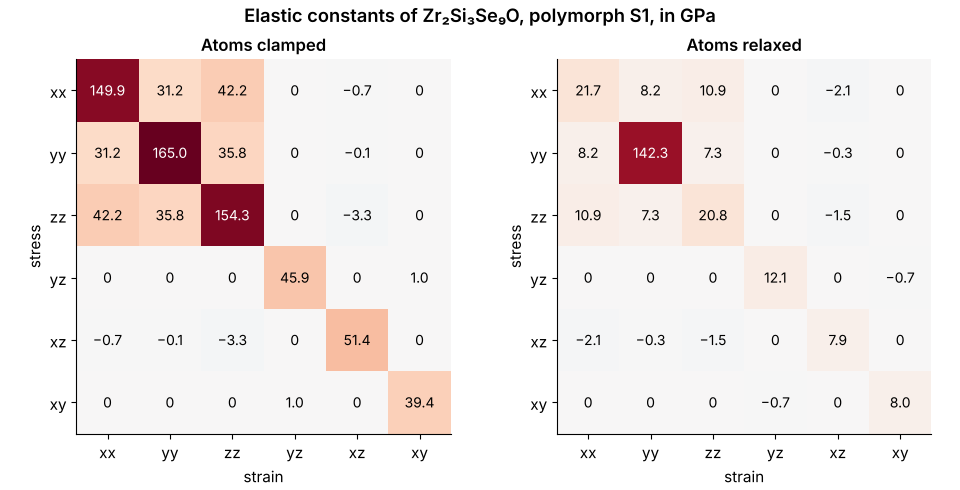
The elastic constants of polymorph S1 in GPa, with the atoms carried along by the strain (left) and after they relax (right). The atoms' own relaxation lowers the six diagonal constants by 14 to 87%.

The error bar of a constant is taken as the root of the summed squares of the fit's scatter, the change with the mesh and the change with the size of the strain, which is √(0.12² + 0.13² + 0.16²) = 0.24 GPa. A constant with an index of 1, 2 or 3 also has the noise in the pressure, which makes √(0.24² + 0.08²) = 0.25 GPa. It covers those alone, as far as the runs here test them. It leaves out the cutoff, the Fourier grids, the limit on forces, the stress left in the unstrained cell, the functional's error and the effect of temperature.

A crystal is mechanically stable if every strain costs energy, which needs all six eigenvalues to be positive in Kelvin's form, where each shear's row and column is multiplied by √2. They are 10.3, 15.0, 15.7, 24.3, 31.9 and 143.4 GPa. It is mechanically stable, since the tensor's least eigenvalue is 10.3 GPa, for a strain in the proportions ε₁ = −1, ε₃ = 1, ε₅ = −0.21. This tests uniform strains only. The atoms relax within each strained cell's own size and symmetry, so an unstable vibration need not show.

### A polycrystal's moduli

The compliance is the tensor's inverse. In 1/TPa it is:

```
   64.09    -2.02   -32.13     0.00    10.91     0.00
   -2.02     7.22    -1.52     0.00    -0.56     0.00
  -32.13    -1.52    65.88     0.00     4.22     0.00
    0.00     0.00     0.00    83.29     0.00     6.89
   10.91    -0.56     4.22     0.00   130.82     0.00
    0.00     0.00     0.00     6.89     0.00   125.93
```

Voigt's bound gives every grain the same strain. With A = C₁₁ + C₂₂ + C₃₃ = 184.8, B = C₁₂ + C₁₃ + C₂₃ = 26.4 and D = C₄₄ + C₅₅ + C₆₆ = 27.9 GPa, the bulk modulus is (A + 2B)/9 = 26.4 GPa and the shear modulus (A − B + 3D)/15 = 16.1 GPa. Reuss's bound gives every grain the same stress. The same sums of the compliance are A′ = 137.19, B′ = -35.67 and D′ = 340.04 per TPa, so the bulk modulus is 1/(A′ + 2B′) = 15.2 GPa and the shear modulus 15/(4A′ − 4B′ + 3D′) = 8.8 GPa.

Hill's means of the two bounds are K = 20.8 GPa and G = 12.5 GPa. Young's modulus is then 9KG/(3K + G) = 31.1 GPa, and Poisson's ratio (3K − 2G)/(6K + 2G) = 0.250. The universal index of anisotropy comes from the ratios of the bounds, as 5 × 16.143/8.764 + 26.394/15.184 − 6 = 4.95, where an isotropic solid has 0. The bounds are so far apart that the means are only a rough guide.

Pugh's ratio K/G is 1.67. The larger it is, the more easily the crystal shears for its resistance to compression.

### How it depends on direction

Written with four indices, C_ijkl is the entry of Voigt's matrix, and S_ijkl is that of the compliance above, halved for each of its two pairs of indices that is a shear. Along a unit vector n, Young's modulus is 1/(S_ijkl n_i n_j n_k n_l), and the linear compressibility, by which a pressure shortens that direction, is S_ijkk n_i n_j. The shear modulus and Poisson's ratio also depend on a second direction at right angles, so the table has their ranges. The squares of the three sound speeds are the eigenvalues of C_ijkl n_j n_l over the density. The directions are those of the conventional cell.

| direction | Young's modulus (GPa) | linear compressibility (1/TPa) | shear modulus (GPa) | Poisson's ratio | sound speeds (km/s) |
| --- | --- | --- | --- | --- | --- |
| [1 0 0] | 15.6 | 29.94 | 7.6 to 7.9 | 0.03 to 0.50 | 1.34, 1.37, 2.28 |
| [0 1 0] | 138.6 | 3.69 | 7.9 to 12.2 | 0.19 to 0.30 | 1.36, 1.70, 5.80 |
| [0 0 1] | 15.2 | 31.86 | 7.7 to 12.1 | 0.02 to 0.49 | 1.35, 1.69, 2.24 |
| [1 1 0] | 15.6 | 29.57 | 7.7 to 8.2 | 0.04 to 0.50 | 1.34, 1.50, 2.29 |
| [1 0 1] | 17.1 | 37.70 | 5.4 to 8.5 | 0.04 to 0.32 | 1.15, 1.44, 2.18 |
| [1 0 −1] | 23.6 | 23.83 | 5.2 to 9.5 | 0.04 to 0.40 | 1.11, 1.53, 2.55 |
| [0 1 1] | 15.6 | 31.12 | 7.7 to 12.2 | 0.03 to 0.49 | 1.35, 1.83, 2.30 |
| [1 1 1] | 17.1 | 37.38 | 5.4 to 8.6 | 0.04 to 0.32 | 1.15, 1.52, 2.19 |
| [1 1 −1] | 23.5 | 23.65 | 5.2 to 9.7 | 0.05 to 0.40 | 1.12, 1.61, 2.55 |

Over all directions, given as Cartesian unit vectors, Young's modulus runs from 15.1 GPa along (0.07, 0.00, 1.00) to 138.6 GPa along (0.00, 1.00, 0.00), and the linear compressibility runs from 3.69 per TPa along (0.00, 1.00, 0.00) to 38.46 per TPa along (0.65, 0.00, 0.76). The shear modulus runs from 5.1 to 19.4 GPa, and Poisson's ratio from 0.02 to 0.50.

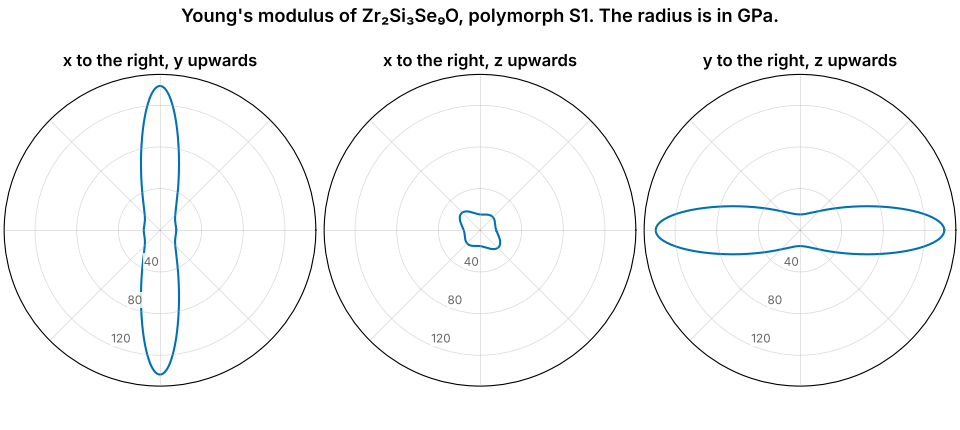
Young's modulus of polymorph S1 along each direction in the three Cartesian planes. An isotropic solid would give three equal circles. Over all directions, in these planes or not, it runs from 15.1 to 138.6 GPa.

### Sound and the Debye temperature

With the standard atomic masses, the cell's 2980.32 u in 1169.22 Å³ make a density ρ of 4.233 g/cm³. In a polycrystal the longitudinal speed is √((K + 4G/3)/ρ) = 2.972 km/s and the transverse √(G/ρ) = 1.715 km/s. With these as v_l and v_t, Debye's mean speed is v = [(2/v_t³ + 1/v_l³)/3]^(−1/3) = 1.904 km/s. Averaging the single crystal's own 1/v³ over directions gives 1.653 km/s instead. With 45 atoms in the cell, Debye's wave number is k_D = (6π² N/V)^(1/3) = 1.3160 per Å, and the Debye temperature is ħ k_D v/k_B = 191 K. It governs the lattice's heat capacity at low temperatures, and ignores the optical branches.

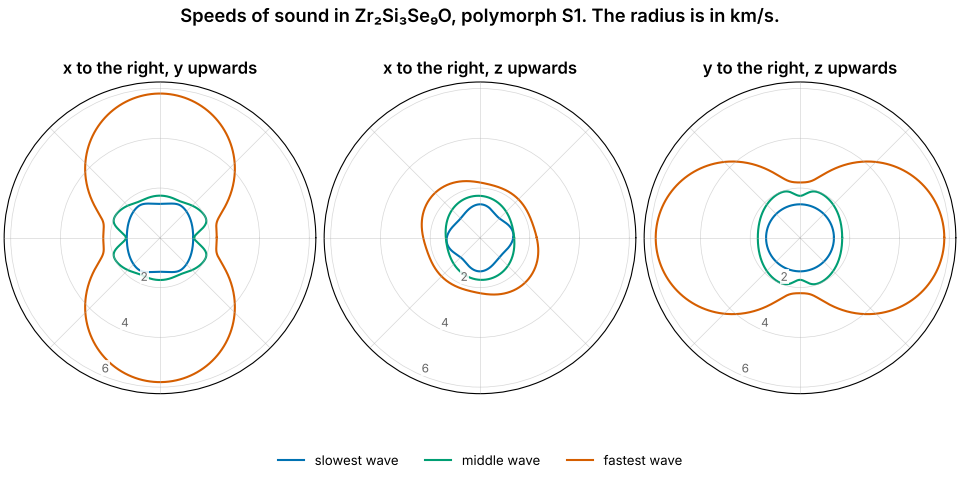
The phase speeds of the three sound waves of polymorph S1 along each direction in the three Cartesian planes. In these planes the slowest falls to 1.10 km/s, and the fastest reaches 5.80 km/s.

For error bars, the working above was repeated on 1,000 tensors. In each, every independent constant was shifted by a Gaussian draw with a standard deviation of 0.24 GPa. The noise in the pressure, 0.08 GPa, was drawn once for all the constants whose indices are both at most 3, and separately for each that has one such index. Half the range that holds the middle 68% of the results gives K = 20.8 ± 0.1 GPa, G = 12.5 ± 0.1 GPa, a Young's modulus of 31.1 ± 0.2 GPa, a Poisson's ratio of 0.250 ± 0.002, a longitudinal speed of 2.97 ± 0.01 km/s, a transverse speed of 1.72 ± 0.01 km/s and a Debye temperature of 191 ± 1 K. These leave out the uncertainty of Hill's mean itself, which the bounds put within ±5.6 GPa for K and ±3.7 GPa for G.

### Films

A film that is held to a substrate has an equal strain e in its plane and no stress on its faces. Its energy per volume is M e², where M is the plane's biaxial modulus, and its strain along the normal is proportional to e. The tensor gives these for the low-index planes:

| plane | biaxial modulus (GPa) | normal strain over e | energy at a misfit of 2% (meV/atom) |
| --- | --- | --- | --- |
| (1 0 0) | 80.4 | -0.89 | 5.2 |
| (0 1 0) | 31.3 | -0.11 | 2.0 |
| (0 0 1) | 82.2 | -0.87 | 5.3 |
| (1 1 0) | 30.9 | -0.14 | 2.0 |
| (1 0 1) | 87.0 | -0.77 | 5.6 |
| (1 0 −1) | 83.7 | -0.62 | 5.4 |
| (0 1 1) | 31.2 | -0.14 | 2.0 |
| (1 1 1) | 31.0 | -0.17 | 2.0 |
| (1 1 −1) | 30.7 | -0.17 | 2.0 |

### How far to trust it

These are the constants of a perfect crystal at 0 K without vibrations. Warming usually softens a crystal, and pores soften a polycrystal much more. No error bar here covers the functional's own error. The cell has no centre of inversion, so a strain may polarise it. These constants are at zero electric field, and the sound speeds leave out the stiffening that such a polarisation would bring.

## Ideal strength of Zr2Si3Se9O, polymorph S1

The ideal strength is the highest stress that a perfect crystal bears before it gives way. A real one fails at its flaws far sooner, but the ideal strength sets the limit, and shows which bonds go first and whether shear or tension is the easier way to fail.

The settings and the unstrained structure are those of the elastic constants: VASP with plane waves up to 600 eV and r²SCAN+rVV10, in a cell of 45 atoms with a 5×2×1 k-mesh. There is no spin polarisation or spin–orbit coupling. A load is applied in steps, each to the last one's relaxed cell. One strain is imposed, and the other five and the atoms relax until those stresses match the unstrained cell's, to forces under 10 meV/Å, or 20 after eight points. A relaxation starts from a guess in the open learned potential PET-OMat, where that stays near the start. That guess could break a bond too soon, so where the stress falls by over 3% straight after its highest, the step is done again without it. A load ends once its stress has fallen by about 2% from its highest, or after twelve steps, or at a step that doesn't settle. So only the first peak is found, which may be a slip or a change of structure rather than a fracture. The first pull is across the most widely spaced planes. The shear slides the most widely spaced planes along their shortest repeat, in one sense only. The cell keeps whatever symmetry the load leaves it, so a weaker way of failing that breaks that symmetry, or needs a larger cell, would be missed. The numbers of k-points and of points in the Fourier grids stay as they were, so along a stretch the k-mesh gets finer and the grids coarser.

For each point the listings have VASP's last cycle, its energy in eV and its stress, and then the largest force. The stress is in kbar, in the order xx, yy, zz, xy, yz, zx, and is positive in compression. In the tables it is multiplied by −0.1 and resolved on the load. It is the true stress, and the strain is the engineering one. Normal stresses first have the finite basis's offset taken off, which is 0.119 GPa, with tension positive, times the unstrained volume over the cell's own. The unstrained cell keeps a stress of -0.006 0.018 -0.003 0.000 0.006 0.000 GPa, with tension positive and in the order xx, yy, zz, yz, xz, xy. Indices are the conventional cell's, and Cartesian directions refer to the frame that has x along a and y along b. The unstrained cell's last point was:

```
DAV:  14    -0.674664722058E+03    0.50932E-10   -0.29241E-10  1176   0.942E-05
   1 F= -.67466472E+03 E0= -.67466472E+03  d E =-.240549E-35
  in kB      -1.12950    -1.36072    -1.15155     0.00000     0.00000    -0.05797
```

Gaps are followed on the k-mesh alone, whose points are in the calculated cell's reciprocal vectors, so the true one may be smaller.

The levels, in eV, are:

```
on the mesh  k = 0.0000 0.5000 0.0000  highest filled 3.0090  lowest empty 3.5779
```

The gap is 3.5779 − 3.0090 = 0.5689 eV.

### The pull across (0 0 1)

In Cartesian axes the pull is along (0.00, 0.00, 1.00). Each step adds a strain of 4% to the last cell. Step 3, where the stress falls, started without a guess.

Step 1:

```
point 1
DAV:  14    -0.674581982207E+03   -0.71985E-06   -0.77524E-07  1680   0.445E-03
   1 F= -.67458198E+03 E0= -.67458198E+03  d E =-.413114E-38
  in kB      -0.29854    -0.62596    -6.74270     0.00000     0.00000     0.08792
  largest force 41.4 meV/Å
point 2
DAV:  13    -0.674587299104E+03   -0.71634E-06   -0.72754E-07  1560   0.477E-03
   1 F= -.67458730E+03 E0= -.67458730E+03  d E =-.220325E-39
  in kB      -1.03514    -1.41544    -6.13132     0.00000     0.00000    -0.01116
  largest force 16.4 meV/Å
point 3
DAV:   8    -0.674587626680E+03    0.20505E-05   -0.47483E-06  1904   0.868E-03
   1 F= -.67458763E+03 E0= -.67458763E+03  d E =-.114592E-37
  in kB      -1.09174    -1.37115    -6.05006     0.00000     0.00000    -0.04738
  largest force 5.4 meV/Å
```

The last point's cell, positions and forces are:

```
  volume of cell :     1198.78
      direct lattice vectors                 reciprocal lattice vectors
    -0.000000000 -3.571718919  0.000000000     0.033696231 -0.279977239  0.000779315
    14.838299060  1.785859460  0.006734630     0.067392462  0.000000000  0.001558631
    -0.523125845  0.000000000 22.619048034    -0.000020066  0.000000000  0.044210061

 POSITION                                       TOTAL-FORCE (eV/Angst)
 -----------------------------------------------------------------------------------
      8.72871      0.00000      0.72149         0.001187     -0.000000     -0.000109
      1.20554     -0.00000     17.13525        -0.000998      0.000000     -0.005313
     13.50894     -0.00000      8.76344         0.001556     -0.000000     -0.004270
      7.09967      0.00000      0.77326        -0.001944      0.000000      0.000183
      2.80078      0.00000     17.43157         0.001086     -0.000000      0.002644
      1.12811     -1.78586      4.78714         0.000735     -0.000000      0.000133
     -0.33112     -0.00000     17.66762         0.001696     -0.000000      0.004884
     14.30808      0.00000     10.18544         0.000275     -0.000000      0.000906
      7.68178     -1.78586     17.32635        -0.000744      0.000000     -0.000982
     12.07318      0.00000      7.99744        -0.001906      0.000000     -0.000993
     10.14894     -0.00000      1.50929         0.000543     -0.000000      0.001901
      5.17665     -1.78586     10.44106         0.001906     -0.000000     -0.001367
      6.27518     -0.00000      2.89238        -0.000260      0.000000      0.001382
      3.80372     -1.78586     16.40214         0.001546     -0.000000     -0.001767
      3.12570     -0.00000     19.69045         0.000920     -0.000000      0.000761
      6.74789     -0.00000     18.44930         0.000639     -0.000000      0.001126
      2.53402     -1.78586      3.01305        -0.000592      0.000000      0.000445
     14.03678     -0.00000      3.57330         0.000659     -0.000000      0.000905
      2.77519     -0.00000      0.12925         0.000463     -0.000000      0.000098
     14.61002      0.00000      0.16310        -0.000345      0.000000     -0.000540
      5.76454     -1.78586     22.20186        -0.000452      0.000000     -0.001147
     14.33504     -1.78586     19.93532        -0.000114      0.000000     -0.000322
      0.90508     -0.00000     10.28681        -0.000363      0.000000      0.000104
     12.95098     -0.00000     11.99793        -0.000026      0.000000      0.000726
      4.94035     -0.00000     11.88430        -0.000850      0.000000      0.003328
      9.95327     -1.78586     17.36726         0.000872     -0.000000     -0.000433
      7.46963     -1.78586     15.06082        -0.001847      0.000000     -0.001639
     11.40033     -1.78586     14.31568         0.000207     -0.000000     -0.000611
      9.03471     -0.00000     12.46044        -0.001477      0.000000     -0.000280
     13.40010     -0.00000     16.75529        -0.002374      0.000000     -0.000653
     10.36609      0.00000      9.50615         0.000158     -0.000000      0.001501
     11.44242     -1.78586      0.86361         0.000299     -0.000000     -0.000412
      9.79856     -0.00000      3.75658        -0.000124      0.000000      0.000911
      1.33826     -0.00000      6.24062        -0.000243      0.000000      0.000992
      7.04584     -1.78586      9.16594         0.000723     -0.000000      0.001686
      3.72435     -1.78586      8.67688        -0.000561      0.000000      0.001118
      8.10897     -0.00000      6.42413        -0.001079      0.000000     -0.000149
      5.20346     -1.78586      5.59478         0.000594     -0.000000      0.000209
     11.91054     -1.78586      6.56535         0.000600     -0.000000     -0.000094
      1.39820     -1.78586     20.97345         0.002048     -0.000000      0.002380
      0.62742     -0.00000      1.91672        -0.001417      0.000000     -0.001639
     10.82071     -1.78586     11.59500        -0.000899      0.000000     -0.000738
      9.67065     -0.00000     15.20616        -0.000716      0.000000     -0.000112
      7.77280     -1.78586      4.47882         0.000361     -0.000000     -0.000254
      5.55997      0.00000      7.52307         0.000260     -0.000000     -0.004499
 -----------------------------------------------------------------------------------
    total drift:                               -0.003563     -0.000298      0.006350
```

The levels, in eV, are:

```
on the mesh  k = 0.0000 0.5000 0.0000  highest filled 2.7992  lowest empty 3.3566
```

The gap is 3.3566 − 2.7992 = 0.5574 eV.

Step 2:

```
point 1
DAV:  15    -0.673621161971E+03   -0.22024E-05   -0.60717E-07  1704   0.344E-03
   1 F= -.67362116E+03 E0= -.67362116E+03  d E =-.214729E-20
  in kB     -15.35752   -12.80252   -58.62029    -0.00000     0.00000     1.06702
  largest force 1117.9 meV/Å
point 2
DAV:  11    -0.674281795333E+03    0.61973E-07   -0.45183E-06  1960   0.791E-03
   1 F= -.67428180E+03 E0= -.67428180E+03  d E =-.626771E-27
  in kB      -1.30243    -1.66580   -20.92931     0.00000     0.00000     1.57324
  largest force 182.9 meV/Å
point 3
DAV:  12    -0.674387506797E+03   -0.21347E-05   -0.48120E-06  2056   0.924E-03
   1 F= -.67438751E+03 E0= -.67438751E+03  d E =-.519944E-29
  in kB      -0.80384    -0.42920    -7.96510    -0.00000    -0.00000    -0.77094
  largest force 95.0 meV/Å
point 4
DAV:  13    -0.674395236809E+03   -0.21861E-05   -0.10037E-06  1584   0.560E-03
   1 F= -.67439524E+03 E0= -.67439524E+03  d E =-.423220E-33
  in kB      -0.95007    -1.51198    -8.22120     0.00000    -0.00000    -0.07084
  largest force 70.5 meV/Å
point 5
DAV:  10    -0.674397215238E+03   -0.51114E-06   -0.21171E-06  1768   0.717E-03
   1 F= -.67439722E+03 E0= -.67439722E+03  d E =-.154159E-30
  in kB      -1.29149    -1.54355    -8.57391     0.00000    -0.00000     0.02562
  largest force 55.7 meV/Å
point 6
DAV:   9    -0.674398679210E+03   -0.13197E-05   -0.65525E-06  2320   0.769E-03
   1 F= -.67439868E+03 E0= -.67439868E+03  d E =-.408742E-29
  in kB      -1.04124    -1.24790    -8.53915     0.00000    -0.00000     0.00622
  largest force 25.2 meV/Å
point 7
DAV:   8    -0.674398829401E+03   -0.50582E-06   -0.52889E-06  1840   0.711E-03
   1 F= -.67439883E+03 E0= -.67439883E+03  d E =-.175306E-30
  in kB      -1.04477    -1.25913    -8.38508     0.00000    -0.00000    -0.09348
  largest force 8.7 meV/Å
```

The last point's cell, positions and forces are:

```
  volume of cell :     1238.82
      direct lattice vectors                 reciprocal lattice vectors
     0.000000006 -3.570337186  0.000000000     0.033896822 -0.280085591  0.000683166
    14.749920387  1.785168618  0.035979621     0.067793643  0.000000000  0.001366332
    -0.474084380  0.000000000 23.522764097    -0.000103695  0.000000000  0.042509921

 POSITION                                       TOTAL-FORCE (eV/Angst)
 -----------------------------------------------------------------------------------
      8.72132      0.00000      0.94617         0.001413      0.000000      0.000173
      1.19751      0.00000     18.04725         0.002845      0.000000      0.000441
     13.39884      0.00000      9.18354         0.004626      0.000000      0.004868
      7.09209      0.00000      0.98455        -0.001285     -0.000000     -0.002885
      2.79609      0.00000     18.32517        -0.001789     -0.000000      0.003082
      1.16227     -1.78517      4.82852         0.001812      0.000000      0.000397
     -0.33441      0.00000     18.58953        -0.004592     -0.000000     -0.000380
     14.23315      0.00000     10.58416        -0.002947     -0.000000     -0.007859
      7.70526     -1.78517     17.85462        -0.001250     -0.000000     -0.003369
     11.94997      0.00000      8.44417         0.000805      0.000000     -0.001324
     10.13825      0.00000      1.73894         0.000650      0.000000      0.002587
      5.10980     -1.78517     10.61932         0.000621      0.000000      0.000030
      6.26168      0.00000      3.09977         0.002059      0.000000     -0.000725
      3.77801     -1.78517     17.27789        -0.000197     -0.000000     -0.000438
      3.15686      0.00000     20.58108         0.001382      0.000000     -0.003191
      6.79446      0.00000     18.99615        -0.001171     -0.000000      0.001315
      2.55887     -1.78517      3.04412        -0.000483     -0.000000      0.003259
     13.97797      0.00000      3.65538        -0.000118     -0.000000     -0.000168
      2.77542      0.00000      0.13390        -0.000742     -0.000000     -0.005722
     14.53461      0.00000      0.22874        -0.001218     -0.000000      0.004594
      5.80968     -1.78517     23.31432         0.000944      0.000000     -0.000294
     14.27337     -1.78517     20.89065         0.002249      0.000000     -0.002347
      0.92052      0.00000     10.60993        -0.001056     -0.000000      0.000538
     12.92462      0.00000     12.43599        -0.000087     -0.000000      0.000369
      4.87578      0.00000     12.06215        -0.000060     -0.000000      0.000413
      9.97513     -1.78517     17.86474         0.000374      0.000000      0.000814
      7.46885     -1.78517     15.59216         0.001132      0.000000      0.002501
     11.41785     -1.78517     14.81293        -0.002045     -0.000000     -0.003282
      9.01220      0.00000     12.97227         0.000614      0.000000      0.008091
     13.30073      0.00000     17.71674        -0.000250     -0.000000      0.002138
     10.28131      0.00000      9.99804        -0.001817     -0.000000     -0.000158
     11.42719     -1.78517      1.08221         0.000374      0.000000      0.000103
      9.78447      0.00000      3.98643         0.001116      0.000000     -0.002331
      1.36776      0.00000      6.28452        -0.000528     -0.000000      0.000865
      6.98453     -1.78517      9.35560        -0.001096     -0.000000      0.003780
      3.66304     -1.78517      8.84902        -0.000208     -0.000000      0.000618
      8.06980      0.00000      6.64092         0.001365      0.000000     -0.002175
      5.16882     -1.78517      5.77519        -0.001041     -0.000000      0.004414
     11.76889     -1.78517      7.01287        -0.000651     -0.000000      0.000177
      1.43864     -1.78517     21.88423         0.001324      0.000000      0.000667
      0.64415      0.00000      1.95304        -0.001521     -0.000000      0.003146
     10.78715     -1.78517     12.08447         0.001697      0.000000      0.000078
      9.68340      0.00000     15.70537        -0.001510     -0.000000     -0.008591
      7.75029     -1.78517      4.69204         0.001313      0.000000     -0.001635
      5.50709      0.00000      7.70725        -0.001053     -0.000000     -0.002580
 -----------------------------------------------------------------------------------
    total drift:                               -0.004276     -0.000381     -0.015090
```

The levels, in eV, are:

```
on the mesh  k = 0.0000 0.5000 0.0000  highest filled 2.5296  lowest empty 3.0786
```

The gap is 3.0786 − 2.5296 = 0.5490 eV.

Step 3:

```
point 1
DAV:  14    -0.673362478683E+03   -0.13136E-05   -0.23732E-06  2016   0.586E-03
   1 F= -.67336248E+03 E0= -.67336248E+03  d E =-.379614E-24
  in kB     -14.70604   -12.21575   -58.72763     0.00000    -0.00000     1.18048
  largest force 1096.5 meV/Å
point 2
DAV:  11    -0.674051004999E+03   -0.20093E-06   -0.73397E-06  2232   0.951E-03
   1 F= -.67405100E+03 E0= -.67405100E+03  d E =-.453576E-36
  in kB      -0.83176    -1.58880   -21.27942     0.00000    -0.00000     1.50351
  largest force 178.2 meV/Å
point 3
DAV:  16    -0.674163171328E+03    0.11697E-05   -0.62709E-07  1600   0.384E-03
   1 F= -.67416317E+03 E0= -.67416317E+03  d E =-.135184E-29
  in kB      -0.72014    -0.51638    -8.75095    -0.00000    -0.00000    -0.57573
  largest force 101.7 meV/Å
point 4
DAV:  10    -0.674171768849E+03   -0.57782E-07   -0.11231E-05  2680   0.884E-03
   1 F= -.67417177E+03 E0= -.67417177E+03  d E =-.126240E-34
  in kB      -1.07665    -1.44707    -7.90521     0.00000    -0.00000    -0.18622
  largest force 77.1 meV/Å
point 5
DAV:   9    -0.674176297592E+03   -0.23544E-06   -0.97788E-06  2528   0.115E-02
   1 F= -.67417630E+03 E0= -.67417630E+03  d E =-.750728E-31
  in kB      -1.10808    -1.47055    -8.05715     0.00000    -0.00000     0.08736
  largest force 32.2 meV/Å
point 6
DAV:  17    -0.674180929493E+03   -0.15428E-05   -0.54396E-07  1472   0.376E-03
   1 F= -.67418093E+03 E0= -.67418093E+03  d E =-.272599E-28
  in kB      -0.98278    -1.17477    -7.85407     0.00000    -0.00000     0.14543
  largest force 67.6 meV/Å
point 7
DAV:  10    -0.674183779794E+03   -0.16154E-05   -0.23714E-06  1704   0.719E-03
   1 F= -.67418378E+03 E0= -.67418378E+03  d E =-.116386E-28
  in kB      -0.98479    -1.14333    -7.75182     0.00000    -0.00000     0.05463
  largest force 54.5 meV/Å
point 8
DAV:  16    -0.674186858952E+03   -0.95408E-06   -0.12753E-06  1840   0.412E-03
   1 F= -.67418686E+03 E0= -.67418686E+03  d E =-.127957E-30
  in kB      -0.99560    -1.23613    -7.44541     0.00000    -0.00000    -0.11385
  largest force 40.7 meV/Å
point 9
DAV:  12    -0.674190937750E+03   -0.16860E-05   -0.11844E-05  2568   0.124E-02
   1 F= -.67419094E+03 E0= -.67419094E+03  d E =-.600819E-32
  in kB      -1.12523    -1.31253    -6.86718     0.00000    -0.00000    -0.20492
  largest force 48.8 meV/Å
point 10
DAV:  17    -0.674195560475E+03   -0.61121E-06   -0.19164E-06  1920   0.423E-03
   1 F= -.67419556E+03 E0= -.67419556E+03  d E =-.700570E-33
  in kB      -1.15134    -1.35061    -5.94701     0.00000    -0.00000    -0.41256
  largest force 60.0 meV/Å
point 11
DAV:  13    -0.674205764718E+03   -0.17668E-05   -0.77792E-07  1576   0.478E-03
   1 F= -.67420576E+03 E0= -.67420576E+03  d E =-.678206E-32
  in kB      -1.16171    -1.36403    -5.80737     0.00000    -0.00000    -0.45453
  largest force 60.2 meV/Å
point 12
DAV:  14    -0.674223467148E+03   -0.14423E-05   -0.13037E-06  1720   0.504E-03
   1 F= -.67422347E+03 E0= -.67422347E+03  d E =-.721791E-31
  in kB      -1.05535    -1.33857    -5.93458     0.00000    -0.00000    -0.33936
  largest force 28.3 meV/Å
point 13
DAV:  15    -0.674241254869E+03    0.14947E-06   -0.18575E-06  1920   0.566E-03
   1 F= -.67424125E+03 E0= -.67424125E+03  d E =-.273451E-30
  in kB      -0.76530    -1.22193    -5.88680     0.00000    -0.00000    -0.11156
  largest force 52.0 meV/Å
point 14
DAV:  16    -0.674257207628E+03   -0.18241E-06   -0.65352E-07  1616   0.428E-03
   1 F= -.67425721E+03 E0= -.67425721E+03  d E =-.186722E-29
  in kB      -0.66768    -1.12956    -5.67299     0.00000    -0.00000     0.01505
  largest force 68.0 meV/Å
point 15
DAV:  16    -0.674273719614E+03   -0.12714E-05   -0.75485E-07  1648   0.468E-03
   1 F= -.67427372E+03 E0= -.67427372E+03  d E =-.639376E-30
  in kB      -0.78142    -1.13068    -5.14177     0.00000    -0.00000     0.07285
  largest force 60.2 meV/Å
point 16
DAV:  14    -0.674289876337E+03    0.16710E-05   -0.38264E-06  2024   0.641E-03
   1 F= -.67428988E+03 E0= -.67428988E+03  d E =-.273777E-37
  in kB      -1.00616    -1.14561    -4.64756     0.00000    -0.00000    -0.00541
  largest force 31.2 meV/Å
point 17
DAV:  17    -0.674303498737E+03   -0.53689E-06   -0.62921E-07  1648   0.377E-03
   1 F= -.67430350E+03 E0= -.67430350E+03  d E =-.405175E-11
  in kB      -1.05659    -1.21461    -3.86643     0.00000    -0.00000     0.00526
  largest force 30.1 meV/Å
point 18
DAV:  15    -0.674312753303E+03   -0.17038E-05   -0.26593E-06  1992   0.583E-03
   1 F= -.67431275E+03 E0= -.67431275E+03  d E =-.615816E-12
  in kB      -1.16916    -1.29690    -3.41167     0.00000    -0.00000    -0.07380
  largest force 25.4 meV/Å
```

The last point's cell, positions and forces are:

```
  volume of cell :     1291.59
      direct lattice vectors                 reciprocal lattice vectors
     0.000000000 -3.572577577 -0.000000000     0.033852423 -0.279909947  0.001597039
    14.787551722  1.786288788 -0.372219701     0.067704845  0.000000000  0.003194078
    -1.154748948  0.000000000 24.477201578     0.001029573 -0.000000000  0.040902915

 POSITION                                       TOTAL-FORCE (eV/Angst)
 -----------------------------------------------------------------------------------
      8.56850     -0.00000      1.02839         0.001936     -0.000000     -0.002118
      0.28075      0.00000     19.41528        -0.003589      0.000000      0.007331
     13.46936      0.00000      8.96606         0.003830      0.000000      0.003952
      6.93980      0.00000      1.09813        -0.008595     -0.000000     -0.004460
      1.87800      0.00000     19.71108         0.003259      0.000000      0.008672
      1.04458     -1.78629      5.23174         0.000932      0.000000      0.004791
     13.54464     -1.78629     19.61653        -0.004193      0.000000      0.004571
     14.24496      0.00000     10.40134         0.001257     -0.000000     -0.002467
      7.15814     -1.78629     17.14663        -0.004230     -0.000000     -0.006049
     12.05035     -0.00000      8.16934         0.001589      0.000000      0.002933
      9.99608     -0.00000      1.80230        -0.005228     -0.000000     -0.001752
      5.09650     -1.78629     10.75746         0.004573      0.000000      0.000649
      6.13425      0.00000      3.22268         0.000042     -0.000000     -0.006945
      2.88698     -1.78629     18.68957        -0.002449      0.000000      0.002020
      2.26278      0.00000     21.95683        -0.007304     -0.000000     -0.010647
      6.08921      0.00000     18.14118         0.014065     -0.000000     -0.015087
      2.40942     -1.78629      3.42678        -0.005190      0.000000      0.008796
     13.87782      0.00000      3.68288         0.001060     -0.000000     -0.001301
      2.60286     -0.00000      0.55735         0.001462     -0.000000     -0.011145
     14.38428      0.00000      0.25314        -0.003822      0.000000      0.008635
      6.11621     -1.78629     -0.08104        -0.007890     -0.000000     -0.001993
     13.43853     -1.78629     21.88334        -0.001053     -0.000000     -0.006299
      0.89072      0.00000     10.89413         0.002146      0.000000      0.002910
     12.86448      0.00000     12.20371         0.003186      0.000000      0.001554
      4.87953      0.00000     12.20156         0.003194     -0.000000     -0.007386
      9.41633     -1.78629     17.42136        -0.012810     -0.000000     -0.012689
      7.18914     -1.78629     14.88419         0.015146      0.000000      0.015796
     11.19632     -1.78629     14.52804        -0.001331     -0.000000     -0.006350
      8.91847     -0.00000     12.50265         0.004851      0.000000      0.012144
     12.37991      0.00000     18.77224         0.002539      0.000000      0.004364
     10.32731      0.00000      9.65687         0.002553     -0.000000     -0.004566
     11.27925     -1.78629      1.13575        -0.001513     -0.000000     -0.006117
      9.66782      0.00000      4.05069         0.004414     -0.000000     -0.000757
      1.28641     -0.00000      6.68098         0.002505      0.000000      0.000212
      6.95199     -1.78629      9.46136         0.000746      0.000000      0.001124
      3.62169     -1.78629      9.01668         0.000748     -0.000000     -0.002475
      7.99352      0.00000      6.72607         0.001507      0.000000      0.001539
      5.08633     -1.78629      5.92054         0.000713     -0.000000     -0.004234
     11.90153     -1.78629      6.73638        -0.003020     -0.000000     -0.000726
      0.56527     -1.78629     23.27510         0.011933     -0.000000     -0.017226
      0.48151     -0.00000      2.37098        -0.010254      0.000000      0.023278
     10.74923     -1.78629     11.75201         0.005187      0.000000      0.022334
      9.37834      0.00000     15.24200        -0.009152     -0.000000     -0.014773
      7.64700     -1.78629      4.78646         0.000447      0.000000      0.005607
      5.44774      0.00000      7.84359        -0.004193      0.000000      0.004348
 -----------------------------------------------------------------------------------
    total drift:                               -0.005164      0.000060     -0.016027
```

The levels, in eV, are:

```
on the mesh  k = 0.0000 0.5000 0.0000  highest filled 2.1936  lowest empty 2.7756
```

The gap is 2.7756 − 2.1936 = 0.5820 eV.

The table follows the longest of each kind of bond that the unstrained crystal has, which are the contacts within 1.2 times an atom's nearest distance and under 1 Å longer than the sum of the covalent radii, or else under 1.1 times that sum, counting only a cation's distances to anions. Together, the steps are:

| strain (%) | stress (GPa) | energy (meV/atom) | volume (Å³/atom) | space group | gap on the mesh (eV) | longest Si–O (Å) | longest Si–Se (Å) | longest Zr–Se (Å) |
| --- | --- | --- | --- | --- | --- | --- | --- | --- |
| 0.00 | -0.003 | 0.00 | 25.983 | Cm | 0.569 | 1.633 | 2.311 | 2.845 |
| 4.00 | 0.489 | 1.71 | 26.640 | Cm | 0.557 | 1.631 | 2.312 | 2.845 |
| 8.16 | 0.727 | 5.91 | 27.529 | Cm | 0.549 | 1.630 | 2.313 | 2.847 |
| 12.48 | 0.234 | 7.82 | 28.702 | Cm | 0.582 | 1.631 | 2.313 | 2.848 |

In the relaxed steps the other five stresses stay within 0.015 GPa of the unstrained cell's. The first step's rise in stress over its strain is 12.3 GPa, where the elastic tensor, calculated separately, gives 15.2 for a very small one. The work of a step is the mean of stress times volume at its two ends, times its logarithmic strain, summed over the components. Up to step 2 that comes to 5.7 meV per atom, against a rise in energy of 5.9.

The highest stress is 0.73 GPa, at step 2, so the peak lies at a strain between 4.0 and 12.5%. If the curve bends downwards, no step rises by more than the one before it, so the peak is at most 2 × 0.489 − (-0.003) = 0.98 GPa. The strength is then 0.73 to 0.98 GPa. At step 3 the bond that has stretched most in proportion, which need not be the longest, is Zr–Se, from 2.76 Å at rest to 2.81.

### The shear on (0 0 −1) along [0 −1 0]

In Cartesian axes the plane's normal is (0.00, 0.00, -1.00), and the side that it faces slides along (0.00, -1.00, 0.00). Each step adds a strain of 5.3% to the last cell.

Step 1:

```
point 1
DAV:  12    -0.674544413424E+03   -0.20493E-05   -0.17515E-06  1808   0.613E-03
   1 F= -.67454441E+03 E0= -.67454441E+03  d E =-.207214E-11
  in kB      -0.77013    -1.23447    -0.94255     0.04006    -5.40827     0.02030
  largest force 42.0 meV/Å
point 2
DAV:   9    -0.674548962122E+03   -0.16790E-05   -0.19179E-05  2944   0.162E-02
   1 F= -.67454896E+03 E0= -.67454896E+03  d E =-.944575E-12
  in kB      -0.99343    -1.37508    -1.10572     0.00441    -5.33616     0.00452
  largest force 22.7 meV/Å
point 3
DAV:   9    -0.674550106893E+03   -0.71477E-06   -0.66152E-06  2140   0.948E-03
   1 F= -.67455011E+03 E0= -.67455011E+03  d E =-.480007E-11
  in kB      -1.13152    -1.41060    -1.18151     0.00773    -5.29135    -0.05749
  largest force 8.9 meV/Å
```

The last point's cell, positions and forces are:

```
  volume of cell :     1182.17
      direct lattice vectors                 reciprocal lattice vectors
    -0.003001938 -3.572235198 -0.000001547     0.033378514 -0.279964831  0.015579225
    15.081079822  1.798745061  0.012922774     0.066313539 -0.000055727  0.001584180
    -0.523284226  1.158807656 21.945368210    -0.000039047  0.000000013  0.045566770

 POSITION                                       TOTAL-FORCE (eV/Angst)
 -----------------------------------------------------------------------------------
      8.81849      0.15712      0.59513         0.000892      0.000963     -0.002617
      1.29022      1.00060     16.42708        -0.001815      0.002348     -0.003342
     13.72836      0.56145      8.50592         0.000994      0.000224      0.002164
      7.19043      0.17174      0.67509        -0.000462     -0.004647      0.000545
      2.88299      1.02959     16.73718         0.002770     -0.003774      0.003399
      1.16144     -1.77081      4.73135        -0.000868     -0.000913     -0.002726
     -0.24697     -2.54250     16.96898        -0.000677     -0.006927     -0.000572
     14.50631      0.61089      9.93869         0.001235     -0.002550      0.001603
      7.75923     -1.01898     16.91419        -0.000683      0.002762      0.000712
     12.30726      0.56903      7.71417        -0.004581     -0.004785     -0.001255
     10.24799      0.18383      1.36926        -0.000042     -0.002512      0.001606
      5.30284     -1.48324     10.32503         0.001828      0.003534     -0.000115
      6.37779      0.22361      2.79552        -0.001409      0.000455     -0.001640
      3.89951     -0.76127     15.72130         0.001705      0.003812     -0.001939
      3.18865      1.08441     18.99643         0.000948     -0.001436      0.000514
      6.80010      0.77594     18.00925         0.001543     -0.002898      0.001420
      2.58960     -1.80323      2.97760        -0.001500     -0.005887      0.002203
     14.32982      0.04563      3.49548        -0.001831     -0.000783      0.002637
      2.84833     -0.02302      0.10208         0.004145      0.004078      0.004782
     14.89680     -0.00016      0.12132        -0.005405     -0.006335     -0.003111
      5.82392     -0.46296     21.45436         0.000026      0.007664     -0.003643
     -0.42983     -2.46258     19.22684        -0.000557      0.004533      0.001360
      0.86125      0.59446     10.06437        -0.000676      0.000356      0.000007
     13.10701      0.69192     11.71416         0.002729      0.001295     -0.001378
      5.06918      0.30472     11.76853        -0.001102     -0.002238      0.001309
     10.03068     -1.02813     17.00061         0.002957      0.002132     -0.000955
      7.57566     -1.04966     14.64923         0.000988     -0.001017     -0.000823
     11.49941     -1.04839     13.97616         0.003840     -0.002993      0.000490
      9.17495      0.70808     12.09174        -0.005883      0.001147     -0.000634
     13.71051      1.03436     16.08828        -0.000302      0.005525      0.001839
     10.56409      0.62379      9.17643         0.003018      0.003456     -0.002154
     11.54003     -1.60612      0.72412        -0.000141      0.002476     -0.001079
      9.90520      0.22739      3.61768         0.000101     -0.001170     -0.001024
      1.35639      0.01737      6.18475        -0.002139      0.001483     -0.000095
      7.16776     -1.47877      9.04126        -0.000020     -0.001733      0.002499
      3.84152     -1.47806      8.57130        -0.002147     -0.002609      0.001283
      8.22637      0.25269      6.29994        -0.002733      0.001419      0.000094
      5.31086     -1.50779      5.48579         0.005071      0.003468     -0.001533
     12.16482     -1.22321      6.28355        -0.000282      0.003642     -0.001026
      1.45952     -0.68660     20.27517        -0.000042     -0.008280      0.001896
      0.69515      0.01293      1.85823         0.001224      0.007650     -0.001274
     10.98106     -1.12734     11.26343         0.002355     -0.004857     -0.002512
      9.76346      0.74662     14.83846        -0.002674      0.003152      0.004959
      7.88400     -1.54963      4.35846        -0.000169     -0.000977      0.002228
      5.67730      0.29104      7.40913        -0.000227      0.001747     -0.004103
 -----------------------------------------------------------------------------------
    total drift:                               -0.003510      0.003444     -0.008480
```

The levels, in eV, are:

```
on the mesh  k = 0.0000 0.5000 0.0000  highest filled 2.9014  lowest empty 3.4913
```

The gap is 3.4913 − 2.9014 = 0.5899 eV.

Step 2:

```
point 1
DAV:  12    -0.673868221685E+03   -0.19562E-05   -0.21029E-06  1808   0.712E-03
   1 F= -.67386822E+03 E0= -.67386822E+03  d E =-.142673E-22
  in kB       0.38570    -0.62625     2.29286    -0.48791   -29.43869     0.22292
  largest force 823.5 meV/Å
point 2
DAV:  12    -0.674188895596E+03   -0.12277E-05   -0.99781E-07  1688   0.482E-03
   1 F= -.67418890E+03 E0= -.67418890E+03  d E =-.170599E-12
  in kB       0.00223    -1.05765     0.42963     0.64283   -16.23963     0.19569
  largest force 152.7 meV/Å
point 3
DAV:  15    -0.674289594121E+03   -0.26380E-06   -0.75704E-07  1592   0.477E-03
   1 F= -.67428959E+03 E0= -.67428959E+03  d E =-.373745E-47
  in kB      -0.40483    -1.01583    -0.40532     0.08959    -9.52882     0.16354
  largest force 55.7 meV/Å
point 4
DAV:  13    -0.674309613451E+03   -0.22491E-05   -0.20939E-06  1800   0.555E-03
   1 F= -.67430961E+03 E0= -.67430961E+03  d E =-.364451E-43
  in kB      -1.12680    -1.05268    -0.95408    -0.11485    -6.11742    -0.08750
  largest force 56.8 meV/Å
point 5
DAV:   9    -0.674310898682E+03   -0.77812E-06   -0.42252E-06  2000   0.831E-03
   1 F= -.67431090E+03 E0= -.67431090E+03  d E =-.661507E-41
  in kB      -1.13548    -1.35339    -1.15198    -0.05674    -5.84854    -0.06199
  largest force 16.2 meV/Å
point 6
DAV:   8    -0.674311424121E+03   -0.20667E-06   -0.14224E-05  2648   0.105E-02
   1 F= -.67431142E+03 E0= -.67431142E+03  d E =-.477577E-39
  in kB      -1.16641    -1.36851    -1.15507    -0.03785    -5.91717    -0.06260
  largest force 8.1 meV/Å
point 7
DAV:  11    -0.674309456043E+03    0.12469E-05   -0.20077E-05  2960   0.157E-02
   1 F= -.67430946E+03 E0= -.67430946E+03  d E =-.616993E-40
  in kB      -1.12050    -1.68001    -0.88414     0.15797    -6.21574     0.10557
  largest force 73.6 meV/Å
point 8
DAV:  10    -0.674312668667E+03    0.82311E-06   -0.11519E-05  2528   0.134E-02
   1 F= -.67431267E+03 E0= -.67431267E+03  d E =-.288843E-11
  in kB      -1.13480    -1.25423    -1.10768    -0.00467    -6.01292    -0.06831
  largest force 17.5 meV/Å
point 9
DAV:  10    -0.674314104952E+03    0.11241E-05   -0.49065E-06  1976   0.805E-03
   1 F= -.67431410E+03 E0= -.67431410E+03  d E =-.338125E-41
  in kB      -1.05532    -1.49893    -1.03495     0.07185    -6.05265     0.02216
  largest force 42.0 meV/Å
point 10
DAV:  10    -0.674316807376E+03    0.19573E-05   -0.90367E-06  2440   0.111E-02
   1 F= -.67431681E+03 E0= -.67431681E+03  d E =-.885143E-40
  in kB      -0.96024    -1.64954    -0.95064     0.11291    -5.96259     0.11188
  largest force 58.3 meV/Å
point 11
DAV:  11    -0.674324296355E+03    0.28989E-06   -0.17673E-05  2896   0.125E-02
   1 F= -.67432430E+03 E0= -.67432430E+03  d E =-.615150E-38
  in kB      -0.84543    -1.88497    -0.93452     0.16809    -5.56331     0.23017
  largest force 102.1 meV/Å
point 12
DAV:  11    -0.674337601146E+03   -0.92333E-06   -0.16071E-05  2960   0.113E-02
   1 F= -.67433760E+03 E0= -.67433760E+03  d E =-.145228E-35
  in kB      -0.71072    -1.84594    -1.07379     0.28731    -4.85665     0.23663
  largest force 100.8 meV/Å
point 13
DAV:  11    -0.674359834309E+03    0.52490E-06   -0.11866E-05  2568   0.125E-02
   1 F= -.67435983E+03 E0= -.67435983E+03  d E =-.313342E-32
  in kB      -0.82493    -1.39237    -1.33686     0.35514    -3.53908     0.00538
  largest force 119.2 meV/Å
point 14
DAV:  12    -0.674389933277E+03    0.14464E-06   -0.12021E-05  2440   0.107E-02
   1 F= -.67438993E+03 E0= -.67438993E+03  d E =-.178632E-27
  in kB      -1.53365    -0.68936    -1.65680     0.18304    -1.10613    -0.34461
  largest force 95.0 meV/Å
point 15
DAV:  12    -0.674410503038E+03   -0.12563E-05   -0.12261E-05  2520   0.102E-02
   1 F= -.67441050E+03 E0= -.67441050E+03  d E =-.202743E-25
  in kB      -1.31455    -0.65957    -1.74600     0.24308     0.47135    -0.63242
  largest force 103.4 meV/Å
point 16
DAV:  13    -0.674430912454E+03   -0.17900E-05   -0.34143E-06  1880   0.504E-03
   1 F= -.67443091E+03 E0= -.67443091E+03  d E =-.175296E-26
  in kB      -0.96639    -1.20117    -1.31069    -0.21802     1.43015    -0.50134
  largest force 105.7 meV/Å
point 17
DAV:  12    -0.674453885770E+03   -0.20625E-05   -0.21229E-06  1744   0.670E-03
   1 F= -.67445389E+03 E0= -.67445389E+03  d E =-.255928E-25
  in kB      -0.98873    -1.59335    -1.46401    -0.08283     1.94091    -0.34930
  largest force 80.8 meV/Å
point 18
DAV:  13    -0.674476290046E+03   -0.19326E-05   -0.98200E-07  1672   0.589E-03
   1 F= -.67447629E+03 E0= -.67447629E+03  d E =-.291028E-28
  in kB      -1.11498    -1.60785    -1.23271     0.10843     2.22040    -0.11700
  largest force 125.2 meV/Å
```

The last point's cell, positions and forces are:

```
  volume of cell :     1189.96
      direct lattice vectors                 reciprocal lattice vectors
    -0.020785220 -3.572283509 -0.000041646     0.034425354 -0.280133638  0.029711449
    15.049742854  1.874779179  0.238830026     0.066485206 -0.000386849  0.000586176
    -0.181723535  2.326605634 22.146897271    -0.000716905  0.000003645  0.045146786

 POSITION                                       TOTAL-FORCE (eV/Angst)
 -----------------------------------------------------------------------------------
      8.94115      0.63814      0.81363        -0.038969      0.005595     -0.028019
      1.43747     -0.52844     16.62352        -0.041828      0.006928      0.012347
     13.79895      0.54102      8.73317        -0.007578      0.010200      0.016044
      7.31254      0.64558      0.90096         0.006977      0.008311      0.017484
      3.04418     -0.57217     16.84455        -0.007239     -0.008206      0.020143
      1.37712     -1.13717      4.75885         0.000867      0.020216     -0.002703
     -0.06686     -0.51811     17.24381         0.016277      0.015571     -0.007686
     14.55851      0.52481     10.17780        -0.006334      0.010129     -0.017906
      7.84567      2.28588     17.16228         0.004478      0.004802     -0.006776
     12.37928      0.54434      7.93691        -0.004917      0.006459      0.012148
     10.37153      0.62380      1.58596         0.007393     -0.004463      0.010970
      5.35953     -1.18219     10.50865         0.021348      0.023297     -0.016769
      6.51000      0.64090      3.02209         0.047312      0.005320      0.038127
      4.00335      1.20973     15.76571         0.006372      0.040350     -0.016088
      3.47645     -0.61943     19.08786        -0.000419      0.005786      0.009965
      6.90836      0.50294     18.28380         0.007486     -0.044293     -0.008671
      2.77574     -1.16587      2.97838        -0.002654      0.014921     -0.002395
     14.48981      0.75075      3.79113        -0.008081      0.009746     -0.016246
      2.93998     -2.91339      0.05205        -0.017064     -0.015748      0.000299
     14.97660      0.73566      0.41983        -0.018190      0.027438     -0.036434
      6.25462      1.19454     21.90169         0.003843      0.004930     -0.008360
     -0.12432     -0.54475     19.50859         0.019151      0.000914     -0.002016
      0.94966      0.43214     10.09409         0.020140     -0.021237      0.004961
     13.15060      0.49438     11.94769         0.018010      0.000365      0.004262
      5.10842      0.60910     11.94604         0.006330     -0.031028      0.011609
     10.11568      2.27024     17.21484        -0.002437     -0.003028     -0.002371
      7.62085      2.31029     14.89943         0.002589     -0.004919     -0.006736
     11.56296      2.26724     14.20797         0.008023     -0.014934     -0.013978
      9.22632      0.50954     12.31208        -0.037682     -0.007951      0.016385
     13.82174      3.15942     16.65356         0.023369     -0.010619      0.003343
     10.63088      0.53521      9.39846         0.021462     -0.004663     -0.001401
     11.65595     -1.16867      0.94524        -0.007982      0.008976     -0.002384
     10.03803      0.61005      3.83568        -0.001890     -0.002931      0.013671
      1.58897      0.65335      6.21096         0.012236     -0.032884      0.004791
      7.24705     -1.21328      9.25904        -0.021441      0.026266     -0.019318
      3.92824     -1.16759      8.73187        -0.004273      0.023590     -0.005305
      8.34813      0.62441      6.52213         0.008277     -0.030872      0.042121
      5.42785     -1.17253      5.67533        -0.011632      0.020305     -0.058272
     12.23610     -1.23854      6.50361         0.002172     -0.002604      0.005056
      1.83079      1.17897     20.46133        -0.014277      0.011130     -0.009009
      0.84359     -2.90751      1.89588         0.025298     -0.018976      0.050013
     11.04341      2.30768     11.49136         0.002607     -0.006144     -0.008661
      9.80826      0.48929     15.05559        -0.002899      0.002968      0.001752
      8.01225     -1.17120      4.58566        -0.038271      0.013773     -0.106217
      5.78822      0.63252      7.59216         0.004042     -0.062788      0.108228
 -----------------------------------------------------------------------------------
    total drift:                                0.000479      0.002513     -0.015334
```

The levels, in eV, are:

```
on the mesh  k = 0.0000 0.5000 0.0000  highest filled 2.8606  lowest empty 3.4327
```

The gap is 3.4327 − 2.8606 = 0.5721 eV.

The table follows the longest of each kind of bond that the unstrained crystal has, which are the contacts within 1.2 times an atom's nearest distance and under 1 Å longer than the sum of the covalent radii, or else under 1.1 times that sum, counting only a cation's distances to anions. Together, the steps are:

| strain (%) | stress (GPa) | energy (meV/atom) | volume (Å³/atom) | space group | gap on the mesh (eV) | longest Si–O (Å) | longest Si–Se (Å) | longest Zr–Se (Å) |
| --- | --- | --- | --- | --- | --- | --- | --- | --- |
| 0.00 | 0.000 | 0.00 | 25.983 | Cm | 0.569 | 1.633 | 2.311 | 2.845 |
| 5.33 | 0.529 | 2.55 | 26.270 | P1 | 0.590 | 1.631 | 2.313 | 2.854 |
| 10.71 | -0.222 | 4.19 | 26.444 | P1 | 0.572 | 1.632 | 2.315 | 2.883 |

At step 2 the atoms were still moving when the relaxation stopped, with a force of 125 meV/Å, so that row is no relaxed state. In the relaxed steps the other five stresses stay within 0.006 GPa of the unstrained cell's. The first step's rise in stress over its strain is 9.9 GPa, where the elastic tensor, calculated separately, gives 12.0 for a very small one. The work of a step is the mean of stress times volume at its two ends, times its logarithmic strain, summed over the components. Up to step 1 that comes to 2.3 meV per atom, against a rise in energy of 2.5.

The stress was at its highest in the last relaxed step, and the next step did not settle, so that stress, 0.53 GPa at a strain of 5.3%, is only a lower bound on this path's strength.

### All the loads

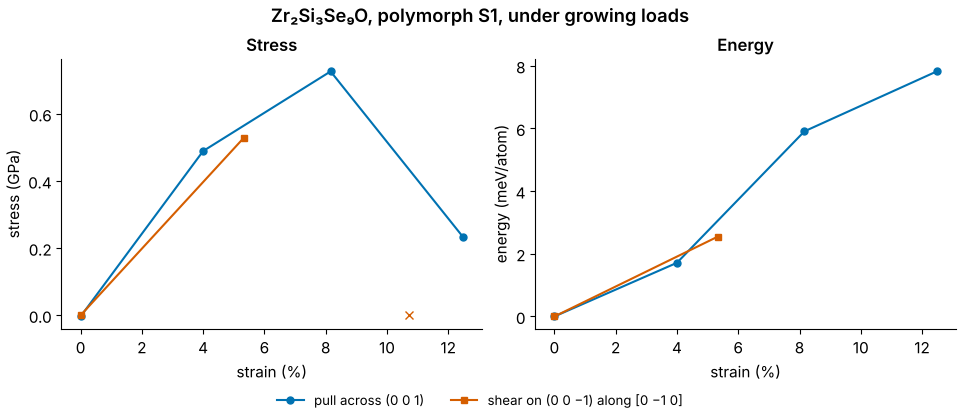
The stress (left) and the energy (right) of polymorph S1 along each load, with the other strains and the atoms relaxed at every step. A curve's peak, which lies near its highest point, is its ideal strength. A curve that ends without a peak gives only a lower bound on its strength. A cross at zero stress marks the strain of a further step, which isn't drawn since its atoms didn't settle.

In the pull across (0 0 1), step 3 stopped short of the limits, with a force of 25 meV/Å. In the shear on (0 0 −1) along [0 −1 0], the atoms were still moving when the last step stopped, with a force of 125 meV/Å. These strengths are for a perfect crystal at 0 K, with its symmetry kept, and along these loads alone. The weakest direction may be another, and vibrations and flaws would lower them all. Their ranges come from the steps' size alone, and leave out the k-mesh and the functional's error.

Further known sources of error: the size of the finite steps or strains.

## Vibrations at the zone centre, in DFT: polymorph S1 of Zr2Si3Se9O

### The relaxed cell

Frequencies are curvatures of the energy at its minimum, and a low one moves a lot with a small error in the structure. So the cell and the atoms were relaxed again with the settings that give the forces: r²SCAN+rVV10 in our DFT code, with projector-augmented waves up to 500 eV and a mesh of 10×3×2 k-points through Γ. All the runs here are without spin polarisation or spin–orbit coupling. Our DFT code's steps follow, between which the energy can also shift slightly as the basis follows the cell. The aim was forces under 0.004 eV/Å and stresses under 0.01 GPa.

| Step | Energy above the lowest (meV/atom) | Largest force component (eV/Å) | Pressure (GPa) |
| --- | --- | --- | --- |
| 1 | 0.347 | 0.0610 | -0.206 |
| 2 | 0.045 | 0.0104 | -0.079 |
| 3 | 0.006 | 0.0150 | -0.001 |
| 4 | 0.001 | 0.0042 | -0.002 |
| 5 | 0.000 | 0.0017 | 0.000 |

The volume went from 25.991 to 25.938 Å³ per atom. The total energy at rest is -4011.7947 eV per atom, which compares only with runs of the same build and settings. The space group is Cm and the point group m. The gap on this mesh is 0.55 eV. The primitive cell that it returned, averaged over that symmetry, has these vectors, as rows in Å. They fix the Cartesian axes x, y and z of every tensor below:

```
  0.0000   -3.5647    0.0000
-15.0400    1.7823    0.0067
  0.5516    0.0000  -21.7712
```

The conventional cell, to whose axes a, b and c the modes' labels refer, is:

```
-30.0801    0.0000    0.0135
  0.0000    3.5647    0.0000
  0.5516    0.0000  -21.7712
```

| Atom | Fractional coordinates in the primitive cell |
| --- | --- |
| O1 | 0.70768 0.41535 0.97507 |
| O2 | 0.94396 0.88792 0.25336 |
| O3 | 0.53735 0.07469 0.61357 |
| Si1 | 0.76171 0.52342 0.97173 |
| Si2 | 0.89082 0.78165 0.23860 |
| Si3 | 0.45803 0.91607 0.78299 |
| Si4 | 0.99460 0.98920 0.22891 |
| Si5 | 0.51053 0.02107 0.54749 |
| Si6 | 0.22899 0.45797 0.22751 |
| Si7 | 0.58527 0.17053 0.65003 |
| Si8 | 0.65948 0.31896 0.93957 |
| Si9 | 0.31550 0.63100 0.52754 |
| Se1 | 0.78702 0.57404 0.87427 |
| Se2 | 0.35749 0.71497 0.28494 |
| Se3 | 0.87949 0.75899 0.13472 |
| Se4 | 0.76015 0.52031 0.17729 |
| Se5 | 0.41233 0.82466 0.86379 |
| Se6 | 0.52283 0.04566 0.83998 |
| Se7 | 0.90589 0.81178 0.99491 |
| Se8 | 0.50692 0.01385 0.99539 |
| Se9 | 0.29056 0.58111 0.02559 |
| Se10 | 0.99939 0.99879 0.12520 |
| Se11 | 0.96271 0.92541 0.54016 |
| Se12 | 0.55583 0.11165 0.46623 |
| Se13 | 0.82200 0.64400 0.46106 |
| Se14 | 0.15343 0.30685 0.22357 |
| Se15 | 0.23694 0.47388 0.33163 |
| Se16 | 0.10722 0.21443 0.36260 |
| Se17 | 0.68621 0.37241 0.44910 |
| Se18 | 0.53269 0.06538 0.27018 |
| Se19 | 0.64202 0.28405 0.58290 |
| Se20 | 0.11698 0.23395 0.96928 |
| Se21 | 0.66904 0.33808 0.83633 |
| Se22 | 0.94990 0.89980 0.71625 |
| Se23 | 0.25471 0.50941 0.58684 |
| Se24 | 0.36566 0.73132 0.60795 |
| Se25 | 0.72227 0.44454 0.71310 |
| Se26 | 0.31987 0.63975 0.75012 |
| Se27 | 0.09132 0.18264 0.71587 |
| Zr1 | 0.43606 0.87213 0.07640 |
| Zr2 | 0.97627 0.95254 0.91484 |
| Zr3 | 0.12676 0.25352 0.48701 |
| Zr4 | 0.66428 0.32855 0.32289 |
| Zr5 | 0.23560 0.47120 0.80232 |
| Zr6 | 0.80578 0.61155 0.66169 |

### Displaced cells and force constants

Each atom that symmetry doesn't relate to an earlier one was moved by 0.015 Å, in as many directions as its site's symmetry needs, and in both senses unless symmetry turns one into the other. That takes 180 cells, where there would be 270 without symmetry. Our DFT code returned these energies in eV (at zero smearing) and forces along x, y and z in eV/Å, with the shifts in Å:

```
at rest; energy -180530.761503
O1 -0.00081 0.00000 0.00002
O2 -0.00026 0.00000 -0.00055
O3 0.00003 0.00000 -0.00039
Si1 0.00042 0.00000 -0.00034
Si2 0.00046 0.00000 0.00084
Si3 0.00097 0.00000 0.00046
Si4 -0.00058 0.00000 -0.00001
Si5 0.00031 0.00000 -0.00003
Si6 -0.00010 0.00000 -0.00081
Si7 -0.00027 0.00000 0.00018
Si8 0.00165 0.00000 -0.00048
Si9 -0.00067 0.00000 -0.00071
Se1 0.00038 0.00000 0.00034
Se2 -0.00084 0.00000 -0.00063
Se3 -0.00088 0.00000 -0.00036
Se4 0.00081 0.00000 0.00080
Se5 -0.00081 0.00000 -0.00012
Se6 0.00027 0.00000 -0.00041
Se7 0.00004 0.00000 0.00077
Se8 0.00010 0.00000 -0.00011
Se9 -0.00006 0.00000 -0.00001
Se10 0.00040 0.00000 -0.00038
Se11 0.00009 0.00000 -0.00027
Se12 -0.00062 0.00000 0.00004
Se13 0.00010 0.00000 -0.00001
Se14 -0.00029 0.00000 0.00003
Se15 -0.00027 0.00000 0.00002
Se16 -0.00033 0.00000 -0.00017
Se17 -0.00037 0.00000 0.00056
Se18 0.00058 0.00000 0.00067
Se19 0.00073 0.00000 0.00017
Se20 -0.00057 0.00000 0.00060
Se21 -0.00109 0.00000 -0.00015
Se22 -0.00077 0.00000 -0.00061
Se23 0.00036 0.00000 0.00027
Se24 0.00125 0.00000 0.00047
Se25 -0.00037 0.00000 0.00056
Se26 0.00047 0.00000 -0.00013
Se27 0.00029 0.00000 0.00005
Zr1 0.00017 0.00000 -0.00061
Zr2 -0.00047 0.00000 0.00035
Zr3 0.00038 0.00000 -0.00025
Zr4 0.00067 0.00000 0.00020
Zr5 0.00064 0.00000 -0.00054
Zr6 -0.00117 0.00000 0.00069

O1 moved by -0.01490 0.00177 0.00001; energy -180530.755824
O1 0.76545 -0.00415 0.14316
O2 -0.00306 0.00000 -0.00087
O3 -0.00116 0.00000 -0.00274
Si1 -0.39078 0.00124 -0.00389
Si2 0.00079 0.00001 0.00274
Si3 0.00376 0.00000 0.00128
Si4 0.00088 0.00000 -0.00133
Si5 0.00068 0.00000 0.00148
Si6 -0.00304 0.00000 0.00067
Si7 -0.00082 0.00001 0.00317
Si8 -0.29727 0.00199 -0.11965
Si9 -0.00070 0.00000 -0.00051
Se1 -0.00802 -0.00054 0.02232
Se2 -0.00089 0.00000 -0.00079
Se3 -0.00157 0.00001 -0.00037
Se4 0.00185 0.00000 0.00139
Se5 -0.00201 0.00000 -0.00001
Se6 -0.00142 0.00000 -0.00096
Se7 -0.00315 0.00002 0.00215
Se8 -0.00557 0.00004 0.00157
Se9 -0.02854 0.00107 -0.00047
Se10 -0.00004 0.00000 -0.00025
Se11 0.00008 0.00000 -0.00058
Se12 -0.00039 0.00000 -0.00024
Se13 0.00018 0.00000 -0.00023
Se14 0.00096 0.00000 -0.00043
Se15 0.00095 0.00000 -0.00101
Se16 -0.00005 0.00000 -0.00076
Se17 0.00023 0.00000 -0.00019
Se18 0.00044 0.00000 0.00097
Se19 0.00115 0.00000 -0.00113
Se20 -0.02701 0.00085 -0.01907
Se21 0.00621 -0.00064 -0.01863
Se22 -0.00179 0.00000 -0.00097
Se23 0.00072 0.00000 0.00105
Se24 0.00099 0.00000 0.00091
Se25 0.00483 0.00003 -0.00107
Se26 0.00244 -0.00007 0.00377
Se27 0.00106 -0.00002 -0.00081
Zr1 0.00600 0.00001 -0.00343
Zr2 0.00570 0.00000 0.00096
Zr3 -0.00006 0.00000 0.00108
Zr4 -0.00058 0.00000 0.00095
Zr5 -0.02411 0.00015 -0.00805
Zr6 -0.00331 0.00000 -0.00116

O1 moved by 0.01490 -0.00177 -0.00001; energy -180530.755863
O1 -0.75429 0.00421 -0.16048
O2 0.00253 0.00000 -0.00025
O3 0.00119 0.00000 0.00193
Si1 0.35348 -0.00198 0.00437
Si2 0.00012 -0.00001 -0.00103
Si3 -0.00183 0.00000 -0.00038
Si4 -0.00202 0.00000 0.00132
Si5 -0.00005 0.00000 -0.00154
Si6 0.00284 0.00000 -0.00228
Si7 0.00027 -0.00001 -0.00278
Si8 0.32628 -0.00132 0.13473
Si9 -0.00064 0.00000 -0.00090
Se1 0.00873 0.00051 -0.02129
Se2 -0.00078 0.00000 -0.00048
Se3 -0.00017 -0.00001 -0.00035
Se4 -0.00024 0.00000 0.00023
Se5 0.00039 0.00000 -0.00023
Se6 0.00196 0.00000 0.00013
Se7 0.00326 -0.00002 -0.00061
Se8 0.00572 -0.00004 -0.00178
Se9 0.02776 -0.00100 0.00018
Se10 0.00083 0.00000 -0.00051
Se11 0.00009 0.00000 0.00003
Se12 -0.00085 0.00000 0.00032
Se13 0.00002 0.00000 0.00021
Se14 -0.00153 0.00000 0.00048
Se15 -0.00148 0.00000 0.00105
Se16 -0.00062 0.00000 0.00042
Se17 -0.00097 0.00000 0.00130
Se18 0.00073 0.00000 0.00036
Se19 0.00032 0.00000 0.00146
Se20 0.02664 -0.00091 0.02045
Se21 -0.00863 0.00066 0.01817
Se22 0.00026 0.00000 -0.00024
Se23 0.00001 0.00000 -0.00051
Se24 0.00152 0.00000 0.00002
Se25 -0.00552 -0.00003 0.00221
Se26 -0.00151 0.00007 -0.00406
Se27 -0.00046 0.00002 0.00089
Zr1 -0.00561 -0.00001 0.00221
Zr2 -0.00668 0.00000 -0.00028
Zr3 0.00083 0.00000 -0.00155
Zr4 0.00191 0.00000 -0.00054
Zr5 0.02523 -0.00015 0.00705
Zr6 0.00095 0.00000 0.00257

O1 moved by 0.00038 0.00000 -0.01500; energy -180530.760397
O1 0.12825 0.00000 0.15082
O2 -0.00122 0.00000 -0.00102
O3 -0.00110 0.00000 -0.00244
Si1 0.03080 0.00000 -0.04079
Si2 0.00049 0.00000 0.00206
Si3 0.00075 0.00000 -0.00062
Si4 -0.00002 0.00000 0.00022
Si5 0.00024 0.00000 0.00137
Si6 -0.00190 0.00000 0.00178
Si7 -0.00063 0.00000 0.00254
Si8 -0.13940 0.00000 -0.10937
Si9 -0.00092 0.00000 0.00060
Se1 0.01366 0.00000 0.00113
Se2 -0.00082 0.00000 -0.00082
Se3 -0.00083 0.00000 -0.00057
Se4 0.00166 0.00000 0.00014
Se5 -0.00083 0.00000 0.00049
Se6 0.00064 0.00000 0.00042
Se7 -0.00114 0.00000 0.00148
Se8 -0.00046 0.00000 0.00093
Se9 -0.01831 0.00000 0.00588
Se10 0.00008 0.00000 -0.00044
Se11 0.00015 0.00000 -0.00043
Se12 -0.00014 0.00000 -0.00041
Se13 0.00026 0.00000 -0.00065
Se14 0.00035 0.00000 -0.00106
Se15 0.00053 0.00000 -0.00118
Se16 0.00013 0.00000 -0.00141
Se17 0.00017 0.00000 -0.00079
Se18 0.00058 0.00000 0.00064
Se19 0.00109 0.00000 -0.00111
Se20 0.00207 0.00000 0.00851
Se21 -0.01188 0.00000 -0.01777
Se22 -0.00063 0.00000 0.00008
Se23 0.00059 0.00000 -0.00041
Se24 0.00137 0.00000 -0.00052
Se25 0.00129 0.00000 -0.00094
Se26 0.00109 0.00000 -0.00135
Se27 0.00115 0.00000 -0.00092
Zr1 0.00195 0.00000 -0.00116
Zr2 -0.00054 0.00000 -0.00256
Zr3 -0.00018 0.00000 0.00192
Zr4 -0.00064 0.00000 0.00243
Zr5 -0.00558 0.00000 0.00229
Zr6 -0.00218 0.00000 0.00303

O1 moved by -0.00038 0.00000 0.01500; energy -180530.760399
O1 -0.13847 0.00001 -0.15082
O2 0.00071 0.00000 -0.00008
O3 0.00117 0.00000 0.00168
Si1 -0.02729 0.00000 0.03950
Si2 0.00043 0.00000 -0.00040
Si3 0.00118 0.00000 0.00155
Si4 -0.00115 0.00000 -0.00026
Si5 0.00038 0.00000 -0.00144
Si6 0.00171 0.00000 -0.00338
Si7 0.00009 0.00000 -0.00221
Si8 0.14852 0.00000 0.10839
Si9 -0.00042 0.00000 -0.00201
Se1 -0.01314 0.00000 -0.00041
Se2 -0.00085 0.00000 -0.00043
Se3 -0.00092 0.00000 -0.00015
Se4 -0.00004 0.00000 0.00145
Se5 -0.00080 0.00000 -0.00074
Se6 -0.00010 0.00000 -0.00125
Se7 0.00124 0.00000 0.00006
Se8 0.00065 0.00000 -0.00115
Se9 0.01820 0.00000 -0.00588
Se10 0.00072 0.00000 -0.00031
Se11 0.00002 0.00000 -0.00012
Se12 -0.00110 0.00000 0.00050
Se13 -0.00005 0.00000 0.00064
Se14 -0.00092 0.00000 0.00111
Se15 -0.00108 0.00000 0.00123
Se16 -0.00080 0.00000 0.00108
Se17 -0.00092 0.00000 0.00191
Se18 0.00059 0.00000 0.00070
Se19 0.00038 0.00000 0.00146
Se20 -0.00328 0.00000 -0.00742
Se21 0.00996 0.00000 0.01817
Se22 -0.00090 0.00000 -0.00131
Se23 0.00014 0.00000 0.00095
Se24 0.00114 0.00000 0.00145
Se25 -0.00202 0.00000 0.00207
Se26 -0.00017 0.00000 0.00106
Se27 -0.00058 0.00000 0.00102
Zr1 -0.00161 0.00000 -0.00006
Zr2 -0.00039 0.00000 0.00328
Zr3 0.00095 0.00000 -0.00241
Zr4 0.00197 0.00000 -0.00204
Zr5 0.00699 0.00000 -0.00334
Zr6 -0.00016 0.00000 -0.00164

O2 moved by -0.01490 0.00177 0.00001; energy -180530.755495
O1 -0.00361 0.00000 -0.00101
O2 0.80604 -0.00413 -0.05298
O3 0.00037 0.00000 -0.00140
Si1 0.00180 0.00001 0.00162
Si2 -0.36025 0.00193 -0.04310
Si3 0.00068 0.00000 0.00037
Si4 -0.36359 0.00119 0.09445
Si5 -0.00162 0.00000 0.00152
Si6 0.00939 0.00000 -0.00379
Si7 -0.00081 0.00000 0.00127
Si8 0.00348 0.00000 -0.00012
Si9 -0.00046 0.00000 -0.00308
Se1 -0.00007 0.00000 -0.00079
Se2 -0.03039 0.00096 -0.00760
Se3 -0.00445 -0.00067 -0.02386
Se4 -0.00300 0.00003 0.00219
Se5 -0.00002 0.00000 0.00058
Se6 0.00029 0.00000 0.00008
Se7 0.00511 0.00001 -0.00290
Se8 0.00331 -0.00007 0.00282
Se9 0.00029 -0.00001 -0.00059
Se10 0.00158 -0.00050 0.01980
Se11 0.00069 0.00000 -0.00070
Se12 0.00009 0.00000 0.00005
Se13 0.00033 0.00000 0.00033
Se14 -0.00427 0.00000 0.00132
Se15 -0.00498 -0.00001 0.00076
Se16 -0.00508 0.00007 -0.00274
Se17 -0.00152 0.00001 -0.00023
Se18 -0.03094 0.00102 0.01495
Se19 0.00080 0.00000 -0.00078
Se20 -0.00094 0.00000 0.00054
Se21 -0.00152 0.00000 0.00001
Se22 -0.00071 0.00000 -0.00073
Se23 0.00022 0.00000 0.00124
Se24 0.00122 0.00000 0.00128
Se25 -0.00051 0.00000 0.00061
Se26 0.00037 0.00000 -0.00018
Se27 0.00050 0.00000 -0.00033
Zr1 -0.02608 0.00017 0.00057
Zr2 -0.00359 0.00000 -0.00047
Zr3 0.00042 0.00002 0.00263
Zr4 0.01110 -0.00001 -0.00191
Zr5 0.00143 0.00000 0.00010
Zr6 -0.00113 0.00000 0.00020

O2 moved by 0.01490 -0.00177 -0.00001; energy -180530.755462
O1 0.00198 0.00000 0.00104
O2 -0.81164 0.00408 0.03120
O3 -0.00031 0.00000 0.00062
Si1 -0.00095 0.00000 -0.00228
Si2 0.39861 -0.00117 0.05271
Si3 0.00125 0.00000 0.00056
Si4 0.33003 -0.00191 -0.08200
Si5 0.00223 0.00000 -0.00158
Si6 -0.00960 0.00000 0.00217
Si7 0.00025 0.00000 -0.00090
Si8 -0.00017 0.00000 -0.00082
Si9 -0.00088 0.00000 0.00168
Se1 0.00083 0.00000 0.00146
Se2 0.02947 -0.00103 0.00625
Se3 0.00252 0.00071 0.02333
Se4 0.00460 -0.00003 -0.00060
Se5 -0.00161 0.00000 -0.00084
Se6 0.00025 0.00000 -0.00092
Se7 -0.00500 -0.00002 0.00445
Se8 -0.00316 0.00007 -0.00308
Se9 -0.00041 0.00001 0.00055
Se10 -0.00059 0.00048 -0.02049
Se11 -0.00050 0.00000 0.00015
Se12 -0.00132 0.00000 0.00004
Se13 -0.00012 0.00000 -0.00033
Se14 0.00371 0.00000 -0.00127
Se15 0.00440 0.00001 -0.00071
Se16 0.00447 -0.00007 0.00243
Se17 0.00078 -0.00001 0.00133
Se18 0.03128 -0.00095 -0.01368
Se19 0.00067 0.00000 0.00111
Se20 -0.00021 0.00000 0.00065
Se21 -0.00065 0.00000 -0.00031
Se22 -0.00083 0.00000 -0.00050
Se23 0.00051 0.00000 -0.00071
Se24 0.00128 0.00000 -0.00036
Se25 -0.00023 0.00000 0.00051
Se26 0.00057 0.00000 -0.00010
Se27 0.00009 0.00000 0.00042
Zr1 0.02647 -0.00017 -0.00169
Zr2 0.00267 0.00000 0.00121
Zr3 0.00033 -0.00001 -0.00311
Zr4 -0.00973 0.00002 0.00236
Zr5 -0.00015 0.00000 -0.00116
Zr6 -0.00122 0.00000 0.00120

O2 moved by 0.00038 0.00000 -0.01500; energy -180530.760586
O1 -0.00105 0.00000 -0.00043
O2 -0.06110 0.00000 0.12170
O3 -0.00072 0.00000 -0.00209
Si1 0.00043 0.00000 0.00060
Si2 -0.06363 0.00000 -0.05016
Si3 0.00119 0.00000 0.00212
Si4 0.11857 0.00000 -0.07517
Si5 0.00066 0.00000 0.00142
Si6 -0.00118 0.00000 -0.00096
Si7 -0.00032 0.00000 0.00187
Si8 0.00122 0.00000 0.00043
Si9 -0.00078 0.00000 0.00118
Se1 0.00029 0.00000 -0.00042
Se2 0.01290 0.00000 0.00899
Se3 -0.01665 0.00000 -0.00877
Se4 0.00186 0.00000 0.00089
Se5 -0.00107 0.00000 -0.00115
Se6 0.00018 0.00000 -0.00174
Se7 -0.00022 0.00000 0.00009
Se8 -0.00084 0.00000 -0.00243
Se9 0.00029 0.00000 -0.00037
Se10 0.01356 0.00000 -0.00874
Se11 -0.00006 0.00000 -0.00050
Se12 -0.00057 0.00000 -0.00011
Se13 0.00005 0.00000 -0.00076
Se14 -0.00044 0.00000 0.00003
Se15 0.00024 0.00000 0.00014
Se16 0.00029 0.00000 -0.00071
Se17 -0.00030 0.00000 0.00001
Se18 -0.00746 0.00000 0.00884
Se19 0.00085 0.00000 -0.00083
Se20 -0.00051 0.00000 0.00033
Se21 -0.00074 0.00000 -0.00075
Se22 -0.00094 0.00000 -0.00125
Se23 0.00047 0.00000 -0.00065
Se24 0.00131 0.00000 -0.00052
Se25 -0.00016 0.00000 -0.00027
Se26 0.00062 0.00000 -0.00101
Se27 0.00036 0.00000 -0.00054
Zr1 0.00261 0.00000 0.00307
Zr2 0.00020 0.00000 0.00333
Zr3 0.00062 0.00000 0.00091
Zr4 0.00081 0.00000 0.00105
Zr5 0.00046 0.00000 0.00079
Zr6 -0.00130 0.00000 0.00253

O2 moved by -0.00038 0.00000 0.01500; energy -180530.760581
O1 -0.00057 0.00000 0.00047
O2 0.06463 0.00000 -0.12038
O3 0.00077 0.00000 0.00132
Si1 0.00042 0.00000 -0.00128
Si2 0.06288 0.00000 0.05026
Si3 0.00075 0.00000 -0.00121
Si4 -0.12210 0.00000 0.07366
Si5 -0.00002 0.00000 -0.00149
Si6 0.00099 0.00000 -0.00065
Si7 -0.00021 0.00000 -0.00152
Si8 0.00209 0.00000 -0.00139
Si9 -0.00056 0.00000 -0.00260
Se1 0.00046 0.00000 0.00110
Se2 -0.01464 0.00000 -0.01024
Se3 0.01522 0.00000 0.00835
Se4 -0.00025 0.00000 0.00071
Se5 -0.00056 0.00000 0.00091
Se6 0.00037 0.00000 0.00092
Se7 0.00034 0.00000 0.00143
Se8 0.00103 0.00000 0.00221
Se9 -0.00041 0.00000 0.00034
Se10 -0.01311 0.00000 0.00838
Se11 0.00023 0.00000 -0.00004
Se12 -0.00068 0.00000 0.00020
Se13 0.00015 0.00000 0.00075
Se14 -0.00013 0.00000 0.00002
Se15 -0.00079 0.00000 -0.00009
Se16 -0.00095 0.00000 0.00040
Se17 -0.00045 0.00000 0.00112
Se18 0.00875 0.00000 -0.00757
Se19 0.00061 0.00000 0.00118
Se20 -0.00063 0.00000 0.00087
Se21 -0.00144 0.00000 0.00046
Se22 -0.00060 0.00000 0.00003
Se23 0.00026 0.00000 0.00120
Se24 0.00120 0.00000 0.00145
Se25 -0.00058 0.00000 0.00140
Se26 0.00032 0.00000 0.00074
Se27 0.00023 0.00000 0.00064
Zr1 -0.00232 0.00000 -0.00430
Zr2 -0.00114 0.00000 -0.00263
Zr3 0.00016 0.00000 -0.00142
Zr4 0.00052 0.00000 -0.00066
Zr5 0.00082 0.00000 -0.00187
Zr6 -0.00105 0.00000 -0.00116

O3 moved by -0.01490 0.00177 0.00001; energy -180530.758106
O1 -0.00199 0.00000 -0.00115
O2 0.00007 0.00000 -0.00129
O3 0.45954 -0.00418 0.33317
Si1 0.00133 0.00000 0.00029
Si2 0.00041 0.00000 0.00196
Si3 -0.00186 -0.00002 -0.00391
Si4 -0.00091 0.00000 0.00083
Si5 -0.11909 0.00191 -0.12470
Si6 0.00001 0.00000 -0.00084
Si7 -0.30127 0.00138 -0.16869
Si8 0.00090 0.00001 0.00163
Si9 0.00271 0.00000 -0.00295
Se1 -0.00013 0.00000 0.00000
Se2 -0.00068 0.00000 -0.00101
Se3 -0.00069 0.00000 -0.00069
Se4 0.00064 0.00000 0.00102
Se5 0.00005 0.00001 0.00174
Se6 0.00157 0.00000 0.00045
Se7 0.00033 0.00000 0.00082
Se8 0.00017 0.00000 -0.00022
Se9 -0.00015 0.00000 -0.00023
Se10 0.00032 0.00000 -0.00056
Se11 -0.00961 0.00093 -0.02914
Se12 0.01351 -0.00052 -0.00022
Se13 -0.00120 0.00000 0.00119
Se14 -0.00053 0.00000 -0.00010
Se15 0.00022 0.00000 0.00008
Se16 0.00168 -0.00009 0.00038
Se17 0.00002 0.00001 0.00476
Se18 0.00052 0.00000 0.00049
Se19 -0.02269 -0.00064 0.00990
Se20 -0.00041 0.00000 0.00021
Se21 -0.00142 0.00002 -0.00055
Se22 0.00108 0.00008 0.00022
Se23 -0.00137 -0.00001 0.00153
Se24 -0.00115 0.00001 0.00146
Se25 -0.00140 0.00000 0.00174
Se26 -0.00072 0.00000 0.00127
Se27 -0.01053 0.00094 -0.00874
Zr1 -0.00006 0.00000 -0.00017
Zr2 -0.00169 0.00000 0.00008
Zr3 -0.01024 0.00017 -0.01527
Zr4 -0.00051 -0.00001 -0.00140
Zr5 0.00350 0.00000 -0.00118
Zr6 0.00171 0.00000 -0.00220

O3 moved by 0.01490 -0.00177 -0.00001; energy -180530.758216
O1 0.00036 0.00000 0.00117
O2 -0.00060 0.00000 0.00017
O3 -0.43743 0.00449 -0.32470
Si1 -0.00047 0.00000 -0.00095
Si2 0.00052 0.00000 -0.00026
Si3 0.00378 0.00002 0.00480
Si4 -0.00023 0.00000 -0.00083
Si5 0.12113 -0.00154 0.13184
Si6 -0.00022 0.00000 -0.00076
Si7 0.27800 -0.00202 0.15263
Si8 0.00241 -0.00001 -0.00256
Si9 -0.00404 0.00000 0.00152
Se1 0.00088 0.00000 0.00068
Se2 -0.00100 0.00000 -0.00026
Se3 -0.00106 0.00000 -0.00004
Se4 0.00097 0.00000 0.00058
Se5 -0.00168 -0.00001 -0.00199
Se6 -0.00102 0.00000 -0.00128
Se7 -0.00024 0.00000 0.00071
Se8 0.00003 0.00000 -0.00001
Se9 0.00003 0.00000 0.00019
Se10 0.00047 0.00000 -0.00021
Se11 0.01001 -0.00097 0.02891
Se12 -0.01467 0.00052 0.00001
Se13 0.00139 0.00000 -0.00119
Se14 -0.00004 0.00000 0.00013
Se15 -0.00074 0.00000 -0.00004
Se16 -0.00228 0.00009 -0.00071
Se17 -0.00077 -0.00001 -0.00361
Se18 0.00064 0.00000 0.00085
Se19 0.02341 0.00059 -0.00924
Se20 -0.00073 0.00000 0.00098
Se21 -0.00076 -0.00002 0.00027
Se22 -0.00261 -0.00008 -0.00142
Se23 0.00211 0.00001 -0.00098
Se24 0.00361 -0.00001 -0.00050
Se25 0.00066 0.00000 -0.00060
Se26 0.00165 0.00000 -0.00153
Se27 0.01104 -0.00089 0.00857
Zr1 0.00041 0.00000 -0.00102
Zr2 0.00076 0.00000 0.00065
Zr3 0.01076 -0.00016 0.01458
Zr4 0.00180 0.00001 0.00180
Zr5 -0.00220 0.00000 0.00011
Zr6 -0.00404 -0.00001 0.00356

O3 moved by 0.00038 0.00000 -0.01500; energy -180530.758246
O1 -0.00312 0.00000 -0.00207
O2 -0.00128 0.00000 -0.00226
O3 0.31559 0.00001 0.43934
Si1 0.00225 0.00000 0.00115
Si2 0.00101 0.00000 0.00356
Si3 -0.00044 0.00000 0.00315
Si4 0.00070 0.00000 0.00364
Si5 -0.14231 0.00000 -0.27642
Si6 -0.00144 0.00000 0.00051
Si7 -0.13310 0.00000 -0.12528
Si8 0.00110 0.00000 0.00260
Si9 0.00091 0.00000 -0.00334
Se1 -0.00054 0.00000 -0.00020
Se2 -0.00073 0.00000 -0.00169
Se3 -0.00047 0.00000 -0.00187
Se4 0.00132 0.00000 0.00044
Se5 -0.00022 0.00000 -0.00101
Se6 0.00117 0.00000 -0.00115
Se7 0.00035 0.00000 -0.00130
Se8 0.00040 0.00000 -0.00216
Se9 -0.00043 0.00000 -0.00050
Se10 -0.00073 0.00000 -0.00255
Se11 -0.00802 0.00000 -0.01121
Se12 0.00692 0.00000 -0.02157
Se13 -0.00060 0.00000 0.00154
Se14 0.00073 0.00000 -0.00129
Se15 0.00118 0.00000 -0.00086
Se16 0.00410 0.00000 -0.00142
Se17 0.00117 0.00000 0.00322
Se18 0.00021 0.00000 -0.00036
Se19 0.00206 0.00000 0.01336
Se20 -0.00048 0.00000 0.00008
Se21 -0.00167 0.00000 -0.00062
Se22 -0.00017 0.00000 -0.00325
Se23 -0.00032 0.00000 0.00161
Se24 -0.00015 0.00000 0.00258
Se25 -0.00195 0.00000 0.00216
Se26 -0.00056 0.00000 0.00184
Se27 -0.02867 0.00000 -0.00968
Zr1 0.00023 0.00000 0.00290
Zr2 -0.00123 0.00000 0.00392
Zr3 -0.01509 0.00000 -0.01037
Zr4 -0.00314 0.00000 0.00134
Zr5 0.00489 0.00000 -0.00183
Zr6 0.00055 0.00000 -0.00465

O3 moved by -0.00038 0.00000 0.01500; energy -180530.758126
O1 0.00151 0.00000 0.00211
O2 0.00077 0.00000 0.00116
O3 -0.32421 0.00000 -0.46203
Si1 -0.00141 0.00000 -0.00184
Si2 -0.00009 0.00000 -0.00189
Si3 0.00238 0.00000 -0.00224
Si4 -0.00186 0.00000 -0.00368
Si5 0.15872 0.00000 0.29898
Si6 0.00125 0.00000 -0.00213
Si7 0.12537 0.00000 0.12419
Si8 0.00221 0.00000 -0.00357
Si9 -0.00228 0.00000 0.00195
Se1 0.00130 0.00000 0.00088
Se2 -0.00095 0.00000 0.00043
Se3 -0.00129 0.00000 0.00115
Se4 0.00030 0.00000 0.00116
Se5 -0.00142 0.00000 0.00076
Se6 -0.00064 0.00000 0.00034
Se7 -0.00026 0.00000 0.00284
Se8 -0.00020 0.00000 0.00195
Se9 0.00031 0.00000 0.00048
Se10 0.00153 0.00000 0.00180
Se11 0.00847 0.00000 0.01072
Se12 -0.00847 0.00000 0.02239
Se13 0.00081 0.00000 -0.00156
Se14 -0.00131 0.00000 0.00135
Se15 -0.00173 0.00000 0.00091
Se16 -0.00477 0.00000 0.00108
Se17 -0.00194 0.00000 -0.00217
Se18 0.00096 0.00000 0.00169
Se19 -0.00029 0.00000 -0.01311
Se20 -0.00066 0.00000 0.00111
Se21 -0.00050 0.00000 0.00036
Se22 -0.00137 0.00000 0.00204
Se23 0.00106 0.00000 -0.00107
Se24 0.00266 0.00000 -0.00165
Se25 0.00122 0.00000 -0.00104
Se26 0.00151 0.00000 -0.00211
Se27 0.02889 0.00000 0.00958
Zr1 0.00012 0.00000 -0.00413
Zr2 0.00031 0.00000 -0.00322
Zr3 0.01602 0.00000 0.01013
Zr4 0.00448 0.00000 -0.00093
Zr5 -0.00362 0.00000 0.00076
Zr6 -0.00291 0.00000 0.00604

Si1 moved by -0.01490 0.00177 0.00001; energy -180530.757605
O1 -0.35365 0.00194 0.01874
O2 0.00112 0.00000 -0.00051
O3 0.00093 0.00000 0.00145
Si1 0.51405 -0.01961 0.03981
Si2 0.00007 -0.00002 0.00019
Si3 -0.00063 0.00000 -0.00014
Si4 -0.00119 0.00000 0.00064
Si5 0.00006 0.00000 -0.00118
Si6 0.00239 0.00001 -0.00115
Si7 0.00033 0.00000 -0.00220
Si8 -0.06738 0.00012 -0.04039
Si9 -0.00107 0.00000 -0.00099
Se1 -0.04397 0.00115 0.03538
Se2 -0.00078 0.00000 -0.00062
Se3 -0.00110 -0.00003 -0.00092
Se4 -0.00038 -0.00005 -0.00028
Se5 -0.00022 0.00000 -0.00017
Se6 0.00119 0.00000 -0.00011
Se7 0.00111 -0.00005 0.00080
Se8 0.00308 0.00000 -0.00117
Se9 -0.06778 0.01589 -0.07467
Se10 0.00066 0.00000 -0.00029
Se11 0.00009 0.00000 -0.00005
Se12 -0.00086 0.00000 0.00023
Se13 0.00020 0.00001 0.00010
Se14 -0.00144 0.00000 0.00016
Se15 -0.00140 -0.00001 0.00103
Se16 -0.00051 0.00000 0.00020
Se17 -0.00084 0.00000 0.00109
Se18 0.00066 0.00000 0.00055
Se19 0.00037 0.00000 0.00107
Se20 0.00790 0.00023 0.00762
Se21 -0.00577 -0.00004 0.01660
Se22 -0.00015 0.00000 -0.00039
Se23 0.00068 0.00000 -0.00031
Se24 0.00142 0.00001 0.00051
Se25 -0.00344 -0.00009 -0.00127
Se26 0.00095 0.00023 -0.00089
Se27 -0.00044 0.00000 0.00074
Zr1 -0.00264 0.00002 0.00004
Zr2 -0.00402 -0.00002 0.00071
Zr3 0.00070 0.00000 -0.00106
Zr4 0.00177 0.00000 -0.00014
Zr5 0.02116 0.00022 -0.00052
Zr6 -0.00125 0.00008 0.00182

Si1 moved by 0.01490 -0.00177 -0.00001; energy -180530.757414
O1 0.39060 -0.00128 -0.02025
O2 -0.00164 -0.00001 -0.00059
O3 -0.00088 0.00000 -0.00224
Si1 -0.55440 0.01792 -0.03857
Si2 0.00085 0.00002 0.00148
Si3 0.00256 0.00000 0.00108
Si4 0.00003 0.00000 -0.00069
Si5 0.00056 0.00000 0.00113
Si6 -0.00260 -0.00002 -0.00046
Si7 -0.00088 0.00000 0.00258
Si8 0.07171 -0.00007 0.03958
Si9 -0.00026 0.00000 -0.00042
Se1 0.04516 -0.00118 -0.03413
Se2 -0.00090 0.00000 -0.00063
Se3 -0.00066 0.00003 0.00021
Se4 0.00199 0.00005 0.00192
Se5 -0.00141 0.00000 -0.00009
Se6 -0.00065 0.00000 -0.00072
Se7 -0.00099 0.00005 0.00077
Se8 -0.00290 0.00000 0.00095
Se9 0.06895 -0.01487 0.07367
Se10 0.00014 0.00000 -0.00045
Se11 0.00008 0.00000 -0.00050
Se12 -0.00038 0.00000 -0.00014
Se13 0.00001 -0.00001 -0.00011
Se14 0.00087 0.00000 -0.00011
Se15 0.00087 0.00001 -0.00099
Se16 -0.00016 0.00000 -0.00053
Se17 0.00009 0.00000 0.00002
Se18 0.00051 0.00000 0.00080
Se19 0.00110 0.00000 -0.00074
Se20 -0.00898 -0.00022 -0.00646
Se21 0.00354 0.00004 -0.01693
Se22 -0.00139 0.00000 -0.00084
Se23 0.00005 0.00000 0.00087
Se24 0.00109 -0.00001 0.00043
Se25 0.00274 0.00009 0.00241
Se26 -0.00002 -0.00023 0.00066
Se27 0.00103 0.00000 -0.00065
Zr1 0.00298 -0.00002 -0.00132
Zr2 0.00308 0.00002 0.00003
Zr3 0.00006 0.00000 0.00058
Zr4 -0.00046 0.00000 0.00054
Zr5 -0.02004 -0.00023 -0.00066
Zr6 -0.00110 -0.00009 -0.00045

Si1 moved by 0.00038 0.00000 -0.01500; energy -180530.759261
O1 0.00281 0.00000 -0.04055
O2 0.00167 0.00000 0.00043
O3 0.00063 0.00000 0.00108
Si1 0.03093 0.00000 0.29885
Si2 0.00047 0.00000 -0.00175
Si3 0.00181 0.00000 0.00225
Si4 -0.00171 0.00000 -0.00055
Si5 0.00124 0.00000 -0.00153
Si6 0.00424 0.00000 -0.00534
Si7 -0.00022 0.00000 -0.00117
Si8 0.00208 0.00000 0.01323
Si9 0.00018 0.00000 -0.00356
Se1 0.04311 0.00000 -0.11673
Se2 -0.00091 0.00000 -0.00019
Se3 -0.00150 0.00000 -0.00024
Se4 -0.00129 0.00000 0.00120
Se5 -0.00084 0.00000 -0.00127
Se6 -0.00077 0.00000 -0.00213
Se7 0.00285 0.00000 -0.00054
Se8 0.00098 0.00000 -0.00266
Se9 -0.06704 0.00000 -0.12704
Se10 0.00108 0.00000 -0.00019
Se11 -0.00023 0.00000 -0.00017
Se12 -0.00158 0.00000 0.00080
Se13 -0.00030 0.00000 0.00142
Se14 -0.00179 0.00000 0.00196
Se15 -0.00217 0.00000 0.00251
Se16 -0.00110 0.00000 0.00203
Se17 -0.00128 0.00000 0.00281
Se18 0.00061 0.00000 0.00075
Se19 0.00035 0.00000 0.00162
Se20 -0.00183 0.00000 -0.00309
Se21 0.00310 0.00000 -0.00697
Se22 -0.00118 0.00000 -0.00193
Se23 -0.00036 0.00000 0.00256
Se24 0.00089 0.00000 0.00274
Se25 0.00045 0.00000 0.00494
Se26 -0.00076 0.00000 0.00289
Se27 -0.00013 0.00000 0.00065
Zr1 -0.00368 0.00000 -0.00016
Zr2 -0.00056 0.00000 0.00724
Zr3 0.00139 0.00000 -0.00363
Zr4 0.00329 0.00000 -0.00366
Zr5 -0.01350 0.00000 -0.02154
Zr6 0.00053 0.00000 -0.00534

Si1 moved by -0.00038 0.00000 0.01500; energy -180530.759207
O1 -0.00772 0.00000 0.04093
O2 -0.00219 0.00000 -0.00155
O3 -0.00057 0.00000 -0.00185
Si1 -0.02102 0.00000 -0.30791
Si2 0.00044 0.00000 0.00345
Si3 0.00011 0.00000 -0.00133
Si4 0.00056 0.00000 0.00055
Si5 -0.00061 0.00000 0.00145
Si6 -0.00438 0.00000 0.00369
Si7 -0.00032 0.00000 0.00151
Si8 0.00111 0.00000 -0.01443
Si9 -0.00152 0.00000 0.00214
Se1 -0.04600 0.00000 0.12583
Se2 -0.00075 0.00000 -0.00108
Se3 -0.00025 0.00000 -0.00049
Se4 0.00287 0.00000 0.00044
Se5 -0.00076 0.00000 0.00103
Se6 0.00133 0.00000 0.00132
Se7 -0.00271 0.00000 0.00208
Se8 -0.00076 0.00000 0.00244
Se9 0.06471 0.00000 0.12645
Se10 -0.00029 0.00000 -0.00058
Se11 0.00040 0.00000 -0.00038
Se12 0.00033 0.00000 -0.00071
Se13 0.00050 0.00000 -0.00142
Se14 0.00120 0.00000 -0.00190
Se15 0.00161 0.00000 -0.00245
Se16 0.00042 0.00000 -0.00235
Se17 0.00052 0.00000 -0.00168
Se18 0.00056 0.00000 0.00058
Se19 0.00111 0.00000 -0.00127
Se20 0.00079 0.00000 0.00433
Se21 -0.00531 0.00000 0.00678
Se22 -0.00035 0.00000 0.00071
Se23 0.00109 0.00000 -0.00200
Se24 0.00161 0.00000 -0.00180
Se25 -0.00119 0.00000 -0.00381
Se26 0.00169 0.00000 -0.00312
Se27 0.00071 0.00000 -0.00055
Zr1 0.00404 0.00000 -0.00105
Zr2 -0.00040 0.00000 -0.00656
Zr3 -0.00061 0.00000 0.00313
Zr4 -0.00194 0.00000 0.00404
Zr5 0.01483 0.00000 0.02068
Zr6 -0.00289 0.00000 0.00669

Si2 moved by -0.01490 0.00177 0.00001; energy -180530.757234
O1 -0.00048 0.00001 0.00006
O2 -0.39848 0.00120 -0.07728
O3 -0.00003 0.00000 0.00015
Si1 0.00004 -0.00002 -0.00033
Si2 0.57740 -0.01774 -0.00190
Si3 0.00142 0.00000 0.00093
Si4 -0.07507 0.00006 0.02357
Si5 0.00121 0.00000 -0.00089
Si6 -0.00768 0.00001 0.00368
Si7 -0.00023 0.00000 -0.00019
Si8 0.00106 0.00000 -0.00023
Si9 -0.00074 0.00001 0.00182
Se1 0.00045 0.00000 0.00018
Se2 -0.09605 0.01466 0.07969
Se3 -0.02993 0.00202 -0.01867
Se4 0.00391 -0.00008 -0.00206
Se5 -0.00181 -0.00001 -0.00044
Se6 0.00029 0.00001 -0.00103
Se7 -0.00316 -0.00013 0.00487
Se8 -0.00267 -0.00002 -0.00202
Se9 0.00021 0.00004 -0.00014
Se10 0.00070 0.00001 -0.01480
Se11 -0.00005 0.00000 -0.00001
Se12 -0.00076 0.00000 -0.00006
Se13 -0.00035 -0.00001 -0.00046
Se14 0.00270 -0.00001 -0.00158
Se15 0.00142 0.00002 -0.00044
Se16 0.00224 0.00001 0.00055
Se17 0.00057 0.00000 0.00061
Se18 0.00965 0.00021 -0.00430
Se19 0.00087 0.00000 0.00049
Se20 -0.00045 0.00000 0.00055
Se21 -0.00079 0.00000 -0.00049
Se22 -0.00088 0.00000 -0.00059
Se23 0.00056 0.00000 -0.00098
Se24 0.00125 0.00000 -0.00060
Se25 -0.00018 0.00000 0.00005
Se26 0.00068 0.00000 -0.00062
Se27 0.00024 0.00000 0.00014
Zr1 0.01736 -0.00023 0.00850
Zr2 0.00228 -0.00002 0.00146
Zr3 -0.00026 0.00000 -0.00132
Zr4 -0.00546 0.00000 0.00218
Zr5 0.00027 0.00000 -0.00004
Zr6 -0.00127 0.00000 0.00195

Si2 moved by 0.01490 -0.00177 -0.00001; energy -180530.757443
O1 -0.00114 0.00000 -0.00003
O2 0.36040 -0.00189 0.06787
O3 0.00008 0.00000 -0.00092
Si1 0.00082 0.00002 -0.00034
Si2 -0.53696 0.01973 0.01467
Si3 0.00051 0.00000 -0.00002
Si4 0.07291 -0.00011 -0.02367
Si5 -0.00056 0.00000 0.00081
Si6 0.00754 -0.00001 -0.00538
Si7 -0.00031 0.00000 0.00053
Si8 0.00225 0.00000 -0.00072
Si9 -0.00060 -0.00001 -0.00322
Se1 0.00031 0.00000 0.00049
Se2 0.09384 -0.01592 -0.08287
Se3 0.02771 -0.00202 0.01727
Se4 -0.00238 0.00008 0.00369
Se5 0.00018 0.00001 0.00019
Se6 0.00026 -0.00001 0.00021
Se7 0.00326 0.00013 -0.00333
Se8 0.00283 0.00002 0.00178
Se9 -0.00034 -0.00004 0.00010
Se10 0.00012 0.00000 0.01401
Se11 0.00021 0.00000 -0.00053
Se12 -0.00049 0.00000 0.00015
Se13 0.00054 0.00001 0.00046
Se14 -0.00328 0.00000 0.00166
Se15 -0.00201 -0.00002 0.00051
Se16 -0.00290 -0.00001 -0.00085
Se17 -0.00132 0.00000 0.00052
Se18 -0.00854 -0.00022 0.00558
Se19 0.00059 0.00000 -0.00014
Se20 -0.00069 0.00000 0.00064
Se21 -0.00139 0.00000 0.00019
Se22 -0.00066 0.00000 -0.00063
Se23 0.00017 0.00000 0.00152
Se24 0.00125 0.00000 0.00152
Se25 -0.00056 0.00000 0.00108
Se26 0.00026 0.00000 0.00035
Se27 0.00035 0.00000 -0.00004
Zr1 -0.01687 0.00023 -0.00975
Zr2 -0.00319 0.00002 -0.00075
Zr3 0.00103 0.00000 0.00080
Zr4 0.00682 0.00001 -0.00180
Zr5 0.00101 0.00000 -0.00103
Zr6 -0.00108 0.00000 -0.00057

Si2 moved by 0.00038 0.00000 -0.01500; energy -180530.759272
O1 0.00107 0.00000 0.00129
O2 -0.03758 0.00000 -0.04947
O3 0.00115 0.00000 0.00235
Si1 -0.00021 0.00000 -0.00295
Si2 -0.02476 0.00000 0.29431
Si3 0.00096 0.00000 -0.00234
Si4 -0.01314 0.00000 0.01770
Si5 -0.00023 0.00000 -0.00231
Si6 0.00439 0.00000 -0.00070
Si7 0.00001 0.00000 -0.00263
Si8 0.00150 0.00000 -0.00228
Si9 -0.00048 0.00000 -0.00484
Se1 0.00074 0.00000 0.00232
Se2 0.07580 0.00000 -0.10960
Se3 -0.02186 0.00000 -0.12410
Se4 -0.00335 0.00000 0.00044
Se5 -0.00116 0.00000 0.00127
Se6 0.00052 0.00000 0.00133
Se7 0.00170 0.00000 0.00174
Se8 -0.00292 0.00000 0.00299
Se9 -0.00107 0.00000 0.00079
Se10 -0.00275 0.00000 -0.01011
Se11 0.00023 0.00000 0.00010
Se12 -0.00088 0.00000 0.00049
Se13 0.00029 0.00000 0.00153
Se14 -0.00053 0.00000 -0.00001
Se15 -0.00155 0.00000 -0.00035
Se16 -0.00126 0.00000 0.00125
Se17 -0.00076 0.00000 0.00173
Se18 0.00376 0.00000 -0.00359
Se19 0.00042 0.00000 0.00187
Se20 -0.00052 0.00000 0.00124
Se21 -0.00149 0.00000 0.00091
Se22 -0.00060 0.00000 0.00078
Se23 0.00013 0.00000 0.00232
Se24 0.00116 0.00000 0.00257
Se25 -0.00075 0.00000 0.00228
Se26 0.00010 0.00000 0.00166
Se27 0.00015 0.00000 0.00105
Zr1 0.02106 0.00000 -0.01630
Zr2 0.00013 0.00000 -0.00457
Zr3 0.00058 0.00000 -0.00249
Zr4 0.00227 0.00000 -0.00118
Zr5 0.00068 0.00000 -0.00342
Zr6 -0.00094 0.00000 -0.00306

Si2 moved by -0.00038 0.00000 0.01500; energy -180530.759239
O1 -0.00271 0.00000 -0.00126
O2 0.03926 0.00000 0.04969
O3 -0.00109 0.00000 -0.00313
Si1 0.00107 0.00000 0.00228
Si2 0.02033 0.00000 -0.30433
Si3 0.00098 0.00000 0.00325
Si4 0.01216 0.00000 -0.01790
Si5 0.00083 0.00000 0.00226
Si6 -0.00459 0.00000 -0.00092
Si7 -0.00056 0.00000 0.00299
Si8 0.00182 0.00000 0.00133
Si9 -0.00086 0.00000 0.00340
Se1 0.00002 0.00000 -0.00164
Se2 -0.07567 0.00000 0.10870
Se3 0.02160 0.00000 0.13312
Se4 0.00493 0.00000 0.00115
Se5 -0.00047 0.00000 -0.00152
Se6 0.00002 0.00000 -0.00216
Se7 -0.00172 0.00000 -0.00007
Se8 0.00313 0.00000 -0.00325
Se9 0.00094 0.00000 -0.00083
Se10 0.00358 0.00000 0.00945
Se11 -0.00005 0.00000 -0.00065
Se12 -0.00034 0.00000 -0.00040
Se13 -0.00008 0.00000 -0.00151
Se14 -0.00006 0.00000 0.00006
Se15 0.00100 0.00000 0.00039
Se16 0.00059 0.00000 -0.00160
Se17 0.00001 0.00000 -0.00063
Se18 -0.00270 0.00000 0.00496
Se19 0.00105 0.00000 -0.00153
Se20 -0.00062 0.00000 -0.00005
Se21 -0.00069 0.00000 -0.00120
Se22 -0.00094 0.00000 -0.00200
Se23 0.00060 0.00000 -0.00176
Se24 0.00134 0.00000 -0.00163
Se25 0.00001 0.00000 -0.00115
Se26 0.00084 0.00000 -0.00193
Se27 0.00044 0.00000 -0.00095
Zr1 -0.02083 0.00000 0.01528
Zr2 -0.00103 0.00000 0.00530
Zr3 0.00018 0.00000 0.00203
Zr4 -0.00092 0.00000 0.00159
Zr5 0.00061 0.00000 0.00235
Zr6 -0.00141 0.00000 0.00444

Si3 moved by -0.01490 0.00177 0.00001; energy -180530.759991
O1 0.00197 0.00001 -0.00012
O2 -0.00054 0.00000 -0.00035
O3 -0.00280 -0.00002 -0.00188
Si1 -0.00116 0.00000 0.00045
Si2 0.00091 0.00000 0.00085
Si3 0.20075 -0.01719 0.01600
Si4 -0.00086 -0.00001 0.00009
Si5 0.00220 0.00000 -0.00033
Si6 -0.00019 0.00000 -0.00080
Si7 0.00156 0.00000 0.00417
Si8 -0.00113 -0.00001 0.00088
Si9 -0.00052 -0.00002 -0.00079
Se1 0.00044 0.00002 0.00004
Se2 -0.00090 0.00000 -0.00073
Se3 -0.00111 0.00002 -0.00045
Se4 0.00085 0.00000 0.00078
Se5 -0.08780 0.00140 0.06154
Se6 -0.11949 0.00146 -0.04659
Se7 -0.00341 0.00012 -0.00117
Se8 -0.00405 0.00013 0.00202
Se9 0.00015 0.00000 -0.00020
Se10 0.00001 -0.00004 -0.00126
Se11 -0.00058 0.00003 0.00042
Se12 -0.00119 0.00000 0.00008
Se13 0.00006 -0.00001 -0.00002
Se14 -0.00020 0.00000 0.00003
Se15 -0.00026 0.00000 -0.00002
Se16 -0.00041 0.00000 -0.00029
Se17 -0.00027 0.00000 0.00021
Se18 0.00067 0.00001 0.00060
Se19 0.00077 0.00000 -0.00132
Se20 0.00076 0.00004 -0.00013
Se21 0.00000 0.00000 -0.00097
Se22 -0.02732 0.01380 -0.02170
Se23 0.00030 0.00000 0.00069
Se24 0.00059 0.00000 -0.00009
Se25 0.00042 0.00000 0.00005
Se26 0.00084 -0.00003 0.00003
Se27 -0.00120 0.00001 -0.00083
Zr1 0.00331 0.00013 -0.00014
Zr2 0.04013 0.00013 -0.00926
Zr3 0.00083 0.00000 0.00069
Zr4 0.00071 0.00000 0.00030
Zr5 -0.00167 -0.00001 0.00085
Zr6 -0.00117 0.00002 -0.00135

Si3 moved by 0.01490 -0.00177 -0.00001; energy -180530.760042
O1 -0.00362 0.00000 0.00017
O2 0.00003 -0.00001 -0.00077
O3 0.00283 0.00001 0.00107
Si1 0.00203 0.00000 -0.00116
Si2 0.00001 0.00000 0.00085
Si3 -0.19444 0.01742 -0.00608
Si4 -0.00031 0.00001 -0.00009
Si5 -0.00156 0.00000 0.00029
Si6 -0.00001 0.00000 -0.00080
Si7 -0.00211 0.00000 -0.00376
Si8 0.00449 0.00001 -0.00188
Si9 -0.00081 0.00002 -0.00061
Se1 0.00032 -0.00001 0.00066
Se2 -0.00077 0.00000 -0.00054
Se3 -0.00065 -0.00002 -0.00030
Se4 0.00076 0.00000 0.00081
Se5 0.08820 -0.00130 -0.06541
Se6 0.11418 -0.00157 0.04136
Se7 0.00346 -0.00013 0.00273
Se8 0.00425 -0.00013 -0.00218
Se9 -0.00028 0.00000 0.00018
Se10 0.00078 0.00004 0.00048
Se11 0.00074 -0.00003 -0.00096
Se12 -0.00005 0.00000 0.00000
Se13 0.00014 0.00001 0.00000
Se14 -0.00037 0.00000 0.00001
Se15 -0.00027 0.00000 0.00006
Se16 -0.00026 0.00000 -0.00005
Se17 -0.00048 0.00000 0.00089
Se18 0.00050 -0.00001 0.00073
Se19 0.00070 0.00000 0.00164
Se20 -0.00193 -0.00004 0.00134
Se21 -0.00220 0.00000 0.00070
Se22 0.02516 -0.01402 0.01906
Se23 0.00043 -0.00001 -0.00016
Se24 0.00190 0.00000 0.00102
Se25 -0.00117 0.00000 0.00109
Se26 0.00005 0.00003 -0.00031
Se27 0.00178 -0.00001 0.00089
Zr1 -0.00296 -0.00013 -0.00105
Zr2 -0.04092 -0.00012 0.01034
Zr3 -0.00007 0.00000 -0.00116
Zr4 0.00063 0.00000 0.00011
Zr5 0.00299 0.00000 -0.00198
Zr6 -0.00116 -0.00002 0.00278

Si3 moved by 0.00038 0.00000 -0.01500; energy -180530.758946
O1 -0.00006 0.00000 -0.00105
O2 -0.00035 0.00000 0.00111
O3 -0.00428 0.00000 0.00223
Si1 -0.00015 0.00000 0.00142
Si2 0.00093 0.00000 -0.00195
Si3 0.00536 0.00000 0.34114
Si4 -0.00104 0.00000 -0.00354
Si5 0.00269 0.00000 -0.00548
Si6 0.00051 0.00000 -0.00208
Si7 0.00629 0.00000 -0.00025
Si8 -0.00035 0.00000 0.00266
Si9 -0.00290 0.00000 -0.00316
Se1 0.00005 0.00000 -0.00148
Se2 -0.00120 0.00000 0.00047
Se3 -0.00150 0.00000 0.00123
Se4 0.00054 0.00000 0.00138
Se5 0.07947 0.00000 -0.10135
Se6 -0.05757 0.00000 -0.04693
Se7 -0.00169 0.00000 0.00166
Se8 0.00377 0.00000 0.00151
Se9 -0.00001 0.00000 -0.00106
Se10 0.00127 0.00000 0.00171
Se11 -0.00073 0.00000 -0.00018
Se12 -0.00239 0.00000 0.00093
Se13 0.00089 0.00000 0.00099
Se14 -0.00068 0.00000 0.00076
Se15 -0.00066 0.00000 0.00079
Se16 -0.00056 0.00000 0.00116
Se17 -0.00091 0.00000 0.00174
Se18 0.00072 0.00000 0.00170
Se19 0.00002 0.00000 0.00051
Se20 0.00025 0.00000 -0.00056
Se21 0.00025 0.00000 -0.00236
Se22 -0.01865 0.00000 -0.16484
Se23 0.00201 0.00000 -0.00014
Se24 0.00221 0.00000 0.00074
Se25 0.00092 0.00000 -0.00176
Se26 0.00395 0.00000 -0.00274
Se27 -0.00204 0.00000 0.00118
Zr1 0.00061 0.00000 -0.00525
Zr2 -0.00977 0.00000 -0.02516
Zr3 0.00193 0.00000 -0.00201
Zr4 0.00117 0.00000 -0.00156
Zr5 -0.00108 0.00000 0.00537
Zr6 -0.00724 0.00000 0.00251

Si3 moved by -0.00038 0.00000 0.01500; energy -180530.758970
O1 -0.00158 0.00000 0.00107
O2 -0.00017 0.00000 -0.00220
O3 0.00434 0.00000 -0.00301
Si1 0.00100 0.00000 -0.00208
Si2 -0.00001 0.00000 0.00361
Si3 -0.00700 0.00000 -0.33807
Si4 -0.00012 0.00000 0.00349
Si5 -0.00205 0.00000 0.00542
Si6 -0.00070 0.00000 0.00046
Si7 -0.00684 0.00000 0.00061
Si8 0.00366 0.00000 -0.00360
Si9 0.00156 0.00000 0.00173
Se1 0.00069 0.00000 0.00214
Se2 -0.00048 0.00000 -0.00173
Se3 -0.00026 0.00000 -0.00193
Se4 0.00108 0.00000 0.00022
Se5 -0.07619 0.00000 0.09641
Se6 0.05597 0.00000 0.04535
Se7 0.00178 0.00000 -0.00011
Se8 -0.00361 0.00000 -0.00166
Se9 -0.00011 0.00000 0.00102
Se10 -0.00047 0.00000 -0.00244
Se11 0.00090 0.00000 -0.00038
Se12 0.00114 0.00000 -0.00085
Se13 -0.00068 0.00000 -0.00099
Se14 0.00010 0.00000 -0.00070
Se15 0.00012 0.00000 -0.00074
Se16 -0.00010 0.00000 -0.00149
Se17 0.00016 0.00000 -0.00062
Se18 0.00045 0.00000 -0.00035
Se19 0.00145 0.00000 -0.00017
Se20 -0.00140 0.00000 0.00175
Se21 -0.00242 0.00000 0.00205
Se22 0.01815 0.00000 0.16714
Se23 -0.00127 0.00000 0.00068
Se24 0.00028 0.00000 0.00017
Se25 -0.00164 0.00000 0.00288
Se26 -0.00302 0.00000 0.00244
Se27 0.00264 0.00000 -0.00109
Zr1 -0.00023 0.00000 0.00399
Zr2 0.00871 0.00000 0.02564
Zr3 -0.00116 0.00000 0.00152
Zr4 0.00016 0.00000 0.00195
Zr5 0.00236 0.00000 -0.00641
Zr6 0.00483 0.00000 -0.00112

Si4 moved by -0.01490 0.00177 0.00001; energy -180530.757536
O1 0.00064 0.00000 0.00061
O2 -0.33090 0.00187 0.10408
O3 -0.00031 0.00000 0.00087
Si1 -0.00019 0.00000 -0.00148
Si2 -0.07306 0.00011 -0.01376
Si3 0.00069 -0.00001 0.00000
Si4 0.52556 -0.02014 -0.02497
Si5 0.00255 0.00000 -0.00167
Si6 -0.00639 -0.00001 0.00152
Si7 0.00015 0.00000 -0.00110
Si8 0.00093 0.00000 -0.00083
Si9 -0.00077 0.00000 0.00062
Se1 0.00061 0.00000 0.00105
Se2 0.00841 0.00024 0.00193
Se3 0.00012 -0.00005 0.01433
Se4 0.00329 0.00000 -0.00026
Se5 -0.00071 0.00000 -0.00032
Se6 0.00033 0.00001 -0.00001
Se7 -0.00305 -0.00009 0.00050
Se8 0.00059 0.00026 -0.00017
Se9 -0.00042 0.00000 0.00027
Se10 -0.02985 0.00104 0.00814
Se11 -0.00062 0.00000 0.00012
Se12 -0.00151 0.00000 0.00038
Se13 -0.00011 0.00000 -0.00020
Se14 0.00196 0.00000 -0.00070
Se15 0.00261 0.00000 -0.00029
Se16 0.00027 -0.00012 -0.00158
Se17 0.00010 -0.00002 0.00137
Se18 -0.11051 0.01655 -0.07863
Se19 0.00071 0.00000 0.00119
Se20 -0.00034 0.00000 0.00058
Se21 -0.00099 0.00000 -0.00008
Se22 -0.00066 0.00001 -0.00047
Se23 0.00046 0.00000 -0.00025
Se24 0.00128 0.00000 0.00014
Se25 -0.00033 0.00000 0.00067
Se26 0.00054 0.00000 0.00005
Se27 0.00013 0.00000 0.00050
Zr1 0.01457 0.00024 -0.00993
Zr2 -0.00012 0.00009 0.00020
Zr3 -0.00001 -0.00003 -0.00255
Zr4 -0.00471 0.00002 0.00056
Zr5 0.00028 0.00000 -0.00111
Zr6 -0.00118 0.00000 0.00067

Si4 moved by 0.01490 -0.00177 -0.00001; energy -180530.757354
O1 -0.00226 0.00000 -0.00058
O2 0.36270 -0.00123 -0.11795
O3 0.00036 0.00000 -0.00165
Si1 0.00104 0.00000 0.00081
Si2 0.07496 -0.00007 0.01513
Si3 0.00125 0.00001 0.00092
Si4 -0.56000 0.01806 0.04122
Si5 -0.00193 0.00000 0.00161
Si6 0.00617 0.00001 -0.00314
Si7 -0.00069 0.00000 0.00145
Si8 0.00238 0.00000 -0.00011
Si9 -0.00056 0.00000 -0.00204
Se1 0.00014 0.00000 -0.00038
Se2 -0.01004 -0.00024 -0.00321
Se3 -0.00191 0.00004 -0.01509
Se4 -0.00168 0.00000 0.00186
Se5 -0.00092 0.00000 0.00008
Se6 0.00022 -0.00001 -0.00082
Se7 0.00317 0.00010 0.00105
Se8 -0.00041 -0.00026 -0.00005
Se9 0.00030 0.00000 -0.00030
Se10 0.03091 -0.00103 -0.00983
Se11 0.00079 0.00000 -0.00066
Se12 0.00027 0.00000 -0.00029
Se13 0.00032 0.00000 0.00019
Se14 -0.00250 0.00000 0.00077
Se15 -0.00316 0.00000 0.00035
Se16 -0.00091 0.00012 0.00127
Se17 -0.00085 0.00002 -0.00025
Se18 0.11149 -0.01518 0.07775
Se19 0.00076 0.00000 -0.00084
Se20 -0.00080 0.00000 0.00061
Se21 -0.00119 0.00000 -0.00021
Se22 -0.00088 -0.00001 -0.00075
Se23 0.00027 0.00000 0.00080
Se24 0.00123 0.00000 0.00079
Se25 -0.00041 0.00000 0.00046
Se26 0.00040 0.00000 -0.00032
Se27 0.00046 0.00000 -0.00040
Zr1 -0.01437 -0.00025 0.00868
Zr2 -0.00080 -0.00009 0.00050
Zr3 0.00078 0.00003 0.00205
Zr4 0.00603 -0.00002 -0.00020
Zr5 0.00101 0.00000 0.00003
Zr6 -0.00117 0.00000 0.00071

Si4 moved by 0.00038 0.00000 -0.01500; energy -180530.759194
O1 -0.00218 0.00000 0.00021
O2 0.09816 0.00000 -0.07495
O3 0.00088 0.00000 0.00327
Si1 0.00111 0.00000 -0.00084
Si2 0.02611 0.00000 0.01959
Si3 0.00106 0.00000 -0.00304
Si4 -0.04751 0.00000 0.30463
Si5 0.00121 0.00000 -0.00365
Si6 -0.00232 0.00000 0.00032
Si7 0.00041 0.00000 -0.00364
Si8 0.00355 0.00000 -0.00198
Si9 -0.00065 0.00000 -0.00318
Se1 0.00026 0.00000 0.00089
Se2 -0.00545 0.00000 -0.00500
Se3 0.00113 0.00000 -0.01326
Se4 0.00177 0.00000 0.00002
Se5 -0.00084 0.00000 0.00261
Se6 0.00036 0.00000 0.00209
Se7 0.00315 0.00000 0.00445
Se8 0.00013 0.00000 0.00298
Se9 -0.00029 0.00000 0.00029
Se10 0.01827 0.00000 -0.13641
Se11 -0.00023 0.00000 0.00051
Se12 -0.00124 0.00000 0.00042
Se13 0.00007 0.00000 0.00117
Se14 0.00156 0.00000 -0.00010
Se15 0.00035 0.00000 -0.00014
Se16 -0.00129 0.00000 0.00152
Se17 -0.00022 0.00000 0.00220
Se18 -0.06602 0.00000 -0.08437
Se19 0.00033 0.00000 0.00267
Se20 -0.00087 0.00000 0.00112
Se21 -0.00192 0.00000 0.00099
Se22 -0.00055 0.00000 0.00086
Se23 0.00032 0.00000 0.00151
Se24 0.00121 0.00000 0.00195
Se25 -0.00071 0.00000 0.00188
Se26 0.00036 0.00000 0.00121
Se27 0.00005 0.00000 0.00141
Zr1 -0.02464 0.00000 -0.01345
Zr2 -0.00077 0.00000 -0.00610
Zr3 0.00020 0.00000 -0.00392
Zr4 -0.00450 0.00000 -0.00185
Zr5 0.00125 0.00000 -0.00252
Zr6 -0.00109 0.00000 -0.00233

Si4 moved by -0.00038 0.00000 0.01500; energy -180530.759129
O1 0.00056 0.00000 -0.00017
O2 -0.09663 0.00000 0.07504
O3 -0.00081 0.00000 -0.00403
Si1 -0.00026 0.00000 0.00016
Si2 -0.02525 0.00000 -0.01796
Si3 0.00087 0.00000 0.00396
Si4 0.04611 0.00000 -0.31768
Si5 -0.00059 0.00000 0.00358
Si6 0.00212 0.00000 -0.00193
Si7 -0.00096 0.00000 0.00398
Si8 -0.00024 0.00000 0.00103
Si9 -0.00069 0.00000 0.00177
Se1 0.00050 0.00000 -0.00021
Se2 0.00387 0.00000 0.00372
Se3 -0.00292 0.00000 0.01264
Se4 -0.00017 0.00000 0.00159
Se5 -0.00078 0.00000 -0.00285
Se6 0.00019 0.00000 -0.00290
Se7 -0.00306 0.00000 -0.00293
Se8 0.00008 0.00000 -0.00313
Se9 0.00016 0.00000 -0.00032
Se10 -0.01838 0.00000 0.14623
Se11 0.00040 0.00000 -0.00105
Se12 0.00001 0.00000 -0.00033
Se13 0.00013 0.00000 -0.00118
Se14 -0.00212 0.00000 0.00014
Se15 -0.00087 0.00000 0.00019
Se16 0.00065 0.00000 -0.00187
Se17 -0.00052 0.00000 -0.00109
Se18 0.06615 0.00000 0.08668
Se19 0.00114 0.00000 -0.00232
Se20 -0.00026 0.00000 0.00008
Se21 -0.00026 0.00000 -0.00128
Se22 -0.00099 0.00000 -0.00208
Se23 0.00041 0.00000 -0.00096
Se24 0.00129 0.00000 -0.00102
Se25 -0.00003 0.00000 -0.00075
Se26 0.00058 0.00000 -0.00148
Se27 0.00054 0.00000 -0.00132
Zr1 0.02506 0.00000 0.01240
Zr2 -0.00019 0.00000 0.00679
Zr3 0.00054 0.00000 0.00343
Zr4 0.00584 0.00000 0.00229
Zr5 0.00003 0.00000 0.00145
Zr6 -0.00126 0.00000 0.00372

Si5 moved by -0.01490 0.00177 0.00001; energy -180530.758493
O1 -0.00045 0.00000 -0.00004
O2 -0.00219 0.00000 -0.00027
O3 -0.12048 0.00156 -0.15590
Si1 0.00018 0.00000 0.00057
Si2 0.00135 0.00000 0.00035
Si3 0.00284 0.00000 0.00285
Si4 0.00167 0.00000 0.00095
Si5 0.40158 -0.01744 0.11868
Si6 -0.00147 0.00000 0.00019
Si7 -0.02817 0.00007 -0.02542
Si8 0.00204 0.00000 -0.00067
Si9 -0.00428 0.00000 -0.00063
Se1 0.00044 0.00000 -0.00020
Se2 -0.00118 0.00000 -0.00052
Se3 -0.00107 0.00000 -0.00052
Se4 0.00148 0.00001 0.00030
Se5 -0.00125 0.00000 -0.00227
Se6 -0.00091 0.00000 -0.00183
Se7 -0.00021 0.00000 -0.00025
Se8 0.00017 0.00000 -0.00095
Se9 -0.00019 0.00000 -0.00039
Se10 -0.00043 0.00000 -0.00158
Se11 -0.17288 0.01421 -0.00829
Se12 -0.07168 0.00088 0.06147
Se13 0.00123 0.00001 -0.00064
Se14 0.00098 0.00001 -0.00086
Se15 0.00056 -0.00001 -0.00081
Se16 0.00074 0.00027 -0.00092
Se17 0.00104 -0.00010 -0.00102
Se18 0.00019 0.00000 0.00040
Se19 0.00383 -0.00005 -0.00068
Se20 -0.00058 0.00000 0.00053
Se21 -0.00083 0.00000 -0.00042
Se22 -0.00230 0.00002 0.00069
Se23 0.00228 0.00000 -0.00032
Se24 0.00271 -0.00006 0.00054
Se25 0.00082 0.00000 -0.00046
Se26 0.00134 0.00000 -0.00176
Se27 0.00264 0.00023 0.00236
Zr1 0.00092 0.00000 0.00075
Zr2 0.00048 0.00000 0.00235
Zr3 -0.01456 0.00028 0.00712
Zr4 -0.00146 0.00012 0.00262
Zr5 -0.00106 0.00000 0.00062
Zr6 -0.00388 0.00000 0.00427

Si5 moved by 0.01490 -0.00177 -0.00001; energy -180530.758496
O1 -0.00118 0.00000 0.00007
O2 0.00167 0.00000 -0.00085
O3 0.11975 -0.00189 0.14856
Si1 0.00068 0.00000 -0.00125
Si2 -0.00042 0.00000 0.00135
Si3 -0.00092 0.00000 -0.00196
Si4 -0.00282 0.00000 -0.00095
Si5 -0.40194 0.01964 -0.11582
Si6 0.00127 0.00000 -0.00180
Si7 0.02776 -0.00010 0.02533
Si8 0.00127 0.00000 -0.00027
Si9 0.00295 0.00000 -0.00077
Se1 0.00032 0.00000 0.00088
Se2 -0.00049 0.00000 -0.00075
Se3 -0.00068 0.00000 -0.00021
Se4 0.00013 -0.00001 0.00129
Se5 -0.00037 0.00000 0.00202
Se6 0.00146 0.00000 0.00101
Se7 0.00030 0.00000 0.00178
Se8 0.00003 0.00000 0.00072
Se9 0.00007 0.00000 0.00036
Se10 0.00122 0.00000 0.00081
Se11 0.17667 -0.01592 0.00844
Se12 0.06879 -0.00100 -0.05808
Se13 -0.00103 -0.00001 0.00063
Se14 -0.00155 -0.00001 0.00091
Se15 -0.00110 0.00001 0.00085
Se16 -0.00136 -0.00027 0.00059
Se17 -0.00181 0.00010 0.00214
Se18 0.00098 0.00000 0.00093
Se19 -0.00241 0.00005 0.00104
Se20 -0.00056 0.00000 0.00067
Se21 -0.00136 0.00000 0.00013
Se22 0.00075 -0.00002 -0.00185
Se23 -0.00156 0.00000 0.00087
Se24 -0.00026 0.00006 0.00040
Se25 -0.00156 0.00000 0.00161
Se26 -0.00041 0.00000 0.00149
Se27 -0.00214 -0.00023 -0.00230
Zr1 -0.00057 0.00000 -0.00195
Zr2 -0.00140 0.00000 -0.00162
Zr3 0.01517 -0.00027 -0.00756
Zr4 0.00278 -0.00012 -0.00223
Zr5 0.00236 0.00000 -0.00171
Zr6 0.00156 0.00000 -0.00293

Si5 moved by 0.00038 0.00000 -0.01500; energy -180530.758172
O1 0.00070 0.00000 0.00146
O2 0.00135 0.00000 0.00094
O3 -0.13425 0.00000 -0.29921
Si1 -0.00073 0.00000 -0.00188
Si2 -0.00041 0.00000 -0.00146
Si3 0.00060 0.00000 -0.00509
Si4 -0.00229 0.00000 -0.00370
Si5 0.11982 0.00000 0.45071
Si6 0.00114 0.00000 -0.00258
Si7 -0.06529 0.00000 -0.02743
Si8 0.00164 0.00000 -0.00238
Si9 -0.00071 0.00000 0.00103
Se1 0.00100 0.00000 0.00101
Se2 -0.00077 0.00000 0.00032
Se3 -0.00117 0.00000 0.00109
Se4 0.00017 0.00000 0.00148
Se5 -0.00092 0.00000 0.00206
Se6 0.00005 0.00000 0.00126
Se7 -0.00009 0.00000 0.00313
Se8 -0.00019 0.00000 0.00214
Se9 0.00027 0.00000 0.00052
Se10 0.00166 0.00000 0.00201
Se11 -0.01314 0.00000 -0.02429
Se12 0.05047 0.00000 -0.10164
Se13 -0.00017 0.00000 -0.00094
Se14 -0.00140 0.00000 0.00120
Se15 -0.00149 0.00000 0.00165
Se16 -0.00105 0.00000 0.00138
Se17 -0.00540 0.00000 0.00064
Se18 0.00098 0.00000 0.00178
Se19 0.01275 0.00000 -0.01442
Se20 -0.00057 0.00000 0.00094
Se21 -0.00083 0.00000 0.00014
Se22 0.00077 0.00000 0.00149
Se23 0.00070 0.00000 -0.00065
Se24 0.00265 0.00000 -0.00113
Se25 0.00020 0.00000 -0.00035
Se26 0.00063 0.00000 -0.00106
Se27 0.01016 0.00000 0.00291
Zr1 -0.00013 0.00000 -0.00429
Zr2 -0.00042 0.00000 -0.00380
Zr3 0.02290 0.00000 0.01455
Zr4 0.00370 0.00000 -0.00295
Zr5 -0.00147 0.00000 -0.00015
Zr6 -0.00145 0.00000 0.00357

Si5 moved by -0.00038 0.00000 0.01500; energy -180530.758267
O1 -0.00232 0.00000 -0.00143
O2 -0.00187 0.00000 -0.00204
O3 0.11855 0.00000 0.27497
Si1 0.00158 0.00000 0.00120
Si2 0.00134 0.00000 0.00313
Si3 0.00132 0.00000 0.00595
Si4 0.00113 0.00000 0.00367
Si5 -0.09650 0.00000 -0.43088
Si6 -0.00133 0.00000 0.00096
Si7 0.06428 0.00000 0.02737
Si8 0.00167 0.00000 0.00143
Si9 -0.00064 0.00000 -0.00244
Se1 -0.00024 0.00000 -0.00033
Se2 -0.00090 0.00000 -0.00158
Se3 -0.00059 0.00000 -0.00181
Se4 0.00145 0.00000 0.00012
Se5 -0.00071 0.00000 -0.00229
Se6 0.00050 0.00000 -0.00206
Se7 0.00018 0.00000 -0.00157
Se8 0.00038 0.00000 -0.00234
Se9 -0.00039 0.00000 -0.00055
Se10 -0.00086 0.00000 -0.00276
Se11 0.01155 0.00000 0.02317
Se12 -0.05644 0.00000 0.10611
Se13 0.00038 0.00000 0.00092
Se14 0.00082 0.00000 -0.00113
Se15 0.00094 0.00000 -0.00159
Se16 0.00030 0.00000 -0.00167
Se17 0.00464 0.00000 0.00044
Se18 0.00018 0.00000 -0.00045
Se19 -0.01125 0.00000 0.01487
Se20 -0.00057 0.00000 0.00025
Se21 -0.00135 0.00000 -0.00043
Se22 -0.00230 0.00000 -0.00268
Se23 0.00003 0.00000 0.00119
Se24 -0.00014 0.00000 0.00204
Se25 -0.00093 0.00000 0.00148
Se26 0.00030 0.00000 0.00078
Se27 -0.00959 0.00000 -0.00287
Zr1 0.00049 0.00000 0.00307
Zr2 -0.00052 0.00000 0.00448
Zr3 -0.02205 0.00000 -0.01494
Zr4 -0.00234 0.00000 0.00335
Zr5 0.00275 0.00000 -0.00092
Zr6 -0.00091 0.00000 -0.00216

Si6 moved by -0.01490 0.00177 0.00001; energy -180530.759594
O1 -0.00374 0.00000 -0.00185
O2 0.00930 0.00000 -0.00141
O3 0.00014 0.00000 -0.00173
Si1 0.00292 0.00002 0.00400
Si2 -0.00720 0.00001 0.00517
Si3 0.00088 0.00000 0.00106
Si4 -0.00691 -0.00001 -0.00238
Si5 -0.00106 -0.00001 0.00116
Si6 0.25234 -0.01866 -0.07319
Si7 -0.00063 0.00000 0.00179
Si8 0.00409 0.00000 0.00071
Si9 -0.00088 -0.00001 -0.00019
Se1 -0.00054 -0.00001 -0.00210
Se2 0.00065 -0.00006 -0.00358
Se3 -0.00024 0.00002 -0.00158
Se4 -0.08553 0.01518 0.07628
Se5 -0.00075 0.00000 -0.00036
Se6 0.00034 0.00000 -0.00070
Se7 0.00075 0.00000 0.00038
Se8 0.00049 0.00000 -0.00023
Se9 -0.00125 -0.00006 -0.00185
Se10 0.00202 0.00000 0.00111
Se11 0.00066 0.00001 -0.00058
Se12 -0.00028 -0.00002 -0.00025
Se13 0.00032 0.00003 -0.00061
Se14 -0.14584 0.00155 -0.02357
Se15 -0.02722 0.00150 -0.01369
Se16 0.00041 0.00008 -0.00276
Se17 -0.00382 0.00014 -0.00128
Se18 0.00212 0.00004 0.00224
Se19 0.00086 0.00001 -0.00080
Se20 -0.00109 0.00000 0.00044
Se21 -0.00140 0.00000 -0.00046
Se22 -0.00078 0.00000 -0.00084
Se23 0.00041 0.00000 -0.00016
Se24 0.00126 0.00000 -0.00014
Se25 -0.00028 0.00000 -0.00037
Se26 0.00073 0.00000 -0.00112
Se27 0.00048 0.00000 -0.00052
Zr1 -0.00302 0.00000 -0.00043
Zr2 -0.00084 0.00000 0.00095
Zr3 0.00112 0.00007 0.00323
Zr4 0.01099 0.00019 0.03643
Zr5 0.00143 0.00000 0.00157
Zr6 -0.00146 0.00000 0.00221

Si6 moved by 0.01490 -0.00177 -0.00001; energy -180530.759535
O1 0.00214 0.00000 0.00189
O2 -0.00969 -0.00001 0.00027
O3 -0.00008 0.00000 0.00095
Si1 -0.00208 -0.00001 -0.00469
Si2 0.00802 -0.00001 -0.00337
Si3 0.00106 0.00000 -0.00014
Si4 0.00567 0.00001 0.00235
Si5 0.00168 0.00000 -0.00122
Si6 -0.26403 0.01746 0.06889
Si7 0.00007 0.00000 -0.00144
Si8 -0.00080 0.00000 -0.00166
Si9 -0.00046 0.00001 -0.00122
Se1 0.00130 0.00001 0.00279
Se2 -0.00226 0.00006 0.00226
Se3 -0.00146 -0.00002 0.00081
Se4 0.08781 -0.01407 -0.07313
Se5 -0.00087 0.00000 0.00011
Se6 0.00021 0.00000 -0.00012
Se7 -0.00066 0.00000 0.00115
Se8 -0.00029 0.00000 0.00000
Se9 0.00115 0.00006 0.00181
Se10 -0.00122 0.00000 -0.00186
Se11 -0.00049 0.00000 0.00003
Se12 -0.00095 0.00002 0.00034
Se13 -0.00011 -0.00003 0.00060
Se14 0.15607 -0.00140 0.02420
Se15 0.02696 -0.00150 0.01437
Se16 -0.00107 -0.00008 0.00248
Se17 0.00308 -0.00014 0.00242
Se18 -0.00093 -0.00005 -0.00089
Se19 0.00061 -0.00001 0.00114
Se20 -0.00005 0.00000 0.00075
Se21 -0.00078 0.00000 0.00016
Se22 -0.00076 0.00000 -0.00039
Se23 0.00031 0.00000 0.00071
Se24 0.00124 0.00000 0.00107
Se25 -0.00046 0.00000 0.00151
Se26 0.00021 0.00000 0.00085
Se27 0.00011 0.00000 0.00062
Zr1 0.00334 0.00000 -0.00075
Zr2 -0.00010 0.00000 -0.00023
Zr3 -0.00035 -0.00007 -0.00373
Zr4 -0.01003 -0.00024 -0.03618
Zr5 -0.00016 0.00000 -0.00265
Zr6 -0.00089 0.00000 -0.00084

Si6 moved by 0.00038 0.00000 -0.01500; energy -180530.759364
O1 0.00075 0.00000 0.00267
O2 -0.00350 0.00000 -0.00076
O3 -0.00002 0.00000 0.00097
Si1 0.00001 0.00000 -0.00496
Si2 0.00523 0.00000 0.00096
Si3 0.00097 0.00000 -0.00083
Si4 0.00192 0.00000 0.00123
Si5 0.00135 0.00000 -0.00181
Si6 -0.07615 0.00000 0.28590
Si7 0.00058 0.00000 -0.00157
Si8 0.00036 0.00000 -0.00343
Si9 -0.00001 0.00000 -0.00314
Se1 0.00103 0.00000 0.00284
Se2 -0.00432 0.00000 -0.00096
Se3 -0.00149 0.00000 0.00036
Se4 0.07663 0.00000 -0.10877
Se5 -0.00081 0.00000 0.00049
Se6 0.00027 0.00000 0.00032
Se7 -0.00023 0.00000 0.00144
Se8 -0.00020 0.00000 0.00057
Se9 0.00052 0.00000 0.00097
Se10 -0.00095 0.00000 -0.00137
Se11 -0.00049 0.00000 0.00016
Se12 -0.00204 0.00000 0.00097
Se13 -0.00088 0.00000 0.00119
Se14 -0.00482 0.00000 -0.02182
Se15 -0.02612 0.00000 -0.15496
Se16 -0.00491 0.00000 -0.00368
Se17 -0.00212 0.00000 0.00213
Se18 0.00031 0.00000 0.00056
Se19 0.00026 0.00000 0.00137
Se20 -0.00055 0.00000 0.00146
Se21 -0.00144 0.00000 0.00090
Se22 -0.00071 0.00000 -0.00008
Se23 0.00021 0.00000 0.00131
Se24 0.00117 0.00000 0.00206
Se25 -0.00075 0.00000 0.00208
Se26 -0.00001 0.00000 0.00140
Se27 -0.00005 0.00000 0.00081
Zr1 0.00216 0.00000 -0.00193
Zr2 -0.00033 0.00000 -0.00133
Zr3 0.00350 0.00000 -0.00235
Zr4 0.03569 0.00000 0.00404
Zr5 0.00057 0.00000 -0.00339
Zr6 -0.00062 0.00000 -0.00202

Si6 moved by -0.00038 0.00000 0.01500; energy -180530.759392
O1 -0.00237 0.00000 -0.00265
O2 0.00299 0.00000 -0.00035
O3 0.00007 0.00000 -0.00174
Si1 0.00084 0.00000 0.00431
Si2 -0.00429 0.00000 0.00072
Si3 0.00097 0.00000 0.00174
Si4 -0.00309 0.00000 -0.00127
Si5 -0.00072 0.00000 0.00174
Si6 0.07978 0.00000 -0.27717
Si7 -0.00113 0.00000 0.00191
Si8 0.00296 0.00000 0.00249
Si9 -0.00133 0.00000 0.00173
Se1 -0.00027 0.00000 -0.00217
Se2 0.00265 0.00000 -0.00028
Se3 -0.00026 0.00000 -0.00109
Se4 -0.07712 0.00000 0.11050
Se5 -0.00082 0.00000 -0.00073
Se6 0.00028 0.00000 -0.00114
Se7 0.00032 0.00000 0.00011
Se8 0.00039 0.00000 -0.00078
Se9 -0.00064 0.00000 -0.00103
Se10 0.00174 0.00000 0.00061
Se11 0.00066 0.00000 -0.00071
Se12 0.00080 0.00000 -0.00087
Se13 0.00109 0.00000 -0.00120
Se14 0.00353 0.00000 0.02173
Se15 0.02436 0.00000 0.14436
Se16 0.00420 0.00000 0.00343
Se17 0.00139 0.00000 -0.00102
Se18 0.00086 0.00000 0.00080
Se19 0.00121 0.00000 -0.00102
Se20 -0.00060 0.00000 -0.00027
Se21 -0.00074 0.00000 -0.00120
Se22 -0.00083 0.00000 -0.00114
Se23 0.00052 0.00000 -0.00077
Se24 0.00133 0.00000 -0.00112
Se25 0.00002 0.00000 -0.00095
Se26 0.00095 0.00000 -0.00167
Se27 0.00063 0.00000 -0.00071
Zr1 -0.00182 0.00000 0.00070
Zr2 -0.00060 0.00000 0.00203
Zr3 -0.00275 0.00000 0.00183
Zr4 -0.03417 0.00000 -0.00341
Zr5 0.00071 0.00000 0.00232
Zr6 -0.00173 0.00000 0.00340

Si7 moved by -0.01490 0.00177 0.00001; energy -180530.758324
O1 -0.00136 0.00001 -0.00036
O2 -0.00079 0.00000 -0.00062
O3 -0.27785 0.00198 -0.12808
Si1 0.00103 0.00000 -0.00028
Si2 0.00051 0.00000 0.00112
Si3 0.00279 0.00000 0.00699
Si4 -0.00016 0.00000 0.00068
Si5 -0.02748 0.00010 -0.06485
Si6 -0.00045 0.00000 0.00002
Si7 0.42163 -0.01921 0.11592
Si8 0.00165 -0.00002 -0.00027
Si9 -0.00295 0.00001 -0.00049
Se1 0.00020 0.00000 0.00061
Se2 -0.00089 0.00000 -0.00080
Se3 -0.00081 0.00000 -0.00079
Se4 0.00124 0.00000 0.00015
Se5 -0.00142 0.00000 -0.00251
Se6 -0.00099 -0.00004 -0.00092
Se7 -0.00012 0.00000 -0.00017
Se8 0.00030 0.00000 -0.00081
Se9 -0.00023 0.00000 -0.00002
Se10 0.00012 0.00000 -0.00104
Se11 0.00287 0.00023 0.00974
Se12 -0.01384 0.00001 0.01193
Se13 0.00099 0.00000 -0.00013
Se14 0.00033 0.00001 -0.00013
Se15 -0.00075 -0.00001 -0.00092
Se16 -0.00320 -0.00002 -0.00356
Se17 0.00152 -0.00011 -0.00345
Se18 0.00069 0.00000 0.00040
Se19 -0.09573 0.00179 0.05158
Se20 -0.00062 0.00000 0.00065
Se21 -0.00183 -0.00005 -0.00064
Se22 -0.00282 0.00001 -0.00285
Se23 0.00096 0.00004 0.00006
Se24 0.00286 0.00000 0.00055
Se25 -0.00045 -0.00002 0.00083
Se26 0.00114 0.00000 -0.00043
Se27 -0.02259 0.01549 -0.01320
Zr1 0.00031 0.00000 0.00048
Zr2 0.00038 0.00000 0.00197
Zr3 0.01653 -0.00018 0.02125
Zr4 0.00133 -0.00001 0.00344
Zr5 0.00119 0.00001 -0.00219
Zr6 -0.00324 -0.00002 0.00116

Si7 moved by 0.01490 -0.00177 -0.00001; energy -180530.758214
O1 -0.00026 0.00000 0.00039
O2 0.00027 0.00000 -0.00048
O3 0.30140 -0.00142 0.14364
Si1 -0.00018 0.00000 -0.00041
Si2 0.00042 0.00000 0.00055
Si3 -0.00088 0.00000 -0.00615
Si4 -0.00100 0.00000 -0.00071
Si5 0.02849 -0.00007 0.06526
Si6 0.00026 0.00000 -0.00165
Si7 -0.44285 0.01853 -0.13823
Si8 0.00165 0.00002 -0.00068
Si9 0.00162 -0.00001 -0.00091
Se1 0.00056 0.00000 0.00008
Se2 -0.00078 0.00000 -0.00046
Se3 -0.00095 0.00000 0.00007
Se4 0.00036 0.00000 0.00146
Se5 -0.00020 0.00000 0.00228
Se6 0.00154 0.00004 0.00011
Se7 0.00021 0.00000 0.00172
Se8 -0.00010 0.00000 0.00060
Se9 0.00012 0.00000 0.00000
Se10 0.00068 0.00000 0.00029
Se11 -0.00263 -0.00022 -0.01029
Se12 0.01253 -0.00001 -0.01189
Se13 -0.00078 0.00000 0.00011
Se14 -0.00091 -0.00001 0.00018
Se15 0.00022 0.00001 0.00098
Se16 0.00256 0.00002 0.00320
Se17 -0.00227 0.00011 0.00475
Se18 0.00048 0.00000 0.00094
Se19 0.09350 -0.00190 -0.04709
Se20 -0.00052 0.00000 0.00055
Se21 -0.00036 0.00005 0.00035
Se22 0.00129 -0.00001 0.00169
Se23 -0.00023 -0.00004 0.00048
Se24 -0.00037 0.00000 0.00037
Se25 -0.00028 0.00002 0.00031
Se26 -0.00020 0.00000 0.00016
Se27 0.02380 -0.01531 0.01495
Zr1 0.00004 0.00000 -0.00171
Zr2 -0.00131 0.00000 -0.00128
Zr3 -0.01585 0.00019 -0.02181
Zr4 -0.00005 0.00002 -0.00307
Zr5 0.00010 -0.00001 0.00108
Zr6 0.00089 0.00001 0.00025

Si7 moved by 0.00038 0.00000 -0.01500; energy -180530.758469
O1 0.00220 0.00000 0.00248
O2 0.00085 0.00000 0.00117
O3 -0.15087 0.00000 -0.12534
Si1 -0.00200 0.00000 -0.00174
Si2 0.00009 0.00000 -0.00199
Si3 0.00493 0.00000 -0.00004
Si4 -0.00187 0.00000 -0.00387
Si5 -0.02432 0.00000 -0.02650
Si6 0.00153 0.00000 -0.00252
Si7 0.11524 0.00000 0.40745
Si8 0.00220 0.00000 -0.00388
Si9 -0.00037 0.00000 0.00050
Se1 0.00147 0.00000 0.00068
Se2 -0.00096 0.00000 0.00047
Se3 -0.00138 0.00000 0.00133
Se4 0.00004 0.00000 0.00149
Se5 -0.00186 0.00000 -0.00001
Se6 -0.00141 0.00000 0.00027
Se7 -0.00051 0.00000 0.00307
Se8 -0.00021 0.00000 0.00244
Se9 0.00042 0.00000 0.00043
Se10 0.00155 0.00000 0.00198
Se11 0.00239 0.00000 0.00185
Se12 -0.00118 0.00000 0.00303
Se13 0.00007 0.00000 -0.00124
Se14 -0.00156 0.00000 0.00127
Se15 -0.00132 0.00000 0.00100
Se16 -0.00191 0.00000 0.00311
Se17 -0.00211 0.00000 -0.00173
Se18 0.00082 0.00000 0.00182
Se19 0.05696 0.00000 -0.06313
Se20 -0.00065 0.00000 0.00115
Se21 -0.00110 0.00000 -0.00050
Se22 -0.00288 0.00000 0.00054
Se23 0.00015 0.00000 -0.00059
Se24 0.00073 0.00000 -0.00199
Se25 0.00243 0.00000 -0.00108
Se26 0.00194 0.00000 -0.00270
Se27 -0.00504 0.00000 -0.17889
Zr1 0.00037 0.00000 -0.00463
Zr2 0.00107 0.00000 -0.00393
Zr3 0.00976 0.00000 -0.01765
Zr4 0.00398 0.00000 -0.00265
Zr5 -0.00513 0.00000 0.00068
Zr6 -0.00256 0.00000 0.00843

Si7 moved by -0.00038 0.00000 0.01500; energy -180530.758478
O1 -0.00382 0.00000 -0.00245
O2 -0.00136 0.00000 -0.00228
O3 0.15752 0.00000 0.12539
Si1 0.00285 0.00000 0.00107
Si2 0.00083 0.00000 0.00367
Si3 -0.00296 0.00000 0.00096
Si4 0.00071 0.00000 0.00385
Si5 0.02537 0.00000 0.02627
Si6 -0.00173 0.00000 0.00091
Si7 -0.11855 0.00000 -0.40663
Si8 0.00110 0.00000 0.00292
Si9 -0.00099 0.00000 -0.00190
Se1 -0.00070 0.00000 0.00000
Se2 -0.00072 0.00000 -0.00173
Se3 -0.00038 0.00000 -0.00205
Se4 0.00157 0.00000 0.00010
Se5 0.00023 0.00000 -0.00024
Se6 0.00191 0.00000 -0.00106
Se7 0.00059 0.00000 -0.00153
Se8 0.00041 0.00000 -0.00266
Se9 -0.00054 0.00000 -0.00046
Se10 -0.00076 0.00000 -0.00273
Se11 -0.00218 0.00000 -0.00231
Se12 -0.00009 0.00000 -0.00289
Se13 0.00014 0.00000 0.00122
Se14 0.00099 0.00000 -0.00122
Se15 0.00078 0.00000 -0.00096
Se16 0.00126 0.00000 -0.00345
Se17 0.00137 0.00000 0.00285
Se18 0.00034 0.00000 -0.00048
Se19 -0.05902 0.00000 0.06546
Se20 -0.00049 0.00000 0.00005
Se21 -0.00107 0.00000 0.00023
Se22 0.00131 0.00000 -0.00174
Se23 0.00061 0.00000 0.00113
Se24 0.00178 0.00000 0.00292
Se25 -0.00312 0.00000 0.00223
Se26 -0.00099 0.00000 0.00244
Se27 0.00490 0.00000 0.17549
Zr1 -0.00002 0.00000 0.00342
Zr2 -0.00198 0.00000 0.00462
Zr3 -0.00906 0.00000 0.01730
Zr4 -0.00265 0.00000 0.00307
Zr5 0.00642 0.00000 -0.00176
Zr6 0.00019 0.00000 -0.00705

Si8 moved by -0.01490 0.00177 0.00001; energy -180530.757414
O1 -0.32527 0.00135 -0.15912
O2 0.00157 0.00000 -0.00094
O3 -0.00073 0.00001 -0.00097
Si1 -0.06948 0.00007 -0.00187
Si2 -0.00014 0.00000 0.00067
Si3 -0.00184 -0.00001 -0.00160
Si4 -0.00131 0.00000 0.00185
Si5 0.00070 0.00000 -0.00003
Si6 0.00235 0.00000 -0.00203
Si7 -0.00027 -0.00002 0.00073
Si8 0.54948 -0.01746 0.07656
Si9 -0.00063 0.00000 -0.00047
Se1 0.00428 0.00000 -0.01098
Se2 -0.00065 0.00000 -0.00086
Se3 -0.00023 0.00000 -0.00087
Se4 -0.00014 0.00000 0.00070
Se5 0.00047 0.00000 0.00007
Se6 0.00176 0.00000 0.00045
Se7 0.00199 -0.00001 -0.00019
Se8 0.00227 -0.00006 -0.00086
Se9 0.00817 0.00023 0.00000
Se10 0.00043 0.00000 -0.00082
Se11 -0.00011 0.00000 -0.00015
Se12 -0.00077 0.00000 0.00003
Se13 0.00004 0.00000 0.00006
Se14 -0.00108 0.00000 0.00020
Se15 -0.00120 0.00000 0.00052
Se16 -0.00050 0.00000 -0.00022
Se17 -0.00059 0.00000 0.00050
Se18 0.00068 0.00000 0.00024
Se19 0.00063 0.00000 0.00008
Se20 -0.13991 0.01431 0.06763
Se21 -0.02779 0.00192 0.01231
Se22 0.00034 0.00000 0.00035
Se23 -0.00013 -0.00001 -0.00019
Se24 0.00151 0.00001 0.00005
Se25 -0.00441 -0.00014 0.00327
Se26 -0.00035 -0.00002 -0.00273
Se27 0.00096 0.00005 -0.00059
Zr1 -0.00358 -0.00002 0.00147
Zr2 -0.00594 0.00001 -0.00024
Zr3 0.00053 0.00000 0.00004
Zr4 0.00141 0.00000 0.00039
Zr5 0.00721 -0.00021 0.01489
Zr6 0.00028 -0.00002 0.00266

Si8 moved by 0.01490 -0.00177 -0.00001; energy -180530.757582
O1 0.29829 -0.00196 0.14302
O2 -0.00208 0.00000 -0.00016
O3 0.00078 -0.00001 0.00018
Si1 0.06957 -0.00012 0.00071
Si2 0.00106 0.00000 0.00101
Si3 0.00379 0.00001 0.00253
Si4 0.00015 0.00000 -0.00188
Si5 -0.00007 0.00000 -0.00003
Si6 -0.00254 0.00000 0.00042
Si7 -0.00027 0.00002 -0.00037
Si8 -0.52203 0.01969 -0.05786
Si9 -0.00071 0.00000 -0.00094
Se1 -0.00351 0.00000 0.01165
Se2 -0.00102 0.00000 -0.00040
Se3 -0.00152 0.00000 0.00015
Se4 0.00175 0.00000 0.00090
Se5 -0.00211 0.00000 -0.00031
Se6 -0.00124 0.00000 -0.00130
Se7 -0.00189 0.00001 0.00174
Se8 -0.00211 0.00006 0.00066
Se9 -0.00835 -0.00024 -0.00004
Se10 0.00037 0.00000 0.00006
Se11 0.00028 0.00000 -0.00040
Se12 -0.00047 0.00000 0.00005
Se13 0.00016 0.00000 -0.00007
Se14 0.00051 0.00000 -0.00015
Se15 0.00065 0.00000 -0.00048
Se16 -0.00017 0.00000 -0.00012
Se17 -0.00015 0.00000 0.00061
Se18 0.00049 0.00000 0.00110
Se19 0.00084 0.00000 0.00026
Se20 0.14054 -0.01584 -0.06878
Se21 0.02582 -0.00196 -0.01325
Se22 -0.00188 0.00001 -0.00157
Se23 0.00086 0.00001 0.00073
Se24 0.00100 -0.00001 0.00087
Se25 0.00372 0.00014 -0.00217
Se26 0.00128 0.00002 0.00245
Se27 -0.00037 -0.00005 0.00068
Zr1 0.00393 0.00002 -0.00270
Zr2 0.00501 -0.00001 0.00092
Zr3 0.00024 0.00000 -0.00052
Zr4 -0.00008 0.00000 0.00002
Zr5 -0.00587 0.00021 -0.01593
Zr6 -0.00264 0.00002 -0.00126

Si8 moved by 0.00038 0.00000 -0.01500; energy -180530.759185
O1 -0.12352 0.00000 -0.10841
O2 0.00004 0.00000 0.00037
O3 0.00215 0.00000 0.00276
Si1 -0.03803 0.00000 0.01250
Si2 0.00072 0.00000 -0.00095
Si3 0.00243 0.00000 0.00368
Si4 -0.00092 0.00000 -0.00157
Si5 0.00010 0.00000 -0.00194
Si6 0.00103 0.00000 -0.00371
Si7 -0.00007 0.00000 -0.00322
Si8 0.05933 0.00000 0.30940
Si9 0.00014 0.00000 -0.00238
Se1 0.00123 0.00000 -0.01364
Se2 -0.00097 0.00000 -0.00016
Se3 -0.00126 0.00000 0.00045
Se4 0.00019 0.00000 0.00197
Se5 -0.00125 0.00000 -0.00150
Se6 -0.00091 0.00000 -0.00217
Se7 0.00002 0.00000 0.00047
Se8 -0.00205 0.00000 -0.00029
Se9 0.00632 0.00000 -0.00290
Se10 0.00087 0.00000 0.00009
Se11 0.00014 0.00000 -0.00015
Se12 -0.00113 0.00000 0.00071
Se13 -0.00032 0.00000 0.00107
Se14 -0.00072 0.00000 0.00158
Se15 -0.00088 0.00000 0.00143
Se16 -0.00087 0.00000 0.00166
Se17 -0.00104 0.00000 0.00249
Se18 0.00055 0.00000 0.00104
Se19 0.00031 0.00000 0.00209
Se20 0.06209 0.00000 -0.06306
Se21 0.00552 0.00000 -0.13101
Se22 -0.00151 0.00000 -0.00231
Se23 -0.00067 0.00000 0.00121
Se24 0.00117 0.00000 0.00166
Se25 -0.00078 0.00000 0.00275
Se26 -0.00401 0.00000 0.00139
Se27 -0.00128 0.00000 0.00113
Zr1 0.00017 0.00000 -0.00159
Zr2 0.00343 0.00000 0.00521
Zr3 0.00110 0.00000 -0.00362
Zr4 0.00204 0.00000 -0.00309
Zr5 0.02948 0.00000 -0.00648
Zr6 0.00157 0.00000 -0.00296

Si8 moved by -0.00038 0.00000 0.01500; energy -180530.759112
O1 0.11632 0.00000 0.10812
O2 -0.00057 0.00000 -0.00149
O3 -0.00211 0.00000 -0.00355
Si1 0.03891 0.00000 -0.01319
Si2 0.00020 0.00000 0.00265
Si3 -0.00050 0.00000 -0.00276
Si4 -0.00023 0.00000 0.00155
Si5 0.00053 0.00000 0.00188
Si6 -0.00123 0.00000 0.00209
Si7 -0.00048 0.00000 0.00359
Si8 -0.04848 0.00000 -0.32161
Si9 -0.00147 0.00000 0.00096
Se1 -0.00045 0.00000 0.01442
Se2 -0.00070 0.00000 -0.00111
Se3 -0.00050 0.00000 -0.00119
Se4 0.00142 0.00000 -0.00036
Se5 -0.00038 0.00000 0.00125
Se6 0.00144 0.00000 0.00134
Se7 0.00007 0.00000 0.00107
Se8 0.00223 0.00000 0.00007
Se9 -0.00652 0.00000 0.00283
Se10 -0.00009 0.00000 -0.00086
Se11 0.00002 0.00000 -0.00040
Se12 -0.00012 0.00000 -0.00063
Se13 0.00052 0.00000 -0.00107
Se14 0.00015 0.00000 -0.00152
Se15 0.00034 0.00000 -0.00138
Se16 0.00020 0.00000 -0.00199
Se17 0.00029 0.00000 -0.00137
Se18 0.00062 0.00000 0.00029
Se19 0.00115 0.00000 -0.00175
Se20 -0.06322 0.00000 0.06556
Se21 -0.00937 0.00000 0.14069
Se22 -0.00003 0.00000 0.00110
Se23 0.00139 0.00000 -0.00067
Se24 0.00134 0.00000 -0.00072
Se25 -0.00014 0.00000 -0.00148
Se26 0.00498 0.00000 -0.00171
Se27 0.00187 0.00000 -0.00104
Zr1 0.00019 0.00000 0.00039
Zr2 -0.00439 0.00000 -0.00451
Zr3 -0.00033 0.00000 0.00313
Zr4 -0.00070 0.00000 0.00347
Zr5 -0.02831 0.00000 0.00554
Zr6 -0.00388 0.00000 0.00437

Si9 moved by -0.01490 0.00177 0.00001; energy -180530.760012
O1 -0.00085 0.00000 -0.00023
O2 -0.00005 0.00000 -0.00066
O3 0.00343 -0.00001 0.00130
Si1 0.00002 0.00000 0.00050
Si2 0.00039 0.00001 0.00104
Si3 0.00111 -0.00002 -0.00174
Si4 -0.00068 0.00000 0.00002
Si5 -0.00332 0.00000 -0.00018
Si6 -0.00031 -0.00001 -0.00015
Si7 -0.00256 0.00001 0.00042
Si8 0.00169 0.00000 0.00033
Si9 0.19822 -0.01751 -0.02527
Se1 0.00021 -0.00002 -0.00103
Se2 -0.00105 -0.00001 -0.00056
Se3 -0.00085 0.00000 -0.00038
Se4 0.00081 0.00000 0.00073
Se5 -0.00081 0.00000 0.00035
Se6 0.00049 0.00002 0.00054
Se7 0.00004 0.00000 0.00097
Se8 0.00009 0.00000 0.00011
Se9 -0.00002 0.00001 -0.00038
Se10 0.00041 0.00000 -0.00032
Se11 0.00018 0.00002 -0.00025
Se12 0.00150 0.00000 -0.00019
Se13 -0.02711 0.01415 0.02304
Se14 -0.00079 0.00000 -0.00016
Se15 -0.00024 -0.00002 -0.00047
Se16 -0.00012 0.00000 0.00031
Se17 0.00018 0.00001 0.00089
Se18 0.00057 0.00000 0.00066
Se19 0.00051 0.00003 -0.00013
Se20 -0.00044 0.00000 0.00024
Se21 -0.00097 0.00002 -0.00067
Se22 -0.00101 0.00009 0.00035
Se23 -0.12014 0.00144 0.05075
Se24 -0.08179 0.00137 -0.05633
Se25 -0.00246 0.00014 -0.00237
Se26 -0.00462 0.00008 0.00006
Se27 0.00063 0.00000 -0.00004
Zr1 0.00020 0.00000 -0.00066
Zr2 -0.00050 0.00000 -0.00037
Zr3 -0.00240 -0.00001 -0.00117
Zr4 0.00152 0.00001 -0.00119
Zr5 0.00276 0.00007 0.00198
Zr6 0.03811 0.00016 0.01034

Si9 moved by 0.01490 -0.00177 -0.00001; energy -180530.759972
O1 -0.00078 0.00000 0.00026
O2 -0.00047 0.00000 -0.00045
O3 -0.00333 0.00000 -0.00204
Si1 0.00083 0.00001 -0.00117
Si2 0.00053 -0.00001 0.00066
Si3 0.00082 0.00002 0.00269
Si4 -0.00047 0.00000 -0.00003
Si5 0.00391 0.00000 0.00009
Si6 0.00011 0.00001 -0.00145
Si7 0.00201 -0.00001 -0.00009
Si8 0.00162 0.00000 -0.00128
Si9 -0.20362 0.01721 0.03301
Se1 0.00054 0.00002 0.00169
Se2 -0.00063 0.00001 -0.00071
Se3 -0.00091 0.00000 -0.00035
Se4 0.00081 0.00000 0.00086
Se5 -0.00081 0.00000 -0.00060
Se6 0.00005 -0.00002 -0.00138
Se7 0.00005 0.00000 0.00057
Se8 0.00011 0.00000 -0.00034
Se9 -0.00010 0.00000 0.00034
Se10 0.00038 0.00000 -0.00045
Se11 0.00000 -0.00002 -0.00030
Se12 -0.00273 0.00000 0.00028
Se13 0.02799 -0.01389 -0.02442
Se14 0.00022 0.00000 0.00021
Se15 -0.00030 0.00002 0.00051
Se16 -0.00055 0.00000 -0.00065
Se17 -0.00095 -0.00001 0.00022
Se18 0.00060 0.00000 0.00067
Se19 0.00096 -0.00003 0.00049
Se20 -0.00071 0.00000 0.00095
Se21 -0.00121 -0.00001 0.00037
Se22 -0.00052 -0.00009 -0.00160
Se23 0.12658 -0.00131 -0.05481
Se24 0.08215 -0.00145 0.05371
Se25 0.00168 -0.00014 0.00350
Se26 0.00555 -0.00008 -0.00025
Se27 -0.00004 0.00000 0.00015
Zr1 0.00015 0.00000 -0.00054
Zr2 -0.00044 0.00000 0.00109
Zr3 0.00319 0.00002 0.00065
Zr4 -0.00020 -0.00001 0.00162
Zr5 -0.00147 -0.00008 -0.00305
Zr6 -0.04060 -0.00017 -0.00863

Si9 moved by 0.00038 0.00000 -0.01500; energy -180530.758969
O1 -0.00062 0.00000 0.00134
O2 -0.00266 0.00000 0.00128
O3 -0.00231 0.00000 -0.00314
Si1 0.00015 0.00000 -0.00323
Si2 0.00300 0.00000 -0.00322
Si3 0.00087 0.00000 -0.00193
Si4 0.00077 0.00000 -0.00246
Si5 0.00047 0.00000 0.00170
Si6 0.00043 0.00000 -0.00324
Si7 0.00000 0.00000 0.00137
Si8 0.00189 0.00000 -0.00217
Si9 -0.03399 0.00000 0.33817
Se1 0.00073 0.00000 0.00187
Se2 -0.00177 0.00000 0.00041
Se3 -0.00209 0.00000 0.00204
Se4 0.00077 0.00000 0.00132
Se5 -0.00069 0.00000 0.00110
Se6 0.00084 0.00000 0.00101
Se7 -0.00029 0.00000 0.00279
Se8 -0.00033 0.00000 0.00153
Se9 0.00016 0.00000 0.00109
Se10 0.00072 0.00000 0.00087
Se11 0.00019 0.00000 0.00128
Se12 0.00071 0.00000 -0.00091
Se13 0.02417 0.00000 -0.16844
Se14 0.00107 0.00000 0.00080
Se15 -0.00104 0.00000 0.00021
Se16 0.00047 0.00000 -0.00123
Se17 0.00128 0.00000 -0.00188
Se18 0.00044 0.00000 0.00135
Se19 0.00072 0.00000 -0.00127
Se20 -0.00080 0.00000 0.00120
Se21 -0.00161 0.00000 0.00058
Se22 -0.00132 0.00000 0.00042
Se23 0.07019 0.00000 -0.06056
Se24 -0.06930 0.00000 -0.08413
Se25 -0.00294 0.00000 -0.00017
Se26 0.00215 0.00000 0.00198
Se27 0.00049 0.00000 -0.00063
Zr1 0.00115 0.00000 -0.00385
Zr2 -0.00023 0.00000 -0.00243
Zr3 -0.00082 0.00000 0.00492
Zr4 -0.00177 0.00000 0.00155
Zr5 0.00225 0.00000 -0.00358
Zr6 0.00851 0.00000 -0.02369

Si9 moved by -0.00038 0.00000 0.01500; energy -180530.758956
O1 -0.00101 0.00000 -0.00130
O2 0.00214 0.00000 -0.00239
O3 0.00236 0.00000 0.00235
Si1 0.00070 0.00000 0.00253
Si2 -0.00207 0.00000 0.00489
Si3 0.00106 0.00000 0.00286
Si4 -0.00192 0.00000 0.00242
Si5 0.00015 0.00000 -0.00177
Si6 -0.00062 0.00000 0.00163
Si7 -0.00054 0.00000 -0.00101
Si8 0.00143 0.00000 0.00121
Si9 0.03455 0.00000 -0.33789
Se1 0.00002 0.00000 -0.00117
Se2 0.00009 0.00000 -0.00169
Se3 0.00033 0.00000 -0.00275
Se4 0.00084 0.00000 0.00028
Se5 -0.00094 0.00000 -0.00134
Se6 -0.00030 0.00000 -0.00184
Se7 0.00038 0.00000 -0.00124
Se8 0.00052 0.00000 -0.00175
Se9 -0.00028 0.00000 -0.00111
Se10 0.00007 0.00000 -0.00162
Se11 0.00002 0.00000 -0.00181
Se12 -0.00194 0.00000 0.00099
Se13 -0.02493 0.00000 0.17199
Se14 -0.00165 0.00000 -0.00074
Se15 0.00048 0.00000 -0.00019
Se16 -0.00113 0.00000 0.00090
Se17 -0.00208 0.00000 0.00298
Se18 0.00073 0.00000 0.00000
Se19 0.00074 0.00000 0.00161
Se20 -0.00034 0.00000 0.00000
Se21 -0.00058 0.00000 -0.00085
Se22 -0.00021 0.00000 -0.00165
Se23 -0.06638 0.00000 0.05984
Se24 0.06775 0.00000 0.08130
Se25 0.00220 0.00000 0.00131
Se26 -0.00127 0.00000 -0.00221
Se27 0.00010 0.00000 0.00073
Zr1 -0.00079 0.00000 0.00262
Zr2 -0.00070 0.00000 0.00313
Zr3 0.00158 0.00000 -0.00540
Zr4 0.00310 0.00000 -0.00115
Zr5 -0.00094 0.00000 0.00247
Zr6 -0.01072 0.00000 0.02486

Se1 moved by -0.01490 0.00177 0.00001; energy -180530.760625
O1 -0.00914 -0.00051 0.01300
O2 -0.00071 0.00000 -0.00065
O3 -0.00048 0.00000 -0.00132
Si1 -0.04451 0.00119 0.04245
Si2 0.00053 0.00000 0.00119
Si3 0.00102 0.00002 0.00016
Si4 -0.00035 0.00000 -0.00013
Si5 0.00038 0.00000 0.00059
Si6 -0.00101 -0.00001 -0.00019
Si7 -0.00045 0.00000 0.00125
Si8 0.00559 0.00000 0.00047
Si9 -0.00084 -0.00002 -0.00036
Se1 0.11697 -0.00405 -0.01972
Se2 -0.00085 0.00000 -0.00064
Se3 -0.00087 0.00001 -0.00031
Se4 0.00125 0.00003 0.00085
Se5 -0.00219 0.00008 0.00051
Se6 -0.00008 0.00000 -0.00032
Se7 -0.00023 0.00000 0.00094
Se8 -0.00033 0.00001 0.00032
Se9 0.00457 0.00062 -0.00866
Se10 0.00030 0.00000 -0.00034
Se11 0.00010 0.00000 -0.00038
Se12 -0.00046 0.00000 -0.00010
Se13 0.00024 0.00000 -0.00031
Se14 0.00010 0.00000 -0.00025
Se15 0.00015 0.00001 -0.00047
Se16 -0.00018 0.00000 -0.00052
Se17 -0.00014 0.00001 0.00013
Se18 0.00057 0.00000 0.00070
Se19 0.00100 0.00000 -0.00018
Se20 -0.00086 -0.00004 0.00043
Se21 -0.01551 0.00007 -0.00544
Se22 -0.00075 0.00000 -0.00048
Se23 0.00071 -0.00005 0.00081
Se24 0.00129 -0.00001 0.00066
Se25 0.00119 0.00219 -0.00446
Se26 0.00086 0.00018 0.00807
Se27 0.00068 -0.00001 -0.00021
Zr1 0.00095 0.00000 -0.00104
Zr2 0.00006 -0.00001 -0.00034
Zr3 0.00020 -0.00001 0.00044
Zr4 0.00013 0.00000 0.00077
Zr5 -0.05532 0.00013 -0.02814
Zr6 -0.00356 0.00018 0.00124

Se1 moved by 0.01490 -0.00177 -0.00001; energy -180530.760636
O1 0.00763 0.00054 -0.01319
O2 0.00019 0.00000 -0.00045
O3 0.00053 0.00000 0.00054
Si1 0.04460 -0.00114 -0.04383
Si2 0.00039 0.00000 0.00047
Si3 0.00091 -0.00001 0.00078
Si4 -0.00082 0.00000 0.00010
Si5 0.00026 0.00000 -0.00066
Si6 0.00082 0.00001 -0.00143
Si7 -0.00009 0.00000 -0.00090
Si8 -0.00221 0.00000 -0.00141
Si9 -0.00051 0.00002 -0.00106
Se1 -0.11631 0.00429 0.01975
Se2 -0.00082 0.00000 -0.00061
Se3 -0.00088 -0.00001 -0.00041
Se4 0.00036 -0.00003 0.00075
Se5 0.00051 -0.00007 -0.00075
Se6 0.00063 0.00000 -0.00051
Se7 0.00032 0.00000 0.00060
Se8 0.00052 -0.00001 -0.00053
Se9 -0.00460 -0.00063 0.00870
Se10 0.00050 0.00000 -0.00041
Se11 0.00007 0.00000 -0.00017
Se12 -0.00078 0.00000 0.00018
Se13 -0.00003 0.00000 0.00031
Se14 -0.00067 0.00000 0.00031
Se15 -0.00069 -0.00001 0.00052
Se16 -0.00048 0.00000 0.00020
Se17 -0.00061 -0.00001 0.00099
Se18 0.00060 0.00000 0.00064
Se19 0.00047 0.00000 0.00052
Se20 -0.00029 0.00004 0.00077
Se21 0.01382 -0.00006 0.00533
Se22 -0.00079 0.00000 -0.00075
Se23 0.00004 0.00004 -0.00024
Se24 0.00123 0.00001 0.00031
Se25 -0.00189 -0.00225 0.00555
Se26 0.00014 -0.00019 -0.00816
Se27 -0.00010 0.00000 0.00031
Zr1 -0.00061 0.00000 -0.00018
Zr2 -0.00099 0.00001 0.00105
Zr3 0.00057 0.00001 -0.00093
Zr4 0.00120 0.00000 -0.00039
Zr5 0.05676 -0.00040 0.02823
Zr6 0.00113 -0.00018 0.00010

Se1 moved by 0.00038 0.00000 -0.01500; energy -180530.759992
O1 0.02159 0.00000 0.00098
O2 -0.00139 0.00000 -0.00134
O3 -0.00030 0.00000 -0.00092
Si1 0.03833 0.00000 -0.12599
Si2 0.00030 0.00000 0.00282
Si3 0.00065 0.00000 -0.00137
Si4 0.00014 0.00000 0.00056
Si5 -0.00024 0.00000 0.00061
Si6 -0.00255 0.00000 0.00164
Si7 -0.00001 0.00000 0.00050
Si8 -0.00991 0.00000 -0.01491
Si9 -0.00203 0.00000 0.00079
Se1 -0.02488 0.00000 0.20197
Se2 -0.00073 0.00000 -0.00099
Se3 -0.00081 0.00000 -0.00086
Se4 0.00199 0.00000 0.00045
Se5 -0.00020 0.00000 0.00101
Se6 0.00045 0.00000 0.00058
Se7 -0.00084 0.00000 0.00116
Se8 -0.00024 0.00000 0.00110
Se9 0.00345 0.00000 -0.01735
Se10 -0.00011 0.00000 -0.00065
Se11 0.00024 0.00000 -0.00026
Se12 -0.00011 0.00000 -0.00041
Se13 0.00063 0.00000 -0.00090
Se14 0.00067 0.00000 -0.00112
Se15 0.00089 0.00000 -0.00151
Se16 0.00008 0.00000 -0.00153
Se17 0.00016 0.00000 -0.00079
Se18 0.00055 0.00000 0.00054
Se19 0.00092 0.00000 -0.00057
Se20 0.00057 0.00000 0.00355
Se21 -0.00646 0.00000 0.00689
Se22 -0.00065 0.00000 0.00031
Se23 0.00191 0.00000 -0.00206
Se24 0.00158 0.00000 -0.00098
Se25 0.00021 0.00000 -0.01073
Se26 0.00937 0.00000 -0.01669
Se27 0.00043 0.00000 -0.00020
Zr1 0.00211 0.00000 -0.00111
Zr2 -0.00029 0.00000 -0.00274
Zr3 -0.00019 0.00000 0.00185
Zr4 -0.00089 0.00000 0.00255
Zr5 -0.03090 0.00000 -0.02662
Zr6 -0.00351 0.00000 0.00274

Se1 moved by -0.00038 0.00000 0.01500; energy -180530.760043
O1 -0.02274 0.00000 -0.00100
O2 0.00086 0.00000 0.00022
O3 0.00036 0.00000 0.00013
Si1 -0.03390 0.00000 0.11700
Si2 0.00062 0.00000 -0.00111
Si3 0.00128 0.00000 0.00226
Si4 -0.00129 0.00000 -0.00059
Si5 0.00085 0.00000 -0.00067
Si6 0.00233 0.00000 -0.00322
Si7 -0.00055 0.00000 -0.00013
Si8 0.01308 0.00000 0.01378
Si9 0.00070 0.00000 -0.00216
Se1 0.02072 0.00000 -0.19332
Se2 -0.00095 0.00000 -0.00028
Se3 -0.00094 0.00000 0.00014
Se4 -0.00037 0.00000 0.00117
Se5 -0.00143 0.00000 -0.00126
Se6 0.00010 0.00000 -0.00139
Se7 0.00092 0.00000 0.00039
Se8 0.00043 0.00000 -0.00129
Se9 -0.00357 0.00000 0.01666
Se10 0.00090 0.00000 -0.00010
Se11 -0.00006 0.00000 -0.00029
Se12 -0.00112 0.00000 0.00049
Se13 -0.00043 0.00000 0.00088
Se14 -0.00123 0.00000 0.00115
Se15 -0.00142 0.00000 0.00153
Se16 -0.00074 0.00000 0.00118
Se17 -0.00091 0.00000 0.00188
Se18 0.00061 0.00000 0.00081
Se19 0.00056 0.00000 0.00091
Se20 -0.00169 0.00000 -0.00233
Se21 0.00418 0.00000 -0.00720
Se22 -0.00088 0.00000 -0.00152
Se23 -0.00118 0.00000 0.00257
Se24 0.00093 0.00000 0.00187
Se25 -0.00090 0.00000 0.01202
Se26 -0.00864 0.00000 0.01662
Se27 0.00016 0.00000 0.00029
Zr1 -0.00173 0.00000 -0.00012
Zr2 -0.00065 0.00000 0.00339
Zr3 0.00095 0.00000 -0.00232
Zr4 0.00220 0.00000 -0.00212
Zr5 0.03337 0.00000 0.02623
Zr6 0.00120 0.00000 -0.00115

Se2 moved by -0.01490 0.00177 0.00001; energy -180530.760601
O1 -0.00087 0.00000 0.00003
O2 -0.03045 0.00105 0.01244
O3 0.00019 0.00000 -0.00027
Si1 0.00048 0.00000 -0.00041
Si2 -0.09428 0.01589 0.07463
Si3 0.00090 0.00000 0.00010
Si4 0.00863 0.00025 -0.00441
Si5 -0.00003 0.00000 0.00002
Si6 0.00136 -0.00006 -0.00419
Si7 -0.00033 0.00000 0.00006
Si8 0.00184 0.00000 -0.00061
Si9 -0.00088 -0.00001 -0.00162
Se1 0.00037 0.00000 0.00044
Se2 0.11975 -0.01847 -0.08363
Se3 0.00237 0.00120 0.00022
Se4 -0.00261 0.00033 0.00042
Se5 -0.00075 -0.00001 0.00008
Se6 0.00033 0.00000 -0.00015
Se7 -0.00023 -0.00005 0.00123
Se8 0.00032 -0.00003 0.00027
Se9 -0.00015 0.00000 0.00011
Se10 0.00040 -0.00004 0.00123
Se11 0.00018 0.00000 -0.00030
Se12 -0.00051 0.00000 0.00007
Se13 0.00055 0.00005 0.00017
Se14 -0.00068 0.00002 0.00090
Se15 -0.00360 -0.00006 0.00176
Se16 -0.00085 0.00000 -0.00017
Se17 -0.00045 0.00000 0.00051
Se18 -0.00113 0.00005 0.00126
Se19 0.00073 0.00000 0.00019
Se20 -0.00061 0.00000 0.00066
Se21 -0.00118 0.00000 -0.00001
Se22 -0.00074 0.00000 -0.00046
Se23 0.00029 0.00001 0.00082
Se24 0.00127 0.00000 0.00082
Se25 -0.00043 0.00000 0.00080
Se26 0.00041 0.00000 0.00009
Se27 0.00032 0.00000 0.00009
Zr1 -0.00053 -0.00011 -0.00182
Zr2 -0.00056 -0.00001 -0.00021
Zr3 0.00036 0.00000 -0.00008
Zr4 0.00128 0.00000 -0.00035
Zr5 0.00074 0.00000 -0.00081
Zr6 -0.00121 0.00000 0.00010

Se2 moved by 0.01490 -0.00177 -0.00001; energy -180530.760576
O1 -0.00075 0.00000 0.00000
O2 0.02938 -0.00094 -0.01340
O3 -0.00013 0.00000 -0.00050
Si1 0.00037 0.00000 -0.00026
Si2 0.09562 -0.01469 -0.07112
Si3 0.00103 0.00000 0.00082
Si4 -0.00981 -0.00023 0.00437
Si5 0.00066 0.00000 -0.00009
Si6 -0.00155 0.00006 0.00266
Si7 -0.00022 0.00000 0.00030
Si8 0.00147 0.00000 -0.00034
Si9 -0.00046 0.00001 0.00024
Se1 0.00039 0.00000 0.00023
Se2 -0.12153 0.01714 0.08040
Se3 -0.00402 -0.00118 -0.00097
Se4 0.00430 -0.00034 0.00120
Se5 -0.00087 0.00001 -0.00033
Se6 0.00021 0.00000 -0.00069
Se7 0.00035 0.00005 0.00028
Se8 -0.00012 0.00003 -0.00050
Se9 0.00003 0.00000 -0.00014
Se10 0.00040 0.00004 -0.00198
Se11 -0.00001 0.00000 -0.00024
Se12 -0.00073 0.00000 0.00002
Se13 -0.00035 -0.00005 -0.00018
Se14 0.00011 -0.00002 -0.00086
Se15 0.00314 0.00007 -0.00176
Se16 0.00018 0.00000 -0.00016
Se17 -0.00029 0.00000 0.00061
Se18 0.00229 -0.00005 0.00007
Se19 0.00074 0.00000 0.00015
Se20 -0.00053 0.00000 0.00053
Se21 -0.00099 0.00000 -0.00029
Se22 -0.00080 0.00000 -0.00077
Se23 0.00045 -0.00001 -0.00030
Se24 0.00123 0.00000 0.00009
Se25 -0.00031 0.00000 0.00032
Se26 0.00053 0.00000 -0.00037
Se27 0.00027 0.00000 0.00001
Zr1 0.00083 0.00011 0.00062
Zr2 -0.00038 0.00001 0.00093
Zr3 0.00041 0.00000 -0.00041
Zr4 0.00006 0.00000 0.00075
Zr5 0.00054 0.00000 -0.00025
Zr6 -0.00114 0.00000 0.00130

Se2 moved by 0.00038 0.00000 -0.01500; energy -180530.760636
O1 -0.00097 0.00000 -0.00018
O2 -0.00634 0.00000 0.00851
O3 -0.00035 0.00000 -0.00146
Si1 0.00043 0.00000 0.00011
Si2 0.08371 0.00000 -0.10833
Si3 0.00088 0.00000 0.00157
Si4 0.00172 0.00000 -0.00418
Si5 0.00044 0.00000 0.00092
Si6 -0.00306 0.00000 -0.00118
Si7 -0.00044 0.00000 0.00128
Si8 0.00142 0.00000 0.00000
Si9 -0.00058 0.00000 0.00037
Se1 0.00036 0.00000 -0.00002
Se2 -0.08552 0.00000 0.11417
Se3 0.00965 0.00000 -0.01115
Se4 0.00064 0.00000 0.00010
Se5 -0.00043 0.00000 -0.00080
Se6 0.00013 0.00000 -0.00112
Se7 0.00214 0.00000 -0.00255
Se8 0.00108 0.00000 -0.00083
Se9 0.00026 0.00000 -0.00019
Se10 0.00112 0.00000 0.00200
Se11 0.00012 0.00000 -0.00037
Se12 -0.00041 0.00000 -0.00018
Se13 -0.00012 0.00000 -0.00043
Se14 -0.00009 0.00000 -0.00004
Se15 0.00237 0.00000 -0.00043
Se16 0.00044 0.00000 -0.00079
Se17 -0.00015 0.00000 -0.00002
Se18 0.00041 0.00000 0.00179
Se19 0.00090 0.00000 -0.00052
Se20 -0.00054 0.00000 0.00040
Se21 -0.00093 0.00000 -0.00047
Se22 -0.00082 0.00000 -0.00120
Se23 0.00042 0.00000 -0.00032
Se24 0.00125 0.00000 -0.00006
Se25 -0.00027 0.00000 0.00010
Se26 0.00052 0.00000 -0.00064
Se27 0.00035 0.00000 -0.00036
Zr1 -0.00706 0.00000 0.00075
Zr2 -0.00159 0.00000 0.00203
Zr3 0.00020 0.00000 0.00075
Zr4 -0.00069 0.00000 0.00096
Zr5 0.00056 0.00000 0.00021
Zr6 -0.00117 0.00000 0.00181

Se2 moved by -0.00038 0.00000 0.01500; energy -180530.760618
O1 -0.00065 0.00000 0.00021
O2 0.00607 0.00000 -0.00971
O3 0.00040 0.00000 0.00068
Si1 0.00042 0.00000 -0.00078
Si2 -0.08468 0.00000 0.10954
Si3 0.00106 0.00000 -0.00065
Si4 -0.00298 0.00000 0.00419
Si5 0.00019 0.00000 -0.00098
Si6 0.00290 0.00000 -0.00052
Si7 -0.00010 0.00000 -0.00092
Si8 0.00189 0.00000 -0.00095
Si9 -0.00075 0.00000 -0.00178
Se1 0.00039 0.00000 0.00069
Se2 0.08566 0.00000 -0.11525
Se3 -0.01156 0.00000 0.01082
Se4 0.00095 0.00000 0.00153
Se5 -0.00119 0.00000 0.00054
Se6 0.00041 0.00000 0.00029
Se7 -0.00203 0.00000 0.00408
Se8 -0.00089 0.00000 0.00062
Se9 -0.00038 0.00000 0.00016
Se10 -0.00031 0.00000 -0.00277
Se11 0.00005 0.00000 -0.00018
Se12 -0.00083 0.00000 0.00026
Se13 0.00032 0.00000 0.00042
Se14 -0.00049 0.00000 0.00012
Se15 -0.00289 0.00000 0.00049
Se16 -0.00109 0.00000 0.00046
Se17 -0.00060 0.00000 0.00113
Se18 0.00077 0.00000 -0.00045
Se19 0.00057 0.00000 0.00086
Se20 -0.00060 0.00000 0.00080
Se21 -0.00125 0.00000 0.00017
Se22 -0.00072 0.00000 -0.00003
Se23 0.00031 0.00000 0.00086
Se24 0.00125 0.00000 0.00099
Se25 -0.00046 0.00000 0.00102
Se26 0.00042 0.00000 0.00036
Se27 0.00023 0.00000 0.00046
Zr1 0.00744 0.00000 -0.00194
Zr2 0.00065 0.00000 -0.00132
Zr3 0.00056 0.00000 -0.00123
Zr4 0.00200 0.00000 -0.00057
Zr5 0.00072 0.00000 -0.00128
Zr6 -0.00118 0.00000 -0.00042

Se3 moved by -0.01490 0.00177 0.00001; energy -180530.760714
O1 -0.00151 0.00001 0.00004
O2 -0.00373 -0.00071 -0.01655
O3 0.00021 0.00000 0.00003
Si1 0.00021 -0.00003 -0.00096
Si2 -0.02808 0.00202 -0.02105
Si3 0.00073 0.00002 -0.00018
Si4 0.00036 -0.00005 0.00202
Si5 0.00012 0.00000 -0.00033
Si6 0.00053 0.00002 -0.00141
Si7 -0.00020 0.00000 -0.00033
Si8 0.00230 0.00000 -0.00084
Si9 -0.00064 0.00000 -0.00192
Se1 0.00038 0.00001 0.00040
Se2 0.00233 0.00119 0.00999
Se3 0.10611 -0.00819 -0.00511
Se4 -0.00351 -0.00009 0.00311
Se5 -0.00024 0.00000 0.00006
Se6 0.00023 0.00000 0.00004
Se7 0.00540 -0.00008 0.00610
Se8 -0.00104 -0.00026 0.00193
Se9 -0.00105 0.00014 -0.00075
Se10 -0.01577 0.00007 0.00063
Se11 0.00010 0.00000 -0.00024
Se12 -0.00067 0.00000 0.00014
Se13 0.00022 0.00001 0.00036
Se14 -0.00150 -0.00002 0.00064
Se15 -0.00065 -0.00001 0.00011
Se16 -0.00085 0.00000 0.00004
Se17 -0.00061 0.00000 0.00081
Se18 0.00045 -0.00006 0.00017
Se19 0.00064 0.00000 0.00046
Se20 -0.00063 0.00000 0.00074
Se21 -0.00134 0.00000 0.00018
Se22 -0.00067 0.00000 -0.00041
Se23 0.00029 0.00000 0.00087
Se24 0.00124 0.00000 0.00104
Se25 -0.00049 0.00000 0.00097
Se26 0.00037 0.00000 0.00023
Se27 0.00028 0.00000 0.00024
Zr1 -0.05979 0.00597 0.02325
Zr2 -0.00178 0.00002 -0.00204
Zr3 0.00057 0.00000 -0.00052
Zr4 0.00187 0.00001 -0.00072
Zr5 0.00093 0.00000 -0.00103
Zr6 -0.00111 0.00000 -0.00021

Se3 moved by 0.01490 -0.00177 -0.00001; energy -180530.760692
O1 -0.00011 -0.00001 -0.00001
O2 0.00323 0.00067 0.01527
O3 -0.00016 0.00000 -0.00079
Si1 0.00066 0.00003 0.00030
Si2 0.02957 -0.00202 0.02342
Si3 0.00119 -0.00002 0.00107
Si4 -0.00166 0.00004 -0.00205
Si5 0.00051 0.00000 0.00025
Si6 -0.00069 -0.00002 -0.00022
Si7 -0.00034 0.00000 0.00066
Si8 0.00102 0.00000 -0.00012
Si9 -0.00070 0.00000 0.00049
Se1 0.00037 -0.00001 0.00027
Se2 -0.00407 -0.00120 -0.01125
Se3 -0.10692 0.00779 0.00236
Se4 0.00526 0.00010 -0.00157
Se5 -0.00138 0.00000 -0.00032
Se6 0.00033 0.00000 -0.00085
Se7 -0.00539 0.00009 -0.00442
Se8 0.00123 0.00026 -0.00222
Se9 0.00094 -0.00014 0.00075
Se10 0.01613 -0.00007 -0.00132
Se11 0.00007 0.00000 -0.00031
Se12 -0.00057 0.00000 -0.00005
Se13 -0.00002 -0.00001 -0.00036
Se14 0.00094 0.00002 -0.00060
Se15 0.00009 0.00001 -0.00007
Se16 0.00018 0.00000 -0.00036
Se17 -0.00014 0.00000 0.00031
Se18 0.00073 0.00006 0.00116
Se19 0.00083 0.00000 -0.00011
Se20 -0.00051 0.00000 0.00046
Se21 -0.00084 0.00000 -0.00047
Se22 -0.00086 0.00000 -0.00081
Se23 0.00044 0.00000 -0.00032
Se24 0.00126 0.00000 -0.00010
Se25 -0.00025 0.00000 0.00016
Se26 0.00057 0.00000 -0.00050
Se27 0.00031 0.00000 -0.00013
Zr1 0.05906 -0.00555 -0.02299
Zr2 0.00090 -0.00002 0.00272
Zr3 0.00020 0.00000 0.00002
Zr4 -0.00054 0.00000 0.00112
Zr5 0.00036 0.00000 -0.00005
Zr6 -0.00124 0.00000 0.00158

Se3 moved by 0.00038 0.00000 -0.01500; energy -180530.759940
O1 -0.00080 0.00000 -0.00020
O2 -0.02438 0.00000 -0.00946
O3 -0.00031 0.00000 -0.00194
Si1 -0.00014 0.00000 -0.00020
Si2 -0.01753 0.00000 -0.13248
Si3 0.00090 0.00000 0.00208
Si4 0.01436 0.00000 -0.01281
Si5 0.00016 0.00000 0.00144
Si6 -0.00134 0.00000 -0.00009
Si7 -0.00072 0.00000 0.00189
Si8 0.00112 0.00000 0.00035
Si9 -0.00068 0.00000 0.00176
Se1 0.00043 0.00000 -0.00017
Se2 -0.00026 0.00000 -0.01219
Se3 -0.00600 0.00000 0.21035
Se4 0.00334 0.00000 -0.00054
Se5 -0.00013 0.00000 -0.00121
Se6 -0.00046 0.00000 -0.00171
Se7 0.00448 0.00000 -0.02402
Se8 0.00314 0.00000 -0.00409
Se9 -0.00092 0.00000 -0.00143
Se10 0.00211 0.00000 0.00798
Se11 0.00024 0.00000 -0.00058
Se12 -0.00022 0.00000 -0.00028
Se13 -0.00005 0.00000 -0.00087
Se14 0.00058 0.00000 -0.00048
Se15 0.00048 0.00000 -0.00013
Se16 0.00023 0.00000 -0.00111
Se17 0.00001 0.00000 -0.00035
Se18 -0.00121 0.00000 0.00348
Se19 0.00102 0.00000 -0.00092
Se20 -0.00049 0.00000 0.00020
Se21 -0.00080 0.00000 -0.00070
Se22 -0.00089 0.00000 -0.00177
Se23 0.00044 0.00000 -0.00092
Se24 0.00126 0.00000 -0.00080
Se25 -0.00020 0.00000 -0.00026
Se26 0.00059 0.00000 -0.00102
Se27 0.00040 0.00000 -0.00058
Zr1 0.02429 0.00000 -0.02578
Zr2 -0.00095 0.00000 0.00309
Zr3 -0.00003 0.00000 0.00131
Zr4 -0.00036 0.00000 0.00172
Zr5 0.00043 0.00000 0.00068
Zr6 -0.00116 0.00000 0.00278

Se3 moved by -0.00038 0.00000 0.01500; energy -180530.759980
O1 -0.00081 0.00000 0.00022
O2 0.02295 0.00000 0.00805
O3 0.00035 0.00000 0.00112
Si1 0.00099 0.00000 -0.00045
Si2 0.01734 0.00000 0.12453
Si3 0.00103 0.00000 -0.00111
Si4 -0.01519 0.00000 0.01244
Si5 0.00046 0.00000 -0.00147
Si6 0.00109 0.00000 -0.00150
Si7 0.00016 0.00000 -0.00149
Si8 0.00217 0.00000 -0.00128
Si9 -0.00066 0.00000 -0.00310
Se1 0.00033 0.00000 0.00083
Se2 -0.00128 0.00000 0.01029
Se3 0.00671 0.00000 -0.20107
Se4 -0.00168 0.00000 0.00212
Se5 -0.00149 0.00000 0.00093
Se6 0.00101 0.00000 0.00085
Se7 -0.00436 0.00000 0.02606
Se8 -0.00285 0.00000 0.00386
Se9 0.00085 0.00000 0.00141
Se10 -0.00113 0.00000 -0.00866
Se11 -0.00006 0.00000 0.00002
Se12 -0.00101 0.00000 0.00036
Se13 0.00024 0.00000 0.00085
Se14 -0.00114 0.00000 0.00052
Se15 -0.00100 0.00000 0.00018
Se16 -0.00088 0.00000 0.00076
Se17 -0.00074 0.00000 0.00144
Se18 0.00232 0.00000 -0.00208
Se19 0.00046 0.00000 0.00124
Se20 -0.00065 0.00000 0.00098
Se21 -0.00137 0.00000 0.00039
Se22 -0.00065 0.00000 0.00053
Se23 0.00030 0.00000 0.00143
Se24 0.00124 0.00000 0.00169
Se25 -0.00054 0.00000 0.00136
Se26 0.00035 0.00000 0.00072
Se27 0.00019 0.00000 0.00066
Zr1 -0.02508 0.00000 0.02468
Zr2 -0.00010 0.00000 -0.00222
Zr3 0.00079 0.00000 -0.00176
Zr4 0.00167 0.00000 -0.00129
Zr5 0.00084 0.00000 -0.00172
Zr6 -0.00119 0.00000 -0.00133

Se4 moved by -0.01490 0.00177 0.00001; energy -180530.760692
O1 0.00026 0.00000 0.00089
O2 -0.00407 0.00003 0.00041
O3 -0.00014 0.00000 0.00012
Si1 -0.00080 -0.00005 -0.00245
Si2 0.00361 -0.00008 -0.00324
Si3 0.00101 0.00000 0.00019
Si4 0.00191 0.00000 0.00101
Si5 0.00099 0.00001 -0.00066
Si6 -0.08704 0.01409 0.07261
Si7 0.00017 0.00000 -0.00058
Si8 0.00070 0.00000 -0.00111
Si9 -0.00066 0.00000 -0.00075
Se1 0.00083 0.00003 0.00154
Se2 -0.00433 0.00034 -0.00088
Se3 -0.00532 -0.00010 0.00204
Se4 0.10621 -0.01590 -0.08245
Se5 -0.00082 0.00000 -0.00003
Se6 0.00022 0.00000 -0.00028
Se7 -0.00013 0.00000 0.00083
Se8 0.00004 0.00000 -0.00012
Se9 0.00047 0.00029 0.00212
Se10 -0.00025 0.00000 -0.00093
Se11 -0.00018 0.00000 -0.00011
Se12 -0.00101 0.00001 0.00017
Se13 0.00005 0.00000 0.00016
Se14 -0.01087 0.00082 0.01233
Se15 0.00481 0.00029 -0.00043
Se16 -0.00027 -0.00029 0.00180
Se17 -0.00038 0.00010 0.00149
Se18 -0.00010 0.00002 0.00005
Se19 0.00040 0.00000 0.00084
Se20 -0.00039 0.00000 0.00076
Se21 -0.00100 0.00000 0.00003
Se22 -0.00076 0.00000 -0.00053
Se23 0.00033 0.00000 0.00043
Se24 0.00126 0.00000 0.00066
Se25 -0.00042 0.00000 0.00106
Se26 0.00034 0.00000 0.00031
Se27 0.00013 0.00000 0.00039
Zr1 0.00071 0.00000 -0.00025
Zr2 -0.00035 0.00000 0.00010
Zr3 0.00077 0.00001 -0.00166
Zr4 -0.00518 0.00036 -0.00430
Zr5 0.00029 0.00000 -0.00159
Zr6 -0.00104 0.00000 0.00000

Se4 moved by 0.01490 -0.00177 -0.00001; energy -180530.760718
O1 -0.00183 0.00000 -0.00085
O2 0.00353 -0.00003 -0.00149
O3 0.00019 0.00000 -0.00089
Si1 0.00157 0.00005 0.00174
Si2 -0.00268 0.00008 0.00483
Si3 0.00093 0.00000 0.00072
Si4 -0.00306 0.00000 -0.00104
Si5 -0.00036 -0.00001 0.00058
Si6 0.08630 -0.01516 -0.07582
Si7 -0.00071 0.00000 0.00092
Si8 0.00259 0.00000 0.00016
Si9 -0.00067 0.00000 -0.00068
Se1 -0.00006 -0.00002 -0.00082
Se2 0.00258 -0.00033 -0.00041
Se3 0.00345 0.00009 -0.00272
Se4 -0.10417 0.01701 0.08573
Se5 -0.00081 0.00000 -0.00022
Se6 0.00033 0.00000 -0.00054
Se7 0.00022 0.00000 0.00071
Se8 0.00016 0.00000 -0.00010
Se9 -0.00053 -0.00028 -0.00214
Se10 0.00105 0.00000 0.00018
Se11 0.00035 0.00000 -0.00044
Se12 -0.00025 -0.00001 -0.00007
Se13 0.00016 0.00000 -0.00017
Se14 0.01068 -0.00087 -0.01249
Se15 -0.00546 -0.00029 0.00052
Se16 -0.00041 0.00031 -0.00209
Se17 -0.00039 -0.00010 -0.00037
Se18 0.00127 -0.00002 0.00130
Se19 0.00106 0.00000 -0.00049
Se20 -0.00075 0.00000 0.00043
Se21 -0.00117 0.00000 -0.00033
Se22 -0.00078 0.00000 -0.00070
Se23 0.00040 0.00000 0.00012
Se24 0.00124 0.00000 0.00028
Se25 -0.00032 0.00000 0.00008
Se26 0.00059 0.00000 -0.00056
Se27 0.00045 0.00000 -0.00028
Zr1 -0.00038 0.00000 -0.00093
Zr2 -0.00057 0.00000 0.00060
Zr3 0.00001 -0.00001 0.00114
Zr4 0.00658 -0.00037 0.00474
Zr5 0.00097 -0.00001 0.00049
Zr6 -0.00130 0.00000 0.00136

Se4 moved by 0.00038 0.00000 -0.01500; energy -180530.760546
O1 -0.00026 0.00000 -0.00064
O2 0.00125 0.00000 -0.00047
O3 0.00026 0.00000 -0.00075
Si1 -0.00063 0.00000 0.00009
Si2 -0.00254 0.00000 0.00056
Si3 0.00095 0.00000 0.00104
Si4 -0.00172 0.00000 -0.00084
Si5 -0.00020 0.00000 0.00065
Si6 0.07831 0.00000 -0.11047
Si7 -0.00095 0.00000 0.00087
Si8 0.00159 0.00000 0.00070
Si9 -0.00073 0.00000 -0.00019
Se1 0.00041 0.00000 -0.00005
Se2 -0.00114 0.00000 -0.00136
Se3 0.00158 0.00000 -0.00170
Se4 -0.08751 0.00000 0.12478
Se5 -0.00077 0.00000 -0.00045
Se6 0.00026 0.00000 -0.00079
Se7 0.00003 0.00000 0.00017
Se8 0.00029 0.00000 -0.00056
Se9 0.00149 0.00000 -0.00260
Se10 0.00111 0.00000 0.00002
Se11 0.00032 0.00000 -0.00046
Se12 0.00010 0.00000 -0.00017
Se13 0.00032 0.00000 -0.00031
Se14 0.00096 0.00000 0.00518
Se15 0.01026 0.00000 -0.00896
Se16 0.00018 0.00000 0.00075
Se17 0.00210 0.00000 -0.00051
Se18 0.00077 0.00000 0.00089
Se19 0.00122 0.00000 -0.00052
Se20 -0.00043 0.00000 0.00029
Se21 -0.00085 0.00000 -0.00053
Se22 -0.00080 0.00000 -0.00088
Se23 0.00038 0.00000 0.00006
Se24 0.00124 0.00000 0.00010
Se25 -0.00026 0.00000 0.00013
Se26 0.00057 0.00000 -0.00049
Se27 0.00049 0.00000 -0.00031
Zr1 -0.00060 0.00000 0.00061
Zr2 -0.00058 0.00000 0.00133
Zr3 -0.00154 0.00000 0.00017
Zr4 -0.00412 0.00000 -0.00599
Zr5 0.00046 0.00000 0.00019
Zr6 -0.00129 0.00000 0.00143

Se4 moved by -0.00038 0.00000 0.01500; energy -180530.760571
O1 -0.00138 0.00000 0.00068
O2 -0.00174 0.00000 -0.00067
O3 -0.00020 0.00000 -0.00002
Si1 0.00152 0.00000 -0.00072
Si2 0.00341 0.00000 0.00121
Si3 0.00098 0.00000 -0.00013
Si4 0.00055 0.00000 0.00084
Si5 0.00083 0.00000 -0.00072
Si6 -0.07642 0.00000 0.10877
Si7 0.00040 0.00000 -0.00053
Si8 0.00173 0.00000 -0.00166
Si9 -0.00060 0.00000 -0.00122
Se1 0.00034 0.00000 0.00072
Se2 -0.00052 0.00000 0.00008
Se3 -0.00336 0.00000 0.00097
Se4 0.08706 0.00000 -0.12291
Se5 -0.00086 0.00000 0.00020
Se6 0.00028 0.00000 -0.00003
Se7 0.00006 0.00000 0.00138
Se8 -0.00010 0.00000 0.00035
Se9 -0.00167 0.00000 0.00262
Se10 -0.00033 0.00000 -0.00079
Se11 -0.00015 0.00000 -0.00009
Se12 -0.00134 0.00000 0.00027
Se13 -0.00012 0.00000 0.00030
Se14 -0.00155 0.00000 -0.00501
Se15 -0.01064 0.00000 0.00864
Se16 -0.00085 0.00000 -0.00104
Se17 -0.00284 0.00000 0.00162
Se18 0.00040 0.00000 0.00044
Se19 0.00025 0.00000 0.00087
Se20 -0.00072 0.00000 0.00091
Se21 -0.00133 0.00000 0.00024
Se22 -0.00074 0.00000 -0.00035
Se23 0.00035 0.00000 0.00049
Se24 0.00126 0.00000 0.00083
Se25 -0.00048 0.00000 0.00100
Se26 0.00037 0.00000 0.00022
Se27 0.00010 0.00000 0.00042
Zr1 0.00095 0.00000 -0.00185
Zr2 -0.00035 0.00000 -0.00063
Zr3 0.00229 0.00000 -0.00068
Zr4 0.00539 0.00000 0.00630
Zr5 0.00083 0.00000 -0.00126
Zr6 -0.00106 0.00000 -0.00005

Se5 moved by -0.01490 0.00177 0.00001; energy -180530.760066
O1 -0.00200 0.00000 -0.00003
O2 0.00053 0.00000 -0.00078
O3 0.00091 0.00001 0.00022
Si1 0.00102 0.00000 -0.00036
Si2 -0.00053 -0.00001 0.00048
Si3 -0.08797 0.00129 0.07741
Si4 -0.00048 0.00000 -0.00004
Si5 -0.00014 0.00000 -0.00014
Si6 -0.00004 0.00000 -0.00080
Si7 -0.00089 0.00000 -0.00087
Si8 0.00294 0.00000 -0.00087
Si9 -0.00066 0.00000 -0.00059
Se1 -0.00095 0.00007 0.00091
Se2 -0.00078 -0.00001 -0.00025
Se3 -0.00031 0.00000 0.00032
Se4 0.00081 0.00000 0.00084
Se5 0.19412 -0.00392 -0.06253
Se6 -0.02965 -0.00056 0.00318
Se7 0.00662 0.00015 0.00856
Se8 -0.00040 0.00228 -0.00910
Se9 0.00009 0.00000 -0.00019
Se10 0.00121 -0.00011 0.00039
Se11 0.00020 -0.00002 -0.00023
Se12 -0.00048 0.00000 0.00006
Se13 0.00008 0.00000 -0.00001
Se14 -0.00036 0.00000 0.00002
Se15 -0.00028 0.00000 0.00002
Se16 -0.00031 0.00000 -0.00007
Se17 -0.00044 0.00000 0.00073
Se18 0.00050 0.00002 0.00068
Se19 0.00068 0.00000 0.00079
Se20 -0.00099 -0.00001 0.00080
Se21 -0.00175 0.00000 0.00032
Se22 0.00515 0.00029 -0.00167
Se23 0.00030 0.00000 0.00019
Se24 0.00143 0.00000 0.00061
Se25 -0.00070 0.00000 0.00122
Se26 -0.00213 -0.00004 -0.00256
Se27 0.00081 0.00000 -0.00004
Zr1 -0.00471 0.00032 -0.00027
Zr2 -0.08225 0.00026 -0.01467
Zr3 0.00030 0.00000 -0.00071
Zr4 0.00066 0.00000 0.00012
Zr5 0.00196 -0.00001 -0.00196
Zr6 -0.00112 -0.00002 0.00085

Se5 moved by 0.01490 -0.00177 -0.00001; energy -180530.760065
O1 0.00040 0.00000 0.00006
O2 -0.00106 0.00000 -0.00032
O3 -0.00082 -0.00001 -0.00101
Si1 -0.00018 0.00000 -0.00031
Si2 0.00146 0.00001 0.00122
Si3 0.08801 -0.00141 -0.07280
Si4 -0.00069 0.00000 0.00002
Si5 0.00074 0.00000 0.00010
Si6 -0.00016 0.00000 -0.00081
Si7 0.00032 0.00000 0.00124
Si8 0.00036 0.00000 -0.00007
Si9 -0.00066 0.00000 -0.00083
Se1 0.00175 -0.00007 -0.00025
Se2 -0.00090 0.00001 -0.00101
Se3 -0.00145 0.00000 -0.00106
Se4 0.00081 0.00000 0.00075
Se5 -0.19097 0.00365 0.05985
Se6 0.02926 0.00053 -0.00383
Se7 -0.00665 -0.00016 -0.00688
Se8 0.00052 -0.00224 0.00889
Se9 -0.00021 0.00000 0.00016
Se10 -0.00043 0.00012 -0.00116
Se11 -0.00002 0.00002 -0.00034
Se12 -0.00075 0.00000 0.00002
Se13 0.00012 0.00000 0.00000
Se14 -0.00021 0.00000 0.00003
Se15 -0.00025 0.00000 0.00002
Se16 -0.00035 0.00000 -0.00027
Se17 -0.00030 0.00000 0.00037
Se18 0.00067 -0.00003 0.00065
Se19 0.00079 0.00000 -0.00045
Se20 -0.00015 0.00001 0.00039
Se21 -0.00043 0.00000 -0.00061
Se22 -0.00660 -0.00028 0.00030
Se23 0.00042 0.00000 0.00037
Se24 0.00106 0.00000 0.00032
Se25 -0.00004 0.00000 -0.00010
Se26 0.00309 0.00004 0.00235
Se27 -0.00022 0.00000 0.00013
Zr1 0.00513 -0.00033 -0.00095
Zr2 0.07933 0.00012 0.01391
Zr3 0.00045 0.00000 0.00023
Zr4 0.00067 0.00000 0.00028
Zr5 -0.00069 0.00001 0.00089
Zr6 -0.00119 0.00002 0.00052

Se5 moved by 0.00038 0.00000 -0.01500; energy -180530.760401
O1 -0.00068 0.00000 0.00063
O2 0.00044 0.00000 -0.00155
O3 0.00187 0.00000 -0.00123
Si1 0.00037 0.00000 -0.00148
Si2 0.00017 0.00000 0.00222
Si3 0.06472 0.00000 -0.09634
Si4 -0.00078 0.00000 0.00270
Si5 -0.00182 0.00000 0.00207
Si6 -0.00033 0.00000 -0.00020
Si7 -0.00265 0.00000 0.00026
Si8 0.00182 0.00000 -0.00183
Si9 -0.00019 0.00000 0.00051
Se1 0.00104 0.00000 0.00147
Se2 -0.00063 0.00000 -0.00130
Se3 -0.00072 0.00000 -0.00143
Se4 0.00090 0.00000 0.00048
Se5 -0.06469 0.00000 0.14471
Se6 0.00865 0.00000 0.00760
Se7 0.00354 0.00000 -0.01860
Se8 -0.00294 0.00000 -0.00950
Se9 -0.00007 0.00000 0.00054
Se10 0.00014 0.00000 -0.00320
Se11 0.00106 0.00000 -0.00142
Se12 0.00054 0.00000 -0.00039
Se13 -0.00009 0.00000 -0.00036
Se14 -0.00008 0.00000 -0.00034
Se15 -0.00010 0.00000 -0.00037
Se16 -0.00030 0.00000 -0.00101
Se17 -0.00005 0.00000 -0.00024
Se18 0.00049 0.00000 -0.00025
Se19 0.00113 0.00000 -0.00024
Se20 -0.00026 0.00000 0.00103
Se21 -0.00138 0.00000 0.00055
Se22 0.00920 0.00000 -0.00948
Se23 -0.00006 0.00000 0.00005
Se24 0.00125 0.00000 0.00010
Se25 -0.00076 0.00000 0.00146
Se26 -0.00321 0.00000 -0.00267
Se27 0.00069 0.00000 0.00007
Zr1 -0.00138 0.00000 -0.00012
Zr2 -0.01555 0.00000 -0.01274
Zr3 -0.00052 0.00000 0.00096
Zr4 0.00049 0.00000 0.00121
Zr5 0.00116 0.00000 -0.00273
Zr6 -0.00042 0.00000 0.00042

Se5 moved by -0.00038 0.00000 0.01500; energy -180530.760374
O1 -0.00096 0.00000 -0.00061
O2 -0.00095 0.00000 0.00046
O3 -0.00184 0.00000 0.00047
Si1 0.00049 0.00000 0.00083
Si2 0.00075 0.00000 -0.00057
Si3 -0.06752 0.00000 0.10202
Si4 -0.00038 0.00000 -0.00275
Si5 0.00248 0.00000 -0.00217
Si6 0.00014 0.00000 -0.00142
Si7 0.00214 0.00000 0.00009
Si8 0.00150 0.00000 0.00089
Si9 -0.00115 0.00000 -0.00194
Se1 -0.00030 0.00000 -0.00080
Se2 -0.00104 0.00000 0.00005
Se3 -0.00106 0.00000 0.00074
Se4 0.00071 0.00000 0.00112
Se5 0.06826 0.00000 -0.14958
Se6 -0.00807 0.00000 -0.00857
Se7 -0.00333 0.00000 0.01982
Se8 0.00308 0.00000 0.00923
Se9 -0.00005 0.00000 -0.00059
Se10 0.00067 0.00000 0.00246
Se11 -0.00090 0.00000 0.00088
Se12 -0.00179 0.00000 0.00049
Se13 0.00030 0.00000 0.00035
Se14 -0.00050 0.00000 0.00040
Se15 -0.00044 0.00000 0.00042
Se16 -0.00037 0.00000 0.00069
Se17 -0.00070 0.00000 0.00136
Se18 0.00067 0.00000 0.00160
Se19 0.00033 0.00000 0.00059
Se20 -0.00088 0.00000 0.00016
Se21 -0.00080 0.00000 -0.00085
Se22 -0.01102 0.00000 0.00864
Se23 0.00079 0.00000 0.00049
Se24 0.00126 0.00000 0.00083
Se25 0.00002 0.00000 -0.00034
Se26 0.00425 0.00000 0.00246
Se27 -0.00011 0.00000 0.00003
Zr1 0.00164 0.00000 -0.00129
Zr2 0.01435 0.00000 0.01355
Zr3 0.00130 0.00000 -0.00146
Zr4 0.00085 0.00000 -0.00083
Zr5 0.00012 0.00000 0.00169
Zr6 -0.00193 0.00000 0.00098

Se6 moved by -0.01490 0.00177 0.00001; energy -180530.760029
O1 -0.00253 0.00000 0.00034
O2 -0.00024 -0.00001 -0.00064
O3 0.00134 0.00000 0.00056
Si1 0.00136 0.00000 -0.00135
Si2 0.00047 0.00001 0.00108
Si3 -0.11307 0.00159 -0.05667
Si4 -0.00053 0.00001 0.00006
Si5 -0.00089 0.00000 -0.00029
Si6 -0.00003 0.00000 -0.00081
Si7 -0.00156 -0.00004 -0.00153
Si8 0.00318 0.00000 -0.00162
Si9 -0.00044 0.00002 -0.00013
Se1 0.00002 0.00000 0.00050
Se2 -0.00078 0.00000 -0.00076
Se3 -0.00093 0.00000 -0.00108
Se4 0.00075 0.00000 0.00079
Se5 -0.02982 -0.00053 0.00732
Se6 0.19585 -0.00628 0.02187
Se7 0.00057 -0.00029 0.00065
Se8 0.00852 0.00005 -0.00081
Se9 -0.00017 0.00000 0.00015
Se10 0.00051 -0.00001 -0.00037
Se11 0.00053 0.00000 -0.00049
Se12 -0.00023 0.00000 0.00002
Se13 0.00002 0.00000 -0.00021
Se14 -0.00036 0.00000 0.00003
Se15 -0.00028 0.00000 0.00008
Se16 -0.00033 0.00000 -0.00009
Se17 -0.00051 0.00000 0.00082
Se18 0.00054 0.00000 0.00062
Se19 0.00060 0.00004 0.00138
Se20 -0.00185 0.00001 0.00063
Se21 -0.00191 0.00000 0.00028
Se22 -0.00066 0.00072 -0.00415
Se23 0.00017 0.00000 0.00007
Se24 0.00110 0.00001 0.00003
Se25 -0.00061 0.00000 0.00063
Se26 0.00053 0.00001 0.00007
Se27 0.00048 0.00023 0.00224
Zr1 -0.00121 -0.00002 -0.00123
Zr2 -0.05950 0.00449 0.03219
Zr3 0.00014 0.00000 -0.00090
Zr4 0.00071 0.00000 0.00010
Zr5 0.00174 0.00000 -0.00042
Zr6 -0.00074 -0.00002 0.00106

Se6 moved by 0.01490 -0.00177 -0.00001; energy -180530.760003
O1 0.00086 0.00000 -0.00031
O2 -0.00028 0.00000 -0.00045
O3 -0.00125 0.00000 -0.00130
Si1 -0.00048 0.00000 0.00068
Si2 0.00045 -0.00001 0.00059
Si3 0.12062 -0.00144 0.06206
Si4 -0.00064 -0.00001 -0.00011
Si5 0.00149 0.00000 0.00021
Si6 -0.00016 0.00000 -0.00080
Si7 0.00098 0.00004 0.00183
Si8 0.00018 0.00000 0.00063
Si9 -0.00089 -0.00002 -0.00128
Se1 0.00073 0.00000 0.00017
Se2 -0.00090 0.00000 -0.00049
Se3 -0.00083 0.00000 0.00037
Se4 0.00086 0.00000 0.00081
Se5 0.02908 0.00056 -0.00780
Se6 -0.20214 0.00646 -0.02605
Se7 -0.00053 0.00029 0.00099
Se8 -0.00838 -0.00007 0.00073
Se9 0.00005 0.00001 -0.00019
Se10 0.00028 0.00001 -0.00034
Se11 -0.00036 0.00001 -0.00006
Se12 -0.00100 0.00000 0.00007
Se13 0.00018 0.00000 0.00020
Se14 -0.00022 0.00000 0.00002
Se15 -0.00027 0.00000 -0.00003
Se16 -0.00034 0.00000 -0.00023
Se17 -0.00025 0.00000 0.00031
Se18 0.00064 0.00000 0.00073
Se19 0.00087 -0.00004 -0.00100
Se20 0.00066 -0.00001 0.00056
Se21 -0.00030 0.00000 -0.00056
Se22 -0.00094 -0.00074 0.00292
Se23 0.00055 0.00000 0.00048
Se24 0.00140 -0.00001 0.00090
Se25 -0.00014 0.00000 0.00051
Se26 0.00039 -0.00001 -0.00034
Se27 0.00013 -0.00023 -0.00210
Zr1 0.00157 0.00002 -0.00002
Zr2 0.05912 -0.00482 -0.03262
Zr3 0.00062 0.00000 0.00038
Zr4 0.00062 0.00000 0.00029
Zr5 -0.00044 -0.00001 -0.00067
Zr6 -0.00159 0.00001 0.00032

Se6 moved by 0.00038 0.00000 -0.01500; energy -180530.760694
O1 -0.00133 0.00000 0.00082
O2 0.00025 0.00000 -0.00186
O3 0.00086 0.00000 -0.00114
Si1 0.00071 0.00000 -0.00202
Si2 -0.00016 0.00000 0.00255
Si3 -0.03930 0.00000 -0.04484
Si4 -0.00017 0.00000 0.00248
Si5 -0.00108 0.00000 0.00159
Si6 -0.00039 0.00000 -0.00008
Si7 -0.00076 0.00000 0.00088
Si8 0.00252 0.00000 -0.00219
Si9 0.00029 0.00000 0.00072
Se1 0.00048 0.00000 0.00132
Se2 -0.00057 0.00000 -0.00132
Se3 -0.00044 0.00000 -0.00160
Se4 0.00094 0.00000 0.00043
Se5 0.00339 0.00000 0.00787
Se6 0.01762 0.00000 0.10886
Se7 0.00414 0.00000 -0.00197
Se8 0.00258 0.00000 -0.01962
Se9 -0.00017 0.00000 0.00069
Se10 0.00016 0.00000 -0.00193
Se11 0.00071 0.00000 -0.00068
Se12 0.00022 0.00000 -0.00031
Se13 -0.00023 0.00000 -0.00051
Se14 -0.00005 0.00000 -0.00039
Se15 -0.00008 0.00000 -0.00045
Se16 -0.00031 0.00000 -0.00109
Se17 0.00000 0.00000 -0.00042
Se18 0.00038 0.00000 -0.00015
Se19 0.00110 0.00000 -0.00103
Se20 -0.00149 0.00000 0.00044
Se21 -0.00184 0.00000 0.00087
Se22 -0.01573 0.00000 -0.00588
Se23 -0.00042 0.00000 0.00034
Se24 0.00054 0.00000 -0.00032
Se25 -0.00095 0.00000 0.00152
Se26 -0.00039 0.00000 0.00111
Se27 0.00186 0.00000 -0.00341
Zr1 -0.00263 0.00000 0.00203
Zr2 0.02691 0.00000 -0.04101
Zr3 -0.00024 0.00000 0.00138
Zr4 0.00048 0.00000 0.00135
Zr5 0.00148 0.00000 -0.00263
Zr6 0.00111 0.00000 -0.00040

Se6 moved by -0.00038 0.00000 0.01500; energy -180530.760682
O1 -0.00032 0.00000 -0.00079
O2 -0.00076 0.00000 0.00076
O3 -0.00081 0.00000 0.00036
Si1 0.00015 0.00000 0.00136
Si2 0.00108 0.00000 -0.00089
Si3 0.04325 0.00000 0.04666
Si4 -0.00099 0.00000 -0.00253
Si5 0.00172 0.00000 -0.00167
Si6 0.00020 0.00000 -0.00154
Si7 0.00020 0.00000 -0.00051
Si8 0.00083 0.00000 0.00123
Si9 -0.00163 0.00000 -0.00215
Se1 0.00027 0.00000 -0.00065
Se2 -0.00111 0.00000 0.00007
Se3 -0.00133 0.00000 0.00089
Se4 0.00068 0.00000 0.00117
Se5 -0.00517 0.00000 -0.00809
Se6 -0.02050 0.00000 -0.10955
Se7 -0.00408 0.00000 0.00350
Se8 -0.00244 0.00000 0.01901
Se9 0.00004 0.00000 -0.00072
Se10 0.00063 0.00000 0.00119
Se11 -0.00054 0.00000 0.00013
Se12 -0.00146 0.00000 0.00039
Se13 0.00044 0.00000 0.00050
Se14 -0.00053 0.00000 0.00045
Se15 -0.00046 0.00000 0.00050
Se16 -0.00035 0.00000 0.00077
Se17 -0.00075 0.00000 0.00154
Se18 0.00078 0.00000 0.00149
Se19 0.00036 0.00000 0.00138
Se20 0.00029 0.00000 0.00073
Se21 -0.00034 0.00000 -0.00117
Se22 0.01454 0.00000 0.00485
Se23 0.00116 0.00000 0.00020
Se24 0.00196 0.00000 0.00125
Se25 0.00021 0.00000 -0.00040
Se26 0.00133 0.00000 -0.00140
Se27 -0.00134 0.00000 0.00359
Zr1 0.00302 0.00000 -0.00331
Zr2 -0.02642 0.00000 0.04088
Zr3 0.00101 0.00000 -0.00188
Zr4 0.00085 0.00000 -0.00097
Zr5 -0.00020 0.00000 0.00157
Zr6 -0.00348 0.00000 0.00179

Se7 moved by -0.01490 0.00177 0.00001; energy -180530.760781
O1 -0.00400 0.00002 -0.00124
O2 0.00475 0.00001 -0.00071
O3 0.00031 0.00000 -0.00008
Si1 0.00149 -0.00005 0.00244
Si2 -0.00277 -0.00013 0.00245
Si3 -0.00249 0.00012 -0.00136
Si4 -0.00365 -0.00009 0.00297
Si5 0.00006 0.00000 -0.00017
Si6 0.00060 0.00000 -0.00106
Si7 -0.00043 0.00000 -0.00038
Si8 0.00359 -0.00001 -0.00045
Si9 -0.00067 0.00000 -0.00104
Se1 0.00011 0.00000 -0.00053
Se2 -0.00112 -0.00005 0.00143
Se3 0.00451 -0.00008 0.00423
Se4 0.00063 0.00000 0.00078
Se5 0.00589 0.00016 0.00336
Se6 0.00080 -0.00029 0.00367
Se7 0.09631 -0.00785 0.00764
Se8 -0.01753 0.00059 0.00203
Se9 -0.00392 0.00020 -0.00109
Se10 -0.00040 0.00232 -0.00304
Se11 0.00015 0.00000 -0.00030
Se12 -0.00058 0.00000 0.00006
Se13 0.00014 0.00000 0.00007
Se14 -0.00048 0.00000 0.00010
Se15 -0.00056 0.00000 0.00012
Se16 -0.00054 0.00001 -0.00004
Se17 -0.00047 0.00000 0.00069
Se18 0.00097 -0.00009 -0.00026
Se19 0.00069 0.00000 0.00045
Se20 -0.00063 0.00002 0.00080
Se21 -0.00157 0.00000 0.00003
Se22 0.00044 0.00015 -0.00150
Se23 0.00036 0.00000 0.00041
Se24 0.00127 0.00000 0.00060
Se25 -0.00045 0.00000 0.00051
Se26 0.00053 0.00000 -0.00011
Se27 0.00040 -0.00001 0.00025
Zr1 -0.03600 0.00311 -0.04272
Zr2 -0.04728 0.00193 0.02093
Zr3 0.00041 0.00000 -0.00044
Zr4 0.00109 -0.00001 -0.00002
Zr5 0.00119 0.00000 -0.00005
Zr6 -0.00116 0.00000 0.00058

Se7 moved by 0.01490 -0.00177 -0.00001; energy -180530.760789
O1 0.00241 -0.00002 0.00129
O2 -0.00536 -0.00002 -0.00042
O3 -0.00025 0.00000 -0.00070
Si1 -0.00061 0.00005 -0.00313
Si2 0.00366 0.00013 -0.00078
Si3 0.00438 -0.00013 0.00226
Si4 0.00256 0.00009 -0.00303
Si5 0.00056 0.00000 0.00011
Si6 -0.00081 0.00000 -0.00055
Si7 -0.00011 0.00000 0.00073
Si8 -0.00030 0.00001 -0.00050
Si9 -0.00067 0.00000 -0.00037
Se1 0.00066 0.00000 0.00123
Se2 -0.00054 0.00005 -0.00270
Se3 -0.00627 0.00009 -0.00485
Se4 0.00098 0.00000 0.00082
Se5 -0.00738 -0.00015 -0.00382
Se6 -0.00030 0.00028 -0.00452
Se7 -0.09480 0.00733 -0.00727
Se8 0.01737 -0.00049 -0.00231
Se9 0.00390 -0.00021 0.00105
Se10 0.00129 -0.00241 0.00234
Se11 0.00002 0.00000 -0.00025
Se12 -0.00066 0.00000 0.00003
Se13 0.00006 0.00000 -0.00008
Se14 -0.00009 0.00000 -0.00005
Se15 0.00003 0.00000 -0.00008
Se16 -0.00013 -0.00001 -0.00030
Se17 -0.00027 0.00000 0.00043
Se18 0.00019 0.00010 0.00161
Se19 0.00078 0.00000 -0.00011
Se20 -0.00051 -0.00002 0.00039
Se21 -0.00061 0.00000 -0.00033
Se22 -0.00198 -0.00016 0.00028
Se23 0.00036 0.00000 0.00014
Se24 0.00123 0.00000 0.00033
Se25 -0.00029 0.00000 0.00062
Se26 0.00041 0.00000 -0.00016
Se27 0.00019 0.00000 -0.00015
Zr1 0.03670 -0.00255 0.04102
Zr2 0.04468 -0.00198 -0.01836
Zr3 0.00035 0.00000 -0.00005
Zr4 0.00023 0.00001 0.00042
Zr5 0.00009 0.00000 -0.00103
Zr6 -0.00119 0.00000 0.00081

Se7 moved by 0.00038 0.00000 -0.01500; energy -180530.760281
O1 0.00064 0.00000 0.00078
O2 -0.00411 0.00000 -0.00130
O3 0.00007 0.00000 -0.00247
Si1 0.00042 0.00000 -0.00169
Si2 0.00472 0.00000 0.00172
Si3 -0.00094 0.00000 0.00139
Si4 -0.00078 0.00000 0.00359
Si5 -0.00070 0.00000 0.00229
Si6 -0.00050 0.00000 -0.00015
Si7 -0.00122 0.00000 0.00247
Si8 0.00065 0.00000 -0.00080
Si9 -0.00047 0.00000 0.00133
Se1 0.00056 0.00000 0.00074
Se2 -0.00035 0.00000 -0.00402
Se3 0.00435 0.00000 -0.02575
Se4 0.00087 0.00000 0.00020
Se5 0.00673 0.00000 -0.01903
Se6 0.00010 0.00000 -0.00323
Se7 0.00669 0.00000 0.16273
Se8 0.00291 0.00000 0.00903
Se9 0.00006 0.00000 0.00065
Se10 -0.00803 0.00000 -0.00981
Se11 0.00059 0.00000 -0.00090
Se12 0.00023 0.00000 -0.00048
Se13 -0.00003 0.00000 -0.00076
Se14 0.00009 0.00000 -0.00040
Se15 -0.00003 0.00000 -0.00034
Se16 -0.00041 0.00000 -0.00143
Se17 0.00002 0.00000 -0.00078
Se18 0.00071 0.00000 -0.00046
Se19 0.00115 0.00000 -0.00137
Se20 -0.00044 0.00000 0.00057
Se21 -0.00101 0.00000 -0.00030
Se22 0.00009 0.00000 -0.00319
Se23 0.00021 0.00000 -0.00056
Se24 0.00119 0.00000 -0.00056
Se25 -0.00043 0.00000 0.00022
Se26 0.00037 0.00000 -0.00047
Se27 0.00042 0.00000 -0.00085
Zr1 -0.03012 0.00000 -0.09501
Zr2 0.01559 0.00000 -0.01739
Zr3 -0.00025 0.00000 0.00218
Zr4 0.00062 0.00000 0.00167
Zr5 0.00045 0.00000 -0.00031
Zr6 -0.00070 0.00000 0.00222

Se7 moved by -0.00038 0.00000 0.01500; energy -180530.760315
O1 -0.00230 0.00000 -0.00077
O2 0.00354 0.00000 0.00022
O3 -0.00002 0.00000 0.00168
Si1 0.00044 0.00000 0.00107
Si2 -0.00370 0.00000 -0.00021
Si3 0.00281 0.00000 -0.00037
Si4 -0.00039 0.00000 -0.00362
Si5 0.00133 0.00000 -0.00236
Si6 0.00031 0.00000 -0.00147
Si7 0.00067 0.00000 -0.00211
Si8 0.00269 0.00000 -0.00014
Si9 -0.00087 0.00000 -0.00272
Se1 0.00020 0.00000 -0.00007
Se2 -0.00132 0.00000 0.00270
Se3 -0.00594 0.00000 0.02430
Se4 0.00074 0.00000 0.00140
Se5 -0.00846 0.00000 0.01917
Se6 0.00047 0.00000 0.00245
Se7 -0.00362 0.00000 -0.15900
Se8 -0.00269 0.00000 -0.00931
Se9 -0.00021 0.00000 -0.00071
Se10 0.00876 0.00000 0.00891
Se11 -0.00042 0.00000 0.00035
Se12 -0.00147 0.00000 0.00056
Se13 0.00023 0.00000 0.00074
Se14 -0.00067 0.00000 0.00045
Se15 -0.00051 0.00000 0.00039
Se16 -0.00025 0.00000 0.00109
Se17 -0.00077 0.00000 0.00189
Se18 0.00046 0.00000 0.00179
Se19 0.00032 0.00000 0.00171
Se20 -0.00071 0.00000 0.00062
Se21 -0.00117 0.00000 0.00000
Se22 -0.00163 0.00000 0.00200
Se23 0.00053 0.00000 0.00109
Se24 0.00132 0.00000 0.00148
Se25 -0.00031 0.00000 0.00089
Se26 0.00057 0.00000 0.00018
Se27 0.00017 0.00000 0.00094
Zr1 0.02866 0.00000 0.09146
Zr2 -0.01769 0.00000 0.01880
Zr3 0.00102 0.00000 -0.00266
Zr4 0.00072 0.00000 -0.00127
Zr5 0.00084 0.00000 -0.00074
Zr6 -0.00166 0.00000 -0.00081

Se8 moved by -0.01490 0.00177 0.00001; energy -180530.760824
O1 -0.00650 0.00004 -0.00068
O2 0.00298 -0.00007 -0.00141
O3 0.00010 0.00000 -0.00009
Si1 0.00344 0.00000 0.00061
Si2 -0.00230 -0.00002 -0.00224
Si3 -0.00321 0.00014 0.00403
Si4 -0.00006 0.00026 0.00001
Si5 0.00039 0.00000 -0.00032
Si6 0.00029 0.00000 -0.00109
Si7 -0.00007 0.00000 -0.00013
Si8 0.00385 -0.00006 -0.00256
Si9 -0.00068 0.00000 -0.00113
Se1 -0.00005 0.00001 -0.00001
Se2 -0.00062 -0.00003 0.00036
Se3 -0.00201 -0.00025 0.00261
Se4 0.00074 0.00000 0.00099
Se5 -0.00131 0.00230 -0.00316
Se6 0.00876 0.00006 0.00223
Se7 -0.01723 0.00050 0.00315
Se8 0.08998 -0.00795 0.01718
Se9 -0.00039 0.00003 -0.00065
Se10 0.00440 0.00015 0.00362
Se11 0.00006 0.00000 -0.00025
Se12 -0.00072 0.00000 0.00013
Se13 0.00012 0.00000 0.00018
Se14 -0.00051 0.00000 0.00017
Se15 -0.00044 0.00000 0.00010
Se16 -0.00039 0.00000 -0.00001
Se17 -0.00045 0.00000 0.00072
Se18 0.00019 0.00013 0.00052
Se19 0.00068 0.00000 0.00031
Se20 -0.00398 0.00029 0.00298
Se21 -0.00228 0.00002 0.00109
Se22 0.00089 -0.00034 -0.00047
Se23 0.00031 0.00000 0.00043
Se24 0.00132 0.00000 0.00072
Se25 -0.00081 0.00000 0.00104
Se26 0.00020 0.00000 -0.00012
Se27 0.00019 0.00000 0.00007
Zr1 -0.03821 0.00188 0.01631
Zr2 -0.03908 0.00294 -0.04419
Zr3 0.00047 0.00000 -0.00053
Zr4 0.00086 0.00000 -0.00005
Zr5 0.00213 -0.00001 -0.00093
Zr6 -0.00106 0.00000 0.00045

Se8 moved by 0.01490 -0.00177 -0.00001; energy -180530.760821
O1 0.00479 -0.00003 0.00071
O2 -0.00348 0.00007 0.00029
O3 -0.00004 0.00000 -0.00069
Si1 -0.00254 0.00000 -0.00128
Si2 0.00321 0.00002 0.00392
Si3 0.00509 -0.00013 -0.00309
Si4 -0.00105 -0.00026 -0.00006
Si5 0.00024 0.00000 0.00024
Si6 -0.00049 0.00000 -0.00052
Si7 -0.00047 0.00000 0.00048
Si8 -0.00053 0.00006 0.00158
Si9 -0.00066 0.00000 -0.00029
Se1 0.00080 -0.00001 0.00068
Se2 -0.00106 0.00003 -0.00161
Se3 0.00026 0.00027 -0.00328
Se4 0.00087 0.00000 0.00060
Se5 -0.00040 -0.00222 0.00284
Se6 -0.00814 -0.00007 -0.00319
Se7 0.01767 -0.00059 -0.00152
Se8 -0.09098 0.00848 -0.01638
Se9 0.00025 -0.00003 0.00062
Se10 -0.00370 -0.00017 -0.00417
Se11 0.00011 0.00000 -0.00030
Se12 -0.00053 0.00000 -0.00004
Se13 0.00009 0.00000 -0.00019
Se14 -0.00006 0.00000 -0.00012
Se15 -0.00010 0.00000 -0.00006
Se16 -0.00027 -0.00001 -0.00032
Se17 -0.00030 0.00000 0.00040
Se18 0.00098 -0.00013 0.00084
Se19 0.00079 0.00000 0.00004
Se20 0.00272 -0.00028 -0.00174
Se21 0.00008 -0.00001 -0.00136
Se22 -0.00240 0.00033 -0.00075
Se23 0.00042 0.00000 0.00011
Se24 0.00119 0.00000 0.00021
Se25 0.00007 0.00000 0.00010
Se26 0.00073 0.00000 -0.00015
Se27 0.00040 0.00000 0.00003
Zr1 0.04006 -0.00183 -0.01928
Zr2 0.03775 -0.00352 0.04543
Zr3 0.00029 0.00000 0.00004
Zr4 0.00047 0.00000 0.00045
Zr5 -0.00083 0.00000 -0.00016
Zr6 -0.00129 0.00000 0.00093

Se8 moved by 0.00038 0.00000 -0.01500; energy -180530.760348
O1 0.00105 0.00000 0.00111
O2 0.00263 0.00000 -0.00278
O3 -0.00008 0.00000 -0.00245
Si1 -0.00073 0.00000 -0.00293
Si2 -0.00138 0.00000 0.00400
Si3 0.00318 0.00000 0.00204
Si4 -0.00065 0.00000 0.00298
Si5 -0.00053 0.00000 0.00219
Si6 -0.00022 0.00000 -0.00013
Si7 -0.00098 0.00000 0.00271
Si8 0.00082 0.00000 -0.00060
Si9 -0.00044 0.00000 0.00095
Se1 0.00082 0.00000 0.00155
Se2 -0.00046 0.00000 -0.00138
Se3 0.00124 0.00000 -0.00440
Se4 0.00079 0.00000 0.00033
Se5 -0.00981 0.00000 -0.00955
Se6 -0.00074 0.00000 -0.01953
Se7 0.00266 0.00000 0.00997
Se8 0.01319 0.00000 0.15428
Se9 0.00006 0.00000 0.00080
Se10 0.00376 0.00000 -0.02208
Se11 0.00049 0.00000 -0.00076
Se12 0.00018 0.00000 -0.00043
Se13 0.00000 0.00000 -0.00062
Se14 -0.00003 0.00000 -0.00036
Se15 -0.00015 0.00000 -0.00042
Se16 -0.00062 0.00000 -0.00147
Se17 -0.00001 0.00000 -0.00081
Se18 -0.00017 0.00000 -0.00161
Se19 0.00113 0.00000 -0.00146
Se20 0.00174 0.00000 -0.00013
Se21 -0.00133 0.00000 0.00020
Se22 -0.00225 0.00000 -0.00107
Se23 0.00011 0.00000 -0.00038
Se24 0.00120 0.00000 -0.00033
Se25 -0.00067 0.00000 0.00078
Se26 -0.00023 0.00000 -0.00057
Se27 0.00035 0.00000 -0.00100
Zr1 0.01493 0.00000 -0.01797
Zr2 -0.02980 0.00000 -0.09301
Zr3 -0.00018 0.00000 0.00223
Zr4 0.00087 0.00000 0.00151
Zr5 0.00088 0.00000 -0.00139
Zr6 -0.00063 0.00000 0.00201

Se8 moved by -0.00038 0.00000 0.01500; energy -180530.760337
O1 -0.00261 0.00000 -0.00108
O2 -0.00314 0.00000 0.00167
O3 0.00013 0.00000 0.00167
Si1 0.00155 0.00000 0.00226
Si2 0.00230 0.00000 -0.00230
Si3 -0.00125 0.00000 -0.00105
Si4 -0.00050 0.00000 -0.00312
Si5 0.00116 0.00000 -0.00226
Si6 0.00003 0.00000 -0.00148
Si7 0.00044 0.00000 -0.00236
Si8 0.00246 0.00000 -0.00031
Si9 -0.00090 0.00000 -0.00236
Se1 -0.00006 0.00000 -0.00088
Se2 -0.00121 0.00000 0.00011
Se3 -0.00299 0.00000 0.00359
Se4 0.00082 0.00000 0.00126
Se5 0.00829 0.00000 0.00948
Se6 0.00127 0.00000 0.01928
Se7 -0.00261 0.00000 -0.00836
Se8 -0.01614 0.00000 -0.15619
Se9 -0.00018 0.00000 -0.00084
Se10 -0.00283 0.00000 0.02085
Se11 -0.00032 0.00000 0.00021
Se12 -0.00142 0.00000 0.00052
Se13 0.00020 0.00000 0.00061
Se14 -0.00055 0.00000 0.00041
Se15 -0.00039 0.00000 0.00047
Se16 -0.00004 0.00000 0.00114
Se17 -0.00074 0.00000 0.00192
Se18 0.00131 0.00000 0.00293
Se19 0.00034 0.00000 0.00180
Se20 -0.00287 0.00000 0.00128
Se21 -0.00083 0.00000 -0.00052
Se22 0.00073 0.00000 -0.00017
Se23 0.00063 0.00000 0.00092
Se24 0.00130 0.00000 0.00126
Se25 -0.00006 0.00000 0.00034
Se26 0.00117 0.00000 0.00029
Se27 0.00024 0.00000 0.00109
Zr1 -0.01344 0.00000 0.01614
Zr2 0.03065 0.00000 0.09589
Zr3 0.00095 0.00000 -0.00272
Zr4 0.00047 0.00000 -0.00112
Zr5 0.00038 0.00000 0.00034
Zr6 -0.00173 0.00000 -0.00062

Se9 moved by -0.01490 0.00177 0.00001; energy -180530.760803
O1 -0.02872 0.00099 -0.01871
O2 0.00009 -0.00002 -0.00020
O3 -0.00007 0.00000 -0.00076
Si1 -0.06853 0.01489 -0.06696
Si2 0.00073 0.00004 -0.00014
Si3 0.00118 0.00000 0.00051
Si4 -0.00094 0.00000 -0.00025
Si5 0.00019 0.00000 0.00030
Si6 -0.00129 -0.00006 -0.00026
Si7 -0.00045 0.00000 0.00065
Si8 0.00992 0.00023 0.00610
Si9 -0.00063 0.00001 -0.00049
Se1 0.00493 0.00062 0.00391
Se2 -0.00093 0.00000 -0.00032
Se3 -0.00188 0.00014 -0.00129
Se4 0.00128 0.00028 0.00239
Se5 -0.00066 0.00000 -0.00013
Se6 0.00016 0.00000 -0.00052
Se7 -0.00392 0.00021 0.00081
Se8 -0.00022 0.00003 0.00001
Se9 0.09215 -0.01759 0.07739
Se10 0.00068 -0.00001 -0.00025
Se11 0.00016 0.00000 -0.00034
Se12 -0.00044 0.00000 -0.00007
Se13 0.00012 0.00001 -0.00011
Se14 0.00026 0.00001 -0.00030
Se15 0.00030 0.00005 -0.00061
Se16 -0.00014 0.00000 -0.00044
Se17 -0.00012 0.00000 0.00022
Se18 0.00064 0.00000 0.00076
Se19 0.00086 0.00000 -0.00011
Se20 -0.00207 0.00005 -0.00043
Se21 -0.00052 -0.00005 -0.00224
Se22 -0.00085 0.00000 -0.00065
Se23 0.00033 0.00001 0.00019
Se24 0.00123 0.00000 0.00025
Se25 0.00002 -0.00008 0.00068
Se26 0.00037 0.00010 -0.00059
Se27 0.00043 0.00000 -0.00012
Zr1 -0.00133 -0.00006 -0.00021
Zr2 -0.00024 0.00004 0.00040
Zr3 0.00016 0.00000 0.00016
Zr4 -0.00010 -0.00001 0.00072
Zr5 -0.00107 0.00014 0.00004
Zr6 -0.00107 0.00002 0.00102

Se9 moved by 0.01490 -0.00177 -0.00001; energy -180530.760805
O1 0.02759 -0.00109 0.01899
O2 -0.00061 0.00001 -0.00092
O3 0.00012 0.00000 -0.00002
Si1 0.06820 -0.01587 0.06725
Si2 0.00018 -0.00004 0.00183
Si3 0.00075 0.00000 0.00040
Si4 -0.00022 0.00000 0.00022
Si5 0.00044 0.00000 -0.00036
Si6 0.00110 0.00006 -0.00135
Si7 -0.00010 0.00000 -0.00030
Si8 -0.00661 -0.00024 -0.00707
Si9 -0.00071 -0.00001 -0.00092
Se1 -0.00425 -0.00063 -0.00331
Se2 -0.00074 0.00000 -0.00094
Se3 0.00011 -0.00014 0.00052
Se4 0.00029 -0.00029 -0.00077
Se5 -0.00096 0.00000 -0.00011
Se6 0.00039 0.00001 -0.00030
Se7 0.00390 -0.00020 0.00075
Se8 0.00042 -0.00003 -0.00022
Se9 -0.09136 0.01867 -0.07853
Se10 0.00012 0.00001 -0.00050
Se11 0.00002 0.00000 -0.00021
Se12 -0.00080 0.00000 0.00015
Se13 0.00009 -0.00001 0.00010
Se14 -0.00082 -0.00001 0.00035
Se15 -0.00084 -0.00004 0.00065
Se16 -0.00053 0.00000 0.00010
Se17 -0.00062 0.00000 0.00089
Se18 0.00053 0.00000 0.00058
Se19 0.00061 0.00000 0.00045
Se20 0.00095 -0.00006 0.00163
Se21 -0.00167 0.00006 0.00196
Se22 -0.00069 0.00000 -0.00058
Se23 0.00041 -0.00001 0.00035
Se24 0.00127 0.00000 0.00068
Se25 -0.00076 0.00008 0.00044
Se26 0.00057 -0.00010 0.00030
Se27 0.00016 0.00000 0.00022
Zr1 0.00164 0.00005 -0.00105
Zr2 -0.00071 -0.00004 0.00030
Zr3 0.00060 0.00000 -0.00065
Zr4 0.00143 0.00001 -0.00032
Zr5 0.00239 -0.00014 -0.00110
Zr6 -0.00127 -0.00002 0.00038

Se9 moved by 0.00038 0.00000 -0.01500; energy -180530.760462
O1 -0.00053 0.00000 0.00629
O2 -0.00086 0.00000 -0.00094
O3 -0.00018 0.00000 -0.00088
Si1 -0.07141 0.00000 -0.12704
Si2 0.00032 0.00000 0.00168
Si3 0.00077 0.00000 -0.00058
Si4 -0.00027 0.00000 0.00030
Si5 -0.00006 0.00000 0.00048
Si6 -0.00191 0.00000 0.00012
Si7 -0.00028 0.00000 0.00061
Si8 0.00152 0.00000 -0.00348
Si9 -0.00103 0.00000 0.00038
Se1 -0.00847 0.00000 -0.01676
Se2 -0.00071 0.00000 -0.00081
Se3 -0.00162 0.00000 -0.00180
Se4 0.00295 0.00000 -0.00183
Se5 -0.00100 0.00000 0.00044
Se6 0.00045 0.00000 0.00030
Se7 -0.00092 0.00000 0.00144
Se8 -0.00054 0.00000 0.00070
Se9 0.07502 0.00000 0.14075
Se10 0.00018 0.00000 -0.00061
Se11 0.00021 0.00000 -0.00029
Se12 -0.00024 0.00000 -0.00025
Se13 0.00026 0.00000 -0.00053
Se14 0.00027 0.00000 -0.00050
Se15 0.00066 0.00000 -0.00126
Se16 -0.00004 0.00000 -0.00100
Se17 0.00000 0.00000 -0.00031
Se18 0.00058 0.00000 0.00060
Se19 0.00088 0.00000 -0.00037
Se20 -0.00090 0.00000 0.00152
Se21 -0.00218 0.00000 0.00154
Se22 -0.00066 0.00000 -0.00001
Se23 0.00069 0.00000 -0.00079
Se24 0.00140 0.00000 -0.00056
Se25 -0.00063 0.00000 -0.00110
Se26 0.00104 0.00000 -0.00298
Se27 0.00046 0.00000 -0.00015
Zr1 0.00215 0.00000 0.00043
Zr2 -0.00004 0.00000 -0.00210
Zr3 -0.00002 0.00000 0.00104
Zr4 -0.00055 0.00000 0.00161
Zr5 0.00671 0.00000 0.00335
Zr6 -0.00149 0.00000 0.00337

Se9 moved by -0.00038 0.00000 0.01500; energy -180530.760458
O1 -0.00131 0.00000 -0.00642
O2 0.00031 0.00000 -0.00018
O3 0.00024 0.00000 0.00009
Si1 0.07456 0.00000 0.12682
Si2 0.00058 0.00000 0.00003
Si3 0.00116 0.00000 0.00150
Si4 -0.00087 0.00000 -0.00034
Si5 0.00069 0.00000 -0.00054
Si6 0.00172 0.00000 -0.00176
Si7 -0.00027 0.00000 -0.00025
Si8 0.00190 0.00000 0.00259
Si9 -0.00031 0.00000 -0.00179
Se1 0.00926 0.00000 0.01787
Se2 -0.00096 0.00000 -0.00045
Se3 -0.00016 0.00000 0.00104
Se4 -0.00130 0.00000 0.00336
Se5 -0.00064 0.00000 -0.00068
Se6 0.00010 0.00000 -0.00112
Se7 0.00103 0.00000 0.00013
Se8 0.00072 0.00000 -0.00090
Se9 -0.07739 0.00000 -0.14144
Se10 0.00061 0.00000 -0.00014
Se11 -0.00004 0.00000 -0.00026
Se12 -0.00100 0.00000 0.00033
Se13 -0.00006 0.00000 0.00052
Se14 -0.00083 0.00000 0.00055
Se15 -0.00119 0.00000 0.00129
Se16 -0.00063 0.00000 0.00066
Se17 -0.00074 0.00000 0.00141
Se18 0.00059 0.00000 0.00074
Se19 0.00059 0.00000 0.00070
Se20 -0.00026 0.00000 -0.00034
Se21 -0.00001 0.00000 -0.00186
Se22 -0.00088 0.00000 -0.00121
Se23 0.00005 0.00000 0.00133
Se24 0.00110 0.00000 0.00149
Se25 -0.00011 0.00000 0.00222
Se26 -0.00010 0.00000 0.00271
Se27 0.00013 0.00000 0.00025
Zr1 -0.00172 0.00000 -0.00168
Zr2 -0.00088 0.00000 0.00280
Zr3 0.00078 0.00000 -0.00152
Zr4 0.00187 0.00000 -0.00120
Zr5 -0.00546 0.00000 -0.00436
Zr6 -0.00086 0.00000 -0.00198

Se10 moved by -0.01490 0.00177 0.00001; energy -180530.760647
O1 -0.00125 0.00000 -0.00032
O2 0.00075 -0.00048 0.01269
O3 -0.00005 0.00000 -0.00150
Si1 0.00068 0.00000 0.00035
Si2 0.00084 0.00001 -0.00226
Si3 0.00057 -0.00004 0.00130
Si4 -0.03128 0.00104 0.01787
Si5 -0.00051 0.00000 0.00119
Si6 0.00151 0.00000 -0.00210
Si7 -0.00055 0.00000 0.00130
Si8 0.00169 0.00000 0.00000
Si9 -0.00065 0.00000 -0.00039
Se1 0.00028 0.00000 -0.00016
Se2 -0.00084 -0.00004 0.00007
Se3 -0.01655 0.00008 0.00082
Se4 0.00016 0.00000 0.00149
Se5 0.00002 -0.00012 -0.00036
Se6 0.00040 -0.00001 -0.00062
Se7 -0.00077 0.00233 -0.00757
Se8 0.00419 0.00015 0.00331
Se9 0.00022 -0.00001 -0.00022
Se10 0.11384 -0.00404 0.00321
Se11 0.00035 0.00000 -0.00054
Se12 -0.00015 0.00000 -0.00021
Se13 0.00015 0.00000 -0.00024
Se14 -0.00100 0.00000 0.00076
Se15 -0.00108 0.00000 0.00040
Se16 -0.00162 0.00006 -0.00045
Se17 -0.00055 0.00001 0.00000
Se18 0.00377 0.00058 -0.01326
Se19 0.00081 0.00000 -0.00059
Se20 -0.00052 0.00000 0.00032
Se21 -0.00098 0.00000 -0.00042
Se22 -0.00069 0.00002 -0.00118
Se23 0.00036 0.00000 0.00007
Se24 0.00125 0.00000 0.00016
Se25 -0.00030 0.00000 0.00017
Se26 0.00051 0.00000 -0.00053
Se27 0.00040 0.00000 -0.00034
Zr1 -0.07285 0.00012 -0.01662
Zr2 -0.00313 0.00035 0.00206
Zr3 0.00040 0.00002 0.00128
Zr4 0.00267 0.00000 -0.00061
Zr5 0.00069 0.00000 0.00023
Zr6 -0.00120 0.00000 0.00146

Se10 moved by 0.01490 -0.00177 -0.00001; energy -180530.760650
O1 -0.00038 0.00000 0.00035
O2 -0.00141 0.00050 -0.01385
O3 0.00011 0.00000 0.00075
Si1 0.00017 0.00000 -0.00102
Si2 0.00025 0.00000 0.00400
Si3 0.00134 0.00004 -0.00041
Si4 0.02948 -0.00103 -0.01709
Si5 0.00114 0.00000 -0.00128
Si6 -0.00172 0.00000 0.00050
Si7 0.00001 0.00000 -0.00098
Si8 0.00163 0.00000 -0.00095
Si9 -0.00069 0.00000 -0.00103
Se1 0.00048 0.00000 0.00084
Se2 -0.00085 0.00004 -0.00135
Se3 0.01535 -0.00007 -0.00158
Se4 0.00145 0.00000 0.00010
Se5 -0.00162 0.00011 0.00013
Se6 0.00017 0.00001 -0.00017
Se7 0.00092 -0.00240 0.00915
Se8 -0.00391 -0.00016 -0.00345
Se9 -0.00034 0.00001 0.00019
Se10 -0.11470 0.00445 -0.00629
Se11 -0.00018 0.00000 0.00000
Se12 -0.00110 0.00000 0.00030
Se13 0.00006 0.00000 0.00023
Se14 0.00044 0.00000 -0.00071
Se15 0.00054 0.00000 -0.00035
Se16 0.00098 -0.00006 0.00015
Se17 -0.00019 -0.00001 0.00113
Se18 -0.00250 -0.00058 0.01457
Se19 0.00066 0.00000 0.00095
Se20 -0.00062 0.00000 0.00088
Se21 -0.00120 0.00000 0.00013
Se22 -0.00084 -0.00002 -0.00004
Se23 0.00037 0.00000 0.00048
Se24 0.00125 0.00000 0.00078
Se25 -0.00044 0.00000 0.00097
Se26 0.00043 0.00000 0.00027
Se27 0.00018 0.00000 0.00045
Zr1 0.07472 -0.00048 0.01687
Zr2 0.00210 -0.00035 -0.00140
Zr3 0.00037 -0.00001 -0.00180
Zr4 -0.00137 0.00000 0.00101
Zr5 0.00060 0.00000 -0.00131
Zr6 -0.00115 0.00000 -0.00010

Se10 moved by 0.00038 0.00000 -0.01500; energy -180530.759923
O1 -0.00065 0.00000 -0.00003
O2 0.02029 0.00000 -0.00913
O3 -0.00015 0.00000 -0.00256
Si1 0.00049 0.00000 -0.00016
Si2 -0.01419 0.00000 -0.00933
Si3 0.00011 0.00000 0.00252
Si4 0.00965 0.00000 -0.14673
Si5 -0.00088 0.00000 0.00231
Si6 0.00137 0.00000 -0.00174
Si7 -0.00093 0.00000 0.00251
Si8 0.00120 0.00000 -0.00001
Si9 -0.00060 0.00000 0.00054
Se1 0.00042 0.00000 0.00008
Se2 0.00080 0.00000 0.00180
Se3 0.00045 0.00000 0.00800
Se4 0.00026 0.00000 0.00117
Se5 -0.00006 0.00000 -0.00294
Se6 0.00025 0.00000 -0.00199
Se7 -0.00261 0.00000 -0.00841
Se8 0.00383 0.00000 -0.02138
Se9 0.00006 0.00000 -0.00024
Se10 0.00168 0.00000 0.21308
Se11 0.00054 0.00000 -0.00081
Se12 0.00021 0.00000 -0.00042
Se13 0.00012 0.00000 -0.00061
Se14 -0.00094 0.00000 0.00040
Se15 -0.00095 0.00000 0.00023
Se16 -0.00216 0.00000 -0.00161
Se17 -0.00042 0.00000 -0.00072
Se18 0.00017 0.00000 -0.01248
Se19 0.00101 0.00000 -0.00140
Se20 -0.00060 0.00000 0.00044
Se21 -0.00091 0.00000 -0.00056
Se22 -0.00068 0.00000 -0.00159
Se23 0.00032 0.00000 -0.00035
Se24 0.00125 0.00000 -0.00033
Se25 -0.00028 0.00000 -0.00005
Se26 0.00043 0.00000 -0.00084
Se27 0.00047 0.00000 -0.00081
Zr1 -0.01940 0.00000 -0.01297
Zr2 -0.00165 0.00000 0.00173
Zr3 0.00007 0.00000 0.00264
Zr4 0.00312 0.00000 -0.00004
Zr5 0.00058 0.00000 0.00046
Zr6 -0.00111 0.00000 0.00235

Se10 moved by -0.00038 0.00000 0.01500; energy -180530.759965
O1 -0.00094 0.00000 0.00007
O2 -0.02021 0.00000 0.00764
O3 0.00020 0.00000 0.00174
Si1 0.00034 0.00000 -0.00052
Si2 0.01484 0.00000 0.01081
Si3 0.00184 0.00000 -0.00156
Si4 -0.00991 0.00000 0.13635
Si5 0.00148 0.00000 -0.00233
Si6 -0.00154 0.00000 0.00011
Si7 0.00038 0.00000 -0.00211
Si8 0.00208 0.00000 -0.00092
Si9 -0.00073 0.00000 -0.00193
Se1 0.00034 0.00000 0.00060
Se2 -0.00244 0.00000 -0.00302
Se3 -0.00233 0.00000 -0.00863
Se4 0.00134 0.00000 0.00043
Se5 -0.00158 0.00000 0.00266
Se6 0.00029 0.00000 0.00112
Se7 0.00276 0.00000 0.01002
Se8 -0.00379 0.00000 0.02152
Se9 -0.00017 0.00000 0.00021
Se10 -0.00218 0.00000 -0.20304
Se11 -0.00036 0.00000 0.00025
Se12 -0.00144 0.00000 0.00050
Se13 0.00008 0.00000 0.00059
Se14 0.00036 0.00000 -0.00034
Se15 0.00040 0.00000 -0.00018
Se16 0.00149 0.00000 0.00126
Se17 -0.00033 0.00000 0.00181
Se18 0.00080 0.00000 0.01327
Se19 0.00046 0.00000 0.00171
Se20 -0.00054 0.00000 0.00074
Se21 -0.00126 0.00000 0.00025
Se22 -0.00087 0.00000 0.00035
Se23 0.00041 0.00000 0.00089
Se24 0.00125 0.00000 0.00125
Se25 -0.00045 0.00000 0.00117
Se26 0.00050 0.00000 0.00055
Se27 0.00012 0.00000 0.00089
Zr1 0.02006 0.00000 0.01169
Zr2 0.00083 0.00000 -0.00078
Zr3 0.00069 0.00000 -0.00308
Zr4 -0.00174 0.00000 0.00044
Zr5 0.00069 0.00000 -0.00151
Zr6 -0.00124 0.00000 -0.00094

Se11 moved by -0.01490 0.00177 0.00001; energy -180530.760008
O1 -0.00081 0.00000 0.00008
O2 0.00033 0.00000 -0.00068
O3 -0.00978 0.00099 -0.00888
Si1 0.00043 0.00000 -0.00065
Si2 0.00033 0.00000 0.00097
Si3 0.00030 0.00003 -0.00037
Si4 -0.00128 0.00000 -0.00034
Si5 -0.17617 0.01590 -0.01710
Si6 0.00047 0.00001 -0.00136
Si7 0.00244 0.00023 0.00249
Si8 0.00146 0.00000 -0.00042
Si9 -0.00057 0.00002 -0.00061
Se1 0.00040 0.00000 0.00049
Se2 -0.00074 0.00000 -0.00060
Se3 -0.00086 0.00000 -0.00021
Se4 0.00054 0.00000 0.00102
Se5 -0.00070 -0.00002 0.00085
Se6 0.00072 0.00000 0.00022
Se7 0.00011 0.00000 0.00127
Se8 0.00007 0.00000 0.00030
Se9 0.00001 0.00000 0.00011
Se10 0.00066 0.00000 0.00008
Se11 0.19910 -0.01827 0.01656
Se12 -0.01442 0.00066 0.00213
Se13 -0.00014 -0.00002 0.00002
Se14 -0.00087 0.00000 0.00056
Se15 -0.00078 0.00001 0.00057
Se16 -0.00224 0.00014 0.00145
Se17 -0.00123 -0.00009 0.00096
Se18 0.00058 0.00000 0.00071
Se19 0.00083 -0.00006 -0.00037
Se20 -0.00054 0.00000 0.00060
Se21 -0.00114 0.00000 -0.00013
Se22 -0.00008 -0.00010 -0.00085
Se23 -0.00006 -0.00001 0.00020
Se24 -0.00230 0.00032 0.00243
Se25 -0.00064 -0.00001 0.00075
Se26 0.00039 0.00001 0.00014
Se27 -0.00012 0.00006 -0.00086
Zr1 -0.00001 0.00000 -0.00125
Zr2 -0.00086 0.00000 -0.00071
Zr3 0.00499 0.00018 0.00194
Zr4 0.00207 0.00002 -0.00074
Zr5 0.00102 0.00000 -0.00080
Zr6 -0.00091 0.00000 0.00006

Se11 moved by 0.01490 -0.00177 -0.00001; energy -180530.760030
O1 -0.00081 0.00000 -0.00005
O2 -0.00086 0.00000 -0.00043
O3 0.00982 -0.00091 0.00799
Si1 0.00042 0.00000 -0.00002
Si2 0.00059 0.00000 0.00070
Si3 0.00162 -0.00003 0.00128
Si4 0.00013 0.00000 0.00032
Si5 0.17338 -0.01424 0.01627
Si6 -0.00067 -0.00001 -0.00025
Si7 -0.00306 -0.00022 -0.00219
Si8 0.00185 0.00000 -0.00053
Si9 -0.00075 -0.00002 -0.00079
Se1 0.00036 0.00000 0.00019
Se2 -0.00094 0.00000 -0.00066
Se3 -0.00089 0.00000 -0.00051
Se4 0.00108 0.00000 0.00057
Se5 -0.00093 0.00002 -0.00110
Se6 -0.00017 0.00001 -0.00105
Se7 -0.00002 0.00000 0.00027
Se8 0.00013 0.00000 -0.00051
Se9 -0.00013 0.00000 -0.00014
Se10 0.00013 0.00000 -0.00084
Se11 -0.19536 0.01648 -0.01638
Se12 0.01300 -0.00062 -0.00185
Se13 0.00035 0.00002 -0.00003
Se14 0.00030 0.00000 -0.00052
Se15 0.00024 -0.00001 -0.00053
Se16 0.00158 -0.00013 -0.00179
Se17 0.00050 0.00008 0.00014
Se18 0.00058 0.00000 0.00063
Se19 0.00066 0.00006 0.00071
Se20 -0.00060 0.00000 0.00059
Se21 -0.00104 0.00000 -0.00016
Se22 -0.00145 0.00010 -0.00033
Se23 0.00080 0.00001 0.00034
Se24 0.00488 -0.00033 -0.00155
Se25 -0.00009 0.00001 0.00038
Se26 0.00054 -0.00001 -0.00041
Se27 0.00070 -0.00006 0.00096
Zr1 0.00037 0.00000 0.00004
Zr2 -0.00007 0.00000 0.00142
Zr3 -0.00427 -0.00016 -0.00238
Zr4 -0.00074 -0.00001 0.00115
Zr5 0.00025 -0.00001 -0.00027
Zr6 -0.00142 0.00000 0.00132

Se11 moved by 0.00038 0.00000 -0.01500; energy -180530.761225
O1 -0.00112 0.00000 -0.00015
O2 -0.00070 0.00000 -0.00080
O3 -0.02903 0.00000 -0.01191
Si1 0.00065 0.00000 -0.00022
Si2 0.00073 0.00000 0.00122
Si3 0.00168 0.00000 0.00057
Si4 -0.00017 0.00000 0.00079
Si5 -0.00287 0.00000 -0.02333
Si6 -0.00042 0.00000 -0.00036
Si7 0.00971 0.00000 0.00244
Si8 0.00178 0.00000 -0.00035
Si9 -0.00066 0.00000 0.00084
Se1 0.00028 0.00000 0.00034
Se2 -0.00087 0.00000 -0.00073
Se3 -0.00084 0.00000 -0.00067
Se4 0.00098 0.00000 0.00061
Se5 -0.00076 0.00000 -0.00131
Se6 0.00004 0.00000 -0.00084
Se7 0.00002 0.00000 0.00013
Se8 0.00013 0.00000 -0.00060
Se9 -0.00013 0.00000 -0.00004
Se10 0.00011 0.00000 -0.00093
Se11 0.01101 0.00000 0.03766
Se12 0.01469 0.00000 0.00129
Se13 0.00037 0.00000 -0.00061
Se14 0.00002 0.00000 -0.00028
Se15 0.00002 0.00000 -0.00038
Se16 0.00020 0.00000 -0.00107
Se17 0.00079 0.00000 0.00031
Se18 0.00051 0.00000 0.00050
Se19 -0.00106 0.00000 0.00251
Se20 -0.00062 0.00000 0.00061
Se21 -0.00121 0.00000 -0.00008
Se22 -0.00145 0.00000 -0.00433
Se23 0.00001 0.00000 0.00007
Se24 0.00240 0.00000 -0.00002
Se25 -0.00059 0.00000 0.00085
Se26 0.00047 0.00000 0.00024
Se27 -0.00131 0.00000 -0.00035
Zr1 0.00030 0.00000 0.00024
Zr2 -0.00004 0.00000 0.00166
Zr3 -0.00318 0.00000 -0.00321
Zr4 -0.00011 0.00000 0.00102
Zr5 0.00109 0.00000 -0.00091
Zr6 -0.00086 0.00000 -0.00043

Se11 moved by -0.00038 0.00000 0.01500; energy -180530.761216
O1 -0.00050 0.00000 0.00018
O2 0.00019 0.00000 -0.00032
O3 0.02892 0.00000 0.01108
Si1 0.00020 0.00000 -0.00045
Si2 0.00019 0.00000 0.00047
Si3 0.00026 0.00000 0.00029
Si4 -0.00099 0.00000 -0.00081
Si5 0.00506 0.00000 0.02370
Si6 0.00022 0.00000 -0.00125
Si7 -0.01031 0.00000 -0.00211
Si8 0.00152 0.00000 -0.00060
Si9 -0.00071 0.00000 -0.00225
Se1 0.00048 0.00000 0.00033
Se2 -0.00080 0.00000 -0.00053
Se3 -0.00091 0.00000 -0.00006
Se4 0.00063 0.00000 0.00099
Se5 -0.00087 0.00000 0.00105
Se6 0.00050 0.00000 0.00001
Se7 0.00007 0.00000 0.00141
Se8 0.00007 0.00000 0.00038
Se9 0.00001 0.00000 0.00001
Se10 0.00068 0.00000 0.00017
Se11 -0.01211 0.00000 -0.03835
Se12 -0.01601 0.00000 -0.00118
Se13 -0.00015 0.00000 0.00061
Se14 -0.00059 0.00000 0.00033
Se15 -0.00055 0.00000 0.00043
Se16 -0.00085 0.00000 0.00073
Se17 -0.00153 0.00000 0.00081
Se18 0.00066 0.00000 0.00083
Se19 0.00253 0.00000 -0.00217
Se20 -0.00052 0.00000 0.00058
Se21 -0.00097 0.00000 -0.00021
Se22 -0.00009 0.00000 0.00296
Se23 0.00071 0.00000 0.00048
Se24 0.00015 0.00000 0.00092
Se25 -0.00014 0.00000 0.00027
Se26 0.00047 0.00000 -0.00053
Se27 0.00190 0.00000 0.00045
Zr1 0.00005 0.00000 -0.00144
Zr2 -0.00088 0.00000 -0.00094
Zr3 0.00390 0.00000 0.00270
Zr4 0.00143 0.00000 -0.00062
Zr5 0.00019 0.00000 -0.00016
Zr6 -0.00151 0.00000 0.00182

Se12 moved by -0.01490 0.00177 0.00001; energy -180530.760283
O1 -0.00058 0.00000 0.00050
O2 0.00044 0.00000 -0.00048
O3 0.01411 -0.00052 0.00770
Si1 0.00019 0.00000 -0.00129
Si2 0.00033 0.00000 0.00057
Si3 0.00040 0.00000 -0.00131
Si4 -0.00147 0.00000 -0.00065
Si5 -0.06901 0.00099 0.04966
Si6 0.00024 -0.00002 -0.00221
Si7 -0.01351 0.00001 -0.00072
Si8 0.00150 0.00000 -0.00098
Si9 0.00144 0.00000 0.00067
Se1 0.00054 0.00000 0.00084
Se2 -0.00073 0.00000 -0.00042
Se3 -0.00093 0.00000 0.00003
Se4 0.00043 0.00002 0.00150
Se5 -0.00068 0.00000 0.00104
Se6 0.00066 0.00000 0.00043
Se7 0.00008 0.00000 0.00162
Se8 0.00000 0.00000 0.00068
Se9 0.00012 0.00000 0.00037
Se10 0.00087 0.00000 0.00045
Se11 -0.01343 0.00063 0.01447
Se12 0.16413 -0.00449 -0.04947
Se13 -0.00054 0.00000 -0.00031
Se14 -0.00098 -0.00001 0.00076
Se15 -0.00057 -0.00007 0.00190
Se16 -0.00463 0.00035 0.01341
Se17 -0.00965 0.00216 0.00846
Se18 0.00079 -0.00002 0.00078
Se19 -0.00344 0.00007 -0.01259
Se20 -0.00059 0.00000 0.00076
Se21 -0.00115 0.00000 0.00011
Se22 -0.00025 0.00000 -0.00063
Se23 -0.00065 0.00000 0.00013
Se24 -0.00086 0.00004 0.00088
Se25 -0.00096 0.00001 0.00086
Se26 0.00011 0.00000 0.00072
Se27 0.00233 -0.00005 -0.00035
Zr1 -0.00005 0.00000 -0.00189
Zr2 -0.00075 0.00000 -0.00126
Zr3 -0.06445 0.00063 -0.03023
Zr4 -0.00034 0.00029 -0.00238
Zr5 0.00094 -0.00001 -0.00111
Zr6 0.00053 -0.00001 -0.00100

Se12 moved by 0.01490 -0.00177 -0.00001; energy -180530.760271
O1 -0.00104 0.00000 -0.00046
O2 -0.00097 0.00000 -0.00063
O3 -0.01408 0.00052 -0.00833
Si1 0.00066 0.00000 0.00062
Si2 0.00060 0.00000 0.00112
Si3 0.00154 0.00000 0.00222
Si4 0.00032 0.00000 0.00064
Si5 0.07146 -0.00089 -0.05303
Si6 -0.00043 0.00002 0.00060
Si7 0.01286 -0.00001 0.00104
Si8 0.00180 0.00000 0.00003
Si9 -0.00278 0.00000 -0.00208
Se1 0.00022 0.00000 -0.00017
Se2 -0.00094 0.00000 -0.00084
Se3 -0.00083 0.00000 -0.00076
Se4 0.00119 -0.00001 0.00010
Se5 -0.00095 0.00000 -0.00129
Se6 -0.00011 0.00000 -0.00126
Se7 0.00001 0.00000 -0.00008
Se8 0.00019 0.00000 -0.00090
Se9 -0.00024 0.00000 -0.00040
Se10 -0.00008 0.00000 -0.00122
Se11 0.01398 -0.00065 -0.01533
Se12 -0.16421 0.00391 0.05390
Se13 0.00074 0.00000 0.00030
Se14 0.00040 0.00001 -0.00071
Se15 0.00003 0.00007 -0.00186
Se16 0.00399 -0.00034 -0.01363
Se17 0.00867 -0.00210 -0.00726
Se18 0.00037 0.00001 0.00055
Se19 0.00483 -0.00007 0.01271
Se20 -0.00055 0.00000 0.00044
Se21 -0.00103 0.00000 -0.00041
Se22 -0.00129 0.00000 -0.00057
Se23 0.00138 0.00000 0.00041
Se24 0.00334 -0.00004 0.00005
Se25 0.00022 0.00000 0.00027
Se26 0.00082 0.00000 -0.00099
Se27 -0.00173 0.00004 0.00045
Zr1 0.00040 0.00000 0.00068
Zr2 -0.00018 0.00000 0.00197
Zr3 0.06235 -0.00023 0.02888
Zr4 0.00161 -0.00026 0.00281
Zr5 0.00033 0.00000 0.00004
Zr6 -0.00287 0.00000 0.00238

Se12 moved by 0.00038 0.00000 -0.01500; energy -180530.760242
O1 -0.00110 0.00000 -0.00046
O2 -0.00029 0.00000 -0.00071
O3 -0.00048 0.00000 -0.02298
Si1 0.00062 0.00000 0.00045
Si2 0.00037 0.00000 0.00129
Si3 0.00102 0.00000 0.00141
Si4 -0.00021 0.00000 0.00040
Si5 0.06465 0.00000 -0.10573
Si6 -0.00041 0.00000 0.00015
Si7 0.01221 0.00000 0.00346
Si8 0.00165 0.00000 0.00021
Si9 -0.00097 0.00000 -0.00171
Se1 0.00023 0.00000 -0.00013
Se2 -0.00082 0.00000 -0.00086
Se3 -0.00079 0.00000 -0.00070
Se4 0.00094 0.00000 0.00056
Se5 -0.00080 0.00000 -0.00060
Se6 0.00024 0.00000 -0.00079
Se7 0.00006 0.00000 0.00022
Se8 0.00019 0.00000 -0.00061
Se9 -0.00018 0.00000 -0.00032
Se10 0.00013 0.00000 -0.00088
Se11 0.00250 0.00000 0.00058
Se12 -0.05930 0.00000 0.16735
Se13 0.00030 0.00000 0.00037
Se14 0.00029 0.00000 -0.00081
Se15 0.00089 0.00000 -0.00143
Se16 0.01345 0.00000 -0.01520
Se17 0.00203 0.00000 0.00026
Se18 0.00035 0.00000 -0.00021
Se19 -0.01228 0.00000 -0.00378
Se20 -0.00053 0.00000 0.00042
Se21 -0.00099 0.00000 -0.00037
Se22 -0.00096 0.00000 -0.00092
Se23 0.00056 0.00000 0.00063
Se24 0.00156 0.00000 0.00061
Se25 -0.00042 0.00000 0.00034
Se26 0.00045 0.00000 -0.00016
Se27 -0.00153 0.00000 0.00018
Zr1 0.00022 0.00000 0.00028
Zr2 -0.00047 0.00000 0.00130
Zr3 -0.02249 0.00000 -0.02069
Zr4 0.00061 0.00000 -0.00089
Zr5 0.00079 0.00000 -0.00006
Zr6 -0.00130 0.00000 0.00054

Se12 moved by -0.00038 0.00000 0.01500; energy -180530.760264
O1 -0.00052 0.00000 0.00049
O2 -0.00026 0.00000 -0.00040
O3 0.00050 0.00000 0.02139
Si1 0.00023 0.00000 -0.00112
Si2 0.00057 0.00000 0.00039
Si3 0.00092 0.00000 -0.00047
Si4 -0.00093 0.00000 -0.00040
Si5 -0.05923 0.00000 0.10159
Si6 0.00020 0.00000 -0.00175
Si7 -0.01245 0.00000 -0.00312
Si8 0.00166 0.00000 -0.00115
Si9 -0.00038 0.00000 0.00028
Se1 0.00052 0.00000 0.00080
Se2 -0.00086 0.00000 -0.00041
Se3 -0.00097 0.00000 -0.00004
Se4 0.00067 0.00000 0.00103
Se5 -0.00083 0.00000 0.00034
Se6 0.00031 0.00000 -0.00004
Se7 0.00003 0.00000 0.00131
Se8 0.00001 0.00000 0.00038
Se9 0.00006 0.00000 0.00029
Se10 0.00066 0.00000 0.00010
Se11 -0.00221 0.00000 -0.00123
Se12 0.05305 0.00000 -0.16327
Se13 -0.00009 0.00000 -0.00038
Se14 -0.00086 0.00000 0.00085
Se15 -0.00144 0.00000 0.00147
Se16 -0.01442 0.00000 0.01514
Se17 -0.00268 0.00000 0.00078
Se18 0.00083 0.00000 0.00159
Se19 0.01346 0.00000 0.00412
Se20 -0.00061 0.00000 0.00077
Se21 -0.00119 0.00000 0.00008
Se22 -0.00058 0.00000 -0.00030
Se23 0.00018 0.00000 -0.00009
Se24 0.00096 0.00000 0.00033
Se25 -0.00032 0.00000 0.00078
Se26 0.00050 0.00000 -0.00012
Se27 0.00207 0.00000 -0.00007
Zr1 0.00013 0.00000 -0.00148
Zr2 -0.00046 0.00000 -0.00057
Zr3 0.02374 0.00000 0.02085
Zr4 0.00063 0.00000 0.00142
Zr5 0.00049 0.00000 -0.00100
Zr6 -0.00106 0.00000 0.00085

Se13 moved by -0.01490 0.00177 0.00001; energy -180530.761255
O1 -0.00073 0.00000 0.00017
O2 -0.00005 0.00000 -0.00060
O3 -0.00127 -0.00001 -0.00112
Si1 0.00052 0.00001 -0.00074
Si2 0.00003 -0.00001 0.00101
Si3 0.00093 -0.00001 0.00123
Si4 -0.00079 0.00000 -0.00005
Si5 0.00144 0.00001 -0.00028
Si6 0.00011 0.00003 -0.00177
Si7 0.00061 0.00000 0.00016
Si8 0.00160 0.00000 -0.00090
Si9 -0.02856 0.01390 0.02366
Se1 0.00052 0.00000 0.00087
Se2 -0.00039 0.00005 -0.00084
Se3 -0.00076 0.00001 -0.00049
Se4 0.00075 0.00000 0.00101
Se5 -0.00084 0.00000 -0.00031
Se6 0.00020 0.00001 -0.00074
Se7 0.00008 0.00000 0.00065
Se8 0.00011 0.00000 -0.00020
Se9 -0.00005 0.00001 0.00015
Se10 0.00044 0.00000 -0.00036
Se11 -0.00017 -0.00002 -0.00002
Se12 -0.00126 0.00000 0.00022
Se13 0.03155 -0.01537 -0.02596
Se14 0.00013 0.00000 0.00029
Se15 -0.00046 0.00009 -0.00015
Se16 -0.00011 0.00000 -0.00060
Se17 -0.00277 -0.00002 0.00044
Se18 0.00064 0.00000 0.00068
Se19 0.00080 0.00000 0.00028
Se20 -0.00063 0.00000 0.00077
Se21 -0.00116 0.00000 0.00017
Se22 -0.00071 0.00003 -0.00102
Se23 0.00230 0.00029 0.01398
Se24 0.00658 0.00078 -0.01068
Se25 0.00052 0.00010 0.00252
Se26 0.00221 -0.00029 -0.00080
Se27 0.00018 0.00000 0.00004
Zr1 0.00003 0.00000 -0.00055
Zr2 -0.00046 0.00000 0.00063
Zr3 0.00103 -0.00001 -0.00007
Zr4 -0.00027 -0.00002 0.00140
Zr5 -0.00046 0.00002 -0.00158
Zr6 -0.01140 0.00043 -0.00048

Se13 moved by 0.01490 -0.00177 -0.00001; energy -180530.761260
O1 -0.00089 0.00000 -0.00014
O2 -0.00050 0.00000 -0.00051
O3 0.00132 0.00000 0.00034
Si1 0.00033 -0.00001 0.00005
Si2 0.00092 0.00001 0.00066
Si3 0.00101 0.00001 -0.00033
Si4 -0.00036 0.00000 0.00002
Si5 -0.00082 -0.00001 0.00021
Si6 -0.00031 -0.00003 0.00017
Si7 -0.00116 0.00000 0.00019
Si8 0.00171 0.00000 -0.00006
Si9 0.02654 -0.01414 -0.02386
Se1 0.00024 0.00000 -0.00019
Se2 -0.00129 -0.00005 -0.00043
Se3 -0.00100 -0.00001 -0.00022
Se4 0.00086 0.00000 0.00058
Se5 -0.00079 0.00000 0.00007
Se6 0.00035 0.00000 -0.00008
Se7 0.00000 0.00000 0.00090
Se8 0.00008 0.00000 -0.00001
Se9 -0.00007 0.00000 -0.00017
Se10 0.00035 0.00000 -0.00040
Se11 0.00033 0.00002 -0.00053
Se12 0.00002 0.00000 -0.00014
Se13 -0.03081 0.01562 0.02492
Se14 -0.00071 0.00000 -0.00024
Se15 -0.00007 -0.00009 0.00020
Se16 -0.00057 -0.00001 0.00027
Se17 0.00211 0.00003 0.00068
Se18 0.00052 0.00000 0.00066
Se19 0.00067 0.00000 0.00006
Se20 -0.00051 0.00000 0.00043
Se21 -0.00102 0.00000 -0.00045
Se22 -0.00083 -0.00003 -0.00020
Se23 -0.00153 -0.00031 -0.01360
Se24 -0.00406 -0.00076 0.01158
Se25 -0.00125 -0.00010 -0.00138
Se26 -0.00128 0.00030 0.00054
Se27 0.00041 0.00000 0.00006
Zr1 0.00033 0.00000 -0.00067
Zr2 -0.00047 0.00000 0.00006
Zr3 -0.00025 0.00001 -0.00041
Zr4 0.00161 0.00003 -0.00100
Zr5 0.00174 -0.00003 0.00049
Zr6 0.00907 -0.00045 0.00186

Se13 moved by 0.00038 0.00000 -0.01500; energy -180530.760065
O1 -0.00104 0.00000 -0.00063
O2 0.00006 0.00000 -0.00129
O3 0.00126 0.00000 0.00121
Si1 0.00053 0.00000 0.00108
Si2 0.00001 0.00000 0.00233
Si3 0.00096 0.00000 0.00143
Si4 -0.00077 0.00000 0.00115
Si5 -0.00036 0.00000 -0.00097
Si6 -0.00071 0.00000 0.00039
Si7 -0.00042 0.00000 -0.00105
Si8 0.00172 0.00000 0.00060
Si9 0.02432 0.00000 -0.17262
Se1 0.00006 0.00000 -0.00056
Se2 -0.00068 0.00000 -0.00104
Se3 -0.00052 0.00000 -0.00120
Se4 0.00097 0.00000 0.00050
Se5 -0.00082 0.00000 -0.00047
Se6 0.00007 0.00000 -0.00091
Se7 0.00012 0.00000 0.00003
Se8 0.00029 0.00000 -0.00071
Se9 -0.00016 0.00000 -0.00054
Se10 0.00016 0.00000 -0.00098
Se11 0.00012 0.00000 -0.00089
Se12 -0.00091 0.00000 0.00040
Se13 -0.02670 0.00000 0.19182
Se14 -0.00086 0.00000 -0.00050
Se15 -0.00004 0.00000 -0.00092
Se16 -0.00059 0.00000 0.00004
Se17 -0.00101 0.00000 0.00142
Se18 0.00058 0.00000 0.00035
Se19 0.00057 0.00000 0.00104
Se20 -0.00043 0.00000 0.00018
Se21 -0.00078 0.00000 -0.00096
Se22 -0.00067 0.00000 -0.00140
Se23 0.00283 0.00000 -0.00540
Se24 0.00072 0.00000 -0.00950
Se25 -0.00025 0.00000 -0.00136
Se26 0.00120 0.00000 -0.00066
Se27 0.00016 0.00000 0.00054
Zr1 0.00000 0.00000 0.00068
Zr2 -0.00061 0.00000 0.00129
Zr3 0.00090 0.00000 -0.00215
Zr4 0.00156 0.00000 0.00005
Zr5 0.00064 0.00000 0.00130
Zr6 -0.00153 0.00000 -0.00109

Se13 moved by -0.00038 0.00000 0.01500; energy -180530.760083
O1 -0.00059 0.00000 0.00068
O2 -0.00059 0.00000 0.00020
O3 -0.00120 0.00000 -0.00199
Si1 0.00032 0.00000 -0.00178
Si2 0.00092 0.00000 -0.00068
Si3 0.00098 0.00000 -0.00051
Si4 -0.00039 0.00000 -0.00119
Si5 0.00098 0.00000 0.00091
Si6 0.00052 0.00000 -0.00202
Si7 -0.00013 0.00000 0.00141
Si8 0.00159 0.00000 -0.00157
Si9 -0.02471 0.00000 0.16780
Se1 0.00069 0.00000 0.00126
Se2 -0.00101 0.00000 -0.00021
Se3 -0.00124 0.00000 0.00049
Se4 0.00064 0.00000 0.00110
Se5 -0.00081 0.00000 0.00023
Se6 0.00048 0.00000 0.00009
Se7 -0.00003 0.00000 0.00152
Se8 -0.00009 0.00000 0.00051
Se9 0.00005 0.00000 0.00052
Se10 0.00064 0.00000 0.00023
Se11 0.00005 0.00000 0.00034
Se12 -0.00032 0.00000 -0.00032
Se13 0.02595 0.00000 -0.18814
Se14 0.00030 0.00000 0.00056
Se15 -0.00050 0.00000 0.00098
Se16 -0.00007 0.00000 -0.00038
Se17 0.00024 0.00000 -0.00032
Se18 0.00059 0.00000 0.00100
Se19 0.00090 0.00000 -0.00070
Se20 -0.00072 0.00000 0.00102
Se21 -0.00141 0.00000 0.00068
Se22 -0.00087 0.00000 0.00017
Se23 -0.00193 0.00000 0.00586
Se24 0.00164 0.00000 0.01018
Se25 -0.00049 0.00000 0.00250
Se26 -0.00030 0.00000 0.00045
Se27 0.00042 0.00000 -0.00044
Zr1 0.00035 0.00000 -0.00192
Zr2 -0.00032 0.00000 -0.00060
Zr3 -0.00014 0.00000 0.00168
Zr4 -0.00025 0.00000 0.00037
Zr5 0.00067 0.00000 -0.00240
Zr6 -0.00081 0.00000 0.00241

Se14 moved by -0.01490 0.00177 0.00001; energy -180530.759973
O1 0.00043 0.00000 0.00068
O2 -0.00424 0.00000 -0.00081
O3 -0.00022 -0.00001 0.00063
Si1 -0.00073 0.00000 -0.00186
Si2 0.00345 0.00000 0.00069
Si3 0.00105 0.00000 0.00007
Si4 0.00166 0.00000 0.00187
Si5 0.00158 0.00001 -0.00111
Si6 -0.15641 0.00137 -0.00904
Si7 0.00035 0.00001 -0.00108
Si8 0.00086 0.00000 -0.00093
Si9 -0.00117 0.00000 0.00063
Se1 0.00077 0.00000 0.00129
Se2 -0.00124 0.00002 -0.00044
Se3 -0.00210 -0.00002 0.00046
Se4 -0.01011 0.00085 0.00180
Se5 -0.00089 0.00000 0.00009
Se6 0.00020 0.00000 -0.00017
Se7 -0.00015 0.00000 0.00114
Se8 -0.00013 0.00000 0.00015
Se9 0.00048 0.00001 0.00055
Se10 -0.00032 0.00000 -0.00105
Se11 -0.00051 0.00000 0.00002
Se12 -0.00132 -0.00001 0.00060
Se13 0.00053 0.00000 -0.00057
Se14 0.20688 -0.00611 0.03304
Se15 -0.01154 -0.00056 -0.02035
Se16 -0.00088 -0.00004 0.01536
Se17 0.00036 -0.00028 0.00294
Se18 -0.00138 0.00002 0.00006
Se19 -0.00008 0.00001 0.00139
Se20 -0.00040 0.00000 0.00071
Se21 -0.00098 0.00000 -0.00004
Se22 -0.00074 0.00000 -0.00049
Se23 0.00038 0.00000 0.00008
Se24 0.00131 0.00000 0.00007
Se25 -0.00034 0.00000 0.00082
Se26 0.00051 0.00000 0.00013
Se27 0.00007 0.00000 0.00060
Zr1 0.00167 0.00000 -0.00132
Zr2 -0.00025 0.00000 -0.00027
Zr3 -0.00093 -0.00002 -0.00259
Zr4 -0.02440 0.00474 -0.02285
Zr5 0.00020 0.00000 -0.00134
Zr6 -0.00127 0.00000 0.00046

Se14 moved by 0.01490 -0.00177 -0.00001; energy -180530.760019
O1 -0.00205 0.00000 -0.00064
O2 0.00374 0.00000 -0.00030
O3 0.00027 0.00000 -0.00139
Si1 0.00158 0.00000 0.00117
Si2 -0.00253 0.00000 0.00100
Si3 0.00088 0.00000 0.00084
Si4 -0.00280 0.00000 -0.00190
Si5 -0.00094 -0.00001 0.00103
Si6 0.14548 -0.00157 0.00689
Si7 -0.00089 -0.00001 0.00142
Si8 0.00245 0.00000 -0.00003
Si9 -0.00017 0.00000 -0.00204
Se1 -0.00001 0.00000 -0.00061
Se2 -0.00044 -0.00002 -0.00082
Se3 0.00035 0.00001 -0.00119
Se4 0.01145 -0.00083 -0.00014
Se5 -0.00074 0.00000 -0.00033
Se6 0.00034 0.00000 -0.00065
Se7 0.00024 0.00000 0.00040
Se8 0.00032 0.00000 -0.00036
Se9 -0.00060 -0.00001 -0.00057
Se10 0.00111 0.00000 0.00028
Se11 0.00067 0.00000 -0.00056
Se12 0.00006 0.00001 -0.00050
Se13 -0.00032 0.00000 0.00056
Se14 -0.19645 0.00625 -0.03244
Se15 0.01076 0.00053 0.01996
Se16 0.00010 0.00006 -0.01576
Se17 -0.00110 0.00028 -0.00172
Se18 0.00262 -0.00002 0.00128
Se19 0.00155 -0.00001 -0.00104
Se20 -0.00074 0.00000 0.00049
Se21 -0.00120 0.00000 -0.00025
Se22 -0.00079 0.00000 -0.00073
Se23 0.00035 0.00000 0.00047
Se24 0.00119 0.00000 0.00086
Se25 -0.00040 0.00000 0.00032
Se26 0.00043 0.00000 -0.00039
Se27 0.00052 -0.00001 -0.00050
Zr1 -0.00132 0.00000 0.00011
Zr2 -0.00068 0.00000 0.00097
Zr3 0.00172 0.00002 0.00204
Zr4 0.02597 -0.00470 0.02363
Zr5 0.00109 0.00000 0.00025
Zr6 -0.00108 0.00000 0.00091

Se14 moved by 0.00038 0.00000 -0.01500; energy -180530.760654
O1 -0.00130 0.00000 -0.00109
O2 0.00117 0.00000 -0.00050
O3 -0.00009 0.00000 -0.00173
Si1 0.00059 0.00000 0.00163
Si2 -0.00126 0.00000 0.00077
Si3 0.00098 0.00000 0.00119
Si4 -0.00141 0.00000 -0.00023
Si5 -0.00061 0.00000 0.00113
Si6 -0.01989 0.00000 -0.02273
Si7 -0.00044 0.00000 0.00144
Si8 0.00186 0.00000 0.00108
Si9 -0.00084 0.00000 0.00002
Se1 0.00009 0.00000 -0.00082
Se2 0.00006 0.00000 -0.00070
Se3 -0.00022 0.00000 -0.00087
Se4 0.01351 0.00000 0.00615
Se5 -0.00082 0.00000 -0.00049
Se6 0.00028 0.00000 -0.00083
Se7 0.00013 0.00000 0.00035
Se8 0.00025 0.00000 -0.00049
Se9 -0.00040 0.00000 -0.00057
Se10 0.00116 0.00000 0.00004
Se11 0.00064 0.00000 -0.00057
Se12 0.00013 0.00000 -0.00077
Se13 0.00036 0.00000 -0.00052
Se14 0.02751 0.00000 0.11440
Se15 -0.01757 0.00000 -0.00783
Se16 0.01127 0.00000 -0.01333
Se17 -0.00097 0.00000 -0.00279
Se18 0.00124 0.00000 0.00015
Se19 0.00087 0.00000 -0.00054
Se20 -0.00046 0.00000 0.00025
Se21 -0.00082 0.00000 -0.00070
Se22 -0.00082 0.00000 -0.00090
Se23 0.00044 0.00000 -0.00007
Se24 0.00129 0.00000 -0.00016
Se25 -0.00017 0.00000 -0.00017
Se26 0.00067 0.00000 -0.00085
Se27 0.00044 0.00000 -0.00039
Zr1 -0.00070 0.00000 0.00025
Zr2 -0.00050 0.00000 0.00134
Zr3 0.00038 0.00000 0.00237
Zr4 -0.01523 0.00000 -0.07471
Zr5 0.00062 0.00000 0.00087
Zr6 -0.00142 0.00000 0.00196

Se14 moved by -0.00038 0.00000 0.01500; energy -180530.760669
O1 -0.00032 0.00000 0.00113
O2 -0.00164 0.00000 -0.00059
O3 0.00014 0.00000 0.00096
Si1 0.00026 0.00000 -0.00232
Si2 0.00215 0.00000 0.00091
Si3 0.00096 0.00000 -0.00029
Si4 0.00019 0.00000 0.00014
Si5 0.00124 0.00000 -0.00121
Si6 0.02051 0.00000 0.02163
Si7 -0.00009 0.00000 -0.00111
Si8 0.00145 0.00000 -0.00205
Si9 -0.00049 0.00000 -0.00144
Se1 0.00067 0.00000 0.00151
Se2 -0.00173 0.00000 -0.00057
Se3 -0.00153 0.00000 0.00014
Se4 -0.01202 0.00000 -0.00462
Se5 -0.00081 0.00000 0.00025
Se6 0.00027 0.00000 0.00002
Se7 -0.00004 0.00000 0.00121
Se8 -0.00006 0.00000 0.00029
Se9 0.00028 0.00000 0.00054
Se10 -0.00035 0.00000 -0.00078
Se11 -0.00047 0.00000 0.00003
Se12 -0.00139 0.00000 0.00088
Se13 -0.00015 0.00000 0.00051
Se14 -0.02823 0.00000 -0.11152
Se15 0.01684 0.00000 0.00777
Se16 -0.01157 0.00000 0.01288
Se17 0.00023 0.00000 0.00393
Se18 -0.00001 0.00000 0.00123
Se19 0.00058 0.00000 0.00091
Se20 -0.00068 0.00000 0.00094
Se21 -0.00136 0.00000 0.00042
Se22 -0.00072 0.00000 -0.00032
Se23 0.00030 0.00000 0.00062
Se24 0.00121 0.00000 0.00109
Se25 -0.00057 0.00000 0.00131
Se26 0.00026 0.00000 0.00059
Se27 0.00015 0.00000 0.00050
Zr1 0.00103 0.00000 -0.00148
Zr2 -0.00043 0.00000 -0.00066
Zr3 0.00038 0.00000 -0.00291
Zr4 0.01581 0.00000 0.07208
Zr5 0.00066 0.00000 -0.00195
Zr6 -0.00093 0.00000 -0.00059

Se15 moved by -0.01490 0.00177 0.00001; energy -180530.760605
O1 0.00040 0.00000 0.00084
O2 -0.00497 -0.00002 -0.00016
O3 0.00051 0.00000 0.00107
Si1 -0.00071 -0.00001 -0.00224
Si2 0.00216 0.00002 -0.00038
Si3 0.00097 0.00000 0.00007
Si4 0.00231 0.00000 0.00067
Si5 0.00115 -0.00001 -0.00122
Si6 -0.02737 0.00151 -0.02683
Si7 -0.00076 -0.00001 -0.00088
Si8 0.00073 0.00000 -0.00111
Si9 -0.00064 -0.00002 -0.00145
Se1 0.00080 0.00001 0.00149
Se2 -0.00427 -0.00007 0.00193
Se3 -0.00124 -0.00001 0.00037
Se4 0.00597 0.00029 0.01131
Se5 -0.00083 0.00000 0.00005
Se6 0.00027 0.00000 -0.00022
Se7 -0.00025 0.00000 0.00100
Se8 -0.00007 0.00000 0.00001
Se9 0.00051 0.00005 0.00092
Se10 -0.00041 0.00000 -0.00107
Se11 -0.00043 0.00001 0.00000
Se12 -0.00092 -0.00007 0.00120
Se13 -0.00009 0.00009 0.00021
Se14 -0.01133 -0.00054 -0.01717
Se15 0.11995 -0.00372 0.04552
Se16 -0.01018 0.00225 0.00835
Se17 0.00261 0.00012 0.00753
Se18 0.00040 -0.00003 0.00067
Se19 0.00109 -0.00001 0.00066
Se20 -0.00039 0.00000 0.00072
Se21 -0.00101 0.00000 0.00005
Se22 -0.00074 0.00000 -0.00048
Se23 0.00033 0.00000 0.00062
Se24 0.00115 0.00001 0.00066
Se25 -0.00044 0.00000 0.00106
Se26 0.00033 0.00000 0.00039
Se27 0.00034 -0.00001 0.00024
Zr1 0.00161 -0.00001 -0.00091
Zr2 -0.00032 0.00000 -0.00005
Zr3 -0.00252 0.00021 -0.00391
Zr4 -0.07296 -0.00007 -0.02781
Zr5 0.00034 0.00000 -0.00159
Zr6 -0.00106 0.00000 -0.00013

Se15 moved by 0.01490 -0.00177 -0.00001; energy -180530.760582
O1 -0.00203 0.00000 -0.00082
O2 0.00441 0.00001 -0.00094
O3 -0.00046 0.00000 -0.00185
Si1 0.00157 0.00001 0.00158
Si2 -0.00127 -0.00002 0.00206
Si3 0.00096 0.00000 0.00085
Si4 -0.00346 0.00000 -0.00069
Si5 -0.00052 0.00001 0.00115
Si6 0.02682 -0.00148 0.02452
Si7 0.00022 0.00001 0.00123
Si8 0.00258 0.00000 0.00016
Si9 -0.00070 0.00002 0.00005
Se1 -0.00004 0.00000 -0.00083
Se2 0.00247 0.00006 -0.00312
Se3 -0.00051 0.00001 -0.00109
Se4 -0.00431 -0.00029 -0.00972
Se5 -0.00080 0.00000 -0.00029
Se6 0.00028 0.00000 -0.00060
Se7 0.00034 0.00000 0.00054
Se8 0.00027 0.00000 -0.00022
Se9 -0.00063 -0.00004 -0.00096
Se10 0.00121 0.00000 0.00031
Se11 0.00060 -0.00001 -0.00054
Se12 -0.00032 0.00007 -0.00110
Se13 0.00030 -0.00009 -0.00024
Se14 0.01096 0.00055 0.01758
Se15 -0.12347 0.00416 -0.04570
Se16 0.00979 -0.00230 -0.00877
Se17 -0.00342 -0.00012 -0.00637
Se18 0.00075 0.00003 0.00067
Se19 0.00037 0.00001 -0.00031
Se20 -0.00075 0.00000 0.00047
Se21 -0.00117 0.00000 -0.00035
Se22 -0.00080 0.00000 -0.00074
Se23 0.00040 0.00000 -0.00008
Se24 0.00136 -0.00001 0.00026
Se25 -0.00030 0.00000 0.00007
Se26 0.00061 0.00000 -0.00067
Se27 0.00025 0.00000 -0.00014
Zr1 -0.00126 0.00001 -0.00031
Zr2 -0.00061 0.00000 0.00075
Zr3 0.00334 -0.00022 0.00342
Zr4 0.07731 -0.00036 0.02876
Zr5 0.00094 0.00000 0.00052
Zr6 -0.00129 0.00000 0.00152

Se15 moved by 0.00038 0.00000 -0.01500; energy -180530.760010
O1 -0.00187 0.00000 -0.00123
O2 0.00058 0.00000 -0.00043
O3 0.00007 0.00000 -0.00130
Si1 0.00147 0.00000 0.00220
Si2 -0.00005 0.00000 0.00048
Si3 0.00093 0.00000 0.00123
Si4 -0.00096 0.00000 -0.00020
Si5 -0.00053 0.00000 0.00158
Si6 -0.01310 0.00000 -0.14486
Si7 -0.00121 0.00000 0.00115
Si8 0.00218 0.00000 0.00095
Si9 -0.00117 0.00000 -0.00051
Se1 -0.00012 0.00000 -0.00121
Se2 0.00101 0.00000 -0.00110
Se3 -0.00078 0.00000 -0.00053
Se4 0.00018 0.00000 -0.00812
Se5 -0.00082 0.00000 -0.00052
Se6 0.00033 0.00000 -0.00088
Se7 0.00015 0.00000 0.00040
Se8 0.00018 0.00000 -0.00055
Se9 -0.00071 0.00000 -0.00133
Se10 0.00079 0.00000 -0.00015
Se11 0.00065 0.00000 -0.00067
Se12 0.00128 0.00000 -0.00138
Se13 -0.00008 0.00000 -0.00098
Se14 -0.02006 0.00000 -0.00778
Se15 0.04210 0.00000 0.19846
Se16 0.00309 0.00000 -0.00098
Se17 0.01041 0.00000 -0.01173
Se18 0.00025 0.00000 0.00038
Se19 0.00175 0.00000 -0.00089
Se20 -0.00054 0.00000 0.00023
Se21 -0.00091 0.00000 -0.00067
Se22 -0.00081 0.00000 -0.00089
Se23 0.00059 0.00000 0.00009
Se24 0.00132 0.00000 -0.00021
Se25 -0.00020 0.00000 -0.00022
Se26 0.00069 0.00000 -0.00091
Se27 0.00066 0.00000 -0.00058
Zr1 -0.00038 0.00000 0.00016
Zr2 -0.00050 0.00000 0.00143
Zr3 -0.00149 0.00000 -0.00045
Zr4 -0.02372 0.00000 -0.02049
Zr5 0.00086 0.00000 0.00108
Zr6 -0.00151 0.00000 0.00194

Se15 moved by -0.00038 0.00000 0.01500; energy -180530.759959
O1 0.00026 0.00000 0.00127
O2 -0.00114 0.00000 -0.00068
O3 -0.00002 0.00000 0.00054
Si1 -0.00063 0.00000 -0.00290
Si2 0.00099 0.00000 0.00118
Si3 0.00101 0.00000 -0.00032
Si4 -0.00017 0.00000 0.00018
Si5 0.00118 0.00000 -0.00167
Si6 0.01393 0.00000 0.15386
Si7 0.00067 0.00000 -0.00082
Si8 0.00112 0.00000 -0.00192
Si9 -0.00019 0.00000 -0.00091
Se1 0.00089 0.00000 0.00191
Se2 -0.00271 0.00000 -0.00014
Se3 -0.00098 0.00000 -0.00018
Se4 0.00140 0.00000 0.01004
Se5 -0.00081 0.00000 0.00028
Se6 0.00022 0.00000 0.00007
Se7 -0.00006 0.00000 0.00114
Se8 0.00001 0.00000 0.00034
Se9 0.00060 0.00000 0.00130
Se10 0.00000 0.00000 -0.00062
Se11 -0.00048 0.00000 0.00013
Se12 -0.00252 0.00000 0.00148
Se13 0.00027 0.00000 0.00094
Se14 0.01995 0.00000 0.00796
Se15 -0.04373 0.00000 -0.20896
Se16 -0.00385 0.00000 0.00076
Se17 -0.01099 0.00000 0.01266
Se18 0.00092 0.00000 0.00097
Se19 -0.00028 0.00000 0.00126
Se20 -0.00060 0.00000 0.00096
Se21 -0.00127 0.00000 0.00038
Se22 -0.00073 0.00000 -0.00033
Se23 0.00014 0.00000 0.00047
Se24 0.00118 0.00000 0.00114
Se25 -0.00054 0.00000 0.00136
Se26 0.00025 0.00000 0.00065
Se27 -0.00007 0.00000 0.00068
Zr1 0.00074 0.00000 -0.00138
Zr2 -0.00042 0.00000 -0.00074
Zr3 0.00231 0.00000 -0.00015
Zr4 0.02459 0.00000 0.02055
Zr5 0.00042 0.00000 -0.00217
Zr6 -0.00084 0.00000 -0.00058

Se16 moved by -0.01490 0.00177 0.00001; energy -180530.760472
O1 -0.00052 0.00000 0.00049
O2 -0.00502 0.00007 -0.00006
O3 0.00199 -0.00009 0.00405
Si1 0.00025 0.00000 -0.00111
Si2 0.00302 0.00001 -0.00002
Si3 0.00089 0.00000 0.00022
Si4 0.00002 -0.00012 -0.00094
Si5 0.00137 0.00026 -0.00071
Si6 0.00064 0.00008 -0.00533
Si7 -0.00312 -0.00002 -0.00148
Si8 0.00149 0.00000 -0.00102
Si9 -0.00045 0.00000 0.00009
Se1 0.00053 0.00000 0.00075
Se2 -0.00135 0.00000 0.00012
Se3 -0.00139 0.00000 0.00017
Se4 0.00087 -0.00030 0.00131
Se5 -0.00079 0.00000 -0.00008
Se6 0.00028 0.00000 -0.00039
Se7 -0.00016 0.00001 0.00070
Se8 0.00004 0.00000 -0.00039
Se9 0.00014 0.00000 0.00029
Se10 -0.00090 0.00006 -0.00221
Se11 -0.00182 0.00013 0.00020
Se12 -0.00499 0.00035 0.01376
Se13 0.00033 0.00001 -0.00025
Se14 -0.00075 -0.00005 0.01138
Se15 -0.01030 0.00224 0.00326
Se16 0.13798 -0.01011 -0.03740
Se17 -0.00642 0.00081 -0.01373
Se18 -0.00303 0.00068 -0.00338
Se19 0.00063 -0.00029 0.00040
Se20 -0.00062 0.00000 0.00073
Se21 -0.00114 0.00000 -0.00002
Se22 -0.00067 0.00000 -0.00065
Se23 0.00011 0.00000 -0.00003
Se24 0.00098 0.00000 0.00024
Se25 -0.00040 0.00000 0.00068
Se26 0.00044 0.00000 -0.00009
Se27 0.00073 -0.00003 0.00009
Zr1 0.00175 -0.00001 -0.00036
Zr2 -0.00044 0.00000 0.00036
Zr3 -0.01214 0.00165 -0.01863
Zr4 -0.09762 0.00465 0.04910
Zr5 0.00053 -0.00001 -0.00087
Zr6 -0.00098 0.00001 0.00076

Se16 moved by 0.01490 -0.00177 -0.00001; energy -180530.760475
O1 -0.00109 0.00000 -0.00045
O2 0.00453 -0.00008 -0.00105
O3 -0.00196 0.00008 -0.00487
Si1 0.00060 0.00000 0.00041
Si2 -0.00211 -0.00001 0.00170
Si3 0.00104 0.00000 0.00068
Si4 -0.00116 0.00012 0.00096
Si5 -0.00073 -0.00028 0.00057
Si6 -0.00085 -0.00009 0.00369
Si7 0.00264 0.00002 0.00182
Si8 0.00182 0.00000 0.00005
Si9 -0.00089 0.00000 -0.00151
Se1 0.00023 0.00000 -0.00006
Se2 -0.00032 0.00000 -0.00138
Se3 -0.00036 0.00000 -0.00090
Se4 0.00074 0.00031 0.00028
Se5 -0.00084 0.00000 -0.00016
Se6 0.00027 0.00000 -0.00043
Se7 0.00025 -0.00001 0.00086
Se8 0.00016 0.00000 0.00019
Se9 -0.00026 0.00000 -0.00031
Se10 0.00171 -0.00006 0.00148
Se11 0.00200 -0.00014 -0.00074
Se12 0.00363 -0.00034 -0.01372
Se13 -0.00013 -0.00001 0.00025
Se14 0.00023 0.00005 -0.01129
Se15 0.00967 -0.00231 -0.00313
Se16 -0.13621 0.00912 0.03496
Se17 0.00548 -0.00070 0.01482
Se18 0.00423 -0.00071 0.00483
Se19 0.00080 0.00029 0.00004
Se20 -0.00052 0.00000 0.00046
Se21 -0.00104 0.00000 -0.00027
Se22 -0.00087 0.00000 -0.00057
Se23 0.00062 0.00000 0.00058
Se24 0.00152 -0.00001 0.00069
Se25 -0.00033 0.00000 0.00045
Se26 0.00050 0.00000 -0.00017
Se27 -0.00016 0.00003 0.00002
Zr1 -0.00142 0.00001 -0.00088
Zr2 -0.00049 0.00000 0.00032
Zr3 0.01333 -0.00172 0.01808
Zr4 0.09635 -0.00356 -0.04670
Zr5 0.00075 0.00000 -0.00022
Zr6 -0.00137 -0.00001 0.00061

Se16 moved by 0.00038 0.00000 -0.01500; energy -180530.760458
O1 -0.00141 0.00000 -0.00125
O2 -0.00276 0.00000 -0.00119
O3 0.00054 0.00000 -0.00173
Si1 0.00079 0.00000 0.00188
Si2 0.00111 0.00000 0.00230
Si3 0.00085 0.00000 0.00179
Si4 -0.00200 0.00000 0.00168
Si5 -0.00044 0.00000 0.00145
Si6 -0.00276 0.00000 -0.00424
Si7 -0.00364 0.00000 0.00342
Si8 0.00161 0.00000 0.00137
Si9 -0.00019 0.00000 -0.00178
Se1 0.00001 0.00000 -0.00104
Se2 -0.00084 0.00000 -0.00127
Se3 -0.00067 0.00000 -0.00131
Se4 0.00275 0.00000 0.00172
Se5 -0.00072 0.00000 -0.00097
Se6 0.00034 0.00000 -0.00134
Se7 0.00018 0.00000 -0.00049
Se8 0.00025 0.00000 -0.00141
Se9 -0.00034 0.00000 -0.00086
Se10 0.00012 0.00000 -0.00179
Se11 0.00178 0.00000 -0.00114
Se12 0.01325 0.00000 -0.01525
Se13 -0.00034 0.00000 0.00020
Se14 0.01518 0.00000 -0.01279
Se15 0.00860 0.00000 -0.00071
Se16 -0.03944 0.00000 0.13928
Se17 -0.01371 0.00000 -0.00321
Se18 -0.00433 0.00000 -0.00551
Se19 0.00273 0.00000 -0.00542
Se20 -0.00042 0.00000 0.00008
Se21 -0.00072 0.00000 -0.00084
Se22 -0.00085 0.00000 -0.00111
Se23 0.00046 0.00000 0.00057
Se24 0.00121 0.00000 0.00053
Se25 -0.00022 0.00000 -0.00019
Se26 0.00048 0.00000 -0.00080
Se27 0.00107 0.00000 -0.00104
Zr1 0.00022 0.00000 0.00171
Zr2 -0.00057 0.00000 0.00261
Zr3 -0.01563 0.00000 -0.05563
Zr4 0.03876 0.00000 -0.03914
Zr5 0.00082 0.00000 0.00121
Zr6 -0.00115 0.00000 0.00168

Se16 moved by -0.00038 0.00000 0.01500; energy -180530.760476
O1 -0.00021 0.00000 0.00129
O2 0.00220 0.00000 0.00008
O3 -0.00046 0.00000 0.00097
Si1 0.00005 0.00000 -0.00256
Si2 -0.00016 0.00000 -0.00062
Si3 0.00109 0.00000 -0.00087
Si4 0.00090 0.00000 -0.00169
Si5 0.00112 0.00000 -0.00160
Si6 0.00256 0.00000 0.00277
Si7 0.00302 0.00000 -0.00304
Si8 0.00169 0.00000 -0.00231
Si9 -0.00115 0.00000 0.00036
Se1 0.00075 0.00000 0.00171
Se2 -0.00085 0.00000 0.00001
Se3 -0.00110 0.00000 0.00058
Se4 -0.00116 0.00000 -0.00015
Se5 -0.00091 0.00000 0.00072
Se6 0.00020 0.00000 0.00051
Se7 -0.00009 0.00000 0.00202
Se8 -0.00006 0.00000 0.00118
Se9 0.00022 0.00000 0.00083
Se10 0.00065 0.00000 0.00100
Se11 -0.00158 0.00000 0.00059
Se12 -0.01419 0.00000 0.01510
Se13 0.00054 0.00000 -0.00021
Se14 -0.01617 0.00000 0.01321
Se15 -0.00914 0.00000 0.00076
Se16 0.04023 0.00000 -0.13519
Se17 0.01279 0.00000 0.00422
Se18 0.00561 0.00000 0.00691
Se19 -0.00123 0.00000 0.00565
Se20 -0.00072 0.00000 0.00111
Se21 -0.00146 0.00000 0.00054
Se22 -0.00069 0.00000 -0.00011
Se23 0.00028 0.00000 -0.00002
Se24 0.00129 0.00000 0.00040
Se25 -0.00051 0.00000 0.00132
Se26 0.00045 0.00000 0.00053
Se27 -0.00047 0.00000 0.00112
Zr1 0.00015 0.00000 -0.00290
Zr2 -0.00036 0.00000 -0.00189
Zr3 0.01536 0.00000 0.05127
Zr4 -0.03777 0.00000 0.03895
Zr5 0.00046 0.00000 -0.00228
Zr6 -0.00120 0.00000 -0.00030

Se17 moved by -0.01490 0.00177 0.00001; energy -180530.760566
O1 -0.00021 0.00000 0.00057
O2 -0.00142 0.00001 -0.00051
O3 0.00043 0.00001 0.00116
Si1 -0.00004 0.00000 -0.00124
Si2 0.00141 0.00000 0.00048
Si3 0.00107 0.00000 -0.00007
Si4 -0.00010 -0.00002 0.00015
Si5 0.00173 -0.00010 -0.00497
Si6 -0.00357 0.00014 -0.00262
Si7 0.00163 -0.00011 -0.00149
Si8 0.00143 0.00000 -0.00114
Si9 -0.00011 0.00001 0.00097
Se1 0.00061 0.00001 0.00087
Se2 -0.00091 0.00000 -0.00041
Se3 -0.00112 0.00000 0.00000
Se4 0.00081 0.00010 0.00327
Se5 -0.00089 0.00000 0.00019
Se6 0.00014 0.00000 -0.00004
Se7 -0.00006 0.00000 0.00116
Se8 0.00002 0.00000 0.00025
Se9 0.00019 0.00001 0.00036
Se10 0.00022 0.00001 -0.00043
Se11 -0.00077 -0.00010 0.00085
Se12 -0.00974 0.00218 0.00211
Se13 -0.00239 -0.00003 -0.00069
Se14 0.00047 -0.00028 -0.00059
Se15 0.00281 0.00012 0.01072
Se16 -0.00620 0.00070 -0.01347
Se17 0.12494 -0.00676 -0.02795
Se18 0.00089 0.00004 0.00077
Se19 -0.00212 0.00003 0.01397
Se20 -0.00055 0.00000 0.00073
Se21 -0.00113 0.00000 -0.00001
Se22 -0.00070 0.00000 -0.00051
Se23 -0.00062 0.00010 -0.00205
Se24 0.00099 0.00000 0.00036
Se25 -0.00012 0.00002 0.00084
Se26 0.00065 0.00000 -0.00060
Se27 -0.00014 -0.00006 0.00061
Zr1 0.00063 0.00001 -0.00122
Zr2 -0.00040 0.00000 -0.00046
Zr3 -0.09109 0.00222 0.03767
Zr4 -0.01573 0.00175 -0.01825
Zr5 0.00010 -0.00002 -0.00100
Zr6 -0.00105 0.00000 0.00166

Se17 moved by 0.01490 -0.00177 -0.00001; energy -180530.760542
O1 -0.00141 0.00000 -0.00054
O2 0.00089 -0.00001 -0.00060
O3 -0.00036 -0.00002 -0.00194
Si1 0.00089 0.00000 0.00057
Si2 -0.00048 0.00000 0.00121
Si3 0.00086 0.00000 0.00099
Si4 -0.00105 0.00002 -0.00017
Si5 -0.00112 0.00010 0.00494
Si6 0.00333 -0.00014 0.00104
Si7 -0.00215 0.00011 0.00186
Si8 0.00187 0.00000 0.00019
Si9 -0.00125 -0.00001 -0.00240
Se1 0.00014 -0.00001 -0.00020
Se2 -0.00076 0.00000 -0.00085
Se3 -0.00064 0.00000 -0.00073
Se4 0.00079 -0.00010 -0.00164
Se5 -0.00074 0.00000 -0.00045
Se6 0.00040 0.00000 -0.00078
Se7 0.00015 0.00000 0.00038
Se8 0.00017 0.00000 -0.00047
Se9 -0.00031 0.00000 -0.00039
Se10 0.00057 -0.00001 -0.00034
Se11 0.00096 0.00008 -0.00141
Se12 0.00859 -0.00208 -0.00211
Se13 0.00249 0.00002 0.00067
Se14 -0.00099 0.00028 0.00056
Se15 -0.00323 -0.00012 -0.01070
Se16 0.00570 -0.00081 0.01316
Se17 -0.12826 0.00769 0.03086
Se18 0.00028 -0.00005 0.00057
Se19 0.00350 -0.00002 -0.01373
Se20 -0.00059 0.00000 0.00047
Se21 -0.00105 0.00000 -0.00028
Se22 -0.00084 0.00000 -0.00072
Se23 0.00136 -0.00010 0.00259
Se24 0.00151 0.00000 0.00058
Se25 -0.00061 -0.00001 0.00029
Se26 0.00029 -0.00001 0.00033
Se27 0.00073 0.00005 -0.00052
Zr1 -0.00027 -0.00001 0.00002
Zr2 -0.00053 0.00000 0.00117
Zr3 0.09463 -0.00320 -0.03991
Zr4 0.01663 -0.00168 0.01880
Zr5 0.00118 0.00001 -0.00006
Zr6 -0.00130 0.00000 -0.00028

Se17 moved by 0.00038 0.00000 -0.01500; energy -180530.760643
O1 -0.00158 0.00000 -0.00137
O2 -0.00102 0.00000 -0.00113
O3 0.00427 0.00000 0.00241
Si1 0.00098 0.00000 0.00194
Si2 0.00048 0.00000 0.00204
Si3 0.00062 0.00000 0.00164
Si4 0.00022 0.00000 0.00165
Si5 -0.00131 0.00000 0.00011
Si6 -0.00184 0.00000 0.00080
Si7 -0.00444 0.00000 -0.00226
Si8 0.00161 0.00000 0.00147
Si9 -0.00036 0.00000 -0.00316
Se1 -0.00006 0.00000 -0.00102
Se2 -0.00088 0.00000 -0.00122
Se3 -0.00062 0.00000 -0.00126
Se4 0.00174 0.00000 -0.00030
Se5 -0.00063 0.00000 -0.00092
Se6 0.00054 0.00000 -0.00140
Se7 0.00018 0.00000 -0.00057
Se8 0.00026 0.00000 -0.00148
Se9 -0.00040 0.00000 -0.00089
Se10 -0.00017 0.00000 -0.00166
Se11 0.00052 0.00000 -0.00053
Se12 0.00752 0.00000 -0.00007
Se13 0.00005 0.00000 0.00087
Se14 0.00202 0.00000 -0.00321
Se15 0.00653 0.00000 -0.01219
Se16 -0.01447 0.00000 -0.00386
Se17 -0.03387 0.00000 0.11284
Se18 0.00084 0.00000 0.00038
Se19 0.01399 0.00000 -0.01443
Se20 -0.00042 0.00000 0.00007
Se21 -0.00078 0.00000 -0.00077
Se22 -0.00075 0.00000 -0.00113
Se23 -0.00097 0.00000 -0.00193
Se24 0.00095 0.00000 0.00100
Se25 -0.00029 0.00000 0.00018
Se26 0.00047 0.00000 -0.00081
Se27 0.00223 0.00000 -0.00298
Zr1 0.00020 0.00000 0.00176
Zr2 -0.00067 0.00000 0.00282
Zr3 0.03031 0.00000 -0.03691
Zr4 -0.01080 0.00000 -0.03690
Zr5 0.00100 0.00000 0.00100
Zr6 -0.00118 0.00000 0.00139

Se17 moved by -0.00038 0.00000 0.01500; energy -180530.760643
O1 -0.00005 0.00000 0.00140
O2 0.00050 0.00000 0.00002
O3 -0.00414 0.00000 -0.00311
Si1 -0.00013 0.00000 -0.00262
Si2 0.00044 0.00000 -0.00035
Si3 0.00131 0.00000 -0.00073
Si4 -0.00138 0.00000 -0.00167
Si5 0.00195 0.00000 -0.00026
Si6 0.00171 0.00000 -0.00235
Si7 0.00392 0.00000 0.00245
Si8 0.00170 0.00000 -0.00243
Si9 -0.00101 0.00000 0.00177
Se1 0.00081 0.00000 0.00170
Se2 -0.00079 0.00000 -0.00005
Se3 -0.00113 0.00000 0.00054
Se4 -0.00013 0.00000 0.00190
Se5 -0.00100 0.00000 0.00068
Se6 0.00001 0.00000 0.00057
Se7 -0.00009 0.00000 0.00211
Se8 -0.00007 0.00000 0.00126
Se9 0.00028 0.00000 0.00086
Se10 0.00096 0.00000 0.00090
Se11 -0.00035 0.00000 0.00000
Se12 -0.00878 0.00000 0.00016
Se13 0.00017 0.00000 -0.00089
Se14 -0.00263 0.00000 0.00336
Se15 -0.00729 0.00000 0.01239
Se16 0.01398 0.00000 0.00361
Se17 0.03164 0.00000 -0.11504
Se18 0.00032 0.00000 0.00096
Se19 -0.01217 0.00000 0.01440
Se20 -0.00073 0.00000 0.00112
Se21 -0.00141 0.00000 0.00049
Se22 -0.00078 0.00000 -0.00009
Se23 0.00168 0.00000 0.00244
Se24 0.00156 0.00000 -0.00007
Se25 -0.00045 0.00000 0.00096
Se26 0.00047 0.00000 0.00056
Se27 -0.00161 0.00000 0.00303
Zr1 0.00014 0.00000 -0.00297
Zr2 -0.00026 0.00000 -0.00211
Zr3 -0.02933 0.00000 0.03683
Zr4 0.01301 0.00000 0.04041
Zr5 0.00029 0.00000 -0.00209
Zr6 -0.00118 0.00000 -0.00004

Se18 moved by -0.01490 0.00177 0.00001; energy -180530.760449
O1 -0.00096 0.00000 0.00001
O2 -0.03111 0.00092 -0.00938
O3 -0.00003 0.00000 -0.00076
Si1 0.00050 0.00000 -0.00031
Si2 0.00958 0.00021 0.00428
Si3 0.00105 0.00001 0.00060
Si4 -0.11150 0.01522 -0.06730
Si5 -0.00009 0.00000 0.00036
Si6 0.00144 0.00005 -0.00105
Si7 -0.00017 0.00000 0.00042
Si8 0.00175 0.00000 -0.00051
Si9 -0.00068 0.00000 -0.00085
Se1 0.00037 0.00000 0.00031
Se2 -0.00254 0.00005 -0.00086
Se3 -0.00103 -0.00006 -0.00212
Se4 0.00012 0.00002 0.00097
Se5 -0.00090 0.00002 -0.00022
Se6 0.00022 0.00000 -0.00061
Se7 0.00044 -0.00009 0.00091
Se8 -0.00030 0.00012 -0.00086
Se9 0.00000 0.00000 -0.00002
Se10 0.00348 0.00057 -0.00062
Se11 0.00009 0.00000 -0.00034
Se12 -0.00040 -0.00001 -0.00019
Se13 0.00016 0.00000 0.00000
Se14 -0.00232 0.00002 0.00061
Se15 -0.00044 -0.00003 -0.00031
Se16 -0.00399 0.00071 -0.00522
Se17 -0.00006 0.00004 0.00082
Se18 0.13876 -0.01791 0.07892
Se19 0.00066 -0.00001 0.00014
Se20 -0.00063 0.00000 0.00060
Se21 -0.00112 0.00000 -0.00013
Se22 -0.00081 0.00000 -0.00064
Se23 0.00036 0.00000 0.00036
Se24 0.00126 0.00000 0.00050
Se25 -0.00039 0.00000 0.00058
Se26 0.00044 0.00000 -0.00014
Se27 0.00028 0.00000 -0.00001
Zr1 -0.00037 0.00017 0.00006
Zr2 -0.00017 -0.00001 0.00060
Zr3 0.00085 0.00007 -0.00115
Zr4 -0.00132 -0.00008 0.00244
Zr5 0.00070 0.00000 -0.00052
Zr6 -0.00117 0.00000 0.00068

Se18 moved by 0.01490 -0.00177 -0.00001; energy -180530.760463
O1 -0.00066 0.00000 0.00003
O2 0.03112 -0.00105 0.00830
O3 0.00009 0.00000 -0.00002
Si1 0.00035 0.00000 -0.00037
Si2 -0.00861 -0.00023 -0.00260
Si3 0.00088 -0.00001 0.00032
Si4 0.11049 -0.01652 0.06956
Si5 0.00070 0.00000 -0.00042
Si6 -0.00162 -0.00004 -0.00058
Si7 -0.00038 0.00000 -0.00007
Si8 0.00156 0.00000 -0.00045
Si9 -0.00066 0.00000 -0.00056
Se1 0.00039 0.00000 0.00037
Se2 0.00088 -0.00005 -0.00041
Se3 -0.00074 0.00006 0.00139
Se4 0.00148 -0.00002 0.00063
Se5 -0.00073 -0.00002 -0.00004
Se6 0.00032 0.00000 -0.00022
Se7 -0.00035 0.00010 0.00063
Se8 0.00049 -0.00013 0.00062
Se9 -0.00012 0.00000 -0.00001
Se10 -0.00280 -0.00059 -0.00016
Se11 0.00009 0.00000 -0.00020
Se12 -0.00082 0.00001 0.00027
Se13 0.00004 0.00000 -0.00001
Se14 0.00168 -0.00002 -0.00053
Se15 -0.00009 0.00003 0.00036
Se16 0.00328 -0.00068 0.00483
Se17 -0.00067 -0.00004 0.00029
Se18 -0.13807 0.01934 -0.07984
Se19 0.00081 0.00001 0.00021
Se20 -0.00051 0.00000 0.00060
Se21 -0.00106 0.00000 -0.00016
Se22 -0.00073 0.00000 -0.00058
Se23 0.00037 0.00000 0.00019
Se24 0.00124 0.00000 0.00043
Se25 -0.00035 0.00000 0.00055
Se26 0.00050 0.00000 -0.00013
Se27 0.00031 0.00000 0.00011
Zr1 0.00075 -0.00018 -0.00126
Zr2 -0.00076 0.00000 0.00011
Zr3 -0.00009 -0.00006 0.00064
Zr4 0.00257 0.00008 -0.00199
Zr5 0.00058 0.00000 -0.00055
Zr6 -0.00118 0.00000 0.00070

Se18 moved by 0.00038 0.00000 -0.01500; energy -180530.760775
O1 -0.00050 0.00000 0.00000
O2 0.01483 0.00000 0.00823
O3 -0.00015 0.00000 -0.00141
Si1 0.00029 0.00000 -0.00025
Si2 -0.00470 0.00000 -0.00363
Si3 0.00090 0.00000 0.00148
Si4 -0.07586 0.00000 -0.08636
Si5 0.00006 0.00000 0.00107
Si6 0.00144 0.00000 -0.00088
Si7 -0.00055 0.00000 0.00131
Si8 0.00122 0.00000 -0.00011
Si9 -0.00067 0.00000 -0.00003
Se1 0.00041 0.00000 0.00020
Se2 -0.00020 0.00000 0.00051
Se3 -0.00138 0.00000 0.00244
Se4 0.00020 0.00000 0.00101
Se5 -0.00080 0.00000 -0.00105
Se6 0.00022 0.00000 -0.00123
Se7 -0.00091 0.00000 -0.00039
Se8 -0.00006 0.00000 -0.00236
Se9 0.00003 0.00000 -0.00008
Se10 -0.01361 0.00000 -0.01341
Se11 0.00013 0.00000 -0.00044
Se12 -0.00051 0.00000 -0.00086
Se13 0.00011 0.00000 -0.00033
Se14 -0.00085 0.00000 -0.00054
Se15 -0.00026 0.00000 -0.00026
Se16 -0.00443 0.00000 -0.00642
Se17 -0.00028 0.00000 0.00026
Se18 0.07637 0.00000 0.09857
Se19 0.00088 0.00000 -0.00055
Se20 -0.00054 0.00000 0.00045
Se21 -0.00091 0.00000 -0.00042
Se22 -0.00083 0.00000 -0.00103
Se23 0.00037 0.00000 -0.00005
Se24 0.00126 0.00000 0.00006
Se25 -0.00030 0.00000 0.00023
Se26 0.00047 0.00000 -0.00050
Se27 0.00037 0.00000 -0.00037
Zr1 0.00687 0.00000 0.00001
Zr2 -0.00005 0.00000 0.00240
Zr3 0.00043 0.00000 0.00017
Zr4 0.00212 0.00000 0.00307
Zr5 0.00052 0.00000 -0.00001
Zr6 -0.00117 0.00000 0.00153

Se18 moved by -0.00038 0.00000 0.01500; energy -180530.760799
O1 -0.00112 0.00000 0.00004
O2 -0.01558 0.00000 -0.00937
O3 0.00021 0.00000 0.00063
Si1 0.00055 0.00000 -0.00042
Si2 0.00571 0.00000 0.00534
Si3 0.00103 0.00000 -0.00056
Si4 0.07596 0.00000 0.08520
Si5 0.00057 0.00000 -0.00113
Si6 -0.00164 0.00000 -0.00074
Si7 -0.00001 0.00000 -0.00095
Si8 0.00208 0.00000 -0.00084
Si9 -0.00066 0.00000 -0.00139
Se1 0.00035 0.00000 0.00047
Se2 -0.00149 0.00000 -0.00178
Se3 -0.00039 0.00000 -0.00319
Se4 0.00142 0.00000 0.00059
Se5 -0.00083 0.00000 0.00080
Se6 0.00032 0.00000 0.00040
Se7 0.00100 0.00000 0.00192
Se8 0.00025 0.00000 0.00214
Se9 -0.00015 0.00000 0.00005
Se10 0.01458 0.00000 0.01303
Se11 0.00005 0.00000 -0.00011
Se12 -0.00073 0.00000 0.00092
Se13 0.00009 0.00000 0.00032
Se14 0.00028 0.00000 0.00059
Se15 -0.00027 0.00000 0.00032
Se16 0.00365 0.00000 0.00595
Se17 -0.00047 0.00000 0.00085
Se18 -0.07646 0.00000 -0.09631
Se19 0.00060 0.00000 0.00089
Se20 -0.00060 0.00000 0.00075
Se21 -0.00126 0.00000 0.00012
Se22 -0.00071 0.00000 -0.00019
Se23 0.00035 0.00000 0.00059
Se24 0.00125 0.00000 0.00087
Se25 -0.00044 0.00000 0.00090
Se26 0.00046 0.00000 0.00023
Se27 0.00022 0.00000 0.00046
Zr1 -0.00653 0.00000 -0.00117
Zr2 -0.00088 0.00000 -0.00169
Zr3 0.00032 0.00000 -0.00065
Zr4 -0.00068 0.00000 -0.00269
Zr5 0.00076 0.00000 -0.00105
Zr6 -0.00118 0.00000 -0.00014

Se19 moved by -0.01490 0.00177 0.00001; energy -180530.760398
O1 -0.00040 0.00000 0.00038
O2 -0.00020 0.00000 -0.00043
O3 -0.02263 -0.00060 0.00018
Si1 0.00006 0.00000 -0.00073
Si2 0.00060 0.00000 0.00053
Si3 0.00100 0.00000 -0.00024
Si4 -0.00060 0.00000 -0.00041
Si5 0.00347 -0.00005 0.01185
Si6 0.00003 0.00001 -0.00128
Si7 -0.09318 0.00191 0.05334
Si8 0.00155 0.00000 -0.00089
Si9 -0.00091 0.00003 -0.00072
Se1 0.00064 0.00000 0.00052
Se2 -0.00084 0.00000 -0.00047
Se3 -0.00097 0.00000 -0.00009
Se4 0.00047 0.00000 0.00128
Se5 -0.00087 0.00000 0.00027
Se6 0.00014 0.00004 -0.00005
Se7 0.00000 0.00000 0.00118
Se8 0.00004 0.00000 0.00028
Se9 0.00006 0.00000 0.00013
Se10 0.00047 0.00000 -0.00010
Se11 0.00017 -0.00006 -0.00204
Se12 -0.00476 0.00007 -0.01273
Se13 0.00017 0.00000 -0.00017
Se14 -0.00111 0.00000 0.00014
Se15 0.00010 -0.00001 0.00104
Se16 -0.00041 -0.00029 0.00175
Se17 -0.00314 0.00001 0.01359
Se18 0.00051 -0.00001 0.00081
Se19 0.14613 -0.00843 -0.04467
Se20 -0.00057 0.00000 0.00069
Se21 -0.00087 0.00001 -0.00010
Se22 -0.00056 0.00000 -0.00040
Se23 -0.00419 0.00019 0.00080
Se24 0.00065 0.00000 0.00012
Se25 -0.00173 -0.00004 -0.00185
Se26 0.00070 0.00001 -0.00017
Se27 0.00231 0.00117 0.00209
Zr1 0.00026 0.00000 -0.00125
Zr2 -0.00044 0.00000 -0.00047
Zr3 -0.01925 0.00607 -0.02164
Zr4 -0.00044 0.00003 -0.00051
Zr5 -0.00005 -0.00003 -0.00071
Zr6 -0.00141 -0.00004 0.00116

Se19 moved by 0.01490 -0.00177 -0.00001; energy -180530.760402
O1 -0.00123 0.00000 -0.00035
O2 -0.00033 0.00000 -0.00068
O3 0.02348 0.00063 -0.00097
Si1 0.00079 0.00000 0.00005
Si2 0.00033 0.00000 0.00116
Si3 0.00093 0.00000 0.00117
Si4 -0.00055 0.00000 0.00040
Si5 -0.00278 0.00005 -0.01217
Si6 -0.00023 -0.00001 -0.00033
Si7 0.09605 -0.00178 -0.05716
Si8 0.00175 0.00000 -0.00005
Si9 -0.00046 -0.00003 -0.00070
Se1 0.00011 0.00000 0.00015
Se2 -0.00083 0.00000 -0.00079
Se3 -0.00078 0.00000 -0.00064
Se4 0.00114 0.00000 0.00032
Se5 -0.00076 0.00000 -0.00052
Se6 0.00041 -0.00004 -0.00078
Se7 0.00009 0.00000 0.00036
Se8 0.00015 0.00000 -0.00051
Se9 -0.00018 0.00000 -0.00016
Se10 0.00032 0.00000 -0.00066
Se11 0.00000 0.00006 0.00153
Se12 0.00351 -0.00006 0.01305
Se13 0.00004 0.00000 0.00016
Se14 0.00053 -0.00001 -0.00010
Se15 -0.00062 0.00001 -0.00099
Se16 -0.00025 0.00029 -0.00219
Se17 0.00248 -0.00003 -0.01226
Se18 0.00067 0.00001 0.00053
Se19 -0.14826 0.00832 0.04963
Se20 -0.00057 0.00000 0.00050
Se21 -0.00131 -0.00001 -0.00019
Se22 -0.00098 0.00000 -0.00082
Se23 0.00477 -0.00018 -0.00024
Se24 0.00185 0.00000 0.00082
Se25 0.00096 0.00004 0.00294
Se26 0.00024 -0.00001 -0.00009
Se27 -0.00168 -0.00118 -0.00206
Zr1 0.00009 0.00000 0.00005
Zr2 -0.00049 0.00000 0.00119
Zr3 0.01951 -0.00611 0.02066
Zr4 0.00170 -0.00003 0.00095
Zr5 0.00134 0.00002 -0.00037
Zr6 -0.00095 0.00003 0.00019

Se19 moved by 0.00038 0.00000 -0.01500; energy -180530.760220
O1 -0.00213 0.00000 -0.00132
O2 -0.00122 0.00000 -0.00159
O3 0.01032 0.00000 0.01318
Si1 0.00135 0.00000 0.00115
Si2 0.00078 0.00000 0.00257
Si3 -0.00053 0.00000 0.00078
Si4 0.00045 0.00000 0.00253
Si5 -0.00063 0.00000 -0.01506
Si6 -0.00108 0.00000 0.00039
Si7 0.05344 0.00000 -0.06538
Si8 0.00157 0.00000 0.00146
Si9 -0.00098 0.00000 -0.00216
Se1 0.00002 0.00000 -0.00042
Se2 -0.00082 0.00000 -0.00133
Se3 -0.00059 0.00000 -0.00145
Se4 0.00149 0.00000 0.00011
Se5 -0.00019 0.00000 -0.00054
Se6 0.00147 0.00000 -0.00160
Se7 0.00033 0.00000 -0.00078
Se8 0.00023 0.00000 -0.00175
Se9 -0.00034 0.00000 -0.00056
Se10 -0.00039 0.00000 -0.00197
Se11 -0.00046 0.00000 0.00211
Se12 -0.01319 0.00000 -0.00388
Se13 0.00021 0.00000 0.00087
Se14 0.00096 0.00000 -0.00068
Se15 0.00021 0.00000 -0.00108
Se16 -0.00017 0.00000 -0.00576
Se17 0.01343 0.00000 -0.01372
Se18 0.00055 0.00000 -0.00006
Se19 -0.05266 0.00000 0.16962
Se20 -0.00055 0.00000 0.00026
Se21 -0.00098 0.00000 -0.00046
Se22 -0.00033 0.00000 -0.00102
Se23 0.00140 0.00000 0.00160
Se24 0.00145 0.00000 0.00165
Se25 -0.00414 0.00000 -0.00302
Se26 -0.00013 0.00000 0.00115
Se27 0.01287 0.00000 -0.01200
Zr1 0.00017 0.00000 0.00209
Zr2 -0.00115 0.00000 0.00332
Zr3 -0.02022 0.00000 -0.06690
Zr4 -0.00165 0.00000 0.00304
Zr5 0.00224 0.00000 -0.00054
Zr6 -0.00041 0.00000 -0.00282

Se19 moved by -0.00038 0.00000 0.01500; energy -180530.760221
O1 0.00049 0.00000 0.00134
O2 0.00069 0.00000 0.00047
O3 -0.01013 0.00000 -0.01374
Si1 -0.00049 0.00000 -0.00181
Si2 0.00014 0.00000 -0.00087
Si3 0.00245 0.00000 0.00014
Si4 -0.00160 0.00000 -0.00253
Si5 0.00127 0.00000 0.01488
Si6 0.00088 0.00000 -0.00198
Si7 -0.05063 0.00000 0.06351
Si8 0.00174 0.00000 -0.00239
Si9 -0.00037 0.00000 0.00074
Se1 0.00074 0.00000 0.00109
Se2 -0.00085 0.00000 0.00006
Se3 -0.00117 0.00000 0.00071
Se4 0.00013 0.00000 0.00148
Se5 -0.00144 0.00000 0.00029
Se6 -0.00093 0.00000 0.00077
Se7 -0.00023 0.00000 0.00230
Se8 -0.00004 0.00000 0.00151
Se9 0.00022 0.00000 0.00053
Se10 0.00117 0.00000 0.00119
Se11 0.00063 0.00000 -0.00264
Se12 0.01208 0.00000 0.00401
Se13 0.00000 0.00000 -0.00088
Se14 -0.00153 0.00000 0.00072
Se15 -0.00075 0.00000 0.00109
Se16 -0.00053 0.00000 0.00540
Se17 -0.01459 0.00000 0.01506
Se18 0.00061 0.00000 0.00139
Se19 0.04958 0.00000 -0.17007
Se20 -0.00059 0.00000 0.00093
Se21 -0.00120 0.00000 0.00016
Se22 -0.00121 0.00000 -0.00020
Se23 -0.00063 0.00000 -0.00104
Se24 0.00106 0.00000 -0.00071
Se25 0.00331 0.00000 0.00407
Se26 0.00106 0.00000 -0.00140
Se27 -0.01193 0.00000 0.01163
Zr1 0.00018 0.00000 -0.00327
Zr2 0.00021 0.00000 -0.00258
Zr3 0.02204 0.00000 0.06955
Zr4 0.00301 0.00000 -0.00255
Zr5 -0.00094 0.00000 -0.00055
Zr6 -0.00193 0.00000 0.00417

Se20 moved by -0.01490 0.00177 0.00001; energy -180530.760280
O1 -0.02788 0.00094 0.00196
O2 -0.00062 0.00000 -0.00050
O3 0.00018 0.00000 -0.00029
Si1 0.00885 0.00023 -0.00143
Si2 0.00057 0.00000 0.00089
Si3 0.00230 0.00004 0.00130
Si4 -0.00035 0.00000 -0.00030
Si5 0.00031 0.00000 -0.00003
Si6 -0.00061 0.00000 -0.00080
Si7 -0.00032 0.00000 0.00009
Si8 -0.13943 0.01581 0.05939
Si9 -0.00054 0.00000 -0.00093
Se1 0.00010 -0.00004 0.00145
Se2 -0.00087 0.00000 -0.00061
Se3 -0.00094 0.00000 -0.00028
Se4 0.00099 0.00000 0.00095
Se5 -0.00123 -0.00001 0.00017
Se6 -0.00096 0.00001 -0.00131
Se7 -0.00002 0.00002 0.00090
Se8 -0.00321 0.00028 0.00207
Se9 -0.00158 0.00006 -0.00038
Se10 0.00044 0.00000 -0.00041
Se11 0.00011 0.00000 -0.00032
Se12 -0.00064 0.00000 0.00008
Se13 0.00004 0.00000 0.00013
Se14 -0.00012 0.00000 0.00014
Se15 -0.00009 0.00000 0.00006
Se16 -0.00038 0.00000 -0.00002
Se17 -0.00036 0.00000 0.00071
Se18 0.00053 0.00000 0.00070
Se19 0.00074 0.00000 0.00019
Se20 0.16297 -0.01835 -0.06504
Se21 -0.00156 0.00125 0.00337
Se22 -0.00129 0.00002 -0.00104
Se23 0.00022 -0.00001 0.00047
Se24 0.00121 0.00000 0.00071
Se25 -0.00151 -0.00005 0.00149
Se26 0.00032 -0.00003 0.00030
Se27 0.00013 0.00000 0.00029
Zr1 0.00044 0.00004 -0.00039
Zr2 0.00155 -0.00006 -0.00161
Zr3 0.00040 0.00000 -0.00048
Zr4 0.00067 0.00000 -0.00019
Zr5 0.00217 -0.00011 -0.00155
Zr6 -0.00072 -0.00001 0.00009

Se20 moved by 0.01490 -0.00177 -0.00001; energy -180530.760275
O1 0.02575 -0.00082 -0.00199
O2 0.00011 0.00000 -0.00061
O3 -0.00013 0.00000 -0.00048
Si1 -0.00802 -0.00021 0.00073
Si2 0.00034 0.00000 0.00079
Si3 -0.00039 -0.00004 -0.00041
Si4 -0.00081 0.00000 0.00029
Si5 0.00032 0.00000 -0.00004
Si6 0.00042 0.00000 -0.00082
Si7 -0.00022 0.00000 0.00025
Si8 0.14103 -0.01434 -0.05807
Si9 -0.00081 0.00000 -0.00048
Se1 0.00067 0.00004 -0.00077
Se2 -0.00080 0.00000 -0.00066
Se3 -0.00082 0.00000 -0.00045
Se4 0.00062 0.00000 0.00065
Se5 -0.00039 0.00001 -0.00042
Se6 0.00155 -0.00001 0.00051
Se7 0.00010 -0.00002 0.00063
Se8 0.00348 -0.00029 -0.00235
Se9 0.00144 -0.00005 0.00034
Se10 0.00035 0.00000 -0.00035
Se11 0.00006 0.00000 -0.00022
Se12 -0.00060 0.00000 0.00000
Se13 0.00016 0.00000 -0.00015
Se14 -0.00046 0.00000 -0.00008
Se15 -0.00045 0.00000 -0.00001
Se16 -0.00029 0.00000 -0.00031
Se17 -0.00039 0.00000 0.00040
Se18 0.00064 0.00000 0.00064
Se19 0.00073 0.00000 0.00015
Se20 -0.16198 0.01674 0.06400
Se21 -0.00053 -0.00120 -0.00358
Se22 -0.00023 -0.00001 -0.00017
Se23 0.00052 0.00001 0.00007
Se24 0.00129 0.00000 0.00022
Se25 0.00080 0.00005 -0.00039
Se26 0.00063 0.00003 -0.00058
Se27 0.00046 -0.00001 -0.00019
Zr1 -0.00008 -0.00005 -0.00084
Zr2 -0.00255 0.00007 0.00238
Zr3 0.00037 0.00000 0.00000
Zr4 0.00067 0.00000 0.00059
Zr5 -0.00093 0.00010 0.00049
Zr6 -0.00165 0.00001 0.00130

Se20 moved by 0.00038 0.00000 -0.01500; energy -180530.760960
O1 -0.01990 0.00000 0.00744
O2 -0.00030 0.00000 -0.00083
O3 -0.00037 0.00000 -0.00092
Si1 0.00725 0.00000 -0.00384
Si2 0.00042 0.00000 0.00149
Si3 0.00020 0.00000 -0.00074
Si4 -0.00060 0.00000 0.00052
Si5 0.00024 0.00000 0.00031
Si6 -0.00024 0.00000 0.00006
Si7 -0.00022 0.00000 0.00073
Si8 0.07375 0.00000 -0.06527
Si9 -0.00103 0.00000 -0.00010
Se1 0.00022 0.00000 0.00324
Se2 -0.00077 0.00000 -0.00083
Se3 -0.00074 0.00000 -0.00075
Se4 0.00097 0.00000 0.00049
Se5 -0.00060 0.00000 0.00032
Se6 0.00034 0.00000 -0.00053
Se7 0.00026 0.00000 0.00075
Se8 0.00258 0.00000 -0.00079
Se9 -0.00105 0.00000 0.00090
Se10 0.00011 0.00000 -0.00054
Se11 0.00009 0.00000 -0.00026
Se12 -0.00046 0.00000 -0.00013
Se13 0.00028 0.00000 -0.00043
Se14 -0.00018 0.00000 -0.00032
Se15 -0.00015 0.00000 -0.00034
Se16 -0.00020 0.00000 -0.00068
Se17 -0.00024 0.00000 0.00003
Se18 0.00058 0.00000 0.00052
Se19 0.00083 0.00000 -0.00016
Se20 -0.06953 0.00000 0.07027
Se21 0.01383 0.00000 -0.00773
Se22 -0.00046 0.00000 -0.00002
Se23 0.00091 0.00000 -0.00013
Se24 0.00128 0.00000 -0.00003
Se25 0.00229 0.00000 -0.00192
Se26 0.00171 0.00000 -0.00051
Se27 0.00057 0.00000 -0.00006
Zr1 -0.00006 0.00000 0.00024
Zr2 -0.00268 0.00000 -0.00153
Zr3 0.00022 0.00000 0.00064
Zr4 0.00034 0.00000 0.00116
Zr5 -0.00683 0.00000 -0.00146
Zr6 -0.00269 0.00000 0.00176

Se20 moved by -0.00038 0.00000 0.01500; energy -180530.760984
O1 0.01851 0.00000 -0.00737
O2 -0.00021 0.00000 -0.00028
O3 0.00042 0.00000 0.00013
Si1 -0.00650 0.00000 0.00317
Si2 0.00050 0.00000 0.00020
Si3 0.00175 0.00000 0.00165
Si4 -0.00056 0.00000 -0.00054
Si5 0.00038 0.00000 -0.00037
Si6 0.00004 0.00000 -0.00167
Si7 -0.00032 0.00000 -0.00037
Si8 -0.07062 0.00000 0.06287
Si9 -0.00031 0.00000 -0.00131
Se1 0.00055 0.00000 -0.00257
Se2 -0.00090 0.00000 -0.00043
Se3 -0.00102 0.00000 0.00002
Se4 0.00065 0.00000 0.00110
Se5 -0.00104 0.00000 -0.00055
Se6 0.00020 0.00000 -0.00028
Se7 -0.00016 0.00000 0.00079
Se8 -0.00234 0.00000 0.00061
Se9 0.00094 0.00000 -0.00093
Se10 0.00068 0.00000 -0.00022
Se11 0.00008 0.00000 -0.00029
Se12 -0.00078 0.00000 0.00021
Se13 -0.00007 0.00000 0.00041
Se14 -0.00039 0.00000 0.00037
Se15 -0.00039 0.00000 0.00039
Se16 -0.00047 0.00000 0.00035
Se17 -0.00050 0.00000 0.00108
Se18 0.00058 0.00000 0.00082
Se19 0.00064 0.00000 0.00050
Se20 0.06857 0.00000 -0.06793
Se21 -0.01626 0.00000 0.00770
Se22 -0.00109 0.00000 -0.00121
Se23 -0.00018 0.00000 0.00067
Se24 0.00123 0.00000 0.00096
Se25 -0.00300 0.00000 0.00304
Se26 -0.00078 0.00000 0.00024
Se27 0.00002 0.00000 0.00015
Zr1 0.00040 0.00000 -0.00142
Zr2 0.00178 0.00000 0.00215
Zr3 0.00054 0.00000 -0.00112
Zr4 0.00100 0.00000 -0.00076
Zr5 0.00810 0.00000 0.00042
Zr6 0.00034 0.00000 -0.00037

Se21 moved by -0.01490 0.00177 0.00001; energy -180530.760674
O1 0.00663 -0.00066 -0.01062
O2 -0.00069 0.00000 -0.00021
O3 -0.00030 0.00002 -0.00098
Si1 -0.00429 -0.00004 0.00370
Si2 0.00076 0.00000 0.00045
Si3 0.00207 0.00000 0.00181
Si4 -0.00048 0.00000 -0.00083
Si5 0.00058 0.00000 0.00023
Si6 -0.00040 0.00000 -0.00116
Si7 -0.00100 -0.00005 0.00015
Si8 -0.02515 0.00197 0.00660
Si9 -0.00056 0.00001 -0.00122
Se1 -0.01448 0.00006 -0.00537
Se2 -0.00093 0.00000 -0.00047
Se3 -0.00113 0.00000 -0.00008
Se4 0.00089 0.00000 0.00104
Se5 -0.00147 0.00000 -0.00043
Se6 -0.00052 0.00000 -0.00118
Se7 -0.00044 0.00000 0.00084
Se8 -0.00109 0.00002 -0.00038
Se9 0.00052 -0.00005 -0.00108
Se10 0.00050 0.00000 -0.00020
Se11 0.00004 0.00000 -0.00040
Se12 -0.00068 0.00000 0.00014
Se13 0.00003 0.00000 0.00031
Se14 -0.00018 0.00000 0.00030
Se15 -0.00019 0.00000 0.00021
Se16 -0.00038 0.00000 0.00020
Se17 -0.00041 0.00000 0.00087
Se18 0.00055 0.00000 0.00084
Se19 0.00095 0.00001 0.00029
Se20 -0.00108 0.00122 0.01544
Se21 0.11192 -0.00840 -0.03010
Se22 -0.00120 0.00000 -0.00124
Se23 0.00046 0.00000 0.00076
Se24 0.00120 0.00000 0.00101
Se25 0.00002 -0.00013 0.01302
Se26 -0.00222 -0.00028 0.00246
Se27 -0.00039 0.00022 -0.00130
Zr1 0.00109 0.00000 -0.00119
Zr2 0.00127 0.00000 0.00180
Zr3 0.00049 0.00000 -0.00078
Zr4 0.00077 0.00000 -0.00052
Zr5 -0.06973 0.00604 0.00959
Zr6 -0.00133 0.00003 -0.00229

Se21 moved by 0.01490 -0.00177 -0.00001; energy -180530.760656
O1 -0.00822 0.00064 0.01067
O2 0.00018 0.00000 -0.00089
O3 0.00036 -0.00002 0.00020
Si1 0.00503 0.00004 -0.00442
Si2 0.00016 0.00000 0.00123
Si3 -0.00013 0.00000 -0.00090
Si4 -0.00068 0.00000 0.00081
Si5 0.00005 0.00000 -0.00030
Si6 0.00021 0.00000 -0.00045
Si7 0.00046 0.00005 0.00022
Si8 0.02847 -0.00191 -0.00691
Si9 -0.00080 -0.00001 -0.00020
Se1 0.01485 -0.00006 0.00595
Se2 -0.00074 0.00000 -0.00079
Se3 -0.00063 0.00000 -0.00064
Se4 0.00072 0.00000 0.00056
Se5 -0.00015 0.00000 0.00018
Se6 0.00108 0.00000 0.00036
Se7 0.00053 0.00000 0.00070
Se8 0.00127 -0.00001 0.00016
Se9 -0.00063 0.00005 0.00105
Se10 0.00029 0.00000 -0.00056
Se11 0.00013 0.00000 -0.00015
Se12 -0.00056 0.00000 -0.00005
Se13 0.00018 0.00000 -0.00032
Se14 -0.00040 0.00000 -0.00025
Se15 -0.00035 0.00000 -0.00016
Se16 -0.00029 0.00000 -0.00053
Se17 -0.00034 0.00000 0.00025
Se18 0.00062 0.00000 0.00050
Se19 0.00052 -0.00001 0.00005
Se20 -0.00006 -0.00123 -0.01443
Se21 -0.11127 0.00786 0.02809
Se22 -0.00034 0.00000 0.00002
Se23 0.00029 0.00000 -0.00024
Se24 0.00131 0.00000 -0.00008
Se25 -0.00079 0.00013 -0.01164
Se26 0.00318 0.00027 -0.00278
Se27 0.00099 -0.00022 0.00142
Zr1 -0.00075 0.00000 -0.00003
Zr2 -0.00219 0.00000 -0.00109
Zr3 0.00028 0.00000 0.00029
Zr4 0.00057 0.00000 0.00091
Zr5 0.06860 -0.00552 -0.00949
Zr6 -0.00103 -0.00003 0.00367

Se21 moved by 0.00038 0.00000 -0.01500; energy -180530.759968
O1 -0.01990 0.00000 -0.01850
O2 -0.00008 0.00000 -0.00117
O3 -0.00038 0.00000 -0.00088
Si1 0.01761 0.00000 -0.00701
Si2 0.00011 0.00000 0.00191
Si3 0.00008 0.00000 -0.00183
Si4 -0.00051 0.00000 0.00116
Si5 0.00003 0.00000 0.00025
Si6 -0.00040 0.00000 0.00026
Si7 -0.00074 0.00000 -0.00019
Si8 0.01617 0.00000 -0.14103
Si9 -0.00120 0.00000 0.00002
Se1 -0.00461 0.00000 0.00748
Se2 -0.00069 0.00000 -0.00095
Se3 -0.00054 0.00000 -0.00092
Se4 0.00099 0.00000 0.00041
Se5 -0.00032 0.00000 0.00061
Se6 0.00072 0.00000 0.00065
Se7 0.00024 0.00000 0.00063
Se8 0.00138 0.00000 0.00029
Se9 -0.00222 0.00000 0.00168
Se10 0.00011 0.00000 -0.00080
Se11 0.00010 0.00000 -0.00021
Se12 -0.00035 0.00000 -0.00018
Se13 0.00042 0.00000 -0.00084
Se14 -0.00018 0.00000 -0.00055
Se15 -0.00007 0.00000 -0.00051
Se16 -0.00021 0.00000 -0.00087
Se17 -0.00023 0.00000 -0.00008
Se18 0.00060 0.00000 0.00039
Se19 0.00078 0.00000 -0.00015
Se20 0.00307 0.00000 -0.00764
Se21 -0.03400 0.00000 0.20592
Se22 -0.00032 0.00000 0.00038
Se23 0.00154 0.00000 -0.00046
Se24 0.00084 0.00000 -0.00063
Se25 0.01189 0.00000 -0.01984
Se26 0.00358 0.00000 -0.00263
Se27 -0.00090 0.00000 -0.00233
Zr1 -0.00024 0.00000 0.00036
Zr2 -0.00184 0.00000 -0.00168
Zr3 0.00014 0.00000 0.00082
Zr4 0.00026 0.00000 0.00148
Zr5 0.01187 0.00000 -0.01495
Zr6 -0.00258 0.00000 0.00213

Se21 moved by -0.00038 0.00000 0.01500; energy -180530.760018
O1 0.01754 0.00000 0.01783
O2 -0.00043 0.00000 0.00005
O3 0.00043 0.00000 0.00009
Si1 -0.01638 0.00000 0.00610
Si2 0.00081 0.00000 -0.00021
Si3 0.00182 0.00000 0.00269
Si4 -0.00065 0.00000 -0.00116
Si5 0.00059 0.00000 -0.00030
Si6 0.00020 0.00000 -0.00184
Si7 0.00022 0.00000 0.00056
Si8 -0.01086 0.00000 0.13036
Si9 -0.00015 0.00000 -0.00141
Se1 0.00547 0.00000 -0.00663
Se2 -0.00098 0.00000 -0.00032
Se3 -0.00120 0.00000 0.00018
Se4 0.00063 0.00000 0.00118
Se5 -0.00129 0.00000 -0.00083
Se6 -0.00017 0.00000 -0.00145
Se7 -0.00015 0.00000 0.00092
Se8 -0.00116 0.00000 -0.00050
Se9 0.00204 0.00000 -0.00167
Se10 0.00067 0.00000 0.00004
Se11 0.00007 0.00000 -0.00034
Se12 -0.00088 0.00000 0.00026
Se13 -0.00021 0.00000 0.00081
Se14 -0.00039 0.00000 0.00058
Se15 -0.00047 0.00000 0.00054
Se16 -0.00046 0.00000 0.00052
Se17 -0.00051 0.00000 0.00118
Se18 0.00057 0.00000 0.00094
Se19 0.00069 0.00000 0.00048
Se20 -0.00395 0.00000 0.00838
Se21 0.03012 0.00000 -0.19554
Se22 -0.00121 0.00000 -0.00158
Se23 -0.00080 0.00000 0.00099
Se24 0.00168 0.00000 0.00155
Se25 -0.01282 0.00000 0.02132
Se26 -0.00254 0.00000 0.00235
Se27 0.00154 0.00000 0.00247
Zr1 0.00058 0.00000 -0.00155
Zr2 0.00086 0.00000 0.00233
Zr3 0.00061 0.00000 -0.00128
Zr4 0.00106 0.00000 -0.00105
Zr5 -0.01070 0.00000 0.01360
Zr6 0.00012 0.00000 -0.00062

Se22 moved by -0.01490 0.00177 0.00001; energy -180530.761251
O1 -0.00183 0.00000 0.00012
O2 -0.00020 0.00000 -0.00072
O3 0.00187 0.00008 0.00023
Si1 0.00104 0.00000 -0.00073
Si2 0.00035 0.00000 0.00100
Si3 -0.02498 0.01402 -0.01777
Si4 -0.00047 0.00001 0.00020
Si5 -0.00117 0.00002 0.00148
Si6 -0.00011 0.00000 -0.00075
Si7 -0.00235 0.00001 -0.00195
Si8 0.00276 0.00000 -0.00118
Si9 -0.00091 0.00009 -0.00126
Se1 0.00040 0.00000 0.00045
Se2 -0.00081 0.00000 -0.00068
Se3 -0.00078 0.00000 -0.00047
Se4 0.00081 0.00000 0.00077
Se5 0.00507 0.00028 0.01006
Se6 0.00038 0.00075 -0.01554
Se7 0.00126 0.00015 0.00167
Se8 0.00174 -0.00034 -0.00155
Se9 -0.00014 0.00000 0.00009
Se10 0.00047 0.00002 -0.00028
Se11 0.00074 -0.00010 -0.00093
Se12 -0.00011 0.00000 -0.00013
Se13 0.00016 0.00003 0.00010
Se14 -0.00026 0.00000 -0.00003
Se15 -0.00024 0.00000 -0.00002
Se16 -0.00024 0.00000 -0.00024
Se17 -0.00030 0.00000 0.00057
Se18 0.00054 0.00000 0.00061
Se19 0.00094 0.00000 0.00061
Se20 -0.00110 0.00002 0.00090
Se21 -0.00152 0.00000 0.00028
Se22 0.03271 -0.01558 0.02133
Se23 0.00073 -0.00002 0.00014
Se24 -0.00002 0.00009 -0.00135
Se25 -0.00066 0.00001 0.00066
Se26 -0.00184 0.00010 0.00044
Se27 -0.00164 -0.00008 0.00065
Zr1 -0.00106 0.00001 -0.00043
Zr2 -0.01073 0.00049 0.00221
Zr3 -0.00013 0.00000 -0.00043
Zr4 0.00056 0.00000 0.00030
Zr5 0.00155 0.00002 -0.00126
Zr6 -0.00052 -0.00007 0.00281

Se22 moved by 0.01490 -0.00177 -0.00001; energy -180530.761226
O1 0.00021 0.00000 -0.00009
O2 -0.00031 0.00000 -0.00038
O3 -0.00183 -0.00008 -0.00106
Si1 -0.00019 0.00000 0.00006
Si2 0.00057 0.00000 0.00067
Si3 0.02750 -0.01380 0.01995
Si4 -0.00069 -0.00001 -0.00024
Si5 0.00188 -0.00002 -0.00149
Si6 -0.00008 0.00000 -0.00087
Si7 0.00176 -0.00001 0.00232
Si8 0.00054 0.00000 0.00023
Si9 -0.00042 -0.00009 -0.00014
Se1 0.00035 0.00000 0.00022
Se2 -0.00087 0.00000 -0.00058
Se3 -0.00097 0.00000 -0.00025
Se4 0.00080 0.00000 0.00083
Se5 -0.00670 -0.00029 -0.01033
Se6 0.00011 -0.00071 0.01453
Se7 -0.00116 -0.00015 -0.00011
Se8 -0.00155 0.00033 0.00133
Se9 0.00002 0.00000 -0.00012
Se10 0.00033 -0.00002 -0.00047
Se11 -0.00062 0.00010 0.00039
Se12 -0.00115 0.00000 0.00022
Se13 0.00004 -0.00003 -0.00011
Se14 -0.00031 0.00000 0.00008
Se15 -0.00030 0.00000 0.00006
Se16 -0.00043 0.00000 -0.00009
Se17 -0.00045 0.00000 0.00054
Se18 0.00063 -0.00001 0.00073
Se19 0.00053 0.00000 -0.00027
Se20 -0.00004 -0.00001 0.00030
Se21 -0.00066 0.00000 -0.00058
Se22 -0.03470 0.01537 -0.02367
Se23 0.00000 0.00002 0.00040
Se24 0.00252 -0.00010 0.00232
Se25 -0.00008 -0.00001 0.00047
Se26 0.00285 -0.00011 -0.00073
Se27 0.00214 0.00007 -0.00054
Zr1 0.00140 -0.00001 -0.00080
Zr2 0.00977 -0.00049 -0.00149
Zr3 0.00091 0.00000 -0.00006
Zr4 0.00078 0.00000 0.00009
Zr5 -0.00027 -0.00003 0.00020
Zr6 -0.00183 0.00007 -0.00145

Se22 moved by 0.00038 0.00000 -0.01500; energy -180530.760083
O1 -0.00115 0.00000 0.00070
O2 -0.00038 0.00000 -0.00119
O3 0.00080 0.00000 -0.00299
Si1 0.00063 0.00000 -0.00164
Si2 0.00049 0.00000 0.00222
Si3 -0.01946 0.00000 -0.16728
Si4 -0.00044 0.00000 0.00145
Si5 0.00159 0.00000 0.00202
Si6 -0.00032 0.00000 -0.00028
Si7 -0.00249 0.00000 0.00131
Si8 0.00259 0.00000 -0.00213
Si9 0.00031 0.00000 0.00036
Se1 0.00051 0.00000 0.00125
Se2 -0.00068 0.00000 -0.00121
Se3 -0.00068 0.00000 -0.00150
Se4 0.00089 0.00000 0.00054
Se5 -0.00188 0.00000 -0.00961
Se6 -0.00338 0.00000 -0.00552
Se7 -0.00089 0.00000 -0.00187
Se8 0.00019 0.00000 -0.00049
Se9 -0.00009 0.00000 0.00058
Se10 -0.00018 0.00000 -0.00136
Se11 -0.00018 0.00000 -0.00386
Se12 -0.00065 0.00000 -0.00026
Se13 -0.00030 0.00000 -0.00079
Se14 -0.00017 0.00000 -0.00026
Se15 -0.00014 0.00000 -0.00026
Se16 -0.00037 0.00000 -0.00067
Se17 -0.00027 0.00000 0.00004
Se18 0.00056 0.00000 0.00025
Se19 0.00094 0.00000 -0.00025
Se20 -0.00099 0.00000 0.00117
Se21 -0.00171 0.00000 0.00080
Se22 0.02162 0.00000 0.19122
Se23 -0.00023 0.00000 0.00041
Se24 -0.00083 0.00000 -0.00192
Se25 -0.00091 0.00000 0.00146
Se26 -0.00096 0.00000 0.00097
Se27 0.00132 0.00000 -0.00049
Zr1 0.00098 0.00000 0.00153
Zr2 0.00160 0.00000 -0.00210
Zr3 0.00028 0.00000 0.00072
Zr4 0.00061 0.00000 0.00089
Zr5 0.00151 0.00000 -0.00284
Zr6 0.00234 0.00000 0.00087

Se22 moved by -0.00038 0.00000 0.01500; energy -180530.760082
O1 -0.00046 0.00000 -0.00067
O2 -0.00015 0.00000 0.00009
O3 -0.00076 0.00000 0.00229
Si1 0.00022 0.00000 0.00098
Si2 0.00044 0.00000 -0.00055
Si3 0.02040 0.00000 0.16478
Si4 -0.00072 0.00000 -0.00149
Si5 -0.00105 0.00000 -0.00213
Si6 0.00012 0.00000 -0.00133
Si7 0.00197 0.00000 -0.00096
Si8 0.00072 0.00000 0.00119
Si9 -0.00167 0.00000 -0.00179
Se1 0.00024 0.00000 -0.00058
Se2 -0.00099 0.00000 -0.00005
Se3 -0.00108 0.00000 0.00079
Se4 0.00072 0.00000 0.00106
Se5 0.00041 0.00000 0.00908
Se6 0.00375 0.00000 0.00462
Se7 0.00097 0.00000 0.00341
Se8 -0.00001 0.00000 0.00034
Se9 -0.00003 0.00000 -0.00062
Se10 0.00097 0.00000 0.00062
Se11 0.00038 0.00000 0.00341
Se12 -0.00056 0.00000 0.00035
Se13 0.00052 0.00000 0.00081
Se14 -0.00040 0.00000 0.00031
Se15 -0.00040 0.00000 0.00030
Se16 -0.00029 0.00000 0.00034
Se17 -0.00048 0.00000 0.00107
Se18 0.00061 0.00000 0.00109
Se19 0.00053 0.00000 0.00059
Se20 -0.00015 0.00000 0.00002
Se21 -0.00046 0.00000 -0.00110
Se22 -0.02215 0.00000 -0.18888
Se23 0.00097 0.00000 0.00012
Se24 0.00339 0.00000 0.00290
Se25 0.00018 0.00000 -0.00034
Se26 0.00189 0.00000 -0.00125
Se27 -0.00072 0.00000 0.00059
Zr1 -0.00060 0.00000 -0.00276
Zr2 -0.00249 0.00000 0.00276
Zr3 0.00047 0.00000 -0.00122
Zr4 0.00072 0.00000 -0.00049
Zr5 -0.00023 0.00000 0.00178
Zr6 -0.00476 0.00000 0.00056

Se23 moved by -0.01490 0.00177 0.00001; energy -180530.759829
O1 -0.00047 0.00000 0.00025
O2 -0.00040 0.00000 -0.00045
O3 -0.00169 -0.00002 -0.00111
Si1 0.00074 0.00000 -0.00106
Si2 0.00065 0.00000 0.00061
Si3 0.00090 0.00001 0.00208
Si4 -0.00049 0.00000 -0.00006
Si5 0.00222 0.00000 0.00034
Si6 -0.00004 0.00000 -0.00096
Si7 0.00032 0.00004 -0.00003
Si8 0.00116 -0.00001 -0.00151
Si9 -0.12682 0.00130 0.06645
Se1 0.00071 -0.00004 0.00188
Se2 -0.00091 0.00001 -0.00058
Se3 -0.00095 0.00000 -0.00030
Se4 0.00077 0.00000 0.00081
Se5 -0.00087 0.00000 -0.00055
Se6 0.00009 0.00000 -0.00121
Se7 0.00004 0.00000 0.00061
Se8 0.00005 0.00000 -0.00037
Se9 -0.00010 0.00001 0.00031
Se10 0.00040 0.00000 -0.00042
Se11 -0.00034 -0.00001 -0.00064
Se12 -0.00163 0.00000 0.00020
Se13 0.00204 0.00031 0.00239
Se14 -0.00028 0.00000 0.00010
Se15 -0.00031 0.00000 0.00024
Se16 -0.00059 0.00000 -0.00008
Se17 -0.00135 0.00010 -0.00076
Se18 0.00058 0.00000 0.00068
Se19 -0.00367 0.00018 0.00105
Se20 -0.00072 -0.00001 0.00113
Se21 -0.00101 0.00000 0.00101
Se22 -0.00039 -0.00002 -0.00119
Se23 0.22521 -0.00383 -0.03851
Se24 -0.02977 -0.00062 -0.00760
Se25 0.00165 0.00015 0.01292
Se26 0.00256 0.00219 -0.00540
Se27 0.00040 0.00000 0.00007
Zr1 0.00017 0.00000 -0.00057
Zr2 -0.00035 0.00000 0.00111
Zr3 0.00154 -0.00007 -0.00052
Zr4 0.00066 0.00002 0.00027
Zr5 -0.00323 0.00020 -0.00185
Zr6 -0.06648 0.00013 -0.02881

Se23 moved by 0.01490 -0.00177 -0.00001; energy -180530.759875
O1 -0.00117 0.00000 -0.00022
O2 -0.00010 0.00000 -0.00066
O3 0.00179 0.00001 0.00035
Si1 0.00011 0.00001 0.00037
Si2 0.00026 0.00000 0.00108
Si3 0.00103 0.00000 -0.00117
Si4 -0.00068 0.00000 0.00003
Si5 -0.00162 0.00000 -0.00042
Si6 -0.00015 0.00000 -0.00066
Si7 -0.00087 -0.00004 0.00040
Si8 0.00216 0.00001 0.00057
Si9 0.11990 -0.00145 -0.06308
Se1 0.00004 0.00005 -0.00121
Se2 -0.00075 -0.00001 -0.00069
Se3 -0.00080 0.00000 -0.00043
Se4 0.00084 0.00000 0.00079
Se5 -0.00075 0.00000 0.00030
Se6 0.00046 0.00000 0.00038
Se7 0.00005 0.00000 0.00093
Se8 0.00015 0.00000 0.00015
Se9 -0.00002 -0.00001 -0.00033
Se10 0.00040 0.00000 -0.00034
Se11 0.00052 0.00001 0.00008
Se12 0.00040 0.00000 -0.00012
Se13 -0.00177 -0.00029 -0.00243
Se14 -0.00030 0.00000 -0.00004
Se15 -0.00024 0.00000 -0.00020
Se16 -0.00008 0.00000 -0.00024
Se17 0.00063 -0.00010 0.00192
Se18 0.00059 0.00000 0.00066
Se19 0.00530 -0.00019 -0.00075
Se20 -0.00042 0.00001 0.00006
Se21 -0.00118 0.00000 -0.00131
Se22 -0.00113 0.00002 -0.00002
Se23 -0.21737 0.00371 0.03578
Se24 0.03126 0.00057 0.00831
Se25 -0.00251 -0.00016 -0.01181
Se26 -0.00169 -0.00214 0.00523
Se27 0.00018 -0.00001 0.00002
Zr1 0.00018 0.00000 -0.00064
Zr2 -0.00058 0.00000 -0.00041
Zr3 -0.00083 0.00007 0.00004
Zr4 0.00069 -0.00002 0.00011
Zr5 0.00461 -0.00021 0.00076
Zr6 0.06347 0.00015 0.02885

Se23 moved by 0.00038 0.00000 -0.01500; energy -180530.760653
O1 -0.00003 0.00000 -0.00064
O2 0.00072 0.00000 -0.00145
O3 0.00133 0.00000 0.00099
Si1 -0.00018 0.00000 0.00193
Si2 -0.00079 0.00000 0.00284
Si3 0.00140 0.00000 0.00002
Si4 -0.00111 0.00000 0.00121
Si5 -0.00033 0.00000 -0.00097
Si6 -0.00053 0.00000 0.00022
Si7 -0.00050 0.00000 -0.00068
Si8 0.00121 0.00000 0.00046
Si9 0.05409 0.00000 -0.06054
Se1 0.00090 0.00000 -0.00199
Se2 -0.00028 0.00000 -0.00121
Se3 -0.00028 0.00000 -0.00152
Se4 0.00096 0.00000 0.00059
Se5 -0.00091 0.00000 -0.00033
Se6 0.00007 0.00000 -0.00032
Se7 0.00018 0.00000 -0.00004
Se8 0.00026 0.00000 -0.00075
Se9 -0.00014 0.00000 -0.00109
Se10 0.00019 0.00000 -0.00100
Se11 0.00003 0.00000 -0.00047
Se12 -0.00073 0.00000 0.00040
Se13 0.01377 0.00000 -0.00524
Se14 -0.00049 0.00000 -0.00033
Se15 0.00008 0.00000 -0.00016
Se16 -0.00063 0.00000 0.00011
Se17 -0.00265 0.00000 -0.00162
Se18 0.00067 0.00000 0.00035
Se19 0.00136 0.00000 0.00149
Se20 -0.00037 0.00000 0.00020
Se21 -0.00060 0.00000 -0.00088
Se22 -0.00091 0.00000 -0.00045
Se23 -0.04055 0.00000 0.11202
Se24 -0.00202 0.00000 0.00953
Se25 0.00788 0.00000 -0.01274
Se26 0.00104 0.00000 -0.01183
Se27 0.00012 0.00000 0.00045
Zr1 -0.00017 0.00000 0.00091
Zr2 -0.00048 0.00000 0.00113
Zr3 0.00122 0.00000 -0.00258
Zr4 0.00092 0.00000 0.00023
Zr5 -0.00194 0.00000 0.00022
Zr6 -0.03177 0.00000 -0.02644

Se23 moved by -0.00038 0.00000 0.01500; energy -180530.760658
O1 -0.00158 0.00000 0.00069
O2 -0.00125 0.00000 0.00035
O3 -0.00129 0.00000 -0.00179
Si1 0.00103 0.00000 -0.00263
Si2 0.00173 0.00000 -0.00118
Si3 0.00054 0.00000 0.00090
Si4 -0.00005 0.00000 -0.00124
Si5 0.00096 0.00000 0.00092
Si6 0.00034 0.00000 -0.00184
Si7 -0.00004 0.00000 0.00105
Si8 0.00210 0.00000 -0.00144
Si9 -0.05835 0.00000 0.06046
Se1 -0.00013 0.00000 0.00269
Se2 -0.00140 0.00000 -0.00005
Se3 -0.00148 0.00000 0.00080
Se4 0.00065 0.00000 0.00101
Se5 -0.00073 0.00000 0.00009
Se6 0.00047 0.00000 -0.00050
Se7 -0.00009 0.00000 0.00159
Se8 -0.00007 0.00000 0.00054
Se9 0.00002 0.00000 0.00106
Se10 0.00061 0.00000 0.00025
Se11 0.00015 0.00000 -0.00007
Se12 -0.00050 0.00000 -0.00031
Se13 -0.01389 0.00000 0.00544
Se14 -0.00009 0.00000 0.00038
Se15 -0.00063 0.00000 0.00021
Se16 -0.00003 0.00000 -0.00045
Se17 0.00197 0.00000 0.00280
Se18 0.00050 0.00000 0.00099
Se19 0.00008 0.00000 -0.00113
Se20 -0.00078 0.00000 0.00101
Se21 -0.00160 0.00000 0.00061
Se22 -0.00063 0.00000 -0.00077
Se23 0.04536 0.00000 -0.11203
Se24 0.00466 0.00000 -0.00863
Se25 -0.00845 0.00000 0.01370
Se26 -0.00015 0.00000 0.01137
Se27 0.00047 0.00000 -0.00035
Zr1 0.00052 0.00000 -0.00214
Zr2 -0.00045 0.00000 -0.00043
Zr3 -0.00042 0.00000 0.00212
Zr4 0.00041 0.00000 0.00018
Zr5 0.00316 0.00000 -0.00146
Zr6 0.02834 0.00000 0.02726

Se24 moved by -0.01490 0.00177 0.00001; energy -180530.760138
O1 -0.00108 0.00000 0.00013
O2 -0.00028 0.00000 -0.00050
O3 -0.00237 0.00001 -0.00186
Si1 0.00059 0.00001 -0.00070
Si2 0.00045 0.00000 0.00075
Si3 0.00031 0.00000 0.00143
Si4 -0.00056 0.00000 -0.00005
Si5 0.00180 -0.00006 0.00140
Si6 -0.00009 0.00000 -0.00088
Si7 0.00135 0.00000 -0.00029
Si8 0.00191 0.00001 -0.00056
Si9 -0.08173 0.00146 -0.06901
Se1 0.00040 -0.00001 0.00068
Se2 -0.00082 0.00000 -0.00063
Se3 -0.00089 0.00000 -0.00036
Se4 0.00082 0.00000 0.00079
Se5 -0.00064 0.00000 -0.00013
Se6 0.00012 0.00001 -0.00115
Se7 0.00006 0.00000 0.00070
Se8 0.00016 0.00000 -0.00016
Se9 -0.00008 0.00000 0.00014
Se10 0.00040 0.00000 -0.00038
Se11 -0.00355 0.00034 0.00077
Se12 -0.00275 0.00004 0.00029
Se13 0.00540 0.00077 -0.00037
Se14 -0.00023 0.00000 0.00007
Se15 -0.00038 0.00001 0.00009
Se16 -0.00061 0.00000 -0.00020
Se17 -0.00065 0.00000 0.00025
Se18 0.00059 0.00000 0.00067
Se19 0.00013 0.00000 0.00035
Se20 -0.00061 0.00000 0.00063
Se21 -0.00115 0.00000 -0.00055
Se22 -0.00205 0.00009 -0.00278
Se23 -0.02970 -0.00058 -0.00377
Se24 0.18069 -0.00640 0.04507
Se25 -0.00135 -0.00029 0.00109
Se26 0.00576 0.00002 0.00604
Se27 0.00008 0.00000 0.00014
Zr1 0.00014 0.00000 -0.00061
Zr2 -0.00066 0.00000 0.00063
Zr3 0.00238 0.00000 0.00125
Zr4 0.00068 0.00000 0.00044
Zr5 0.00062 -0.00001 -0.00192
Zr6 -0.07269 0.00456 0.02307

Se24 moved by 0.01490 -0.00177 -0.00001; energy -180530.760155
O1 -0.00055 0.00001 -0.00009
O2 -0.00022 0.00000 -0.00061
O3 0.00239 -0.00001 0.00106
Si1 0.00026 -0.00001 0.00000
Si2 0.00045 0.00000 0.00094
Si3 0.00161 0.00001 -0.00045
Si4 -0.00061 0.00000 0.00003
Si5 -0.00118 0.00005 -0.00145
Si6 -0.00010 0.00000 -0.00073
Si7 -0.00187 0.00000 0.00066
Si8 0.00141 -0.00001 -0.00041
Si9 0.08222 -0.00136 0.07119
Se1 0.00034 0.00001 0.00004
Se2 -0.00085 0.00000 -0.00064
Se3 -0.00087 0.00000 -0.00038
Se4 0.00080 0.00000 0.00081
Se5 -0.00100 0.00000 -0.00013
Se6 0.00042 -0.00001 0.00028
Se7 0.00003 0.00000 0.00083
Se8 0.00003 0.00000 -0.00007
Se9 -0.00004 0.00000 -0.00016
Se10 0.00039 0.00000 -0.00038
Se11 0.00364 -0.00032 -0.00128
Se12 0.00145 -0.00004 -0.00019
Se13 -0.00525 -0.00078 0.00026
Se14 -0.00035 0.00000 -0.00001
Se15 -0.00017 -0.00001 -0.00005
Se16 -0.00007 0.00000 -0.00012
Se17 -0.00013 0.00000 0.00087
Se18 0.00058 0.00000 0.00067
Se19 0.00133 0.00000 0.00000
Se20 -0.00054 0.00000 0.00058
Se21 -0.00104 0.00000 0.00028
Se22 0.00050 -0.00009 0.00148
Se23 0.03132 0.00061 0.00443
Se24 -0.18221 0.00671 -0.04649
Se25 0.00054 0.00029 0.00011
Se26 -0.00499 -0.00004 -0.00628
Se27 0.00050 0.00000 -0.00004
Zr1 0.00020 0.00000 -0.00059
Zr2 -0.00027 0.00000 0.00011
Zr3 -0.00158 0.00000 -0.00175
Zr4 0.00067 0.00000 -0.00006
Zr5 0.00069 0.00001 0.00081
Zr6 0.07212 -0.00500 -0.02308

Se24 moved by 0.00038 0.00000 -0.01500; energy -180530.760522
O1 -0.00036 0.00000 -0.00096
O2 0.00056 0.00000 -0.00152
O3 0.00107 0.00000 0.00178
Si1 0.00046 0.00000 0.00193
Si2 -0.00060 0.00000 0.00291
Si3 0.00041 0.00000 0.00071
Si4 -0.00090 0.00000 0.00146
Si5 0.00034 0.00000 -0.00165
Si6 -0.00070 0.00000 0.00077
Si7 -0.00022 0.00000 -0.00226
Si8 0.00124 0.00000 0.00070
Si9 -0.05205 0.00000 -0.08112
Se1 0.00055 0.00000 -0.00109
Se2 -0.00048 0.00000 -0.00115
Se3 -0.00031 0.00000 -0.00159
Se4 0.00100 0.00000 0.00044
Se5 -0.00067 0.00000 -0.00049
Se6 -0.00016 0.00000 -0.00119
Se7 0.00018 0.00000 -0.00024
Se8 0.00035 0.00000 -0.00089
Se9 -0.00028 0.00000 -0.00105
Se10 0.00009 0.00000 -0.00117
Se11 0.00217 0.00000 -0.00072
Se12 -0.00015 0.00000 0.00018
Se13 -0.01110 0.00000 -0.00995
Se14 -0.00068 0.00000 -0.00061
Se15 -0.00007 0.00000 -0.00065
Se16 -0.00055 0.00000 -0.00011
Se17 -0.00048 0.00000 0.00109
Se18 0.00062 0.00000 0.00027
Se19 0.00039 0.00000 0.00133
Se20 -0.00033 0.00000 0.00011
Se21 -0.00055 0.00000 -0.00121
Se22 -0.00261 0.00000 -0.00304
Se23 -0.00692 0.00000 0.00921
Se24 0.04038 0.00000 0.13089
Se25 0.00393 0.00000 -0.00098
Se26 0.01021 0.00000 -0.01710
Se27 0.00012 0.00000 0.00083
Zr1 -0.00012 0.00000 0.00118
Zr2 -0.00074 0.00000 0.00158
Zr3 0.00056 0.00000 -0.00122
Zr4 0.00146 0.00000 0.00007
Zr5 -0.00249 0.00000 0.00074
Zr6 0.01740 0.00000 -0.02624

Se24 moved by -0.00038 0.00000 0.01500; energy -180530.760517
O1 -0.00126 0.00000 0.00100
O2 -0.00109 0.00000 0.00042
O3 -0.00103 0.00000 -0.00258
Si1 0.00039 0.00000 -0.00263
Si2 0.00153 0.00000 -0.00124
Si3 0.00150 0.00000 0.00022
Si4 -0.00025 0.00000 -0.00150
Si5 0.00028 0.00000 0.00159
Si6 0.00051 0.00000 -0.00239
Si7 -0.00031 0.00000 0.00262
Si8 0.00208 0.00000 -0.00167
Si9 0.05465 0.00000 0.08355
Se1 0.00021 0.00000 0.00178
Se2 -0.00120 0.00000 -0.00011
Se3 -0.00145 0.00000 0.00087
Se4 0.00061 0.00000 0.00116
Se5 -0.00095 0.00000 0.00024
Se6 0.00071 0.00000 0.00036
Se7 -0.00009 0.00000 0.00179
Se8 -0.00016 0.00000 0.00068
Se9 0.00016 0.00000 0.00102
Se10 0.00071 0.00000 0.00042
Se11 -0.00201 0.00000 0.00017
Se12 -0.00109 0.00000 -0.00010
Se13 0.01159 0.00000 0.01029
Se14 0.00011 0.00000 0.00066
Se15 -0.00048 0.00000 0.00069
Se16 -0.00011 0.00000 -0.00023
Se17 -0.00027 0.00000 0.00001
Se18 0.00055 0.00000 0.00108
Se19 0.00107 0.00000 -0.00100
Se20 -0.00082 0.00000 0.00109
Se21 -0.00165 0.00000 0.00092
Se22 0.00102 0.00000 0.00176
Se23 0.00753 0.00000 -0.00876
Se24 -0.04270 0.00000 -0.13363
Se25 -0.00472 0.00000 0.00210
Se26 -0.00914 0.00000 0.01653
Se27 0.00046 0.00000 -0.00074
Zr1 0.00047 0.00000 -0.00241
Zr2 -0.00019 0.00000 -0.00088
Zr3 0.00021 0.00000 0.00075
Zr4 -0.00014 0.00000 0.00034
Zr5 0.00383 0.00000 -0.00188
Zr6 -0.01906 0.00000 0.02765

Se25 moved by -0.01490 0.00177 0.00001; energy -180530.760770
O1 0.00432 0.00003 0.00177
O2 -0.00040 0.00000 -0.00035
O3 -0.00101 0.00000 -0.00199
Si1 -0.00262 -0.00009 0.00038
Si2 0.00065 0.00000 0.00047
Si3 0.00176 0.00000 0.00175
Si4 -0.00054 0.00000 -0.00035
Si5 0.00150 0.00000 0.00056
Si6 0.00000 0.00000 -0.00119
Si7 -0.00034 -0.00002 0.00293
Si8 -0.00240 -0.00013 -0.00092
Si9 -0.00277 0.00014 -0.00333
Se1 0.00195 0.00219 0.00099
Se2 -0.00090 0.00000 -0.00054
Se3 -0.00100 0.00000 -0.00020
Se4 0.00076 0.00000 0.00091
Se5 -0.00114 0.00000 -0.00051
Se6 0.00004 0.00000 -0.00099
Se7 -0.00003 0.00000 0.00071
Se8 -0.00034 0.00000 -0.00042
Se9 0.00032 -0.00008 -0.00025
Se10 0.00047 0.00000 -0.00029
Se11 -0.00019 0.00000 -0.00050
Se12 -0.00121 0.00001 -0.00002
Se13 0.00099 0.00010 0.00014
Se14 -0.00026 0.00000 0.00022
Se15 -0.00034 0.00000 0.00019
Se16 -0.00037 0.00000 -0.00002
Se17 -0.00013 0.00001 0.00064
Se18 0.00057 0.00000 0.00074
Se19 -0.00060 -0.00004 -0.00352
Se20 -0.00172 -0.00005 0.00319
Se21 -0.00070 -0.00012 0.01210
Se22 -0.00106 0.00001 -0.00116
Se23 0.00253 0.00017 0.00843
Se24 0.00028 -0.00030 0.00475
Se25 0.09843 -0.00778 -0.00872
Se26 -0.01669 0.00084 -0.00542
Se27 -0.00102 0.00007 -0.00083
Zr1 0.00034 0.00000 -0.00081
Zr2 0.00016 0.00000 0.00134
Zr3 0.00016 -0.00003 0.00012
Zr4 0.00076 0.00000 -0.00010
Zr5 -0.02180 0.00331 -0.02208
Zr6 -0.05642 0.00176 0.01221

Se25 moved by 0.01490 -0.00177 -0.00001; energy -180530.760772
O1 -0.00604 -0.00002 -0.00178
O2 -0.00012 0.00000 -0.00076
O3 0.00106 -0.00001 0.00121
Si1 0.00356 0.00009 -0.00109
Si2 0.00027 0.00000 0.00121
Si3 0.00017 0.00000 -0.00084
Si4 -0.00062 0.00000 0.00032
Si5 -0.00088 0.00000 -0.00062
Si6 -0.00019 0.00000 -0.00042
Si7 -0.00018 0.00002 -0.00257
Si8 0.00573 0.00014 -0.00008
Si9 0.00138 -0.00014 0.00188
Se1 -0.00113 -0.00225 -0.00021
Se2 -0.00077 0.00000 -0.00072
Se3 -0.00075 0.00000 -0.00053
Se4 0.00085 0.00000 0.00069
Se5 -0.00048 0.00000 0.00027
Se6 0.00051 0.00000 0.00017
Se7 0.00012 0.00000 0.00083
Se8 0.00054 0.00000 0.00021
Se9 -0.00045 0.00008 0.00024
Se10 0.00032 0.00000 -0.00046
Se11 0.00036 0.00001 -0.00005
Se12 -0.00003 0.00000 0.00011
Se13 -0.00078 -0.00010 -0.00015
Se14 -0.00032 0.00000 -0.00017
Se15 -0.00020 0.00000 -0.00014
Se16 -0.00030 0.00000 -0.00031
Se17 -0.00062 -0.00001 0.00047
Se18 0.00060 0.00000 0.00060
Se19 0.00210 0.00004 0.00394
Se20 0.00060 0.00005 -0.00202
Se21 -0.00151 0.00014 -0.01247
Se22 -0.00048 -0.00001 -0.00006
Se23 -0.00162 -0.00015 -0.00791
Se24 0.00216 0.00028 -0.00381
Se25 -0.09646 0.00753 0.00807
Se26 0.01727 -0.00076 0.00499
Se27 0.00165 -0.00008 0.00093
Zr1 0.00001 0.00000 -0.00041
Zr2 -0.00110 0.00000 -0.00064
Zr3 0.00062 0.00003 -0.00061
Zr4 0.00058 0.00000 0.00049
Zr5 0.02345 -0.00306 0.02145
Zr6 0.05109 -0.00180 -0.00925

Se25 moved by 0.00038 0.00000 -0.01500; energy -180530.760267
O1 -0.00260 0.00000 -0.00157
O2 -0.00021 0.00000 -0.00139
O3 0.00122 0.00000 0.00127
Si1 -0.00137 0.00000 0.00398
Si2 -0.00006 0.00000 0.00256
Si3 0.00042 0.00000 -0.00192
Si4 -0.00047 0.00000 0.00131
Si5 -0.00076 0.00000 -0.00098
Si6 -0.00105 0.00000 0.00070
Si7 0.00000 0.00000 -0.00153
Si8 0.00455 0.00000 0.00167
Si9 -0.00359 0.00000 -0.00141
Se1 -0.00471 0.00000 -0.01127
Se2 -0.00059 0.00000 -0.00109
Se3 -0.00047 0.00000 -0.00117
Se4 0.00130 0.00000 0.00037
Se5 -0.00014 0.00000 0.00081
Se6 0.00034 0.00000 0.00057
Se7 -0.00001 0.00000 0.00044
Se8 0.00058 0.00000 0.00013
Se9 0.00005 0.00000 -0.00168
Se10 -0.00001 0.00000 -0.00100
Se11 0.00028 0.00000 0.00002
Se12 -0.00031 0.00000 -0.00017
Se13 0.00203 0.00000 -0.00187
Se14 -0.00003 0.00000 -0.00072
Se15 0.00023 0.00000 -0.00076
Se16 -0.00021 0.00000 -0.00092
Se17 -0.00011 0.00000 0.00017
Se18 0.00060 0.00000 0.00033
Se19 -0.00160 0.00000 -0.00329
Se20 0.00041 0.00000 -0.00195
Se21 0.01148 0.00000 -0.02097
Se22 -0.00066 0.00000 0.00031
Se23 0.01265 0.00000 -0.01272
Se24 0.00178 0.00000 -0.00116
Se25 -0.01066 0.00000 0.16472
Se26 -0.00424 0.00000 0.00780
Se27 -0.00001 0.00000 0.00037
Zr1 0.00035 0.00000 0.00054
Zr2 -0.00111 0.00000 -0.00095
Zr3 -0.00031 0.00000 0.00032
Zr4 0.00011 0.00000 0.00162
Zr5 -0.00836 0.00000 -0.11051
Zr6 0.00527 0.00000 -0.00899

Se25 moved by -0.00038 0.00000 0.01500; energy -180530.760303
O1 0.00097 0.00000 0.00161
O2 -0.00032 0.00000 0.00028
O3 -0.00119 0.00000 -0.00207
Si1 0.00218 0.00000 -0.00464
Si2 0.00099 0.00000 -0.00087
Si3 0.00151 0.00000 0.00282
Si4 -0.00068 0.00000 -0.00133
Si5 0.00139 0.00000 0.00093
Si6 0.00085 0.00000 -0.00230
Si7 -0.00052 0.00000 0.00191
Si8 -0.00114 0.00000 -0.00272
Si9 0.00221 0.00000 0.00009
Se1 0.00546 0.00000 0.01176
Se2 -0.00108 0.00000 -0.00018
Se3 -0.00129 0.00000 0.00044
Se4 0.00032 0.00000 0.00123
Se5 -0.00149 0.00000 -0.00105
Se6 0.00020 0.00000 -0.00138
Se7 0.00010 0.00000 0.00111
Se8 -0.00038 0.00000 -0.00034
Se9 -0.00017 0.00000 0.00163
Se10 0.00080 0.00000 0.00024
Se11 -0.00011 0.00000 -0.00057
Se12 -0.00093 0.00000 0.00025
Se13 -0.00185 0.00000 0.00189
Se14 -0.00053 0.00000 0.00076
Se15 -0.00077 0.00000 0.00080
Se16 -0.00045 0.00000 0.00058
Se17 -0.00064 0.00000 0.00093
Se18 0.00057 0.00000 0.00101
Se19 0.00317 0.00000 0.00373
Se20 -0.00154 0.00000 0.00310
Se21 -0.01331 0.00000 0.02019
Se22 -0.00087 0.00000 -0.00153
Se23 -0.01214 0.00000 0.01350
Se24 0.00074 0.00000 0.00210
Se25 0.01102 0.00000 -0.15968
Se26 0.00524 0.00000 -0.00813
Se27 0.00058 0.00000 -0.00029
Zr1 0.00000 0.00000 -0.00176
Zr2 0.00017 0.00000 0.00163
Zr3 0.00108 0.00000 -0.00077
Zr4 0.00121 0.00000 -0.00120
Zr5 0.00861 0.00000 0.10578
Zr6 -0.00796 0.00000 0.01050

Se26 moved by -0.01490 0.00177 0.00001; energy -180530.760850
O1 0.00116 -0.00007 0.00069
O2 -0.00036 0.00000 -0.00041
O3 -0.00116 0.00000 -0.00144
Si1 0.00093 0.00024 -0.00155
Si2 0.00067 0.00000 0.00048
Si3 0.00135 -0.00003 0.00394
Si4 -0.00051 0.00000 -0.00012
Si5 0.00119 0.00000 0.00015
Si6 0.00016 0.00000 -0.00128
Si7 0.00040 0.00000 0.00164
Si8 0.00084 -0.00002 -0.00495
Si9 -0.00580 0.00008 0.00089
Se1 0.00068 0.00017 0.00931
Se2 -0.00090 0.00000 -0.00058
Se3 -0.00098 0.00000 -0.00025
Se4 0.00068 0.00000 0.00089
Se5 -0.00346 -0.00004 -0.00394
Se6 0.00035 0.00001 -0.00127
Se7 0.00010 0.00000 0.00067
Se8 -0.00017 0.00000 -0.00082
Se9 -0.00016 0.00010 0.00056
Se10 0.00044 0.00000 -0.00041
Se11 0.00001 0.00001 -0.00027
Se12 -0.00098 0.00000 0.00001
Se13 0.00186 -0.00029 0.00079
Se14 -0.00024 0.00000 0.00023
Se15 -0.00041 0.00000 0.00024
Se16 -0.00036 0.00000 -0.00015
Se17 -0.00019 0.00001 0.00056
Se18 0.00056 0.00000 0.00067
Se19 0.00096 0.00001 -0.00042
Se20 -0.00073 -0.00003 0.00183
Se21 -0.00378 -0.00026 0.00284
Se22 -0.00315 0.00011 -0.00209
Se23 0.00247 0.00219 0.00086
Se24 0.00670 0.00002 0.01022
Se25 -0.01717 0.00076 -0.00450
Se26 0.08587 -0.00796 0.00216
Se27 0.00033 0.00001 -0.00037
Zr1 0.00005 0.00000 -0.00056
Zr2 -0.00024 -0.00001 0.00146
Zr3 0.00019 0.00000 0.00030
Zr4 0.00071 0.00001 0.00005
Zr5 -0.04312 0.00167 0.00921
Zr6 -0.02479 0.00332 -0.02530

Se26 moved by 0.01490 -0.00177 -0.00001; energy -180530.760852
O1 -0.00279 0.00007 -0.00066
O2 -0.00016 0.00000 -0.00070
O3 0.00121 0.00000 0.00067
Si1 -0.00004 -0.00023 0.00086
Si2 0.00025 0.00000 0.00120
Si3 0.00056 0.00002 -0.00300
Si4 -0.00065 0.00000 0.00010
Si5 -0.00057 0.00000 -0.00023
Si6 -0.00036 0.00000 -0.00033
Si7 -0.00094 0.00000 -0.00131
Si8 0.00247 0.00002 0.00402
Si9 0.00437 -0.00008 -0.00226
Se1 -0.00004 -0.00019 -0.00861
Se2 -0.00078 0.00000 -0.00068
Se3 -0.00078 0.00000 -0.00048
Se4 0.00093 0.00000 0.00070
Se5 0.00177 0.00004 0.00360
Se6 0.00020 -0.00001 0.00044
Se7 -0.00001 0.00000 0.00087
Se8 0.00036 0.00000 0.00059
Se9 0.00004 -0.00010 -0.00058
Se10 0.00036 0.00000 -0.00035
Se11 0.00016 -0.00001 -0.00027
Se12 -0.00027 0.00000 0.00008
Se13 -0.00163 0.00030 -0.00079
Se14 -0.00033 0.00000 -0.00018
Se15 -0.00013 0.00000 -0.00019
Se16 -0.00031 0.00000 -0.00018
Se17 -0.00056 -0.00001 0.00055
Se18 0.00061 0.00000 0.00067
Se19 0.00050 -0.00001 0.00076
Se20 -0.00042 0.00003 -0.00064
Se21 0.00163 0.00028 -0.00311
Se22 0.00155 -0.00010 0.00085
Se23 -0.00178 -0.00213 -0.00043
Se24 -0.00406 -0.00003 -0.00928
Se25 0.01679 -0.00084 0.00579
Se26 -0.08729 0.00823 -0.00060
Se27 0.00026 -0.00001 0.00047
Zr1 0.00030 0.00000 -0.00064
Zr2 -0.00070 0.00001 -0.00075
Zr3 0.00058 0.00001 -0.00079
Zr4 0.00062 -0.00001 0.00035
Zr5 0.04708 -0.00165 -0.01177
Zr6 0.02199 -0.00361 0.02623

Se26 moved by 0.00038 0.00000 -0.01500; energy -180530.760311
O1 0.00310 0.00000 -0.00111
O2 -0.00029 0.00000 -0.00143
O3 0.00147 0.00000 0.00164
Si1 -0.00035 0.00000 0.00263
Si2 -0.00003 0.00000 0.00263
Si3 0.00111 0.00000 -0.00223
Si4 -0.00040 0.00000 0.00134
Si5 -0.00135 0.00000 -0.00099
Si6 -0.00110 0.00000 0.00071
Si7 -0.00059 0.00000 -0.00243
Si8 -0.00094 0.00000 0.00112
Si9 -0.00037 0.00000 0.00138
Se1 0.00864 0.00000 -0.01648
Se2 -0.00061 0.00000 -0.00112
Se3 -0.00051 0.00000 -0.00122
Se4 0.00125 0.00000 0.00046
Se5 -0.00326 0.00000 -0.00268
Se6 0.00048 0.00000 0.00087
Se7 0.00006 0.00000 0.00046
Se8 0.00012 0.00000 -0.00051
Se9 -0.00052 0.00000 -0.00290
Se10 -0.00001 0.00000 -0.00108
Se11 0.00037 0.00000 0.00012
Se12 0.00025 0.00000 0.00004
Se13 -0.00061 0.00000 -0.00061
Se14 -0.00003 0.00000 -0.00069
Se15 0.00026 0.00000 -0.00075
Se16 -0.00029 0.00000 -0.00083
Se17 -0.00084 0.00000 -0.00014
Se18 0.00058 0.00000 0.00031
Se19 0.00069 0.00000 0.00145
Se20 -0.00012 0.00000 0.00020
Se21 0.00162 0.00000 -0.00267
Se22 -0.00011 0.00000 0.00056
Se23 -0.00502 0.00000 -0.01137
Se24 0.00721 0.00000 -0.01622
Se25 -0.00522 0.00000 0.00856
Se26 -0.00096 0.00000 0.15860
Se27 0.00003 0.00000 0.00076
Zr1 0.00037 0.00000 0.00064
Zr2 -0.00072 0.00000 -0.00021
Zr3 0.00078 0.00000 -0.00056
Zr4 0.00013 0.00000 0.00156
Zr5 0.00640 0.00000 -0.00969
Zr6 -0.01069 0.00000 -0.10808

Se26 moved by -0.00038 0.00000 0.01500; energy -180530.760288
O1 -0.00468 0.00000 0.00114
O2 -0.00023 0.00000 0.00033
O3 -0.00141 0.00000 -0.00243
Si1 0.00123 0.00000 -0.00340
Si2 0.00095 0.00000 -0.00095
Si3 0.00079 0.00000 0.00312
Si4 -0.00076 0.00000 -0.00137
Si5 0.00197 0.00000 0.00093
Si6 0.00090 0.00000 -0.00233
Si7 0.00004 0.00000 0.00280
Si8 0.00423 0.00000 -0.00208
Si9 -0.00095 0.00000 -0.00274
Se1 -0.00766 0.00000 0.01687
Se2 -0.00107 0.00000 -0.00013
Se3 -0.00125 0.00000 0.00051
Se4 0.00036 0.00000 0.00114
Se5 0.00156 0.00000 0.00238
Se6 0.00007 0.00000 -0.00169
Se7 0.00003 0.00000 0.00110
Se8 0.00007 0.00000 0.00030
Se9 0.00038 0.00000 0.00284
Se10 0.00080 0.00000 0.00033
Se11 -0.00019 0.00000 -0.00067
Se12 -0.00149 0.00000 0.00004
Se13 0.00083 0.00000 0.00057
Se14 -0.00054 0.00000 0.00075
Se15 -0.00081 0.00000 0.00079
Se16 -0.00038 0.00000 0.00050
Se17 0.00010 0.00000 0.00126
Se18 0.00059 0.00000 0.00104
Se19 0.00078 0.00000 -0.00112
Se20 -0.00102 0.00000 0.00099
Se21 -0.00379 0.00000 0.00234
Se22 -0.00141 0.00000 -0.00177
Se23 0.00579 0.00000 0.01214
Se24 -0.00490 0.00000 0.01759
Se25 0.00439 0.00000 -0.00737
Se26 0.00049 0.00000 -0.16253
Se27 0.00056 0.00000 -0.00066
Zr1 -0.00002 0.00000 -0.00187
Zr2 -0.00023 0.00000 0.00089
Zr3 -0.00002 0.00000 0.00007
Zr4 0.00120 0.00000 -0.00117
Zr5 -0.00473 0.00000 0.00853
Zr6 0.00939 0.00000 0.11300

Se27 moved by -0.01490 0.00177 0.00001; energy -180530.761206
O1 -0.00005 -0.00002 0.00090
O2 -0.00005 0.00000 -0.00048
O3 -0.01072 0.00088 -0.02914
Si1 -0.00031 0.00000 -0.00077
Si2 0.00040 0.00000 0.00069
Si3 -0.00050 0.00001 -0.00191
Si4 -0.00075 0.00000 -0.00026
Si5 0.00271 0.00023 0.00984
Si6 0.00009 0.00000 -0.00114
Si7 -0.02370 0.01532 -0.00599
Si8 0.00233 0.00005 -0.00202
Si9 -0.00034 0.00000 -0.00051
Se1 0.00077 0.00000 0.00048
Se2 -0.00081 0.00000 -0.00057
Se3 -0.00089 0.00000 -0.00026
Se4 0.00065 0.00000 0.00099
Se5 -0.00030 0.00000 0.00028
Se6 0.00044 0.00023 0.00118
Se7 0.00015 0.00000 0.00090
Se8 -0.00001 0.00000 -0.00005
Se9 0.00007 0.00000 0.00015
Se10 0.00051 0.00000 -0.00020
Se11 -0.00032 0.00006 -0.00188
Se12 0.00141 -0.00005 -0.00169
Se13 -0.00001 0.00000 -0.00014
Se14 -0.00051 0.00000 0.00016
Se15 -0.00022 0.00000 0.00039
Se16 0.00011 -0.00003 0.00062
Se17 -0.00081 -0.00006 0.00244
Se18 0.00057 0.00000 0.00075
Se19 0.00273 0.00119 0.01259
Se20 -0.00074 0.00001 0.00087
Se21 -0.00179 0.00022 -0.00138
Se22 -0.00262 -0.00007 0.00035
Se23 0.00048 0.00001 0.00010
Se24 0.00104 0.00000 0.00029
Se25 -0.00173 0.00008 0.00024
Se26 0.00051 0.00001 -0.00040
Se27 0.03759 -0.01796 0.01743
Zr1 0.00006 0.00000 -0.00085
Zr2 -0.00077 0.00001 0.00046
Zr3 -0.00313 -0.00005 -0.00364
Zr4 0.00055 -0.00001 -0.00076
Zr5 -0.00109 -0.00006 0.00091
Zr6 -0.00099 0.00002 0.00105

Se27 moved by 0.01490 -0.00177 -0.00001; energy -180530.761216
O1 -0.00157 0.00002 -0.00086
O2 -0.00047 0.00000 -0.00062
O3 0.01087 -0.00095 0.02858
Si1 0.00116 0.00000 0.00010
Si2 0.00052 0.00000 0.00099
Si3 0.00247 -0.00001 0.00281
Si4 -0.00041 0.00000 0.00023
Si5 -0.00208 -0.00023 -0.00989
Si6 -0.00028 0.00000 -0.00047
Si7 0.02268 -0.01548 0.00488
Si8 0.00100 -0.00005 0.00107
Si9 -0.00100 0.00000 -0.00091
Se1 -0.00002 0.00001 0.00020
Se2 -0.00086 0.00000 -0.00069
Se3 -0.00086 0.00000 -0.00046
Se4 0.00097 0.00000 0.00061
Se5 -0.00133 0.00000 -0.00053
Se6 0.00009 -0.00023 -0.00200
Se7 -0.00007 0.00001 0.00064
Se8 0.00020 0.00000 -0.00016
Se9 -0.00019 0.00000 -0.00018
Se10 0.00029 0.00000 -0.00056
Se11 0.00050 -0.00006 0.00133
Se12 -0.00265 0.00005 0.00178
Se13 0.00022 0.00000 0.00013
Se14 -0.00006 0.00000 -0.00011
Se15 -0.00031 0.00000 -0.00034
Se16 -0.00078 0.00003 -0.00094
Se17 0.00006 0.00005 -0.00135
Se18 0.00060 0.00000 0.00060
Se19 -0.00127 -0.00116 -0.01216
Se20 -0.00041 -0.00001 0.00033
Se21 -0.00041 -0.00021 0.00108
Se22 0.00116 0.00008 -0.00158
Se23 0.00025 -0.00001 0.00044
Se24 0.00146 0.00000 0.00064
Se25 0.00093 -0.00007 0.00089
Se26 0.00044 -0.00001 0.00013
Se27 -0.03665 0.01815 -0.01616
Zr1 0.00029 0.00000 -0.00037
Zr2 -0.00015 -0.00001 0.00024
Zr3 0.00390 0.00006 0.00317
Zr4 0.00079 0.00001 0.00116
Zr5 0.00235 0.00005 -0.00200
Zr6 -0.00137 -0.00002 0.00033

Se27 moved by 0.00038 0.00000 -0.01500; energy -180530.760022
O1 -0.00170 0.00000 -0.00101
O2 -0.00064 0.00000 -0.00116
O3 -0.00835 0.00000 -0.00950
Si1 0.00115 0.00000 0.00029
Si2 0.00055 0.00000 0.00185
Si3 0.00013 0.00000 0.00162
Si4 -0.00012 0.00000 0.00138
Si5 0.00263 0.00000 0.00269
Si6 -0.00068 0.00000 -0.00005
Si7 -0.01355 0.00000 -0.17558
Si8 0.00098 0.00000 0.00064
Si9 -0.00077 0.00000 -0.00140
Se1 0.00011 0.00000 0.00008
Se2 -0.00080 0.00000 -0.00104
Se3 -0.00069 0.00000 -0.00099
Se4 0.00115 0.00000 0.00043
Se5 -0.00091 0.00000 -0.00011
Se6 0.00248 0.00000 -0.00393
Se7 0.00025 0.00000 -0.00013
Se8 0.00011 0.00000 -0.00116
Se9 -0.00024 0.00000 -0.00023
Se10 -0.00001 0.00000 -0.00125
Se11 -0.00082 0.00000 -0.00066
Se12 -0.00108 0.00000 0.00020
Se13 0.00009 0.00000 0.00049
Se14 0.00027 0.00000 -0.00041
Se15 -0.00008 0.00000 -0.00062
Se16 -0.00031 0.00000 -0.00127
Se17 0.00021 0.00000 -0.00250
Se18 0.00052 0.00000 0.00025
Se19 0.00267 0.00000 -0.01180
Se20 -0.00032 0.00000 0.00049
Se21 -0.00247 0.00000 -0.00258
Se22 -0.00013 0.00000 -0.00116
Se23 0.00039 0.00000 0.00068
Se24 0.00135 0.00000 0.00126
Se25 -0.00122 0.00000 0.00089
Se26 0.00005 0.00000 0.00058
Se27 0.01598 0.00000 0.19741
Zr1 0.00007 0.00000 0.00092
Zr2 -0.00083 0.00000 0.00181
Zr3 0.00254 0.00000 0.00458
Zr4 0.00033 0.00000 0.00182
Zr5 0.00243 0.00000 -0.00014
Zr6 -0.00073 0.00000 -0.00171

Se27 moved by -0.00038 0.00000 0.01500; energy -180530.760006
O1 0.00006 0.00000 0.00102
O2 0.00013 0.00000 0.00004
O3 0.00852 0.00000 0.00874
Si1 -0.00028 0.00000 -0.00097
Si2 0.00037 0.00000 -0.00016
Si3 0.00179 0.00000 -0.00073
Si4 -0.00103 0.00000 -0.00139
Si5 -0.00195 0.00000 -0.00270
Si6 0.00048 0.00000 -0.00155
Si7 0.01378 0.00000 0.17924
Si8 0.00230 0.00000 -0.00157
Si9 -0.00056 0.00000 -0.00002
Se1 0.00065 0.00000 0.00060
Se2 -0.00087 0.00000 -0.00023
Se3 -0.00106 0.00000 0.00025
Se4 0.00047 0.00000 0.00116
Se5 -0.00072 0.00000 -0.00012
Se6 -0.00187 0.00000 0.00304
Se7 -0.00015 0.00000 0.00166
Se8 0.00008 0.00000 0.00093
Se9 0.00012 0.00000 0.00020
Se10 0.00080 0.00000 0.00048
Se11 0.00099 0.00000 0.00011
Se12 -0.00016 0.00000 -0.00013
Se13 0.00011 0.00000 -0.00049
Se14 -0.00084 0.00000 0.00046
Se15 -0.00046 0.00000 0.00065
Se16 -0.00035 0.00000 0.00093
Se17 -0.00095 0.00000 0.00358
Se18 0.00064 0.00000 0.00109
Se19 -0.00140 0.00000 0.01237
Se20 -0.00082 0.00000 0.00070
Se21 0.00024 0.00000 0.00223
Se22 -0.00142 0.00000 -0.00005
Se23 0.00034 0.00000 -0.00013
Se24 0.00115 0.00000 -0.00032
Se25 0.00049 0.00000 0.00026
Se26 0.00089 0.00000 -0.00084
Se27 -0.01613 0.00000 -0.20076
Zr1 0.00027 0.00000 -0.00212
Zr2 -0.00010 0.00000 -0.00110
Zr3 -0.00181 0.00000 -0.00505
Zr4 0.00100 0.00000 -0.00140
Zr5 -0.00110 0.00000 -0.00096
Zr6 -0.00161 0.00000 0.00307

Zr1 moved by -0.01490 0.00177 0.00001; energy -180530.760057
O1 0.00499 0.00001 0.00192
O2 -0.02665 0.00017 0.00128
O3 -0.00021 0.00000 -0.00034
Si1 -0.00240 0.00002 -0.00422
Si2 0.01773 -0.00023 0.02221
Si3 0.00409 0.00013 0.00098
Si4 0.01390 0.00024 -0.02443
Si5 0.00106 0.00000 -0.00032
Si6 -0.00329 0.00000 0.00110
Si7 -0.00014 0.00000 0.00038
Si8 -0.00211 -0.00002 -0.00057
Si9 -0.00065 0.00000 0.00026
Se1 0.00116 0.00000 0.00227
Se2 -0.00153 -0.00011 -0.00788
Se3 -0.05943 0.00558 0.02173
Se4 0.00135 0.00000 0.00003
Se5 -0.00576 0.00034 -0.00180
Se6 -0.00110 -0.00002 -0.00326
Se7 -0.03617 0.00251 -0.02890
Se8 -0.03981 0.00189 0.01358
Se9 -0.00155 -0.00005 0.00184
Se10 -0.07410 0.00039 -0.02262
Se11 -0.00011 0.00000 -0.00016
Se12 -0.00084 0.00000 0.00008
Se13 -0.00004 0.00000 -0.00018
Se14 0.00122 0.00000 -0.00080
Se15 0.00117 -0.00001 -0.00050
Se16 0.00126 -0.00001 -0.00009
Se17 0.00008 0.00001 0.00060
Se18 0.00001 0.00018 0.00731
Se19 0.00082 0.00000 0.00017
Se20 -0.00031 0.00005 0.00037
Se21 -0.00016 0.00000 -0.00054
Se22 -0.00199 0.00001 0.00015
Se23 0.00036 0.00000 -0.00008
Se24 0.00122 0.00000 0.00017
Se25 -0.00020 0.00000 0.00074
Se26 0.00035 0.00000 0.00005
Se27 0.00018 0.00000 -0.00006
Zr1 0.19299 -0.01001 0.01568
Zr2 0.01830 -0.00108 0.00409
Zr3 0.00020 0.00000 -0.00084
Zr4 -0.00209 0.00002 0.00147
Zr5 -0.00066 0.00000 -0.00166
Zr6 -0.00113 0.00000 0.00077

Zr1 moved by 0.01490 -0.00177 -0.00001; energy -180530.760065
O1 -0.00662 0.00000 -0.00191
O2 0.02591 -0.00018 -0.00228
O3 0.00026 0.00000 -0.00044
Si1 0.00322 -0.00002 0.00359
Si2 -0.01652 0.00024 -0.02028
Si3 -0.00218 -0.00013 -0.00003
Si4 -0.01503 -0.00025 0.02420
Si5 -0.00043 0.00000 0.00025
Si6 0.00307 0.00000 -0.00269
Si7 -0.00040 0.00000 -0.00002
Si8 0.00541 0.00002 -0.00036
Si9 -0.00069 0.00000 -0.00167
Se1 -0.00040 0.00000 -0.00160
Se2 -0.00017 0.00011 0.00655
Se3 0.05941 -0.00594 -0.02434
Se4 0.00026 0.00000 0.00154
Se5 0.00408 -0.00032 0.00145
Se6 0.00168 0.00002 0.00242
Se7 0.03652 -0.00314 0.03122
Se8 0.03847 -0.00182 -0.01263
Se9 0.00141 0.00006 -0.00193
Se10 0.07347 -0.00021 0.02032
Se11 0.00027 0.00000 -0.00039
Se12 -0.00040 0.00000 0.00000
Se13 0.00025 0.00000 0.00017
Se14 -0.00177 0.00000 0.00084
Se15 -0.00170 0.00001 0.00054
Se16 -0.00191 0.00001 -0.00024
Se17 -0.00082 -0.00001 0.00052
Se18 0.00113 -0.00016 -0.00598
Se19 0.00065 0.00000 0.00017
Se20 -0.00083 -0.00005 0.00082
Se21 -0.00200 0.00000 0.00023
Se22 0.00046 -0.00001 -0.00135
Se23 0.00037 0.00000 0.00061
Se24 0.00128 0.00000 0.00076
Se25 -0.00053 0.00000 0.00038
Se26 0.00059 0.00000 -0.00033
Se27 0.00041 0.00000 0.00015
Zr1 -0.19188 0.01076 -0.01533
Zr2 -0.01897 0.00103 -0.00347
Zr3 0.00057 0.00001 0.00035
Zr4 0.00339 -0.00001 -0.00106
Zr5 0.00193 0.00000 0.00060
Zr6 -0.00123 0.00000 0.00062

Zr1 moved by 0.00038 0.00000 -0.01500; energy -180530.760165
O1 -0.00377 0.00000 -0.00064
O2 0.00154 0.00000 0.00309
O3 0.00047 0.00000 0.00311
Si1 0.00117 0.00000 0.00020
Si2 0.00932 0.00000 -0.01519
Si3 0.00132 0.00000 -0.00413
Si4 -0.01043 0.00000 -0.01247
Si5 0.00164 0.00000 -0.00364
Si6 0.00014 0.00000 -0.00216
Si7 0.00081 0.00000 -0.00379
Si8 0.00382 0.00000 -0.00141
Si9 -0.00073 0.00000 -0.00394
Se1 -0.00007 0.00000 -0.00020
Se2 -0.00204 0.00000 0.00082
Se3 0.02443 0.00000 -0.02575
Se4 0.00113 0.00000 0.00205
Se5 -0.00031 0.00000 0.00046
Se6 -0.00033 0.00000 0.00227
Se7 -0.04024 0.00000 -0.09179
Se8 0.01856 0.00000 -0.01688
Se9 0.00038 0.00000 0.00100
Se10 -0.01476 0.00000 -0.01264
Se11 -0.00055 0.00000 0.00054
Se12 -0.00190 0.00000 0.00088
Se13 0.00017 0.00000 0.00129
Se14 -0.00104 0.00000 0.00089
Se15 -0.00060 0.00000 0.00079
Se16 -0.00012 0.00000 0.00213
Se17 -0.00100 0.00000 0.00289
Se18 0.00126 0.00000 0.00105
Se19 0.00008 0.00000 0.00281
Se20 -0.00034 0.00000 0.00143
Se21 -0.00170 0.00000 0.00080
Se22 -0.00055 0.00000 0.00151
Se23 0.00040 0.00000 0.00180
Se24 0.00125 0.00000 0.00225
Se25 -0.00057 0.00000 0.00170
Se26 0.00051 0.00000 0.00111
Se27 0.00006 0.00000 0.00155
Zr1 0.01011 0.00000 0.17899
Zr2 0.00046 0.00000 -0.01118
Zr3 0.00130 0.00000 -0.00447
Zr4 0.00058 0.00000 -0.00255
Zr5 0.00141 0.00000 -0.00200
Zr6 -0.00128 0.00000 -0.00255

Zr1 moved by -0.00038 0.00000 0.01500; energy -180530.760137
O1 0.00221 0.00000 0.00070
O2 -0.00207 0.00000 -0.00425
O3 -0.00041 0.00000 -0.00394
Si1 -0.00034 0.00000 -0.00092
Si2 -0.00818 0.00000 0.01701
Si3 0.00058 0.00000 0.00512
Si4 0.00905 0.00000 0.01260
Si5 -0.00104 0.00000 0.00363
Si6 -0.00034 0.00000 0.00056
Si7 -0.00138 0.00000 0.00421
Si8 -0.00056 0.00000 0.00046
Si9 -0.00060 0.00000 0.00258
Se1 0.00083 0.00000 0.00090
Se2 0.00038 0.00000 -0.00218
Se3 -0.02512 0.00000 0.02471
Se4 0.00047 0.00000 -0.00047
Se5 -0.00125 0.00000 -0.00081
Se6 0.00082 0.00000 -0.00319
Se7 0.04232 0.00000 0.09529
Se8 -0.01922 0.00000 0.01700
Se9 -0.00054 0.00000 -0.00104
Se10 0.01519 0.00000 0.01179
Se11 0.00073 0.00000 -0.00110
Se12 0.00068 0.00000 -0.00081
Se13 0.00004 0.00000 -0.00132
Se14 0.00048 0.00000 -0.00085
Se15 0.00007 0.00000 -0.00076
Se16 -0.00055 0.00000 -0.00249
Se17 0.00026 0.00000 -0.00181
Se18 -0.00010 0.00000 0.00018
Se19 0.00139 0.00000 -0.00251
Se20 -0.00078 0.00000 -0.00025
Se21 -0.00048 0.00000 -0.00110
Se22 -0.00099 0.00000 -0.00275
Se23 0.00033 0.00000 -0.00127
Se24 0.00125 0.00000 -0.00135
Se25 -0.00016 0.00000 -0.00058
Se26 0.00042 0.00000 -0.00139
Se27 0.00053 0.00000 -0.00148
Zr1 -0.01149 0.00000 -0.18228
Zr2 -0.00144 0.00000 0.01220
Zr3 -0.00055 0.00000 0.00405
Zr4 0.00075 0.00000 0.00299
Zr5 -0.00013 0.00000 0.00093
Zr6 -0.00106 0.00000 0.00398

Zr2 moved by -0.01490 0.00177 0.00001; energy -180530.760169
O1 0.00539 0.00000 0.00009
O2 -0.00338 -0.00001 0.00003
O3 -0.00119 0.00000 -0.00117
Si1 -0.00312 -0.00002 -0.00050
Si2 0.00318 -0.00002 0.00148
Si3 0.04126 0.00012 -0.00781
Si4 -0.00022 0.00009 -0.00031
Si5 0.00124 0.00000 0.00003
Si6 -0.00046 0.00000 -0.00069
Si7 0.00056 0.00000 0.00168
Si8 -0.00383 0.00001 0.00331
Si9 -0.00070 0.00000 -0.00047
Se1 0.00090 -0.00001 0.00053
Se2 -0.00092 -0.00001 -0.00174
Se3 -0.00222 0.00002 -0.00082
Se4 0.00091 0.00000 0.00069
Se5 -0.08072 -0.00002 -0.01639
Se6 -0.05962 0.00475 0.02538
Se7 -0.04511 0.00193 0.01550
Se8 -0.03846 0.00354 -0.03145
Se9 0.00017 0.00004 0.00041
Se10 -0.00220 0.00034 -0.00163
Se11 -0.00031 0.00000 0.00013
Se12 -0.00090 0.00000 0.00003
Se13 0.00010 0.00000 -0.00015
Se14 -0.00008 0.00000 -0.00001
Se15 -0.00013 0.00000 -0.00001
Se16 -0.00031 0.00000 -0.00026
Se17 -0.00031 0.00000 0.00036
Se18 0.00087 0.00000 0.00109
Se19 0.00076 0.00000 -0.00049
Se20 0.00153 -0.00007 -0.00158
Se21 0.00064 0.00000 -0.00145
Se22 -0.01098 0.00049 0.00117
Se23 0.00048 0.00000 0.00026
Se24 0.00106 0.00000 0.00018
Se25 0.00026 0.00000 -0.00006
Se26 0.00069 -0.00001 -0.00039
Se27 0.00000 0.00001 -0.00031
Zr1 0.01865 -0.00102 0.00084
Zr2 0.17826 -0.01017 0.01329
Zr3 0.00059 0.00000 0.00025
Zr4 0.00054 0.00000 0.00035
Zr5 -0.00148 0.00000 0.00012
Zr6 -0.00140 0.00000 0.00050

Zr2 moved by 0.01490 -0.00177 -0.00001; energy -180530.760148
O1 -0.00700 0.00000 -0.00008
O2 0.00287 0.00000 -0.00115
O3 0.00127 0.00000 0.00042
Si1 0.00398 0.00002 -0.00016
Si2 -0.00229 0.00002 0.00017
Si3 -0.03979 -0.00012 0.00847
Si4 -0.00090 -0.00009 0.00025
Si5 -0.00063 0.00000 -0.00012
Si6 0.00028 0.00000 -0.00094
Si7 -0.00113 0.00000 -0.00139
Si8 0.00712 -0.00001 -0.00418
Si9 -0.00064 0.00000 -0.00094
Se1 -0.00015 0.00001 0.00014
Se2 -0.00074 0.00001 0.00048
Se3 0.00046 -0.00002 0.00010
Se4 0.00069 0.00000 0.00091
Se5 0.08084 -0.00015 0.01741
Se6 0.05901 -0.00455 -0.02463
Se7 0.04686 -0.00199 -0.01525
Se8 0.03836 -0.00291 0.03045
Se9 -0.00030 -0.00004 -0.00044
Se10 0.00303 -0.00036 0.00096
Se11 0.00048 0.00000 -0.00068
Se12 -0.00034 0.00000 0.00006
Se13 0.00010 0.00000 0.00014
Se14 -0.00050 0.00000 0.00006
Se15 -0.00042 0.00000 0.00006
Se16 -0.00036 0.00000 -0.00006
Se17 -0.00045 0.00000 0.00076
Se18 0.00028 0.00001 0.00025
Se19 0.00070 0.00000 0.00087
Se20 -0.00257 0.00006 0.00274
Se21 -0.00282 0.00000 0.00115
Se22 0.00952 -0.00049 -0.00238
Se23 0.00025 0.00000 0.00028
Se24 0.00145 0.00000 0.00074
Se25 -0.00100 0.00000 0.00118
Se26 0.00023 0.00001 0.00008
Se27 0.00061 -0.00001 0.00044
Zr1 -0.01861 0.00109 -0.00199
Zr2 -0.18056 0.00954 -0.01319
Zr3 0.00018 0.00000 -0.00077
Zr4 0.00080 0.00000 0.00004
Zr5 0.00278 0.00000 -0.00118
Zr6 -0.00095 0.00000 0.00091

Zr2 moved by 0.00038 0.00000 -0.01500; energy -180530.759948
O1 -0.00036 0.00000 -0.00291
O2 -0.00103 0.00000 0.00240
O3 -0.00021 0.00000 0.00322
Si1 0.00088 0.00000 0.00661
Si2 0.00149 0.00000 -0.00411
Si3 -0.00990 0.00000 -0.02495
Si4 -0.00073 0.00000 -0.00651
Si5 0.00228 0.00000 -0.00415
Si6 0.00051 0.00000 -0.00248
Si7 0.00134 0.00000 -0.00414
Si8 0.00122 0.00000 0.00428
Si9 -0.00140 0.00000 -0.00353
Se1 -0.00035 0.00000 -0.00276
Se2 -0.00141 0.00000 0.00107
Se3 -0.00322 0.00000 0.00231
Se4 0.00055 0.00000 0.00178
Se5 -0.01292 0.00000 -0.01312
Se6 0.03364 0.00000 -0.04063
Se7 0.02147 0.00000 -0.01742
Se8 -0.04506 0.00000 -0.09584
Se9 -0.00003 0.00000 -0.00249
Se10 0.00220 0.00000 0.00100
Se11 -0.00098 0.00000 0.00099
Se12 -0.00224 0.00000 0.00094
Se13 0.00039 0.00000 0.00096
Se14 -0.00092 0.00000 0.00102
Se15 -0.00068 0.00000 0.00110
Se16 -0.00031 0.00000 0.00210
Se17 -0.00120 0.00000 0.00302
Se18 0.00082 0.00000 0.00272
Se19 -0.00011 0.00000 0.00314
Se20 -0.00262 0.00000 -0.00124
Se21 0.00032 0.00000 -0.00208
Se22 0.00136 0.00000 -0.00298
Se23 0.00112 0.00000 0.00108
Se24 0.00152 0.00000 0.00172
Se25 0.00061 0.00000 -0.00068
Se26 0.00158 0.00000 -0.00065
Se27 0.00042 0.00000 0.00153
Zr1 0.00353 0.00000 -0.01239
Zr2 0.00935 0.00000 0.20743
Zr3 0.00163 0.00000 -0.00450
Zr4 0.00105 0.00000 -0.00266
Zr5 -0.00063 0.00000 0.00221
Zr6 -0.00295 0.00000 -0.00042

Zr2 moved by -0.00038 0.00000 0.01500; energy -180530.759964
O1 -0.00129 0.00000 0.00291
O2 0.00049 0.00000 -0.00349
O3 0.00030 0.00000 -0.00394
Si1 0.00000 0.00000 -0.00721
Si2 -0.00059 0.00000 0.00574
Si3 0.01192 0.00000 0.02594
Si4 -0.00041 0.00000 0.00637
Si5 -0.00167 0.00000 0.00403
Si6 -0.00070 0.00000 0.00086
Si7 -0.00189 0.00000 0.00441
Si8 0.00211 0.00000 -0.00521
Si9 0.00007 0.00000 0.00208
Se1 0.00109 0.00000 0.00341
Se2 -0.00027 0.00000 -0.00231
Se3 0.00150 0.00000 -0.00291
Se4 0.00106 0.00000 -0.00017
Se5 0.01173 0.00000 0.01305
Se6 -0.03461 0.00000 0.04089
Se7 -0.02039 0.00000 0.01855
Se8 0.04330 0.00000 0.09377
Se9 -0.00011 0.00000 0.00243
Se10 -0.00143 0.00000 -0.00166
Se11 0.00116 0.00000 -0.00154
Se12 0.00099 0.00000 -0.00085
Se13 -0.00019 0.00000 -0.00095
Se14 0.00034 0.00000 -0.00096
Se15 0.00013 0.00000 -0.00104
Se16 -0.00035 0.00000 -0.00240
Se17 0.00044 0.00000 -0.00188
Se18 0.00034 0.00000 -0.00136
Se19 0.00157 0.00000 -0.00275
Se20 0.00149 0.00000 0.00243
Se21 -0.00249 0.00000 0.00179
Se22 -0.00290 0.00000 0.00187
Se23 -0.00039 0.00000 -0.00052
Se24 0.00098 0.00000 -0.00078
Se25 -0.00135 0.00000 0.00181
Se26 -0.00063 0.00000 0.00038
Se27 0.00018 0.00000 -0.00141
Zr1 -0.00312 0.00000 0.01087
Zr2 -0.00836 0.00000 -0.20570
Zr3 -0.00086 0.00000 0.00395
Zr4 0.00028 0.00000 0.00302
Zr5 0.00192 0.00000 -0.00327
Zr6 0.00060 0.00000 0.00176

Zr3 moved by -0.01490 0.00177 0.00001; energy -180530.760061
O1 -0.00126 0.00000 -0.00056
O2 -0.00021 0.00001 -0.00033
O3 -0.01038 0.00015 -0.01599
Si1 0.00074 0.00000 0.00067
Si2 -0.00018 0.00000 0.00103
Si3 0.00141 0.00000 0.00200
Si4 -0.00097 -0.00003 -0.00018
Si5 -0.01444 0.00027 0.02184
Si6 0.00065 0.00007 0.00233
Si7 0.01569 -0.00018 0.00998
Si8 0.00180 0.00000 0.00025
Si9 -0.00347 -0.00001 -0.00197
Se1 0.00019 -0.00001 -0.00024
Se2 -0.00086 0.00000 -0.00082
Se3 -0.00069 0.00000 -0.00077
Se4 0.00118 0.00001 -0.00109
Se5 -0.00089 0.00000 -0.00103
Se6 0.00004 0.00000 -0.00104
Se7 0.00008 0.00000 0.00014
Se8 0.00019 0.00000 -0.00068
Se9 -0.00028 0.00000 -0.00042
Se10 0.00041 0.00002 -0.00069
Se11 0.00474 0.00015 -0.00368
Se12 -0.06267 0.00028 -0.02415
Se13 0.00074 -0.00001 0.00053
Se14 -0.00160 -0.00002 -0.00001
Se15 -0.00320 0.00022 -0.00197
Se16 -0.01315 0.00168 -0.01605
Se17 -0.09471 0.00319 0.02860
Se18 0.00105 0.00007 0.00073
Se19 -0.01852 0.00611 -0.02123
Se20 -0.00056 0.00000 0.00044
Se21 -0.00099 0.00000 -0.00038
Se22 -0.00129 0.00000 -0.00072
Se23 0.00158 -0.00008 0.00115
Se24 0.00324 0.00000 0.00070
Se25 -0.00060 -0.00003 -0.00013
Se26 0.00027 -0.00001 0.00027
Se27 -0.00319 -0.00006 0.00210
Zr1 -0.00001 -0.00001 0.00032
Zr2 -0.00026 0.00000 0.00161
Zr3 0.19204 -0.01100 0.00731
Zr4 0.00938 -0.00084 0.01272
Zr5 0.00088 0.00002 0.00004
Zr6 -0.00192 0.00002 -0.00064

Zr3 moved by 0.01490 -0.00177 -0.00001; energy -180530.760072
O1 -0.00037 0.00000 0.00058
O2 -0.00030 -0.00002 -0.00079
O3 0.01062 -0.00017 0.01544
Si1 0.00011 0.00000 -0.00134
Si2 0.00111 0.00000 0.00066
Si3 0.00051 0.00000 -0.00109
Si4 -0.00018 0.00003 0.00017
Si5 0.01527 -0.00028 -0.02204
Si6 -0.00083 -0.00007 -0.00392
Si7 -0.01667 0.00018 -0.00956
Si8 0.00151 0.00000 -0.00118
Si9 0.00212 0.00001 0.00056
Se1 0.00056 0.00001 0.00091
Se2 -0.00081 0.00000 -0.00045
Se3 -0.00106 0.00000 0.00004
Se4 0.00043 -0.00001 0.00269
Se5 -0.00073 0.00000 0.00079
Se6 0.00052 0.00000 0.00021
Se7 0.00001 0.00000 0.00139
Se8 0.00001 0.00000 0.00045
Se9 0.00016 0.00000 0.00038
Se10 0.00038 -0.00001 -0.00008
Se11 -0.00451 -0.00019 0.00312
Se12 0.06412 -0.00058 0.02497
Se13 -0.00054 0.00001 -0.00053
Se14 0.00104 0.00002 0.00005
Se15 0.00266 -0.00021 0.00196
Se16 0.01231 -0.00169 0.01531
Se17 0.09102 -0.00224 -0.02600
Se18 0.00011 -0.00007 0.00060
Se19 0.02025 -0.00607 0.02164
Se20 -0.00058 0.00000 0.00075
Se21 -0.00119 0.00000 0.00008
Se22 -0.00025 0.00000 -0.00050
Se23 -0.00079 0.00007 -0.00054
Se24 -0.00073 0.00000 0.00025
Se25 -0.00015 0.00003 0.00126
Se26 0.00065 0.00000 -0.00051
Se27 0.00384 0.00006 -0.00204
Zr1 0.00036 0.00001 -0.00151
Zr2 -0.00067 0.00000 -0.00089
Zr3 -0.19133 0.01036 -0.00993
Zr4 -0.00801 0.00085 -0.01219
Zr5 0.00043 -0.00003 -0.00112
Zr6 -0.00040 -0.00002 0.00194

Zr3 moved by 0.00038 0.00000 -0.01500; energy -180530.760064
O1 0.00052 0.00000 0.00221
O2 0.00261 0.00000 0.00067
O3 -0.01475 0.00000 -0.01063
Si1 -0.00040 0.00000 -0.00373
Si2 -0.00058 0.00000 -0.00143
Si3 0.00188 0.00000 -0.00130
Si4 -0.00286 0.00000 -0.00371
Si5 0.00808 0.00000 0.01447
Si6 0.00336 0.00000 -0.00284
Si7 0.02088 0.00000 -0.01706
Si8 0.00193 0.00000 -0.00384
Si9 -0.00151 0.00000 0.00445
Se1 0.00107 0.00000 0.00243
Se2 -0.00067 0.00000 0.00036
Se3 -0.00115 0.00000 0.00116
Se4 -0.00061 0.00000 0.00124
Se5 -0.00128 0.00000 0.00108
Se6 -0.00037 0.00000 0.00121
Se7 -0.00015 0.00000 0.00319
Se8 -0.00019 0.00000 0.00236
Se9 0.00035 0.00000 0.00128
Se10 0.00194 0.00000 0.00250
Se11 0.00217 0.00000 -0.00311
Se12 -0.02882 0.00000 -0.02122
Se13 0.00025 0.00000 -0.00192
Se14 -0.00256 0.00000 0.00256
Se15 -0.00383 0.00000 -0.00021
Se16 -0.01797 0.00000 -0.05197
Se17 0.04072 0.00000 -0.03637
Se18 -0.00034 0.00000 0.00105
Se19 -0.02052 0.00000 -0.06984
Se20 -0.00081 0.00000 0.00146
Se21 -0.00162 0.00000 0.00089
Se22 -0.00094 0.00000 0.00035
Se23 0.00008 0.00000 -0.00210
Se24 0.00272 0.00000 -0.00048
Se25 0.00002 0.00000 0.00114
Se26 0.00102 0.00000 -0.00045
Se27 -0.00301 0.00000 0.00468
Zr1 -0.00041 0.00000 -0.00487
Zr2 0.00004 0.00000 -0.00386
Zr3 0.00465 0.00000 0.19270
Zr4 0.01385 0.00000 -0.00123
Zr5 -0.00073 0.00000 -0.00297
Zr6 -0.00206 0.00000 0.00175

Zr3 moved by -0.00038 0.00000 0.01500; energy -180530.760065
O1 -0.00215 0.00000 -0.00221
O2 -0.00317 0.00000 -0.00180
O3 0.01478 0.00000 0.00984
Si1 0.00126 0.00000 0.00311
Si2 0.00152 0.00000 0.00315
Si3 0.00005 0.00000 0.00226
Si4 0.00175 0.00000 0.00375
Si5 -0.00748 0.00000 -0.01428
Si6 -0.00360 0.00000 0.00132
Si7 -0.02162 0.00000 0.01730
Si8 0.00137 0.00000 0.00294
Si9 0.00017 0.00000 -0.00589
Se1 -0.00032 0.00000 -0.00179
Se2 -0.00100 0.00000 -0.00164
Se3 -0.00060 0.00000 -0.00191
Se4 0.00223 0.00000 0.00036
Se5 -0.00035 0.00000 -0.00135
Se6 0.00091 0.00000 -0.00205
Se7 0.00024 0.00000 -0.00168
Se8 0.00039 0.00000 -0.00261
Se9 -0.00048 0.00000 -0.00133
Se10 -0.00117 0.00000 -0.00331
Se11 -0.00194 0.00000 0.00251
Se12 0.02745 0.00000 0.02057
Se13 -0.00006 0.00000 0.00193
Se14 0.00203 0.00000 -0.00260
Se15 0.00340 0.00000 0.00017
Se16 0.01841 0.00000 0.05507
Se17 -0.04204 0.00000 0.03678
Se18 0.00148 0.00000 0.00028
Se19 0.02115 0.00000 0.06660
Se20 -0.00033 0.00000 -0.00029
Se21 -0.00054 0.00000 -0.00120
Se22 -0.00060 0.00000 -0.00158
Se23 0.00070 0.00000 0.00266
Se24 -0.00020 0.00000 0.00142
Se25 -0.00073 0.00000 0.00000
Se26 -0.00008 0.00000 0.00017
Se27 0.00366 0.00000 -0.00467
Zr1 0.00077 0.00000 0.00373
Zr2 -0.00097 0.00000 0.00463
Zr3 -0.00315 0.00000 -0.19144
Zr4 -0.01286 0.00000 0.00153
Zr5 0.00201 0.00000 0.00194
Zr6 -0.00029 0.00000 -0.00036

Zr4 moved by -0.01490 0.00177 0.00001; energy -180530.759957
O1 -0.00207 0.00000 -0.00131
O2 0.01013 -0.00002 -0.00015
O3 -0.00112 -0.00001 -0.00420
Si1 0.00155 0.00000 0.00230
Si2 -0.00567 0.00000 0.00228
Si3 0.00101 0.00000 0.00096
Si4 -0.00596 0.00002 -0.00524
Si5 -0.00180 0.00012 0.00290
Si6 0.01068 0.00022 0.03431
Si7 0.00042 -0.00002 0.00350
Si8 0.00241 0.00000 0.00091
Si9 0.00019 0.00001 -0.00311
Se1 -0.00016 0.00000 -0.00122
Se2 -0.00022 0.00000 -0.00196
Se3 0.00033 0.00000 -0.00135
Se4 -0.00511 0.00037 -0.00410
Se5 -0.00082 0.00000 -0.00031
Se6 0.00032 0.00000 -0.00060
Se7 0.00048 -0.00001 0.00073
Se8 0.00029 0.00000 0.00009
Se9 -0.00083 -0.00001 -0.00124
Se10 0.00242 0.00000 0.00208
Se11 0.00150 0.00001 -0.00101
Se12 -0.00160 0.00028 0.00003
Se13 -0.00084 -0.00002 0.00087
Se14 -0.02549 0.00472 -0.01596
Se15 -0.07686 0.00029 -0.02618
Se16 -0.09589 0.00356 0.03459
Se17 -0.01647 0.00172 -0.01153
Se18 -0.00138 -0.00008 0.00198
Se19 -0.00034 0.00003 -0.00217
Se20 -0.00057 0.00000 0.00027
Se21 -0.00099 0.00000 -0.00054
Se22 -0.00088 0.00000 -0.00067
Se23 0.00035 0.00002 0.00053
Se24 0.00126 0.00000 0.00126
Se25 -0.00028 0.00000 0.00002
Se26 0.00051 0.00001 -0.00066
Se27 0.00017 -0.00001 -0.00028
Zr1 -0.00257 0.00002 -0.00075
Zr2 -0.00060 0.00000 0.00074
Zr3 0.00905 -0.00085 0.01318
Zr4 0.20557 -0.01036 -0.02111
Zr5 0.00097 0.00000 0.00094
Zr6 -0.00111 -0.00001 0.00120

Zr4 moved by 0.01490 -0.00177 -0.00001; energy -180530.759975
O1 0.00042 0.00000 0.00134
O2 -0.01071 0.00001 -0.00098
O3 0.00119 0.00001 0.00342
Si1 -0.00068 0.00000 -0.00296
Si2 0.00662 0.00000 -0.00057
Si3 0.00093 0.00000 -0.00004
Si4 0.00479 -0.00002 0.00529
Si5 0.00243 -0.00012 -0.00300
Si6 -0.01033 -0.00021 -0.03562
Si7 -0.00097 0.00002 -0.00313
Si8 0.00092 0.00000 -0.00186
Si9 -0.00152 -0.00001 0.00168
Se1 0.00091 0.00000 0.00188
Se2 -0.00144 0.00000 0.00069
Se3 -0.00208 -0.00001 0.00061
Se4 0.00665 -0.00036 0.00564
Se5 -0.00081 0.00000 0.00006
Se6 0.00022 0.00000 -0.00023
Se7 -0.00038 0.00001 0.00081
Se8 -0.00009 0.00000 -0.00032
Se9 0.00070 0.00001 0.00120
Se10 -0.00163 0.00000 -0.00285
Se11 -0.00131 -0.00002 0.00046
Se12 0.00035 -0.00028 0.00009
Se13 0.00105 0.00003 -0.00087
Se14 0.02487 -0.00471 0.01607
Se15 0.07340 0.00000 0.02560
Se16 0.09809 -0.00466 -0.03658
Se17 0.01589 -0.00171 0.01288
Se18 0.00250 0.00009 -0.00070
Se19 0.00180 -0.00003 0.00251
Se20 -0.00058 0.00000 0.00093
Se21 -0.00119 0.00000 0.00025
Se22 -0.00066 0.00000 -0.00056
Se23 0.00038 -0.00002 0.00002
Se24 0.00124 0.00000 -0.00033
Se25 -0.00046 0.00000 0.00111
Se26 0.00043 -0.00001 0.00039
Se27 0.00041 0.00001 0.00038
Zr1 0.00292 -0.00001 -0.00045
Zr2 -0.00033 0.00000 -0.00003
Zr3 -0.00833 0.00084 -0.01379
Zr4 -0.20469 0.01113 0.02336
Zr5 0.00032 -0.00001 -0.00200
Zr6 -0.00124 0.00001 0.00019

Zr4 moved by 0.00038 0.00000 -0.01500; energy -180530.760183
O1 -0.00002 0.00000 0.00232
O2 -0.00268 0.00000 0.00024
O3 -0.00155 0.00000 0.00081
Si1 0.00005 0.00000 -0.00430
Si2 0.00262 0.00000 -0.00054
Si3 0.00106 0.00000 -0.00133
Si4 -0.00006 0.00000 -0.00195
Si5 0.00282 0.00000 -0.00325
Si6 0.03612 0.00000 0.00284
Si7 0.00303 0.00000 -0.00271
Si8 0.00182 0.00000 -0.00381
Si9 -0.00212 0.00000 0.00067
Se1 0.00098 0.00000 0.00275
Se2 -0.00140 0.00000 0.00017
Se3 -0.00183 0.00000 0.00115
Se4 -0.00362 0.00000 -0.00528
Se5 -0.00090 0.00000 0.00091
Se6 0.00018 0.00000 0.00076
Se7 -0.00019 0.00000 0.00225
Se8 -0.00016 0.00000 0.00121
Se9 0.00048 0.00000 0.00144
Se10 -0.00046 0.00000 -0.00069
Se11 -0.00091 0.00000 0.00055
Se12 -0.00326 0.00000 -0.00114
Se13 0.00135 0.00000 -0.00015
Se14 -0.02270 0.00000 -0.07183
Se15 -0.02667 0.00000 -0.02029
Se16 0.05068 0.00000 -0.03848
Se17 -0.01915 0.00000 -0.03964
Se18 0.00283 0.00000 0.00357
Se19 -0.00001 0.00000 0.00305
Se20 -0.00097 0.00000 0.00156
Se21 -0.00182 0.00000 0.00112
Se22 -0.00066 0.00000 0.00009
Se23 0.00045 0.00000 0.00030
Se24 0.00151 0.00000 0.00032
Se25 -0.00067 0.00000 0.00200
Se26 0.00032 0.00000 0.00125
Se27 -0.00068 0.00000 0.00165
Zr1 0.00152 0.00000 -0.00337
Zr2 -0.00031 0.00000 -0.00252
Zr3 0.01288 0.00000 -0.00161
Zr4 -0.02724 0.00000 0.17493
Zr5 0.00063 0.00000 -0.00360
Zr6 -0.00129 0.00000 -0.00144

Zr4 moved by -0.00038 0.00000 0.01500; energy -180530.760178
O1 -0.00159 0.00000 -0.00225
O2 0.00215 0.00000 -0.00134
O3 0.00161 0.00000 -0.00157
Si1 0.00080 0.00000 0.00356
Si2 -0.00169 0.00000 0.00219
Si3 0.00088 0.00000 0.00221
Si4 -0.00110 0.00000 0.00190
Si5 -0.00216 0.00000 0.00307
Si6 -0.03644 0.00000 -0.00468
Si7 -0.00349 0.00000 0.00301
Si8 0.00149 0.00000 0.00280
Si9 0.00076 0.00000 -0.00208
Se1 -0.00022 0.00000 -0.00203
Se2 -0.00027 0.00000 -0.00140
Se3 0.00008 0.00000 -0.00186
Se4 0.00517 0.00000 0.00699
Se5 -0.00073 0.00000 -0.00113
Se6 0.00037 0.00000 -0.00156
Se7 0.00027 0.00000 -0.00068
Se8 0.00035 0.00000 -0.00139
Se9 -0.00060 0.00000 -0.00146
Se10 0.00127 0.00000 -0.00004
Se11 0.00107 0.00000 -0.00108
Se12 0.00191 0.00000 0.00130
Se13 -0.00112 0.00000 0.00016
Se14 0.02287 0.00000 0.07534
Se15 0.02644 0.00000 0.02087
Se16 -0.05063 0.00000 0.03899
Se17 0.01739 0.00000 0.03799
Se18 -0.00173 0.00000 -0.00224
Se19 0.00139 0.00000 -0.00261
Se20 -0.00018 0.00000 -0.00036
Se21 -0.00037 0.00000 -0.00139
Se22 -0.00088 0.00000 -0.00130
Se23 0.00029 0.00000 0.00026
Se24 0.00100 0.00000 0.00061
Se25 -0.00007 0.00000 -0.00084
Se26 0.00062 0.00000 -0.00150
Se27 0.00125 0.00000 -0.00154
Zr1 -0.00117 0.00000 0.00210
Zr2 -0.00062 0.00000 0.00317
Zr3 -0.01175 0.00000 0.00120
Zr4 0.02778 0.00000 -0.17663
Zr5 0.00066 0.00000 0.00247
Zr6 -0.00106 0.00000 0.00278

Zr5 moved by -0.01490 0.00177 0.00001; energy -180530.760158
O1 -0.02556 0.00015 -0.00683
O2 0.00054 0.00000 -0.00071
O3 0.00289 0.00000 0.00391
Si1 0.02102 0.00022 -0.01391
Si2 0.00009 0.00000 0.00086
Si3 -0.00138 0.00000 -0.00132
Si4 -0.00095 0.00000 0.00059
Si5 -0.00141 0.00000 -0.00217
Si6 0.00070 0.00000 -0.00085
Si7 0.00025 0.00001 -0.00553
Si8 0.00831 -0.00021 0.02853
Si9 0.00142 0.00008 0.00096
Se1 -0.05572 0.00031 -0.03365
Se2 -0.00074 0.00000 -0.00070
Se3 -0.00059 0.00000 -0.00056
Se4 0.00046 0.00000 0.00060
Se5 0.00053 -0.00001 0.00044
Se6 0.00137 0.00000 0.00046
Se7 0.00059 0.00000 0.00060
Se8 0.00158 -0.00001 0.00018
Se9 -0.00179 0.00015 0.00597
Se10 0.00044 0.00000 -0.00043
Se11 0.00048 0.00000 0.00018
Se12 -0.00031 -0.00001 0.00020
Se13 -0.00099 0.00003 -0.00004
Se14 -0.00073 0.00000 -0.00001
Se15 -0.00057 0.00000 0.00023
Se16 -0.00044 0.00000 0.00001
Se17 -0.00092 -0.00002 0.00089
Se18 0.00064 0.00000 0.00056
Se19 0.00005 -0.00003 0.00174
Se20 0.00098 -0.00011 -0.00682
Se21 -0.06870 0.00556 0.00857
Se22 0.00014 0.00003 0.00028
Se23 -0.00357 0.00021 -0.00242
Se24 0.00124 -0.00001 -0.00269
Se25 -0.02291 0.00301 -0.00842
Se26 -0.04590 0.00170 0.00472
Se27 -0.00144 -0.00005 0.00174
Zr1 -0.00112 0.00000 0.00012
Zr2 -0.00261 0.00000 -0.00098
Zr3 0.00061 0.00003 -0.00161
Zr4 0.00099 0.00000 0.00019
Zr5 0.17865 -0.01020 0.01610
Zr6 0.01439 -0.00084 0.01102

Zr5 moved by 0.01490 -0.00177 -0.00001; energy -180530.760172
O1 0.02378 -0.00015 0.00691
O2 -0.00105 0.00000 -0.00039
O3 -0.00282 0.00000 -0.00469
Si1 -0.02018 -0.00023 0.01317
Si2 0.00082 0.00000 0.00081
Si3 0.00329 0.00000 0.00223
Si4 -0.00022 0.00000 -0.00061
Si5 0.00202 0.00000 0.00211
Si6 -0.00089 0.00000 -0.00076
Si7 -0.00083 -0.00001 0.00592
Si8 -0.00478 0.00022 -0.02922
Si9 -0.00280 -0.00008 -0.00232
Se1 0.05636 -0.00022 0.03301
Se2 -0.00094 0.00000 -0.00056
Se3 -0.00116 0.00000 -0.00016
Se4 0.00115 0.00000 0.00100
Se5 -0.00212 0.00001 -0.00066
Se6 -0.00082 0.00000 -0.00128
Se7 -0.00050 0.00000 0.00095
Se8 -0.00138 0.00001 -0.00039
Se9 0.00167 -0.00014 -0.00603
Se10 0.00035 0.00000 -0.00032
Se11 -0.00030 0.00000 -0.00073
Se12 -0.00092 0.00001 -0.00011
Se13 0.00120 -0.00003 0.00004
Se14 0.00016 0.00000 0.00006
Se15 0.00003 0.00000 -0.00019
Se16 -0.00022 0.00000 -0.00034
Se17 0.00017 0.00002 0.00022
Se18 0.00053 0.00000 0.00079
Se19 0.00143 0.00003 -0.00138
Se20 -0.00211 0.00011 0.00793
Se21 0.06963 -0.00600 -0.01038
Se22 -0.00168 -0.00003 -0.00150
Se23 0.00428 -0.00020 0.00284
Se24 0.00131 0.00001 0.00359
Se25 0.02233 -0.00336 0.00946
Se26 0.04431 -0.00163 -0.00408
Se27 0.00200 0.00006 -0.00168
Zr1 0.00147 0.00000 -0.00135
Zr2 0.00165 0.00000 0.00166
Zr3 0.00016 -0.00002 0.00110
Zr4 0.00034 0.00000 0.00021
Zr5 -0.17833 0.01084 -0.01527
Zr6 -0.01640 0.00078 -0.00958

Zr5 moved by 0.00038 0.00000 -0.01500; energy -180530.760111
O1 -0.00782 0.00000 0.00278
O2 0.00036 0.00000 0.00079
O3 -0.00068 0.00000 -0.00179
Si1 -0.00012 0.00000 -0.02111
Si2 0.00096 0.00000 -0.00202
Si3 0.00244 0.00000 0.00639
Si4 -0.00115 0.00000 -0.00202
Si5 0.00152 0.00000 0.00043
Si6 0.00200 0.00000 -0.00359
Si7 -0.00192 0.00000 0.00148
Si8 0.01708 0.00000 -0.00669
Si9 0.00179 0.00000 -0.00370
Se1 -0.02712 0.00000 -0.02632
Se2 -0.00112 0.00000 0.00011
Se3 -0.00138 0.00000 0.00082
Se4 -0.00023 0.00000 0.00150
Se5 -0.00227 0.00000 -0.00237
Se6 0.00037 0.00000 -0.00252
Se7 0.00053 0.00000 0.00100
Se8 -0.00032 0.00000 -0.00099
Se9 0.00056 0.00000 0.00365
Se10 0.00116 0.00000 0.00062
Se11 -0.00019 0.00000 -0.00067
Se12 -0.00120 0.00000 0.00049
Se13 -0.00091 0.00000 0.00181
Se14 -0.00107 0.00000 0.00141
Se15 -0.00132 0.00000 0.00161
Se16 -0.00065 0.00000 0.00155
Se17 -0.00084 0.00000 0.00207
Se18 0.00060 0.00000 0.00119
Se19 0.00058 0.00000 0.00014
Se20 -0.00162 0.00000 -0.00023
Se21 0.01034 0.00000 -0.01432
Se22 -0.00152 0.00000 -0.00295
Se23 -0.00081 0.00000 0.00112
Se24 -0.00014 0.00000 0.00178
Se25 -0.02113 0.00000 -0.10622
Se26 0.01211 0.00000 -0.00916
Se27 0.00178 0.00000 0.00044
Zr1 -0.00093 0.00000 -0.00211
Zr2 0.00023 0.00000 0.00313
Zr3 0.00096 0.00000 -0.00264
Zr4 0.00213 0.00000 -0.00278
Zr5 0.01203 0.00000 0.18604
Zr6 0.00694 0.00000 -0.00817

Zr5 moved by -0.00038 0.00000 0.01500; energy -180530.760081
O1 0.00612 0.00000 -0.00282
O2 -0.00087 0.00000 -0.00191
O3 0.00076 0.00000 0.00105
Si1 0.00081 0.00000 0.02041
Si2 -0.00005 0.00000 0.00374
Si3 -0.00053 0.00000 -0.00554
Si4 -0.00001 0.00000 0.00202
Si5 -0.00091 0.00000 -0.00051
Si6 -0.00221 0.00000 0.00201
Si7 0.00140 0.00000 -0.00117
Si8 -0.01361 0.00000 0.00601
Si9 -0.00316 0.00000 0.00231
Se1 0.02679 0.00000 0.02627
Se2 -0.00055 0.00000 -0.00138
Se3 -0.00037 0.00000 -0.00156
Se4 0.00185 0.00000 0.00010
Se5 0.00067 0.00000 0.00215
Se6 0.00018 0.00000 0.00172
Se7 -0.00043 0.00000 0.00054
Se8 0.00053 0.00000 0.00077
Se9 -0.00068 0.00000 -0.00378
Se10 -0.00038 0.00000 -0.00139
Se11 0.00037 0.00000 0.00012
Se12 -0.00003 0.00000 -0.00041
Se13 0.00111 0.00000 -0.00184
Se14 0.00050 0.00000 -0.00137
Se15 0.00079 0.00000 -0.00158
Se16 -0.00001 0.00000 -0.00190
Se17 0.00008 0.00000 -0.00098
Se18 0.00057 0.00000 0.00014
Se19 0.00088 0.00000 0.00021
Se20 0.00051 0.00000 0.00133
Se21 -0.01237 0.00000 0.01423
Se22 -0.00001 0.00000 0.00176
Se23 0.00162 0.00000 -0.00062
Se24 0.00260 0.00000 -0.00093
Se25 0.02165 0.00000 0.11073
Se26 -0.01127 0.00000 0.00875
Se27 -0.00123 0.00000 -0.00036
Zr1 0.00128 0.00000 0.00092
Zr2 -0.00118 0.00000 -0.00246
Zr3 -0.00019 0.00000 0.00217
Zr4 -0.00081 0.00000 0.00321
Zr5 -0.01068 0.00000 -0.18993
Zr6 -0.00950 0.00000 0.00979

Zr6 moved by -0.01490 0.00177 0.00001; energy -180530.760230
O1 -0.00294 0.00000 -0.00104
O2 -0.00022 0.00000 -0.00068
O3 0.00287 0.00000 0.00137
Si1 0.00037 0.00009 0.00134
Si2 0.00036 0.00000 0.00107
Si3 0.00098 0.00002 -0.00558
Si4 -0.00058 0.00000 0.00007
Si5 -0.00237 0.00000 -0.00035
Si6 -0.00038 0.00000 -0.00026
Si7 -0.00232 -0.00001 -0.00122
Si8 0.00310 -0.00002 0.00224
Si9 0.03861 0.00016 0.00970
Se1 -0.00196 0.00017 -0.00201
Se2 -0.00087 0.00000 -0.00062
Se3 -0.00081 0.00000 -0.00034
Se4 0.00094 0.00000 0.00069
Se5 -0.00079 -0.00002 0.00062
Se6 0.00070 -0.00001 0.00189
Se7 0.00006 0.00000 0.00125
Se8 0.00021 0.00000 0.00044
Se9 0.00003 0.00002 -0.00032
Se10 0.00037 0.00000 -0.00031
Se11 0.00034 0.00000 0.00004
Se12 0.00105 -0.00001 -0.00004
Se13 -0.01012 0.00044 -0.00059
Se14 -0.00038 0.00000 -0.00022
Se15 -0.00016 0.00000 -0.00031
Se16 -0.00014 0.00001 -0.00014
Se17 -0.00026 0.00000 0.00056
Se18 0.00059 0.00000 0.00067
Se19 0.00051 -0.00004 0.00090
Se20 -0.00010 -0.00001 -0.00089
Se21 -0.00125 0.00003 -0.00148
Se22 -0.00008 -0.00007 0.00297
Se23 -0.06437 -0.00005 -0.03063
Se24 -0.07236 0.00493 0.01760
Se25 -0.05271 0.00175 0.00530
Se26 -0.02299 0.00364 -0.01063
Se27 0.00048 0.00002 0.00049
Zr1 0.00022 0.00000 -0.00072
Zr2 -0.00068 0.00000 -0.00142
Zr3 -0.00037 0.00002 -0.00113
Zr4 0.00073 -0.00001 0.00009
Zr5 0.01583 -0.00078 0.00798
Zr6 0.17086 -0.01026 0.00366

Zr6 moved by 0.01490 -0.00177 -0.00001; energy -180530.760194
O1 0.00133 0.00000 0.00107
O2 -0.00030 0.00000 -0.00043
O3 -0.00289 -0.00001 -0.00222
Si1 0.00052 -0.00008 -0.00206
Si2 0.00056 0.00000 0.00060
Si3 0.00099 -0.00002 0.00643
Si4 -0.00057 0.00000 -0.00011
Si5 0.00308 0.00000 0.00032
Si6 0.00019 0.00000 -0.00136
Si7 0.00182 0.00001 0.00162
Si8 0.00019 0.00002 -0.00325
Si9 -0.04010 -0.00016 -0.01142
Se1 0.00274 -0.00019 0.00279
Se2 -0.00080 0.00000 -0.00064
Se3 -0.00095 0.00000 -0.00038
Se4 0.00067 0.00000 0.00091
Se5 -0.00086 0.00002 -0.00088
Se6 -0.00016 0.00001 -0.00269
Se7 0.00003 0.00000 0.00029
Se8 -0.00002 0.00000 -0.00066
Se9 -0.00016 -0.00002 0.00030
Se10 0.00043 0.00000 -0.00044
Se11 -0.00018 0.00000 -0.00062
Se12 -0.00235 0.00001 0.00012
Se13 0.01035 -0.00043 0.00064
Se14 -0.00019 0.00000 0.00027
Se15 -0.00039 0.00000 0.00036
Se16 -0.00053 -0.00001 -0.00019
Se17 -0.00050 0.00000 0.00055
Se18 0.00058 0.00000 0.00067
Se19 0.00096 0.00004 -0.00060
Se20 -0.00103 0.00001 0.00210
Se21 -0.00095 -0.00003 0.00121
Se22 -0.00140 0.00007 -0.00412
Se23 0.06558 -0.00003 0.03234
Se24 0.07246 -0.00463 -0.01500
Se25 0.05479 -0.00181 -0.00516
Se26 0.02378 -0.00329 0.01038
Se27 0.00010 -0.00002 -0.00040
Zr1 0.00012 0.00000 -0.00050
Zr2 -0.00023 0.00000 0.00213
Zr3 0.00115 -0.00002 0.00067
Zr4 0.00060 0.00001 0.00031
Zr5 -0.01496 0.00084 -0.00914
Zr6 -0.17352 0.00972 -0.00382

Zr6 moved by 0.00038 0.00000 -0.01500; energy -180530.759910
O1 -0.00264 0.00000 0.00233
O2 -0.00075 0.00000 0.00129
O3 -0.00296 0.00000 -0.00588
Si1 0.00158 0.00000 -0.00641
Si2 0.00173 0.00000 -0.00289
Si3 -0.00112 0.00000 0.00240
Si4 -0.00060 0.00000 -0.00305
Si5 0.00403 0.00000 0.00294
Si6 0.00145 0.00000 -0.00350
Si7 0.00024 0.00000 0.00799
Si8 0.00358 0.00000 -0.00417
Si9 0.00779 0.00000 -0.02495
Se1 0.00099 0.00000 0.00239
Se2 -0.00144 0.00000 0.00047
Se3 -0.00178 0.00000 0.00167
Se4 0.00012 0.00000 0.00153
Se5 -0.00064 0.00000 -0.00042
Se6 0.00064 0.00000 -0.00157
Se7 -0.00007 0.00000 0.00227
Se8 -0.00015 0.00000 0.00119
Se9 0.00026 0.00000 0.00269
Se10 0.00119 0.00000 0.00129
Se11 -0.00055 0.00000 -0.00144
Se12 -0.00238 0.00000 -0.00016
Se13 -0.00081 0.00000 -0.00173
Se14 -0.00052 0.00000 0.00130
Se15 -0.00111 0.00000 0.00127
Se16 -0.00026 0.00000 0.00083
Se17 0.00060 0.00000 0.00131
Se18 0.00057 0.00000 0.00151
Se19 0.00122 0.00000 -0.00335
Se20 -0.00119 0.00000 0.00169
Se21 -0.00409 0.00000 0.00124
Se22 0.00138 0.00000 -0.00049
Se23 -0.02643 0.00000 -0.02613
Se24 0.02588 0.00000 -0.02625
Se25 0.01186 0.00000 -0.00899
Se26 -0.02557 0.00000 -0.11270
Se27 0.00065 0.00000 -0.00235
Zr1 0.00024 0.00000 -0.00388
Zr2 -0.00067 0.00000 -0.00069
Zr3 -0.00090 0.00000 0.00080
Zr4 0.00118 0.00000 -0.00192
Zr5 0.01073 0.00000 -0.00960
Zr6 -0.00129 0.00000 0.21210

Zr6 moved by -0.00038 0.00000 0.01500; energy -180530.759943
O1 0.00100 0.00000 -0.00229
O2 0.00025 0.00000 -0.00239
O3 0.00298 0.00000 0.00506
Si1 -0.00070 0.00000 0.00565
Si2 -0.00081 0.00000 0.00456
Si3 0.00303 0.00000 -0.00144
Si4 -0.00057 0.00000 0.00300
Si5 -0.00336 0.00000 -0.00299
Si6 -0.00163 0.00000 0.00187
Si7 -0.00078 0.00000 -0.00758
Si8 -0.00029 0.00000 0.00319
Si9 -0.00928 0.00000 0.02365
Se1 -0.00027 0.00000 -0.00165
Se2 -0.00023 0.00000 -0.00173
Se3 0.00002 0.00000 -0.00239
Se4 0.00149 0.00000 0.00008
Se5 -0.00097 0.00000 0.00017
Se6 -0.00009 0.00000 0.00072
Se7 0.00016 0.00000 -0.00073
Se8 0.00034 0.00000 -0.00141
Se9 -0.00038 0.00000 -0.00270
Se10 -0.00039 0.00000 -0.00204
Se11 0.00073 0.00000 0.00087
Se12 0.00111 0.00000 0.00024
Se13 0.00103 0.00000 0.00180
Se14 -0.00006 0.00000 -0.00124
Se15 0.00055 0.00000 -0.00122
Se16 -0.00041 0.00000 -0.00115
Se17 -0.00135 0.00000 -0.00017
Se18 0.00059 0.00000 -0.00016
Se19 0.00023 0.00000 0.00366
Se20 0.00005 0.00000 -0.00048
Se21 0.00191 0.00000 -0.00143
Se22 -0.00288 0.00000 -0.00073
Se23 0.02833 0.00000 0.02745
Se24 -0.02424 0.00000 0.02730
Se25 -0.01245 0.00000 0.01021
Se26 0.02524 0.00000 0.10917
Se27 -0.00006 0.00000 0.00243
Zr1 0.00010 0.00000 0.00264
Zr2 -0.00027 0.00000 0.00140
Zr3 0.00166 0.00000 -0.00129
Zr4 0.00017 0.00000 0.00228
Zr5 -0.00921 0.00000 0.00827
Zr6 -0.00029 0.00000 -0.20848
```

The force constants are Φ(iα, jβ) = −ΔF(jβ)/Δu(iα), with the forces at rest taken off. In the first cell the force on O1 changes by -0.76136 eV/Å along its shift, so its spring that way is 0.76136/0.015 = 50.757 eV/Å² from this one sense. The two senses are averaged, and symmetry supplies the other atoms.

An exact Φ is symmetric, and each row sums to zero over the atoms, since moving the whole crystal costs nothing. The raw one is asymmetric by 0.00057 eV/Å² in root mean square and 0.015 at most, and its sums miss zero by up to 0.0019. Both faults were taken out. That repair, weighted by the masses and applied to a mode's eigenvector, measures the mode's noise, which is taken as no less than the root-mean-square asymmetry divided by the mode's mean mass, weighted by the squared displacements. For the lowest mode its size is 4.14e-05 eV/Å²/amu, which is worth 521.47 × √4.14e-05 = 3.4 cm⁻¹. A mode whose frequency is under its own noise can't be told from zero.

Each site's own block of Φ gives the springs that hold it when all other atoms stand still, and the frequencies at which it would rattle alone:

| Site | Atoms | Principal springs (eV/Å²) | Lone frequencies (cm⁻¹) |
| --- | --- | --- | --- |
| O1 | 1 | 2.37 7.91 53.43 | 201 367 953 |
| O2 | 1 | 2.33 7.83 54.47 | 199 365 962 |
| O3 | 1 | 2.45 8.27 52.46 | 204 375 944 |
| Si1 | 1 | 10.63 19.86 36.30 | 321 439 593 |
| Si2 | 1 | 10.62 19.93 37.42 | 321 439 602 |
| Si3 | 1 | 9.80 13.21 22.73 | 308 358 469 |
| Si4 | 1 | 10.82 20.39 36.74 | 324 444 596 |
| Si5 | 1 | 10.50 20.29 36.28 | 319 443 593 |
| Si6 | 1 | 10.23 13.19 22.80 | 315 357 470 |
| Si7 | 1 | 10.69 19.61 36.77 | 322 436 597 |
| Si8 | 1 | 10.52 19.89 37.24 | 319 439 600 |
| Si9 | 1 | 9.83 13.09 22.90 | 309 356 471 |
| Se1 | 1 | 2.36 7.52 13.46 | 90 161 215 |
| Se2 | 1 | 2.29 10.09 13.31 | 89 186 214 |
| Se3 | 1 | 4.53 7.14 13.72 | 125 157 217 |
| Se4 | 1 | 1.92 9.32 13.25 | 81 179 214 |
| Se5 | 1 | 2.14 6.91 15.72 | 86 154 233 |
| Se6 | 1 | 3.61 6.92 13.76 | 111 154 218 |
| Se7 | 1 | 4.30 6.36 10.80 | 122 148 193 |
| Se8 | 1 | 4.66 5.80 10.66 | 127 141 192 |
| Se9 | 1 | 2.35 10.27 13.36 | 90 188 214 |
| Se10 | 1 | 2.41 7.65 13.90 | 91 162 219 |
| Se11 | 1 | 2.45 9.84 13.35 | 92 184 214 |
| Se12 | 1 | 2.38 7.51 14.44 | 91 161 223 |
| Se13 | 1 | 1.82 8.78 12.89 | 79 174 211 |
| Se14 | 1 | 3.50 6.86 14.27 | 110 154 222 |
| Se15 | 1 | 2.23 6.80 15.03 | 88 153 228 |
| Se16 | 1 | 5.45 6.72 11.57 | 137 152 200 |
| Se17 | 1 | 4.09 6.00 10.05 | 119 144 186 |
| Se18 | 1 | 2.47 10.55 13.46 | 92 191 215 |
| Se19 | 1 | 4.75 7.33 13.80 | 128 159 218 |
| Se20 | 1 | 2.32 9.94 13.09 | 89 185 212 |
| Se21 | 1 | 4.61 6.90 13.93 | 126 154 219 |
| Se22 | 1 | 2.05 8.77 12.93 | 84 174 211 |
| Se23 | 1 | 2.14 6.65 15.61 | 86 151 232 |
| Se24 | 1 | 3.71 7.05 14.03 | 113 156 220 |
| Se25 | 1 | 4.34 6.47 10.87 | 122 149 194 |
| Se26 | 1 | 4.58 5.81 10.71 | 126 141 192 |
| Se27 | 1 | 2.37 10.23 13.42 | 90 188 215 |
| Zr1 | 1 | 5.88 11.37 13.63 | 132 184 202 |
| Zr2 | 1 | 5.58 11.67 14.17 | 129 187 206 |
| Zr3 | 1 | 6.05 12.26 13.43 | 134 191 200 |
| Zr4 | 1 | 6.09 10.91 14.54 | 135 180 208 |
| Zr5 | 1 | 5.96 11.17 13.37 | 133 183 200 |
| Zr6 | 1 | 5.66 11.53 14.06 | 130 185 205 |

### The modes

Dividing Φ by the square roots of the two masses gives the dynamical matrix, whose eigenvalues are the squared frequencies. Three are the crystal's rigid translations, which leaves 132 optical modes. The matrix was first split by the point group's representations, so that each mode has a label however close two frequencies lie. By symmetry the optical modes are 88A′ + 44A″, allowed in both Raman and infrared spectra.

For the highest mode the eigenvalue is 4.2856 eV/Å²/amu, and 521.47 × √4.2856 = 1079.5 cm⁻¹. These are transverse frequencies, without the field of a long polar wave. The number of atoms that take part is the inverse of the sum of the squares of their shares of the kinetic energy.

| Mode | cm⁻¹ | THz | Symmetry | Allowed in | Atoms taking part | Kinetic energy and motion |
| --- | --- | --- | --- | --- | --- | --- |
| 1 | 12.8 | 0.38 | A′ | Raman and infrared | 17.0 | Se 79% |
| 2 | 19.9 | 0.60 | A′ | Raman and infrared | 20.6 | Se 74%, Zr 15% |
| 3 | 20.1 | 0.60 | A″ | Raman and infrared | 24.6 | Se 71%, Zr 20% |
| 4 | 21.1 | 0.63 | A″ | Raman and infrared | 25.2 | Se 71%, Zr 21% |
| 5 | 24.5 | 0.74 | A′ | Raman and infrared | 16.9 | Se 76% |
| 6 | 26.5 | 0.80 | A′ | Raman and infrared | 33.0 | Se 71%, Zr 20% |
| 7 | 29.7 | 0.89 | A′ | Raman and infrared | 18.9 | Se 76% |
| 8 | 34.1 | 1.02 | A′ | Raman and infrared | 18.6 | Se 72%, Zr 18% |
| 9 | 37.5 | 1.12 | A′ | Raman and infrared | 12.3 | Se 84% |
| 10 | 38.0 | 1.14 | A′ | Raman and infrared | 14.2 | Se 78% |
| 11 | 38.4 | 1.15 | A″ | Raman and infrared | 20.9 | Se 70% |
| 12 | 39.5 | 1.18 | A′ | Raman and infrared | 15.3 | Se 81% |
| 13 | 40.8 | 1.22 | A″ | Raman and infrared | 12.5 | Se 70% |
| 14 | 42.4 | 1.27 | A″ | Raman and infrared | 21.5 | Se 70% |
| 15 | 44.2 | 1.33 | A′ | Raman and infrared | 13.1 | Se 86% |
| 16 | 59.6 | 1.79 | A′ | Raman and infrared | 18.2 | Se 79%, Zr 16% |
| 17 | 61.7 | 1.85 | A′ | Raman and infrared | 17.8 | Se 78%, Zr 20% |
| 18 | 64.7 | 1.94 | A′ | Raman and infrared | 10.2 | Se 78%, Zr 19% |
| 19 | 66.2 | 1.98 | A″ | Raman and infrared | 15.5 | Se 74% |
| 20 | 66.6 | 2.00 | A″ | Raman and infrared | 18.8 | Se 74% |
| 21 | 66.8 | 2.00 | A′ | Raman and infrared | 16.0 | Se 79% |
| 22 | 67.4 | 2.02 | A″ | Raman and infrared | 20.2 | Se 75% |
| 23 | 67.5 | 2.02 | A′ | Raman and infrared | 11.9 | Se 75%, Zr 18% |
| 24 | 69.4 | 2.08 | A″ | Raman and infrared | 9.1 | Se 85% |
| 25 | 70.4 | 2.11 | A″ | Raman and infrared | 12.7 | Se 80% |
| 26 | 71.5 | 2.14 | A′ | Raman and infrared | 19.2 | Se 77%, Zr 16% |
| 27 | 71.9 | 2.16 | A″ | Raman and infrared | 9.4 | Se 81% |
| 28 | 77.1 | 2.31 | A″ | Raman and infrared | 7.3 | Se 88% |
| 29 | 77.8 | 2.33 | A″ | Raman and infrared | 6.8 | Se 86% |
| 30 | 79.6 | 2.39 | A″ | Raman and infrared | 3.7 | Se 89% |
| 31 | 90.9 | 2.72 | A″ | Raman and infrared | 4.5 | Se 75% |
| 32 | 91.2 | 2.73 | A′ | Raman and infrared | 7.8 | Se 87% |
| 33 | 92.4 | 2.77 | A″ | Raman and infrared | 4.2 | Se 73%, Zr 16% |
| 34 | 92.8 | 2.78 | A′ | Raman and infrared | 8.3 | Se 85% |
| 35 | 94.7 | 2.84 | A′ | Raman and infrared | 5.0 | Se 88% |
| 36 | 94.9 | 2.84 | A″ | Raman and infrared | 4.4 | Se 74%, Zr 16% |
| 37 | 97.4 | 2.92 | A′ | Raman and infrared | 19.6 | Se 79% |
| 38 | 99.6 | 2.99 | A′ | Raman and infrared | 15.3 | Se 75% |
| 39 | 100.8 | 3.02 | A′ | Raman and infrared | 15.8 | Se 74% |
| 40 | 105.0 | 3.15 | A″ | Raman and infrared | 6.7 | Se 74% |
| 41 | 105.0 | 3.15 | A″ | Raman and infrared | 6.2 | Se 74% |
| 42 | 105.8 | 3.17 | A″ | Raman and infrared | 5.7 | Se 75% |
| 43 | 106.5 | 3.19 | A′ | Raman and infrared | 10.6 | Se 69%, Zr 24% |
| 44 | 107.2 | 3.21 | A′ | Raman and infrared | 11.2 | Se 71%, Zr 21% |
| 45 | 110.7 | 3.32 | A′ | Raman and infrared | 20.1 | Se 73%, Zr 19% |
| 46 | 113.3 | 3.40 | A′ | Raman and infrared | 17.0 | Se 84% |
| 47 | 114.9 | 3.45 | A′ | Raman and infrared | 17.6 | Se 81% |
| 48 | 115.5 | 3.46 | A′ | Raman and infrared | 25.9 | Se 83% |
| 49 | 123.2 | 3.69 | A′ | Raman and infrared | 10.2 | Se 78% |
| 50 | 125.0 | 3.75 | A″ | Raman and infrared | 3.4 | Se 97% |
| 51 | 125.2 | 3.75 | A′ | Raman and infrared | 11.6 | Se 78% |
| 52 | 125.3 | 3.76 | A″ | Raman and infrared | 5.4 | Se 97% |
| 53 | 126.0 | 3.78 | A′ | Raman and infrared | 5.8 | Se 79% |
| 54 | 126.3 | 3.79 | A″ | Raman and infrared | 4.8 | Se 97% |
| 55 | 133.8 | 4.01 | A′ | Raman and infrared | 17.0 | Se 85% |
| 56 | 135.3 | 4.06 | A′ | Raman and infrared | 20.4 | Se 84% |
| 57 | 136.3 | 4.09 | A″ | Raman and infrared | 3.8 | Se 99% |
| 58 | 136.3 | 4.09 | A′ | Raman and infrared | 13.7 | Se 85% |
| 59 | 136.5 | 4.09 | A″ | Raman and infrared | 3.9 | Se 98% |
| 60 | 139.3 | 4.18 | A″ | Raman and infrared | 4.2 | Se 94% |
| 61 | 150.1 | 4.50 | A′ | Raman and infrared | 16.8 | Se 80% |
| 62 | 150.6 | 4.51 | A′ | Raman and infrared | 16.2 | Se 80% |
| 63 | 151.9 | 4.55 | A′ | Raman and infrared | 11.0 | Se 81% |
| 64 | 156.0 | 4.68 | A″ | Raman and infrared | 4.2 | Zr 51%, Se 48% |
| 65 | 157.4 | 4.72 | A′ | Raman and infrared | 7.2 | Se 97% |
| 66 | 158.5 | 4.75 | A″ | Raman and infrared | 4.1 | Zr 52%, Se 47% |
| 67 | 158.6 | 4.75 | A′ | Raman and infrared | 7.1 | Se 96% |
| 68 | 162.9 | 4.89 | A″ | Raman and infrared | 4.8 | Se 50%, Zr 49% |
| 69 | 163.8 | 4.91 | A′ | Raman and infrared | 6.7 | Se 94% |
| 70 | 165.1 | 4.95 | A′ | Raman and infrared | 6.6 | Se 91% |
| 71 | 165.9 | 4.98 | A′ | Raman and infrared | 7.5 | Se 90% |
| 72 | 168.7 | 5.06 | A′ | Raman and infrared | 9.0 | Se 91% |
| 73 | 174.2 | 5.22 | A″ | Raman and infrared | 4.5 | Zr 54%, Se 44% |
| 74 | 174.8 | 5.24 | A″ | Raman and infrared | 4.3 | Zr 54%, Se 44% |
| 75 | 177.7 | 5.33 | A″ | Raman and infrared | 4.8 | Zr 53%, Se 45% |
| 76 | 185.1 | 5.55 | A′ | Raman and infrared | 8.8 | Se 95% |
| 77 | 185.7 | 5.57 | A′ | Raman and infrared | 9.3 | Se 94% |
| 78 | 186.7 | 5.60 | A′ | Raman and infrared | 5.6 | Se 93% |
| 79 | 204.2 | 6.12 | A′ | Raman and infrared | 6.8 | Se 88% |
| 80 | 204.7 | 6.14 | A′ | Raman and infrared | 12.1 | Se 87% |
| 81 | 206.1 | 6.18 | A′ | Raman and infrared | 10.5 | Se 89% |
| 82 | 209.0 | 6.27 | A″ | Raman and infrared | 1.4 | O 83%, Se 16%; turns Si₂O groups |
| 83 | 210.0 | 6.30 | A″ | Raman and infrared | 1.4 | O 83%, Se 16%; turns Si₂O groups |
| 84 | 212.7 | 6.38 | A″ | Raman and infrared | 1.4 | O 83%, Se 16%; turns Si₂O groups |
| 85 | 213.6 | 6.40 | A′ | Raman and infrared | 3.4 | Zr 51%, Se 45% |
| 86 | 217.0 | 6.51 | A′ | Raman and infrared | 4.3 | Zr 54%, Se 43% |
| 87 | 218.2 | 6.54 | A′ | Raman and infrared | 4.2 | Zr 54%, Se 43% |
| 88 | 230.5 | 6.91 | A′ | Raman and infrared | 12.8 | Se 67%, Zr 33% |
| 89 | 231.9 | 6.95 | A′ | Raman and infrared | 12.8 | Se 78%, Zr 22% |
| 90 | 233.0 | 6.99 | A′ | Raman and infrared | 3.5 | Se 97% |
| 91 | 235.5 | 7.06 | A′ | Raman and infrared | 9.0 | Se 73%, Zr 26% |
| 92 | 235.7 | 7.07 | A′ | Raman and infrared | 9.3 | Se 72%, Zr 27% |
| 93 | 240.7 | 7.22 | A′ | Raman and infrared | 3.8 | Zr 56%, Se 44% |
| 94 | 249.2 | 7.47 | A′ | Raman and infrared | 6.7 | Zr 57%, Se 43% |
| 95 | 250.0 | 7.49 | A′ | Raman and infrared | 9.2 | Zr 57%, Se 42% |
| 96 | 251.4 | 7.54 | A′ | Raman and infrared | 8.5 | Zr 57%, Se 43% |
| 97 | 256.7 | 7.69 | A′ | Raman and infrared | 7.1 | Zr 52%, Se 47% |
| 98 | 259.4 | 7.78 | A′ | Raman and infrared | 6.7 | Zr 53%, Se 46% |
| 99 | 261.5 | 7.84 | A′ | Raman and infrared | 3.4 | Zr 52%, Se 47% |
| 100 | 296.0 | 8.87 | A′ | Raman and infrared | 2.5 | O 59%, Se 31% |
| 101 | 296.7 | 8.89 | A′ | Raman and infrared | 2.5 | O 59%, Se 30% |
| 102 | 300.2 | 9.00 | A′ | Raman and infrared | 2.6 | O 57%, Se 31% |
| 103 | 308.5 | 9.25 | A′ | Raman and infrared | 5.9 | Si 49%, Se 38% |
| 104 | 309.4 | 9.28 | A′ | Raman and infrared | 5.8 | Si 49%, Se 37% |
| 105 | 312.9 | 9.38 | A′ | Raman and infrared | 5.7 | Si 48%, Se 38% |
| 106 | 344.4 | 10.32 | A″ | Raman and infrared | 1.9 | Si 79%, Se 21%; stretches Si–Se |
| 107 | 345.3 | 10.35 | A″ | Raman and infrared | 1.9 | Si 79%, Se 21%; stretches Si–Se |
| 108 | 352.4 | 10.56 | A″ | Raman and infrared | 1.5 | Si 79%, Se 21%; stretches Si–Se |
| 109 | 358.0 | 10.73 | A″ | Raman and infrared | 2.0 | Si 78%, Se 21%; turns Si₂O groups, stretching Si–Se |
| 110 | 358.4 | 10.75 | A″ | Raman and infrared | 2.3 | Si 78%, Se 21%; turns Si₂O groups, stretching Si–Se |
| 111 | 360.5 | 10.81 | A″ | Raman and infrared | 1.8 | Si 78%, Se 21%; turns Si₂O groups, stretching Si–Se |
| 112 | 362.0 | 10.85 | A″ | Raman and infrared | 2.3 | Si 77%, Se 21%; stretches Si–Se |
| 113 | 363.0 | 10.88 | A″ | Raman and infrared | 2.0 | Si 78%, Se 21%; stretches Si–Se |
| 114 | 365.6 | 10.96 | A″ | Raman and infrared | 1.8 | Si 77%, Se 22%; stretches Si–Se |
| 115 | 406.4 | 12.18 | A′ | Raman and infrared | 1.8 | Si 74%, Se 23%; stretches Si–Se |
| 116 | 408.7 | 12.25 | A′ | Raman and infrared | 1.8 | Si 74%, Se 23%; stretches Si–Se |
| 117 | 409.1 | 12.26 | A′ | Raman and infrared | 1.7 | Si 74%, Se 23%; stretches Si–Se |
| 118 | 470.9 | 14.12 | A′ | Raman and infrared | 4.3 | Si 84%; turns Si₂O groups, stretching Si–Se |
| 119 | 472.5 | 14.16 | A′ | Raman and infrared | 5.0 | Si 84%; turns Si₂O groups, stretching Si–Se |
| 120 | 474.4 | 14.22 | A′ | Raman and infrared | 5.9 | Si 84%; turns Si₂O groups, stretching Si–Se |
| 121 | 492.4 | 14.76 | A′ | Raman and infrared | 10.7 | Si 82%; stretches Si–Se |
| 122 | 498.3 | 14.94 | A′ | Raman and infrared | 6.0 | Si 82%; stretches Si–Se |
| 123 | 504.2 | 15.11 | A′ | Raman and infrared | 8.0 | Si 83%; stretches Si–Se |
| 124 | 507.5 | 15.21 | A′ | Raman and infrared | 5.4 | Si 84%; stretches Si–Se |
| 125 | 511.1 | 15.32 | A′ | Raman and infrared | 6.1 | Si 84%; stretches Si–Se |
| 126 | 511.5 | 15.33 | A′ | Raman and infrared | 5.2 | Si 84%; stretches Si–Se |
| 127 | 677.1 | 20.30 | A′ | Raman and infrared | 2.6 | Si 86%; stretches Si–O symmetrically |
| 128 | 678.2 | 20.33 | A′ | Raman and infrared | 3.4 | Si 85%; stretches Si–O symmetrically |
| 129 | 679.0 | 20.36 | A′ | Raman and infrared | 3.4 | Si 86%; stretches Si–O symmetrically |
| 130 | 1059.7 | 31.77 | A′ | Raman and infrared | 1.7 | O 78%, Si 22%; stretches Si–O out of phase |
| 131 | 1069.1 | 32.05 | A′ | Raman and infrared | 1.9 | O 78%, Si 22%; stretches Si–O out of phase |
| 132 | 1079.5 | 32.36 | A′ | Raman and infrared | 1.7 | O 78%, Si 22%; stretches Si–O out of phase |

The eigenvectors of the lowest and highest modes follow, weighted by mass and of unit length, with one partner of any degenerate set:

| Atom | 13 cm⁻¹ (A′) | 20 cm⁻¹ (A′) | 20 cm⁻¹ (A″) | 1069 cm⁻¹ (A′) | 1080 cm⁻¹ (A′) |
| --- | --- | --- | --- | --- | --- |
| O1 | 0.035 0.000 -0.010 | -0.053 0.000 -0.102 | 0.000 0.023 0.000 | 0.823 0.000 0.196 | -0.163 0.000 -0.039 |
| O2 | -0.119 0.000 0.020 | -0.007 0.000 0.063 | 0.000 -0.078 0.000 | 0.165 0.000 -0.010 | 0.867 0.000 -0.052 |
| O3 | 0.045 0.000 0.034 | 0.010 0.000 0.009 | 0.000 0.056 0.000 | -0.138 0.000 -0.142 | 0.005 0.000 0.003 |
| Si1 | 0.047 0.000 -0.016 | -0.068 0.000 -0.092 | 0.000 0.042 0.000 | -0.307 0.000 -0.020 | 0.061 0.000 0.006 |
| Si2 | -0.146 0.000 -0.027 | -0.012 0.000 0.096 | 0.000 -0.118 0.000 | -0.064 0.000 -0.004 | -0.329 0.000 -0.028 |
| Si3 | 0.108 0.000 0.041 | -0.089 0.000 0.068 | 0.000 -0.144 0.000 | 0.004 0.000 0.001 | -0.001 0.000 0.000 |
| Si4 | -0.140 0.000 0.076 | -0.013 0.000 0.072 | 0.000 -0.110 0.000 | -0.058 0.000 0.012 | -0.308 0.000 0.072 |
| Si5 | 0.035 0.000 0.059 | 0.020 0.000 0.008 | 0.000 0.079 0.000 | 0.040 0.000 0.061 | -0.003 0.000 0.000 |
| Si6 | -0.148 0.000 -0.096 | 0.028 0.000 0.036 | 0.000 0.060 0.000 | -0.002 0.000 0.001 | 0.011 0.000 -0.005 |
| Si7 | 0.076 0.000 0.017 | 0.007 0.000 0.019 | 0.000 0.073 0.000 | 0.059 0.000 0.047 | -0.002 0.000 -0.001 |
| Si8 | 0.047 0.000 -0.013 | -0.050 0.000 -0.174 | 0.000 0.038 0.000 | -0.299 0.000 -0.122 | 0.060 0.000 0.024 |
| Si9 | 0.048 0.000 -0.014 | 0.100 0.000 -0.077 | 0.000 0.082 0.000 | -0.001 0.000 0.001 | 0.000 0.000 -0.003 |
| Se1 | 0.089 0.000 -0.022 | -0.019 0.000 -0.121 | 0.000 0.109 0.000 | 0.002 0.000 0.007 | -0.001 0.000 -0.002 |
| Se2 | -0.303 0.000 -0.105 | -0.001 0.000 0.181 | 0.000 -0.196 0.000 | -0.001 0.000 -0.002 | -0.003 0.000 -0.011 |
| Se3 | -0.126 0.000 -0.056 | -0.054 0.000 0.163 | 0.000 -0.234 0.000 | 0.000 0.000 -0.001 | 0.003 0.000 -0.008 |
| Se4 | -0.290 0.000 -0.201 | 0.050 0.000 0.065 | 0.000 0.099 0.000 | 0.000 0.000 0.000 | -0.003 0.000 0.001 |
| Se5 | 0.138 0.000 0.033 | -0.137 0.000 0.128 | 0.000 -0.255 0.000 | -0.001 0.000 0.000 | 0.001 0.000 0.000 |
| Se6 | 0.151 0.000 0.118 | -0.143 0.000 0.098 | 0.000 -0.236 0.000 | -0.001 0.000 0.000 | 0.000 0.000 0.000 |
| Se7 | 0.041 0.000 -0.002 | -0.102 0.000 0.153 | 0.000 -0.240 0.000 | -0.001 0.000 0.001 | 0.003 0.000 -0.002 |
| Se8 | 0.036 0.000 0.127 | -0.099 0.000 0.106 | 0.000 -0.238 0.000 | -0.002 0.000 0.001 | 0.002 0.000 0.001 |
| Se9 | 0.076 0.000 -0.027 | -0.168 0.000 -0.114 | 0.000 0.065 0.000 | -0.005 0.000 0.009 | 0.001 0.000 -0.002 |
| Se10 | -0.109 0.000 0.137 | -0.058 0.000 0.116 | 0.000 -0.232 0.000 | 0.001 0.000 0.001 | 0.004 0.000 0.005 |
| Se11 | 0.057 0.000 0.132 | 0.037 0.000 0.011 | 0.000 0.135 0.000 | -0.001 0.000 0.002 | 0.000 0.000 0.000 |
| Se12 | 0.002 0.000 0.058 | 0.046 0.000 0.026 | 0.000 0.127 0.000 | -0.001 0.000 0.000 | 0.000 0.000 0.000 |
| Se13 | 0.079 0.000 -0.023 | 0.196 0.000 -0.125 | 0.000 0.138 0.000 | 0.000 0.000 0.000 | 0.000 0.000 0.000 |
| Se14 | -0.254 0.000 -0.067 | 0.048 0.000 0.052 | 0.000 0.106 0.000 | 0.000 0.000 0.000 | -0.003 0.000 0.001 |
| Se15 | -0.163 0.000 -0.165 | 0.042 0.000 0.059 | 0.000 0.109 0.000 | 0.000 0.000 -0.001 | -0.003 0.000 0.001 |
| Se16 | -0.117 0.000 0.005 | 0.046 0.000 0.042 | 0.000 0.091 0.000 | -0.001 0.000 -0.001 | -0.002 0.000 -0.001 |
| Se17 | -0.024 0.000 -0.095 | 0.047 0.000 0.049 | 0.000 0.116 0.000 | 0.000 0.000 -0.001 | -0.001 0.000 0.000 |
| Se18 | -0.281 0.000 0.186 | -0.009 0.000 0.103 | 0.000 -0.176 0.000 | -0.001 0.000 0.003 | -0.003 0.000 0.012 |
| Se19 | 0.082 0.000 -0.028 | 0.027 0.000 0.042 | 0.000 0.122 0.000 | 0.001 0.000 -0.003 | 0.000 0.000 0.000 |
| Se20 | 0.081 0.000 -0.016 | -0.114 0.000 -0.348 | 0.000 0.060 0.000 | 0.001 0.000 -0.012 | -0.001 0.000 0.002 |
| Se21 | 0.091 0.000 -0.020 | 0.022 0.000 -0.271 | 0.000 0.101 0.000 | 0.005 0.000 -0.006 | -0.001 0.000 0.001 |
| Se22 | 0.204 0.000 0.067 | -0.137 0.000 0.109 | 0.000 -0.240 0.000 | -0.001 0.000 0.000 | 0.000 0.000 0.000 |
| Se23 | 0.080 0.000 -0.026 | 0.151 0.000 -0.153 | 0.000 0.144 0.000 | 0.001 0.000 0.000 | 0.000 0.000 0.001 |
| Se24 | 0.079 0.000 -0.016 | 0.137 0.000 -0.102 | 0.000 0.141 0.000 | 0.000 0.000 0.000 | 0.000 0.000 0.001 |
| Se25 | 0.087 0.000 -0.021 | 0.111 0.000 -0.193 | 0.000 0.128 0.000 | 0.003 0.000 -0.001 | -0.001 0.000 0.000 |
| Se26 | 0.095 0.000 -0.020 | 0.081 0.000 -0.113 | 0.000 0.137 0.000 | 0.001 0.000 0.001 | 0.000 0.000 0.000 |
| Se27 | 0.170 0.000 0.025 | -0.013 0.000 0.032 | 0.000 0.121 0.000 | 0.003 0.000 -0.002 | 0.000 0.000 0.000 |
| Zr1 | -0.056 0.000 0.041 | -0.077 0.000 0.153 | 0.000 -0.258 0.000 | 0.000 0.000 -0.002 | -0.014 0.000 0.000 |
| Zr2 | 0.117 0.000 0.092 | -0.135 0.000 0.127 | 0.000 -0.263 0.000 | 0.003 0.000 -0.001 | -0.002 0.000 -0.001 |
| Zr3 | 0.014 0.000 -0.018 | 0.044 0.000 0.043 | 0.000 0.127 0.000 | 0.002 0.000 0.003 | 0.000 0.000 0.001 |
| Zr4 | -0.175 0.000 -0.084 | 0.051 0.000 0.055 | 0.000 0.114 0.000 | 0.001 0.000 0.000 | 0.005 0.000 -0.001 |
| Zr5 | 0.099 0.000 -0.024 | 0.054 0.000 -0.200 | 0.000 0.122 0.000 | -0.014 0.000 -0.004 | 0.003 0.000 0.001 |
| Zr6 | 0.086 0.000 -0.022 | 0.139 0.000 -0.137 | 0.000 0.156 0.000 | -0.002 0.000 0.000 | 0.000 0.000 0.000 |

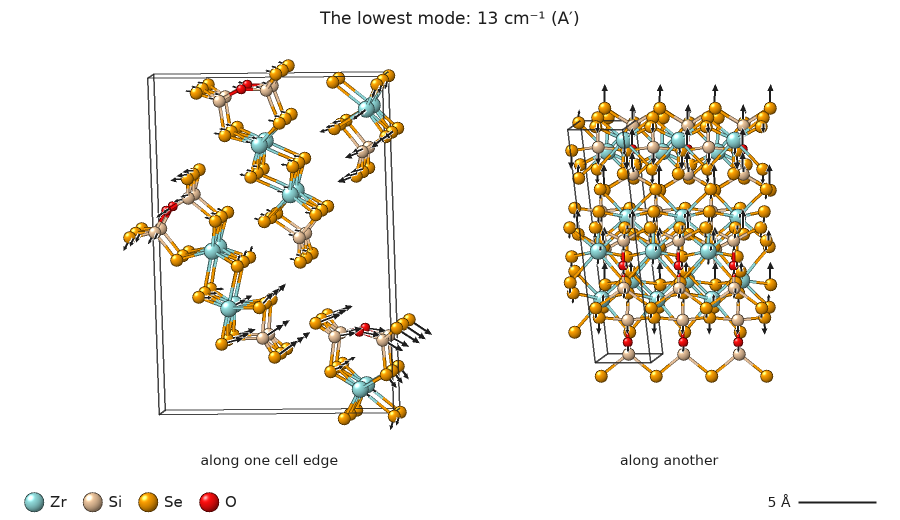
The lowest mode of polymorph S1 of Zr2Si3Se9O, at 13 cm⁻¹ (A′). Its kinetic energy and motion: Se 79%. The arrows give the atoms' displacements, much enlarged and seen along two edges of the cell. Those under 15% of the largest are left out.

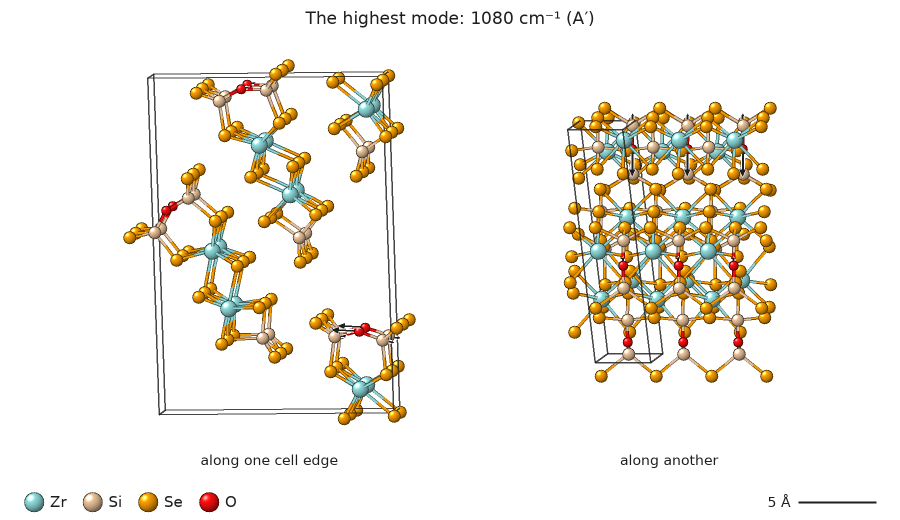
The highest mode of polymorph S1 of Zr2Si3Se9O, at 1080 cm⁻¹ (A′). Its kinetic energy and motion: O 78%, Si 22%; stretches Si–O out of phase. The arrows give the atoms' displacements, much enlarged and seen along two edges of the cell. Those under 15% of the largest are left out.

### Convergence and error bars

To test the settings, a mode was frozen in, by 0.03 Å for the atom that moves most, in both senses. The table has its normal coordinate Q in Å √amu, and the returned forces projected on it, in eV/(Å √amu). The frequency is 521.47 times the root of (F₋ − F₊)/2Q.

| Mode | k-mesh | Cutoff (eV) | Q | F₊ | F₋ | cm⁻¹ |
| --- | --- | --- | --- | --- | --- | --- |
| 78 cm⁻¹ (A″) | 10×3×2 | 500 | 0.47723 | -0.010725 | 0.010725 | 78.18 |
| 78 cm⁻¹ (A″) | 15×4×3 | 500 | 0.47723 | -0.011028 | 0.011027 | 79.27 |
| 78 cm⁻¹ (A″) | 10×3×2 | 650 | 0.47723 | -0.010739 | 0.010739 | 78.23 |
| 1080 cm⁻¹ (A′) | 10×3×2 | 500 | 0.13821 | -0.597988 | 0.593720 | 1082.75 |
| 1080 cm⁻¹ (A′) | 15×4×3 | 500 | 0.13821 | -0.598173 | 0.593502 | 1082.73 |
| 1080 cm⁻¹ (A′) | 10×3×2 | 650 | 0.13821 | -0.598116 | 0.593859 | 1082.87 |

So the mode at 78 cm⁻¹ (A″) moves by 1.09 for the finer mesh, 0.05 for the higher cutoff, 0.37 for freezing the mode in place of single atoms and 0.01 for the noise in the force constants, which add in quadrature to ±1.2 cm⁻¹.

So the mode at 1080 cm⁻¹ (A′) moves by 0.02 for the finer mesh, 0.12 for the higher cutoff, 3.22 for freezing the mode in place of single atoms and 0.06 for the noise in the force constants, which add in quadrature to ±3.3 cm⁻¹.

A frozen mode moves its atoms further than the force constants' step does, so in a stiff bond the change from freezing it is largely that longer step's anharmonicity, and overstates the error.

The error bars are numerical, and rounded up. They leave out the functional's own error, which is usually the larger, and all effects of temperature.

### Against the learned potential

The search for structures calculated the same modes in its learned interatomic potential, which is neither PET-MAD nor PET-OMat, and returned the frequencies in the last column.

| Place | DFT (cm⁻¹) | Potential (cm⁻¹) |
| --- | --- | --- |
| 1 | 13 | 13 |
| 2 | 20 | 20 |
| 3 | 20 | 20 |
| 4 | 21 | 21 |
| 5 | 25 | 25 |
| 6 | 27 | 26 |
| 7 | 30 | 29 |
| 8 | 34 | 34 |
| 9 | 38 | 34 |
| 10 | 38 | 38 |
| 11 | 38 | 38 |
| 12 | 39 | 38 |
| 13 | 41 | 38 |
| 14 | 42 | 40 |
| 15 | 44 | 44 |
| 16 | 60 | 60 |
| 17 | 62 | 62 |
| 18 | 65 | 63 |
| 19 | 66 | 65 |
| 20 | 67 | 66 |
| 21 | 67 | 67 |
| 22 | 67 | 67 |
| 23 | 68 | 68 |
| 24 | 69 | 68 |
| 25 | 70 | 68 |
| 26 | 72 | 70 |
| 27 | 72 | 72 |
| 28 | 77 | 77 |
| 29 | 78 | 78 |
| 30 | 80 | 82 |
| 31 | 91 | 91 |
| 32 | 91 | 92 |
| 33 | 92 | 92 |
| 34 | 93 | 94 |
| 35 | 95 | 95 |
| 36 | 95 | 95 |
| 37 | 97 | 98 |
| 38 | 100 | 100 |
| 39 | 101 | 101 |
| 40 | 105 | 102 |
| 41 | 105 | 102 |
| 42 | 106 | 104 |
| 43 | 106 | 106 |
| 44 | 107 | 106 |
| 45 | 111 | 110 |
| 46 | 113 | 115 |
| 47 | 115 | 116 |
| 48 | 115 | 117 |
| 49 | 123 | 124 |
| 50 | 125 | 124 |
| 51 | 125 | 125 |
| 52 | 125 | 126 |
| 53 | 126 | 126 |
| 54 | 126 | 127 |
| 55 | 134 | 135 |
| 56 | 135 | 136 |
| 57 | 136 | 136 |
| 58 | 136 | 138 |
| 59 | 137 | 139 |
| 60 | 139 | 141 |
| 61 | 150 | 153 |
| 62 | 151 | 154 |
| 63 | 152 | 155 |
| 64 | 156 | 156 |
| 65 | 157 | 157 |
| 66 | 159 | 160 |
| 67 | 159 | 162 |
| 68 | 163 | 163 |
| 69 | 164 | 167 |
| 70 | 165 | 168 |
| 71 | 166 | 169 |
| 72 | 169 | 172 |
| 73 | 174 | 174 |
| 74 | 175 | 175 |
| 75 | 178 | 179 |
| 76 | 185 | 189 |
| 77 | 186 | 190 |
| 78 | 187 | 191 |
| 79 | 204 | 208 |
| 80 | 205 | 209 |
| 81 | 206 | 210 |
| 82 | 209 | 212 |
| 83 | 210 | 212 |
| 84 | 213 | 215 |
| 85 | 214 | 223 |
| 86 | 217 | 226 |
| 87 | 218 | 227 |
| 88 | 231 | 235 |
| 89 | 232 | 236 |
| 90 | 233 | 236 |
| 91 | 235 | 240 |
| 92 | 236 | 242 |
| 93 | 241 | 244 |
| 94 | 249 | 253 |
| 95 | 250 | 255 |
| 96 | 251 | 259 |
| 97 | 257 | 262 |
| 98 | 259 | 264 |
| 99 | 262 | 266 |
| 100 | 296 | 302 |
| 101 | 297 | 303 |
| 102 | 300 | 306 |
| 103 | 308 | 315 |
| 104 | 309 | 316 |
| 105 | 313 | 319 |
| 106 | 344 | 362 |
| 107 | 345 | 363 |
| 108 | 352 | 371 |
| 109 | 358 | 375 |
| 110 | 358 | 376 |
| 111 | 360 | 378 |
| 112 | 362 | 379 |
| 113 | 363 | 380 |
| 114 | 366 | 383 |
| 115 | 406 | 415 |
| 116 | 409 | 417 |
| 117 | 409 | 418 |
| 118 | 471 | 482 |
| 119 | 472 | 484 |
| 120 | 474 | 486 |
| 121 | 492 | 505 |
| 122 | 498 | 510 |
| 123 | 504 | 516 |
| 124 | 507 | 522 |
| 125 | 511 | 523 |
| 126 | 511 | 524 |
| 127 | 677 | 688 |
| 128 | 678 | 689 |
| 129 | 679 | 690 |
| 130 | 1060 | 1080 |
| 131 | 1069 | 1089 |
| 132 | 1080 | 1098 |

Paired in order of frequency, the learned potential's 132 optical modes differ from DFT's by 7 cm⁻¹ in root mean square, and by 20 at most. Above 100 cm⁻¹ the potential is 2.0% higher at the median. Its lowest is 13 cm⁻¹ and its highest 1098. Each method is on its own relaxed cell.

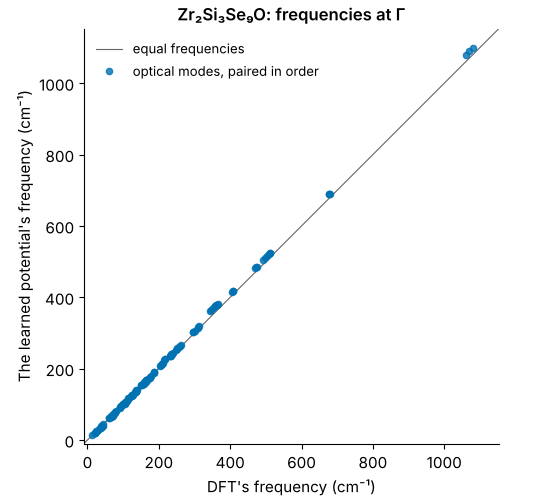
The optical frequencies at Γ of polymorph S1 of Zr2Si3Se9O, in the learned potential against DFT, paired in order of frequency and not by symmetry. An imaginary frequency is drawn as negative.

```
Our DFT code, r²SCAN+rVV10, a relaxation of the cell and the atoms: 45 atoms (Cm at rest), 10×3×2 k-points, 500 eV, 24 s on one NVIDIA H100 GPU
Our DFT code, r²SCAN+rVV10, the forces and stress at rest: 45 atoms (Cm at rest), 10×3×2 k-points, 500 eV, 8 s on one NVIDIA H100 GPU
Our DFT code, r²SCAN+rVV10, the forces of a displaced cell: 45 atoms (Cm at rest), 10×3×2 k-points, 500 eV, 8 s (median of 180 runs) on one NVIDIA H100 GPU
Our DFT code, r²SCAN+rVV10, the forces of a frozen mode: 45 atoms (Cm at rest), 10×3×2 k-points, 500 eV, 7 s (median of 4 runs) on one NVIDIA H100 GPU
Our DFT code, r²SCAN+rVV10, the forces of a frozen mode: 45 atoms (Cm at rest), 15×4×3 k-points, 500 eV, 14 s (median of 4 runs) on one NVIDIA H100 GPU
Our DFT code, r²SCAN+rVV10, the forces of a frozen mode: 45 atoms (Cm at rest), 10×3×2 k-points, 650 eV, 9 s (median of 4 runs) on one NVIDIA H100 GPU
```

### Limits

Only Γ was calculated, so these modes say nothing of distortions that enlarge the cell. They are harmonic, at 0 K.

## Raman spectrum: polymorph S1 of Zr2Si3Se9O

### The Raman tensors

A vibration scatters light if it changes the polarisability. The modes are from r²SCAN+rVV10. Third-order perturbation theory in r²SCAN, in our DFT code, gives how a shift of each atom changes the cell's polarisability. It also gives an estimate of its own error.

It returned these slopes of the polarisability in Å², for a shift of each atom along each axis, and 4.48 Å² as its estimate of any one's error. They were then made to sum to zero over the atoms, and averaged over the symmetry.

| Atom | Shift | xx | yy | zz | yz | xz | xy |
| --- | --- | --- | --- | --- | --- | --- | --- |
| O1 | x | 4.6804 | -69.5740 | -9.1154 | 0.0000 | -1.7206 | 0.0000 |
| O1 | y | 0.0000 | 0.0000 | 0.0000 | 2.2974 | 0.0000 | -1.3509 |
| O1 | z | -6.8792 | -6.3598 | -8.7094 | 0.0000 | -0.9894 | 0.0000 |
| O2 | x | -3.8670 | -58.0589 | -3.6078 | 0.0000 | -9.8281 | 0.0000 |
| O2 | y | 0.0000 | 0.0000 | 0.0000 | 3.8418 | 0.0000 | 0.1453 |
| O2 | z | -8.0150 | 10.4007 | -8.6209 | 0.0000 | -3.3732 | 0.0000 |
| O3 | x | 9.5571 | 37.8370 | 1.0972 | 0.0000 | -3.9829 | 0.0000 |
| O3 | y | 0.0000 | 0.0000 | 0.0000 | 2.7496 | 0.0000 | -1.6644 |
| O3 | z | -0.5855 | 63.1979 | -3.5221 | 0.0000 | 0.9205 | 0.0000 |
| Si1 | x | -6.2967 | 69.6225 | 18.9244 | 0.0000 | -0.5607 | 0.0000 |
| Si1 | y | 0.0000 | 0.0000 | 0.0000 | -5.5844 | 0.0000 | 0.4687 |
| Si1 | z | 7.9151 | -92.1912 | 11.0303 | 0.0000 | 2.3628 | 0.0000 |
| Si2 | x | 6.6486 | 43.5049 | -2.3076 | 0.0000 | 8.6785 | 0.0000 |
| Si2 | y | 0.0000 | 0.0000 | 0.0000 | 0.9985 | 0.0000 | -1.0993 |
| Si2 | z | 6.5494 | 55.4406 | 0.5153 | 0.0000 | 3.1423 | 0.0000 |
| Si3 | x | 1.2597 | -77.5731 | -2.8585 | 0.0000 | -1.0782 | 0.0000 |
| Si3 | y | 0.0000 | 0.0000 | 0.0000 | 4.8199 | 0.0000 | -1.9473 |
| Si3 | z | -5.7577 | 53.3967 | -0.8671 | 0.0000 | -3.4479 | 0.0000 |
| Si4 | x | 6.7955 | 43.0578 | 18.0046 | 0.0000 | 17.8237 | 0.0000 |
| Si4 | y | 0.0000 | 0.0000 | 0.0000 | -3.3095 | 0.0000 | 0.5762 |
| Si4 | z | 14.2664 | -94.7510 | 6.8809 | 0.0000 | 8.0170 | 0.0000 |
| Si5 | x | -15.0073 | 49.9134 | -3.6801 | 0.0000 | 10.1192 | 0.0000 |
| Si5 | y | 0.0000 | 0.0000 | 0.0000 | -4.2110 | 0.0000 | 3.5918 |
| Si5 | z | -7.5756 | -109.0165 | -3.2271 | 0.0000 | 6.7441 | 0.0000 |
| Si6 | x | 0.9669 | 29.8130 | 7.1816 | 0.0000 | -4.7827 | 0.0000 |
| Si6 | y | 0.0000 | 0.0000 | 0.0000 | 1.5515 | 0.0000 | -0.6609 |
| Si6 | z | -6.2847 | 85.2158 | 0.4588 | 0.0000 | 5.9338 | 0.0000 |
| Si7 | x | -5.6380 | -67.7298 | 10.0799 | 0.0000 | -1.1798 | 0.0000 |
| Si7 | y | 0.0000 | 0.0000 | 0.0000 | 1.6305 | 0.0000 | 0.1839 |
| Si7 | z | 4.6530 | -15.2681 | -0.4101 | 0.0000 | -5.0194 | 0.0000 |
| Si8 | x | -10.2695 | 31.0937 | 1.7482 | 0.0000 | 4.2869 | 0.0000 |
| Si8 | y | 0.0000 | 0.0000 | 0.0000 | 1.0036 | 0.0000 | -2.1330 |
| Si8 | z | 10.3717 | 68.5563 | 4.2945 | 0.0000 | 3.8641 | 0.0000 |
| Si9 | x | 2.2867 | -87.8796 | -1.6006 | 0.0000 | -0.4444 | 0.0000 |
| Si9 | y | 0.0000 | 0.0000 | 0.0000 | 2.1889 | 0.0000 | -2.2347 |
| Si9 | z | 5.5847 | 28.5960 | -2.3402 | 0.0000 | -2.2413 | 0.0000 |
| Se1 | x | -6.2607 | -35.4395 | -9.7918 | 0.0000 | -2.2094 | 0.0000 |
| Se1 | y | 0.0000 | 0.0000 | 0.0000 | 6.7641 | 0.0000 | 24.8859 |
| Se1 | z | -3.3207 | 36.2769 | -0.7177 | 0.0000 | -3.3065 | 0.0000 |
| Se2 | x | 21.9225 | -2.0352 | 16.9599 | 0.0000 | -16.0743 | 0.0000 |
| Se2 | y | 0.0000 | 0.0000 | 0.0000 | -5.3968 | 0.0000 | 4.4650 |
| Se2 | z | -9.7794 | -15.9105 | -30.2193 | 0.0000 | 9.7732 | 0.0000 |
| Se3 | x | 18.9111 | 12.4693 | 8.6069 | 0.0000 | -7.4138 | 0.0000 |
| Se3 | y | 0.0000 | 0.0000 | 0.0000 | 7.7431 | 0.0000 | -2.9240 |
| Se3 | z | 0.7321 | -71.0786 | 11.9944 | 0.0000 | -3.5098 | 0.0000 |
| Se4 | x | -27.4491 | 4.8419 | -25.5140 | 0.0000 | 19.7893 | 0.0000 |
| Se4 | y | 0.0000 | 0.0000 | 0.0000 | 7.2955 | 0.0000 | -4.3713 |
| Se4 | z | 11.2325 | -27.9817 | 46.3637 | 0.0000 | -19.1737 | 0.0000 |
| Se5 | x | 16.7210 | 45.4502 | 15.2457 | 0.0000 | 13.6314 | 0.0000 |
| Se5 | y | 0.0000 | 0.0000 | 0.0000 | 13.3150 | 0.0000 | -12.4600 |
| Se5 | z | 6.5733 | -27.4737 | -6.6333 | 0.0000 | 7.2411 | 0.0000 |
| Se6 | x | -22.7727 | 1.5599 | -17.1689 | 0.0000 | 13.9837 | 0.0000 |
| Se6 | y | 0.0000 | 0.0000 | 0.0000 | -1.9569 | 0.0000 | -1.8497 |
| Se6 | z | 4.0094 | 34.2963 | 8.0715 | 0.0000 | -7.5193 | 0.0000 |
| Se7 | x | 13.6498 | 88.7656 | 13.0218 | 0.0000 | 0.6079 | 0.0000 |
| Se7 | y | 0.0000 | 0.0000 | 0.0000 | -46.3373 | 0.0000 | 20.1498 |
| Se7 | z | 5.1927 | 232.9805 | 10.3764 | 0.0000 | 1.6594 | 0.0000 |
| Se8 | x | -21.8438 | -69.4586 | -9.1430 | 0.0000 | 4.9035 | 0.0000 |
| Se8 | y | 0.0000 | 0.0000 | 0.0000 | 40.9799 | 0.0000 | -13.3383 |
| Se8 | z | -5.0008 | -176.6688 | -10.6782 | 0.0000 | 2.5255 | 0.0000 |
| Se9 | x | -13.7543 | -15.9313 | -5.5132 | 0.0000 | -9.0637 | 0.0000 |
| Se9 | y | 0.0000 | 0.0000 | 0.0000 | -7.0675 | 0.0000 | -6.3419 |
| Se9 | z | -11.2465 | 5.7332 | -42.1285 | 0.0000 | 4.4570 | 0.0000 |
| Se10 | x | -3.2147 | -24.3152 | -9.3309 | 0.0000 | -5.2069 | 0.0000 |
| Se10 | y | 0.0000 | 0.0000 | 0.0000 | -9.3955 | 0.0000 | 25.8861 |
| Se10 | z | -2.4361 | 38.6477 | 10.1572 | 0.0000 | 1.0886 | 0.0000 |
| Se11 | x | 47.7622 | -0.0251 | 14.5716 | 0.0000 | -20.5244 | 0.0000 |
| Se11 | y | 0.0000 | 0.0000 | 0.0000 | 1.9455 | 0.0000 | 8.0991 |
| Se11 | z | -3.4186 | 13.2657 | -10.3517 | 0.0000 | 7.3255 | 0.0000 |
| Se12 | x | 3.3259 | -13.1821 | 0.2327 | 0.0000 | -2.1667 | 0.0000 |
| Se12 | y | 0.0000 | 0.0000 | 0.0000 | -28.9790 | 0.0000 | -8.9150 |
| Se12 | z | 5.9193 | 46.6707 | 8.4268 | 0.0000 | -7.7174 | 0.0000 |
| Se13 | x | -0.2883 | 12.3561 | -1.9270 | 0.0000 | 9.7385 | 0.0000 |
| Se13 | y | 0.0000 | 0.0000 | 0.0000 | 6.7853 | 0.0000 | 1.7601 |
| Se13 | z | 9.5473 | -19.8676 | 38.0165 | 0.0000 | 0.0490 | 0.0000 |
| Se14 | x | 11.6597 | -15.5275 | 11.9123 | 0.0000 | 4.1933 | 0.0000 |
| Se14 | y | 0.0000 | 0.0000 | 0.0000 | -5.3378 | 0.0000 | 3.9525 |
| Se14 | z | 1.7166 | 30.5597 | 5.3216 | 0.0000 | 1.9357 | 0.0000 |
| Se15 | x | -14.4362 | -14.8990 | -4.4046 | 0.0000 | 3.9090 | 0.0000 |
| Se15 | y | 0.0000 | 0.0000 | 0.0000 | 8.8363 | 0.0000 | 3.5457 |
| Se15 | z | -6.1154 | -49.2471 | -22.3199 | 0.0000 | 1.6400 | 0.0000 |
| Se16 | x | 20.0700 | 166.2234 | 33.3178 | 0.0000 | 13.1889 | 0.0000 |
| Se16 | y | 0.0000 | 0.0000 | 0.0000 | 35.2417 | 0.0000 | -12.9861 |
| Se16 | z | 7.5491 | -102.9531 | 0.7993 | 0.0000 | 7.7835 | 0.0000 |
| Se17 | x | -13.9862 | -222.4634 | -21.5982 | 0.0000 | -1.9412 | 0.0000 |
| Se17 | y | 0.0000 | 0.0000 | 0.0000 | -48.7287 | 0.0000 | 16.6175 |
| Se17 | z | -2.4699 | 132.4023 | 4.2123 | 0.0000 | -1.6549 | 0.0000 |
| Se18 | x | -30.1378 | -12.8249 | -43.9456 | 0.0000 | -35.0841 | 0.0000 |
| Se18 | y | 0.0000 | 0.0000 | 0.0000 | -11.1161 | 0.0000 | -12.9684 |
| Se18 | z | -20.1936 | 11.2395 | -32.3072 | 0.0000 | -22.3277 | 0.0000 |
| Se19 | x | -10.2602 | 34.7467 | -19.6868 | 0.0000 | -8.3117 | 0.0000 |
| Se19 | y | 0.0000 | 0.0000 | 0.0000 | 6.6536 | 0.0000 | -1.9949 |
| Se19 | z | -6.6211 | -45.4001 | 0.0078 | 0.0000 | -6.1733 | 0.0000 |
| Se20 | x | 44.8904 | 1.0020 | 5.4994 | 0.0000 | -13.4268 | 0.0000 |
| Se20 | y | 0.0000 | 0.0000 | 0.0000 | -4.2884 | 0.0000 | 9.0968 |
| Se20 | z | -8.4668 | -13.5715 | -9.6391 | 0.0000 | 3.6047 | 0.0000 |
| Se21 | x | 9.2875 | 33.5262 | 2.9896 | 0.0000 | 3.6860 | 0.0000 |
| Se21 | y | 0.0000 | 0.0000 | 0.0000 | 5.4325 | 0.0000 | -2.6558 |
| Se21 | z | 7.5605 | -64.7530 | 4.6283 | 0.0000 | -4.8487 | 0.0000 |
| Se22 | x | 9.6126 | 13.5646 | 1.3823 | 0.0000 | 12.5444 | 0.0000 |
| Se22 | y | 0.0000 | 0.0000 | 0.0000 | 2.9145 | 0.0000 | 4.1642 |
| Se22 | z | 19.7149 | -25.8792 | 30.2239 | 0.0000 | 0.5076 | 0.0000 |
| Se23 | x | 9.3943 | 61.2412 | 18.0807 | 0.0000 | 11.8280 | 0.0000 |
| Se23 | y | 0.0000 | 0.0000 | 0.0000 | 3.0408 | 0.0000 | -14.4589 |
| Se23 | z | 4.0972 | -4.2272 | 4.5329 | 0.0000 | 9.8783 | 0.0000 |
| Se24 | x | -40.8899 | -17.4883 | -10.4602 | 0.0000 | 7.2715 | 0.0000 |
| Se24 | y | 0.0000 | 0.0000 | 0.0000 | -3.9395 | 0.0000 | -4.7886 |
| Se24 | z | 3.8218 | 44.8813 | -5.1883 | 0.0000 | -6.2320 | 0.0000 |
| Se25 | x | 10.0391 | 8.3253 | 16.5610 | 0.0000 | 4.5432 | 0.0000 |
| Se25 | y | 0.0000 | 0.0000 | 0.0000 | -24.1814 | 0.0000 | 29.6022 |
| Se25 | z | 8.7949 | 249.2372 | 20.7235 | 0.0000 | 6.0568 | 0.0000 |
| Se26 | x | -15.4895 | -25.3568 | -12.5202 | 0.0000 | -9.5740 | 0.0000 |
| Se26 | y | 0.0000 | 0.0000 | 0.0000 | 24.7906 | 0.0000 | -19.8412 |
| Se26 | z | -14.4893 | -189.7529 | -12.1218 | 0.0000 | -6.7065 | 0.0000 |
| Se27 | x | 4.8779 | 5.9776 | 6.0272 | 0.0000 | -14.3791 | 0.0000 |
| Se27 | y | 0.0000 | 0.0000 | 0.0000 | -8.7179 | 0.0000 | 0.4911 |
| Se27 | z | -17.8984 | -3.2918 | -27.6468 | 0.0000 | 9.4357 | 0.0000 |
| Zr1 | x | -5.1331 | -102.4998 | -6.5639 | 0.0000 | 10.0822 | 0.0000 |
| Zr1 | y | 0.0000 | 0.0000 | 0.0000 | 41.1030 | 0.0000 | -33.4283 |
| Zr1 | z | -0.7196 | -174.4107 | 9.8517 | 0.0000 | -0.3234 | 0.0000 |
| Zr2 | x | -0.9470 | 100.7028 | 6.3693 | 0.0000 | -4.8868 | 0.0000 |
| Zr2 | y | 0.0000 | 0.0000 | 0.0000 | -40.8959 | 0.0000 | 20.0031 |
| Zr2 | z | 1.1867 | 149.3717 | -5.6279 | 0.0000 | -2.8722 | 0.0000 |
| Zr3 | x | -1.7785 | 200.9450 | 8.9487 | 0.0000 | 6.5755 | 0.0000 |
| Zr3 | y | 0.0000 | 0.0000 | 0.0000 | 60.4836 | 0.0000 | -6.1122 |
| Zr3 | z | -2.7338 | -85.2422 | 6.1710 | 0.0000 | -8.8075 | 0.0000 |
| Zr4 | x | -4.8022 | -199.0984 | -14.0186 | 0.0000 | -6.2531 | 0.0000 |
| Zr4 | y | 0.0000 | 0.0000 | 0.0000 | -28.1552 | 0.0000 | 5.4729 |
| Zr4 | z | 7.8804 | 61.5658 | 3.5634 | 0.0000 | 9.4737 | 0.0000 |
| Zr5 | x | -8.5921 | -40.4578 | -2.1956 | 0.0000 | 4.2094 | 0.0000 |
| Zr5 | y | 0.0000 | 0.0000 | 0.0000 | 11.4985 | 0.0000 | -42.9231 |
| Zr5 | z | -0.2595 | -203.3381 | -0.1465 | 0.0000 | -1.1175 | 0.0000 |
| Zr6 | x | 8.7958 | 75.2783 | 0.1895 | 0.0000 | -5.5008 | 0.0000 |
| Zr6 | y | 0.0000 | 0.0000 | 0.0000 | -18.3062 | 0.0000 | 30.2904 |
| Zr6 | z | -4.6020 | 166.7024 | -3.1988 | 0.0000 | 1.9416 | 0.0000 |

Summing over the atoms with a mode's eigenvector, over the roots of the masses, gives its Raman tensor, in Å²/√amu. A degenerate mode has one for each partner.

| cm⁻¹ | Symmetry | xx | yy | zz | yz | xz | xy |
| --- | --- | --- | --- | --- | --- | --- | --- |
| 12.8 | A′ | 0.297 | 0.112 | 0.006 | 0.000 | 0.652 | 0.000 |
| 19.9 | A′ | -0.786 | -0.019 | -0.033 | 0.000 | -0.042 | 0.000 |
| 20.1 | A″ | 0.000 | 0.000 | 0.000 | -0.041 | 0.000 | 0.206 |
| 21.1 | A″ | 0.000 | 0.000 | 0.000 | 0.199 | 0.000 | -0.032 |
| 24.5 | A′ | 0.217 | -0.170 | -0.215 | 0.000 | -0.957 | 0.000 |
| 26.5 | A′ | -0.470 | 0.477 | 0.071 | 0.000 | 0.043 | 0.000 |
| 29.7 | A′ | 0.897 | 0.018 | -0.674 | 0.000 | -2.150 | 0.000 |
| 34.1 | A′ | 0.700 | -0.632 | -0.423 | 0.000 | -0.716 | 0.000 |
| 37.5 | A′ | 0.122 | -0.211 | 0.367 | 0.000 | -0.373 | 0.000 |
| 38.0 | A′ | 0.192 | 0.097 | -0.620 | 0.000 | -0.776 | 0.000 |
| 38.4 | A″ | 0.000 | 0.000 | 0.000 | 0.060 | 0.000 | 0.885 |
| 39.5 | A′ | -0.460 | 1.175 | -0.577 | 0.000 | -0.275 | 0.000 |
| 40.8 | A″ | 0.000 | 0.000 | 0.000 | -0.342 | 0.000 | -0.210 |
| 42.4 | A″ | 0.000 | 0.000 | 0.000 | 1.274 | 0.000 | -0.896 |
| 44.2 | A′ | -0.952 | 0.160 | 0.645 | 0.000 | 0.283 | 0.000 |
| 59.6 | A′ | 0.294 | -1.850 | -1.140 | 0.000 | -0.404 | 0.000 |
| 61.7 | A′ | -0.155 | -5.856 | -2.259 | 0.000 | 0.794 | 0.000 |
| 64.7 | A′ | -0.329 | -1.539 | -0.319 | 0.000 | -0.530 | 0.000 |
| 66.2 | A″ | 0.000 | 0.000 | 0.000 | -0.193 | 0.000 | -0.186 |
| 66.6 | A″ | 0.000 | 0.000 | 0.000 | 0.535 | 0.000 | -0.171 |
| 66.8 | A′ | 0.503 | -0.749 | 0.028 | 0.000 | -0.465 | 0.000 |
| 67.4 | A″ | 0.000 | 0.000 | 0.000 | -0.194 | 0.000 | 1.683 |
| 67.5 | A′ | -0.390 | -1.501 | -0.890 | 0.000 | 0.856 | 0.000 |
| 69.4 | A″ | 0.000 | 0.000 | 0.000 | -2.737 | 0.000 | 1.427 |
| 70.4 | A″ | 0.000 | 0.000 | 0.000 | -4.735 | 0.000 | 4.331 |
| 71.5 | A′ | 1.770 | 2.419 | 2.173 | 0.000 | -2.125 | 0.000 |
| 71.9 | A″ | 0.000 | 0.000 | 0.000 | 4.204 | 0.000 | 0.314 |
| 77.1 | A″ | 0.000 | 0.000 | 0.000 | -2.331 | 0.000 | -0.269 |
| 77.8 | A″ | 0.000 | 0.000 | 0.000 | -1.489 | 0.000 | 1.823 |
| 79.6 | A″ | 0.000 | 0.000 | 0.000 | -1.492 | 0.000 | 0.523 |
| 90.9 | A″ | 0.000 | 0.000 | 0.000 | -0.163 | 0.000 | -0.855 |
| 91.2 | A′ | -1.491 | -0.531 | 1.319 | 0.000 | -0.114 | 0.000 |
| 92.4 | A″ | 0.000 | 0.000 | 0.000 | -0.316 | 0.000 | -0.543 |
| 92.8 | A′ | -0.343 | -0.983 | -0.872 | 0.000 | -0.579 | 0.000 |
| 94.7 | A′ | 0.705 | -0.211 | 0.767 | 0.000 | -0.940 | 0.000 |
| 94.9 | A″ | 0.000 | 0.000 | 0.000 | -0.761 | 0.000 | -0.081 |
| 97.4 | A′ | 1.726 | 2.230 | -0.917 | 0.000 | 0.505 | 0.000 |
| 99.6 | A′ | 0.679 | 4.624 | 1.854 | 0.000 | 1.067 | 0.000 |
| 100.8 | A′ | 1.578 | 2.126 | 0.944 | 0.000 | -2.223 | 0.000 |
| 105.0 | A″ | 0.000 | 0.000 | 0.000 | -1.528 | 0.000 | 3.526 |
| 105.0 | A″ | 0.000 | 0.000 | 0.000 | -5.217 | 0.000 | 0.783 |
| 105.8 | A″ | 0.000 | 0.000 | 0.000 | -0.502 | 0.000 | -4.053 |
| 106.5 | A′ | 0.776 | 4.181 | 2.521 | 0.000 | -0.788 | 0.000 |
| 107.2 | A′ | 0.885 | 2.798 | 2.320 | 0.000 | -0.312 | 0.000 |
| 110.7 | A′ | 0.410 | 0.027 | 0.328 | 0.000 | 0.162 | 0.000 |
| 113.3 | A′ | -0.362 | 0.214 | -1.223 | 0.000 | 0.207 | 0.000 |
| 114.9 | A′ | -0.175 | -0.699 | -2.734 | 0.000 | -1.276 | 0.000 |
| 115.5 | A′ | 1.648 | -0.034 | 1.286 | 0.000 | 0.120 | 0.000 |
| 123.2 | A′ | 1.483 | 6.131 | 1.444 | 0.000 | 0.123 | 0.000 |
| 125.0 | A″ | 0.000 | 0.000 | 0.000 | -2.791 | 0.000 | 1.431 |
| 125.2 | A′ | -0.061 | -1.152 | -0.363 | 0.000 | -0.636 | 0.000 |
| 125.3 | A″ | 0.000 | 0.000 | 0.000 | -1.137 | 0.000 | 1.741 |
| 126.0 | A′ | 1.147 | 3.959 | 0.094 | 0.000 | 0.038 | 0.000 |
| 126.3 | A″ | 0.000 | 0.000 | 0.000 | 2.318 | 0.000 | -0.584 |
| 133.8 | A′ | -0.535 | -5.529 | 1.466 | 0.000 | -1.390 | 0.000 |
| 135.3 | A′ | 0.490 | 0.882 | -0.795 | 0.000 | 0.376 | 0.000 |
| 136.3 | A″ | 0.000 | 0.000 | 0.000 | -5.516 | 0.000 | 1.181 |
| 136.3 | A′ | 0.675 | 2.075 | 0.606 | 0.000 | 0.507 | 0.000 |
| 136.5 | A″ | 0.000 | 0.000 | 0.000 | -2.470 | 0.000 | 1.529 |
| 139.3 | A″ | 0.000 | 0.000 | 0.000 | 4.147 | 0.000 | -2.094 |
| 150.1 | A′ | -0.715 | -7.291 | -1.054 | 0.000 | 0.865 | 0.000 |
| 150.6 | A′ | 0.050 | 3.853 | 1.907 | 0.000 | -0.369 | 0.000 |
| 151.9 | A′ | -0.494 | -1.082 | -0.811 | 0.000 | -0.572 | 0.000 |
| 156.0 | A″ | 0.000 | 0.000 | 0.000 | -5.069 | 0.000 | 2.832 |
| 157.4 | A′ | -1.225 | 0.381 | -0.452 | 0.000 | -0.675 | 0.000 |
| 158.5 | A″ | 0.000 | 0.000 | 0.000 | -1.727 | 0.000 | 4.091 |
| 158.6 | A′ | -3.833 | -0.969 | -2.566 | 0.000 | 0.333 | 0.000 |
| 162.9 | A″ | 0.000 | 0.000 | 0.000 | -5.801 | 0.000 | 1.399 |
| 163.8 | A′ | 1.544 | -4.745 | -0.253 | 0.000 | 0.948 | 0.000 |
| 165.1 | A′ | 3.614 | 7.911 | 3.430 | 0.000 | -0.954 | 0.000 |
| 165.9 | A′ | -3.368 | -6.524 | -2.310 | 0.000 | -0.203 | 0.000 |
| 168.7 | A′ | 3.303 | 3.656 | 3.962 | 0.000 | 1.829 | 0.000 |
| 174.2 | A″ | 0.000 | 0.000 | 0.000 | -1.036 | 0.000 | 1.104 |
| 174.8 | A″ | 0.000 | 0.000 | 0.000 | -0.018 | 0.000 | 1.451 |
| 177.7 | A″ | 0.000 | 0.000 | 0.000 | -1.361 | 0.000 | -0.006 |
| 185.1 | A′ | 0.883 | -1.919 | 0.059 | 0.000 | 0.522 | 0.000 |
| 185.7 | A′ | 2.531 | 18.174 | 0.224 | 0.000 | 0.740 | 0.000 |
| 186.7 | A′ | 0.962 | -5.173 | 1.364 | 0.000 | -0.565 | 0.000 |
| 204.2 | A′ | -2.367 | 5.047 | -1.759 | 0.000 | 1.575 | 0.000 |
| 204.7 | A′ | 0.562 | -4.909 | 2.051 | 0.000 | -0.230 | 0.000 |
| 206.1 | A′ | -0.093 | 0.655 | -2.303 | 0.000 | -1.475 | 0.000 |
| 209.0 | A″ | 0.000 | 0.000 | 0.000 | 1.184 | 0.000 | 0.655 |
| 210.0 | A″ | 0.000 | 0.000 | 0.000 | 1.049 | 0.000 | 0.070 |
| 212.7 | A″ | 0.000 | 0.000 | 0.000 | 0.363 | 0.000 | -0.734 |
| 213.6 | A′ | 1.765 | -12.013 | -0.580 | 0.000 | 0.008 | 0.000 |
| 217.0 | A′ | -1.132 | -8.075 | 0.927 | 0.000 | 1.082 | 0.000 |
| 218.2 | A′ | 0.594 | -10.282 | -0.265 | 0.000 | 1.871 | 0.000 |
| 230.5 | A′ | -3.433 | 12.993 | -3.604 | 0.000 | 0.110 | 0.000 |
| 231.9 | A′ | -0.757 | -3.375 | -0.936 | 0.000 | 0.773 | 0.000 |
| 233.0 | A′ | -3.482 | -3.065 | -5.887 | 0.000 | 1.320 | 0.000 |
| 235.5 | A′ | -1.932 | -5.639 | -1.844 | 0.000 | -0.427 | 0.000 |
| 235.7 | A′ | -3.281 | -20.356 | -3.962 | 0.000 | -0.018 | 0.000 |
| 240.7 | A′ | 1.767 | 36.348 | 2.683 | 0.000 | 1.182 | 0.000 |
| 249.2 | A′ | -0.024 | 9.826 | -0.917 | 0.000 | -0.618 | 0.000 |
| 250.0 | A′ | -1.090 | -54.985 | -1.665 | 0.000 | -0.067 | 0.000 |
| 251.4 | A′ | 0.104 | -10.892 | -0.745 | 0.000 | -0.633 | 0.000 |
| 256.7 | A′ | -0.411 | 14.577 | -0.787 | 0.000 | 0.612 | 0.000 |
| 259.4 | A′ | 0.524 | 4.622 | 0.177 | 0.000 | 0.343 | 0.000 |
| 261.5 | A′ | 0.527 | 18.457 | 1.834 | 0.000 | 1.477 | 0.000 |
| 296.0 | A′ | -1.464 | 2.251 | -3.449 | 0.000 | -0.369 | 0.000 |
| 296.7 | A′ | 1.479 | 0.752 | 2.430 | 0.000 | -0.466 | 0.000 |
| 300.2 | A′ | -2.024 | 2.517 | -2.768 | 0.000 | 0.968 | 0.000 |
| 308.5 | A′ | 0.754 | 9.651 | 1.601 | 0.000 | 3.495 | 0.000 |
| 309.4 | A′ | -1.814 | 13.617 | 1.629 | 0.000 | 1.270 | 0.000 |
| 312.9 | A′ | 2.349 | 11.014 | -0.769 | 0.000 | -1.404 | 0.000 |
| 344.4 | A″ | 0.000 | 0.000 | 0.000 | -0.539 | 0.000 | 0.310 |
| 345.3 | A″ | 0.000 | 0.000 | 0.000 | -0.235 | 0.000 | 0.528 |
| 352.4 | A″ | 0.000 | 0.000 | 0.000 | 0.155 | 0.000 | -0.072 |
| 358.0 | A″ | 0.000 | 0.000 | 0.000 | 0.965 | 0.000 | -0.077 |
| 358.4 | A″ | 0.000 | 0.000 | 0.000 | 0.732 | 0.000 | -0.971 |
| 360.5 | A″ | 0.000 | 0.000 | 0.000 | 0.377 | 0.000 | -0.567 |
| 362.0 | A″ | 0.000 | 0.000 | 0.000 | -0.441 | 0.000 | -0.067 |
| 363.0 | A″ | 0.000 | 0.000 | 0.000 | 0.299 | 0.000 | 0.120 |
| 365.6 | A″ | 0.000 | 0.000 | 0.000 | 0.054 | 0.000 | 0.592 |
| 406.4 | A′ | 1.347 | -13.040 | -0.661 | 0.000 | -0.536 | 0.000 |
| 408.7 | A′ | 0.484 | -17.394 | -0.709 | 0.000 | -1.034 | 0.000 |
| 409.1 | A′ | 0.349 | -13.461 | -1.167 | 0.000 | 0.123 | 0.000 |
| 470.9 | A′ | 1.438 | 15.080 | -1.194 | 0.000 | 0.285 | 0.000 |
| 472.5 | A′ | 1.343 | -18.884 | 1.062 | 0.000 | 0.899 | 0.000 |
| 474.4 | A′ | -0.810 | 15.668 | -2.251 | 0.000 | -2.311 | 0.000 |
| 492.4 | A′ | 5.931 | -3.722 | 2.526 | 0.000 | 0.650 | 0.000 |
| 498.3 | A′ | -2.017 | 3.576 | -1.625 | 0.000 | -1.361 | 0.000 |
| 504.2 | A′ | -1.475 | -5.337 | -2.010 | 0.000 | -1.658 | 0.000 |
| 507.5 | A′ | 3.816 | -17.615 | 3.635 | 0.000 | -1.099 | 0.000 |
| 511.1 | A′ | -0.860 | 0.278 | 1.009 | 0.000 | 3.416 | 0.000 |
| 511.5 | A′ | -0.905 | 3.568 | 1.191 | 0.000 | -0.299 | 0.000 |
| 677.1 | A′ | 0.272 | -2.591 | -1.749 | 0.000 | 0.842 | 0.000 |
| 678.2 | A′ | 1.009 | 3.209 | 2.370 | 0.000 | -1.373 | 0.000 |
| 679.0 | A′ | -1.208 | 2.091 | 1.452 | 0.000 | 1.183 | 0.000 |
| 1059.7 | A′ | -2.687 | -17.082 | 1.458 | 0.000 | 1.172 | 0.000 |
| 1069.1 | A′ | 0.515 | -30.385 | -3.819 | 0.000 | -1.203 | 0.000 |
| 1079.5 | A′ | -1.615 | -15.178 | -0.727 | 0.000 | -3.506 | 0.000 |

### The lines of a powder

A powder sees only a tensor's mean a and its anisotropy γ, summed in squares over any partners. The activity, here for each primitive cell, is 45a² + 7γ², and the depolarisation ratio is 3γ²/(45a² + 4γ²), which is 0.75 unless the mode keeps the whole symmetry. For the strongest line, at 250 cm⁻¹ (A′), a² = 370.4308 and γ² = 2874.0527 Å⁴/amu, so 45a² + 7γ² = 36787.75. A line's area is the activity times (ν₀ − ν)⁴ (n + 1)/ν, where ν₀ is the laser's 18,797 cm⁻¹ and n is the mode's occupation, here 0.432 at 300 K. These modes include polar ones. Light that is sent straight back makes a wave along its own path, whose field mixes those modes and moves some of their scattering to other frequencies. So the waves were found for 300 directions, and each one's scattering was shared among the modes that it is made of, with a weight of 1/(1 + (Δ/15 cm⁻¹)⁴) for its distance Δ from each. That usually lowers a polar line's activity, and mixing can raise it. The depolarisation ratios are those of the plain tensors. For this line the activity that is seen becomes 29998.26. As the share of the light that is sent straight back, this line's is 10170 × 10⁻⁹ per cm and steradian.

| cm⁻¹ | Symmetry | a² | γ² | Activity (Å⁴/amu) | Activity seen | Depolarisation | Area (strongest = 100) | Kinetic energy and motion |
| --- | --- | --- | --- | --- | --- | --- | --- | --- |
| 12.8 | A′ | 0.0191 | 1.34 | 10.2 | 10.2 | 0.65 | 8.3 | Se 79% |
| 19.9 | A′ | 0.0780 | 0.583 | 7.59 | 7.58 | 0.30 | 2.5 | Se 74%, Zr 15% |
| 20.1 | A″ | 0 | 0.132 | 0.926 | 0.934 | 0.75 | 0.3 | Se 71%, Zr 20% |
| 21.1 | A″ | 0 | 0.122 | 0.853 | 0.862 | 0.75 | 0.3 | Se 71%, Zr 21% |
| 24.5 | A′ | 0.0032 | 2.92 | 20.6 | 20.6 | 0.74 | 4.6 | Se 76% |
| 26.5 | A′ | 0.0007 | 0.684 | 4.82 | 4.80 | 0.74 | 0.9 | Se 71%, Zr 20% |
| 29.7 | A′ | 0.0064 | 15.7 | 110 | 110 | 0.75 | 17.1 | Se 76% |
| 34.1 | A′ | 0.0140 | 3.08 | 22.2 | 22.3 | 0.71 | 2.6 | Se 72%, Zr 18% |
| 37.5 | A′ | 0.0086 | 0.670 | 5.08 | 5.08 | 0.66 | 0.5 | Se 84% |
| 38.0 | A′ | 0.0121 | 2.40 | 17.3 | 17.5 | 0.71 | 1.7 | Se 78% |
| 38.4 | A″ | 0 | 2.36 | 16.5 | 16.7 | 0.75 | 1.6 | Se 70% |
| 39.5 | A′ | 0.0021 | 3.10 | 21.8 | 22.0 | 0.74 | 2.0 | Se 81% |
| 40.8 | A″ | 0 | 0.483 | 3.38 | 3.47 | 0.75 | 0.3 | Se 70% |
| 42.4 | A″ | 0 | 7.28 | 50.9 | 48.4 | 0.75 | 3.8 | Se 70% |
| 44.2 | A′ | 0.0024 | 2.25 | 15.9 | 15.8 | 0.74 | 1.1 | Se 86% |
| 59.6 | A′ | 0.808 | 4.07 | 64.8 | 64.7 | 0.23 | 2.7 | Se 79%, Zr 16% |
| 61.7 | A′ | 7.60 | 26.8 | 530 | 534 | 0.18 | 20.4 | Se 78%, Zr 20% |
| 64.7 | A′ | 0.532 | 2.32 | 40.2 | 41.5 | 0.21 | 1.5 | Se 78%, Zr 19% |
| 66.2 | A″ | 0 | 0.216 | 1.51 | 10.1 | 0.75 | 0.3 | Se 74% |
| 66.6 | A″ | 0 | 0.948 | 6.63 | 5.70 | 0.75 | 0.2 | Se 74% |
| 66.8 | A′ | 0.0053 | 1.85 | 13.2 | 13.4 | 0.73 | 0.4 | Se 79% |
| 67.4 | A″ | 0 | 8.61 | 60.2 | 48.3 | 0.75 | 1.6 | Se 75% |
| 67.5 | A′ | 0.859 | 3.13 | 60.5 | 58.7 | 0.18 | 1.9 | Se 75%, Zr 18% |
| 69.4 | A″ | 0 | 28.6 | 200 | 206 | 0.75 | 6.3 | Se 85% |
| 70.4 | A″ | 0 | 124 | 865 | 874 | 0.75 | 26.2 | Se 80% |
| 71.5 | A′ | 4.50 | 13.9 | 299 | 295 | 0.16 | 8.6 | Se 77%, Zr 16% |
| 71.9 | A″ | 0 | 53.3 | 373 | 381 | 0.75 | 11.0 | Se 81% |
| 77.1 | A″ | 0 | 16.5 | 116 | 125 | 0.75 | 3.2 | Se 88% |
| 77.8 | A″ | 0 | 16.6 | 116 | 89.4 | 0.75 | 2.2 | Se 86% |
| 79.6 | A″ | 0 | 7.50 | 52.5 | 92.5 | 0.75 | 2.2 | Se 89% |
| 90.9 | A″ | 0 | 2.27 | 15.9 | 14.4 | 0.75 | 0.3 | Se 75% |
| 91.2 | A′ | 0.0550 | 6.16 | 45.6 | 47.6 | 0.68 | 0.9 | Se 87% |
| 92.4 | A″ | 0 | 1.18 | 8.28 | 10.4 | 0.75 | 0.2 | Se 73%, Zr 16% |
| 92.8 | A′ | 0.537 | 1.36 | 33.7 | 32.9 | 0.14 | 0.6 | Se 85% |
| 94.7 | A′ | 0.177 | 3.55 | 32.8 | 33.9 | 0.48 | 0.6 | Se 88% |
| 94.9 | A″ | 0 | 1.75 | 12.3 | 9.68 | 0.75 | 0.2 | Se 74%, Zr 16% |
| 97.4 | A′ | 1.03 | 9.34 | 112 | 108 | 0.34 | 1.8 | Se 79% |
| 99.6 | A′ | 5.69 | 15.7 | 366 | 395 | 0.15 | 6.3 | Se 75% |
| 100.8 | A′ | 2.40 | 15.9 | 219 | 216 | 0.28 | 3.4 | Se 74% |
| 105.0 | A″ | 0 | 44.3 | 310 | 241 | 0.75 | 3.5 | Se 74% |
| 105.0 | A″ | 0 | 83.5 | 584 | 404 | 0.75 | 5.8 | Se 74% |
| 105.8 | A″ | 0 | 50.0 | 350 | 407 | 0.75 | 5.8 | Se 75% |
| 106.5 | A′ | 6.21 | 10.6 | 354 | 374 | 0.10 | 5.3 | Se 69%, Zr 24% |
| 107.2 | A′ | 4.00 | 3.26 | 203 | 273 | 0.05 | 3.8 | Se 71%, Zr 21% |
| 110.7 | A′ | 0.0649 | 0.201 | 4.32 | 18.5 | 0.16 | 0.2 | Se 73%, Zr 19% |
| 113.3 | A′ | 0.209 | 1.70 | 21.3 | 21.4 | 0.31 | 0.3 | Se 84% |
| 114.9 | A′ | 1.45 | 10.4 | 138 | 128 | 0.29 | 1.6 | Se 81% |
| 115.5 | A′ | 0.934 | 2.39 | 58.8 | 64.3 | 0.14 | 0.8 | Se 83% |
| 123.2 | A′ | 9.12 | 21.8 | 563 | 539 | 0.13 | 5.9 | Se 78% |
| 125.0 | A″ | 0 | 29.5 | 207 | 205 | 0.75 | 2.2 | Se 97% |
| 125.2 | A′ | 0.276 | 2.17 | 27.6 | 27.3 | 0.31 | 0.3 | Se 78% |
| 125.3 | A″ | 0 | 13.0 | 90.8 | 102 | 0.75 | 1.1 | Se 97% |
| 126.0 | A′ | 3.00 | 12.0 | 219 | 223 | 0.20 | 2.3 | Se 79% |
| 126.3 | A″ | 0 | 17.1 | 120 | 121 | 0.75 | 1.3 | Se 97% |
| 133.8 | A′ | 2.35 | 44.7 | 419 | 413 | 0.47 | 3.9 | Se 85% |
| 135.3 | A′ | 0.0369 | 2.73 | 20.8 | 22.9 | 0.65 | 0.2 | Se 84% |
| 136.3 | A″ | 0 | 95.5 | 668 | 632 | 0.75 | 5.8 | Se 99% |
| 136.3 | A′ | 1.25 | 2.83 | 76.1 | 92.0 | 0.13 | 0.8 | Se 85% |
| 136.5 | A″ | 0 | 25.3 | 177 | 197 | 0.75 | 1.8 | Se 98% |
| 139.3 | A″ | 0 | 64.8 | 453 | 505 | 0.75 | 4.4 | Se 94% |
| 150.1 | A′ | 9.12 | 43.4 | 714 | 556 | 0.22 | 4.3 | Se 80% |
| 150.6 | A′ | 3.75 | 11.3 | 248 | 396 | 0.16 | 3.0 | Se 80% |
| 151.9 | A′ | 0.633 | 1.24 | 37.2 | 46.4 | 0.11 | 0.4 | Se 81% |
| 156.0 | A″ | 0 | 101 | 708 | 631 | 0.75 | 4.6 | Zr 51%, Se 48% |
| 157.4 | A′ | 0.187 | 3.30 | 31.5 | 31.7 | 0.46 | 0.2 | Se 97% |
| 158.5 | A″ | 0 | 59.2 | 414 | 444 | 0.75 | 3.1 | Zr 52%, Se 47% |
| 158.6 | A′ | 6.03 | 6.51 | 317 | 347 | 0.07 | 2.4 | Se 96% |
| 162.9 | A″ | 0 | 107 | 748 | 780 | 0.75 | 5.2 | Se 50%, Zr 49% |
| 163.8 | A′ | 1.33 | 34.2 | 299 | 337 | 0.52 | 2.2 | Se 94% |
| 165.1 | A′ | 24.9 | 22.0 | 1272 | 1302 | 0.05 | 8.5 | Se 91% |
| 165.9 | A′ | 16.5 | 14.5 | 846 | 848 | 0.05 | 5.5 | Se 90% |
| 168.7 | A′ | 13.3 | 10.4 | 669 | 659 | 0.05 | 4.2 | Se 91% |
| 174.2 | A″ | 0 | 6.88 | 48.1 | 95.6 | 0.75 | 0.6 | Zr 54%, Se 44% |
| 174.8 | A″ | 0 | 6.32 | 44.3 | 109 | 0.75 | 0.6 | Zr 54%, Se 44% |
| 177.7 | A″ | 0 | 5.56 | 38.9 | 222 | 0.75 | 1.3 | Zr 53%, Se 45% |
| 185.1 | A′ | 0.106 | 7.04 | 54.0 | 144 | 0.64 | 0.8 | Se 95% |
| 185.7 | A′ | 48.7 | 288 | 4205 | 2712 | 0.26 | 14.6 | Se 94% |
| 186.7 | A′ | 0.900 | 41.2 | 329 | 1107 | 0.60 | 5.9 | Se 93% |
| 204.2 | A′ | 0.0941 | 58.3 | 412 | 301 | 0.74 | 1.4 | Se 88% |
| 204.7 | A′ | 0.586 | 40.4 | 310 | 436 | 0.64 | 2.0 | Se 87% |
| 206.1 | A′ | 0.337 | 13.6 | 111 | 250 | 0.59 | 1.1 | Se 89% |
| 209.0 | A″ | 0 | 5.49 | 38.5 | 67.8 | 0.75 | 0.3 | O 83%, Se 16%; turns Si₂O groups |
| 210.0 | A″ | 0 | 3.31 | 23.2 | 95.9 | 0.75 | 0.4 | O 83%, Se 16%; turns Si₂O groups |
| 212.7 | A″ | 0 | 2.01 | 14.1 | 217 | 0.75 | 0.9 | O 83%, Se 16%; turns Si₂O groups |
| 213.6 | A′ | 13.0 | 163 | 1727 | 1268 | 0.39 | 5.4 | Zr 51%, Se 45% |
| 217.0 | A′ | 7.62 | 70.2 | 835 | 819 | 0.34 | 3.4 | Zr 54%, Se 43% |
| 218.2 | A′ | 11.0 | 120 | 1336 | 1316 | 0.37 | 5.4 | Zr 54%, Se 43% |
| 230.5 | A′ | 3.94 | 273 | 2086 | 1464 | 0.65 | 5.5 | Se 67%, Zr 33% |
| 231.9 | A′ | 2.85 | 8.21 | 186 | 361 | 0.15 | 1.4 | Se 78%, Zr 22% |
| 233.0 | A′ | 17.2 | 12.2 | 858 | 1107 | 0.04 | 4.1 | Se 97% |
| 235.5 | A′ | 9.85 | 14.6 | 546 | 1986 | 0.09 | 7.3 | Se 73%, Zr 26% |
| 235.7 | A′ | 84.6 | 280 | 5771 | 3895 | 0.17 | 14.2 | Se 72%, Zr 27% |
| 240.7 | A′ | 185 | 1169 | 16506 | 19495 | 0.27 | 69.0 | Zr 56%, Se 44% |
| 249.2 | A′ | 8.77 | 108 | 1149 | 5914 | 0.39 | 19.8 | Zr 57%, Se 43% |
| 250.0 | A′ | 370 | 2874 | 36788 | 29998 | 0.31 | 100.0 | Zr 57%, Se 42% |
| 251.4 | A′ | 14.8 | 114 | 1459 | 1736 | 0.30 | 5.7 | Zr 57%, Se 43% |
| 256.7 | A′ | 19.9 | 232 | 2516 | 2007 | 0.38 | 6.4 | Zr 52%, Se 47% |
| 259.4 | A′ | 3.15 | 18.7 | 272 | 797 | 0.26 | 2.5 | Zr 53%, Se 46% |
| 261.5 | A′ | 48.1 | 306 | 4311 | 3213 | 0.27 | 10.0 | Zr 52%, Se 47% |
| 296.0 | A′ | 0.787 | 25.5 | 214 | 212 | 0.56 | 0.5 | O 59%, Se 31% |
| 296.7 | A′ | 2.41 | 2.77 | 128 | 129 | 0.07 | 0.3 | O 59%, Se 30% |
| 300.2 | A′ | 0.575 | 27.4 | 217 | 219 | 0.61 | 0.6 | O 57%, Se 31% |
| 308.5 | A′ | 16.0 | 109 | 1483 | 1477 | 0.28 | 3.6 | Si 49%, Se 38% |
| 309.4 | A′ | 20.0 | 202 | 2314 | 2340 | 0.35 | 5.6 | Si 49%, Se 37% |
| 312.9 | A′ | 17.6 | 118 | 1617 | 1603 | 0.28 | 3.8 | Si 48%, Se 38% |
| 344.4 | A″ | 0 | 1.16 | 8.12 | 6.63 | 0.75 | 0.0 | Si 79%, Se 21%; stretches Si–Se |
| 345.3 | A″ | 0 | 1.00 | 7.01 | 11.6 | 0.75 | 0.0 | Si 79%, Se 21%; stretches Si–Se |
| 352.4 | A″ | 0 | 0.0879 | 0.615 | 0.756 | 0.75 | 0.0 | Si 79%, Se 21%; stretches Si–Se |
| 358.0 | A″ | 0 | 2.81 | 19.7 | 26.5 | 0.75 | 0.1 | Si 78%, Se 21%; turns Si₂O groups, stretching Si–Se |
| 358.4 | A″ | 0 | 4.44 | 31.0 | 23.3 | 0.75 | 0.0 | Si 78%, Se 21%; turns Si₂O groups, stretching Si–Se |
| 360.5 | A″ | 0 | 1.39 | 9.73 | 11.5 | 0.75 | 0.0 | Si 78%, Se 21%; turns Si₂O groups, stretching Si–Se |
| 362.0 | A″ | 0 | 0.596 | 4.17 | 6.78 | 0.75 | 0.0 | Si 77%, Se 21%; stretches Si–Se |
| 363.0 | A″ | 0 | 0.312 | 2.19 | 6.10 | 0.75 | 0.0 | Si 78%, Se 21%; stretches Si–Se |
| 365.6 | A″ | 0 | 1.06 | 7.42 | 7.90 | 0.75 | 0.0 | Si 77%, Se 22%; stretches Si–Se |
| 406.4 | A′ | 17.0 | 183 | 2044 | 1785 | 0.37 | 2.9 | Si 74%, Se 23%; stretches Si–Se |
| 408.7 | A′ | 34.5 | 303 | 3672 | 3676 | 0.33 | 5.9 | Si 74%, Se 23%; stretches Si–Se |
| 409.1 | A′ | 22.7 | 172 | 2224 | 2441 | 0.30 | 3.9 | Si 74%, Se 23%; stretches Si–Se |
| 470.9 | A′ | 26.1 | 229 | 2779 | 2871 | 0.33 | 3.8 | Si 84%; turns Si₂O groups, stretching Si–Se |
| 472.5 | A′ | 30.2 | 406 | 4200 | 4023 | 0.41 | 5.3 | Si 84%; turns Si₂O groups, stretching Si–Se |
| 474.4 | A′ | 17.7 | 313 | 2988 | 3242 | 0.46 | 4.2 | Si 84%; turns Si₂O groups, stretching Si–Se |
| 492.4 | A′ | 2.49 | 73.2 | 624 | 547 | 0.54 | 0.7 | Si 82%; stretches Si–Se |
| 498.3 | A′ | 0.0005 | 34.8 | 244 | 218 | 0.75 | 0.3 | Si 82%; stretches Si–Se |
| 504.2 | A′ | 8.65 | 21.4 | 539 | 576 | 0.14 | 0.7 | Si 83%; stretches Si–Se |
| 507.5 | A′ | 11.5 | 459 | 3730 | 3464 | 0.59 | 4.1 | Si 84%; stretches Si–Se |
| 511.1 | A′ | 0.0202 | 37.7 | 265 | 296 | 0.75 | 0.3 | Si 84%; stretches Si–Se |
| 511.5 | A′ | 1.65 | 15.3 | 181 | 215 | 0.34 | 0.3 | Si 84%; stretches Si–Se |
| 677.1 | A′ | 1.84 | 8.62 | 143 | 122 | 0.22 | 0.1 | Si 86%; stretches Si–O symmetrically |
| 678.2 | A′ | 4.82 | 9.35 | 282 | 291 | 0.11 | 0.2 | Si 85%; stretches Si–O symmetrically |
| 679.0 | A′ | 0.606 | 13.4 | 121 | 135 | 0.50 | 0.1 | Si 86%; stretches Si–O symmetrically |
| 1059.7 | A′ | 37.3 | 288 | 3694 | 6073 | 0.31 | 2.8 | O 78%, Si 22%; stretches Si–O out of phase |
| 1069.1 | A′ | 126 | 844 | 11583 | 7739 | 0.28 | 3.5 | O 78%, Si 22%; stretches Si–O out of phase |
| 1079.5 | A′ | 34.1 | 234 | 3170 | 4353 | 0.28 | 2.0 | O 78%, Si 22%; stretches Si–O out of phase |

The Raman tensors are static ones, which hold for a laser well below the crystal's electronic transitions. On its k-mesh, r²SCAN+rVV10 gives 0.55 eV for both the gap and the smallest direct gap. The r²SCAN run for the field gives a gap of 0.56 eV on its own mesh. The laser's 2.33 eV is above every gap calculated here, so the crystal is likely to absorb the light and scatter it resonantly.

These gaps are only a guide to where absorption starts, since semilocal functionals tend to make gaps too small, a k-mesh can miss the band edges, and excitons are left out. The modes' frequencies and symmetries don't depend on the laser, but the strengths are those of scattering far from resonance, and a spectrum measured with this laser may have different ones.

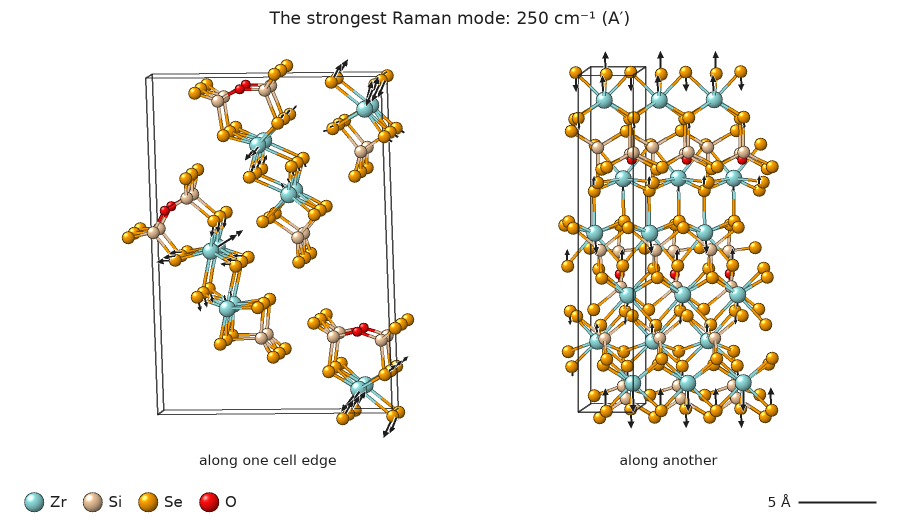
The strongest Raman mode of polymorph S1 of Zr2Si3Se9O, at 250 cm⁻¹ (A′). Its kinetic energy and motion: Zr 57%, Se 42%. The arrows give the atoms' displacements, much enlarged and seen along two edges of the cell. Those under 15% of the largest are left out.

With each line a Lorentzian of 6 cm⁻¹, an assumed width, the spectrum's peaks are as follows, in % of the tallest.

| cm⁻¹ | Height |
| --- | --- |
| 13 | 7.6 |
| 30 | 16.2 |
| 38 | 8.6 |
| 62 | 22.9 |
| 71 | 41.3 |
| 106 | 20.2 |
| 124 | 10.6 |
| 136 | 11.7 |
| 151 | 9.1 |
| 159 | 11.6 |
| 165 | 18.0 |
| 186 | 17.2 |
| 205 | 6.1 |
| 218 | 11.2 |
| 241 | 66.6 |
| 250 | 100.0 |
| 309 | 8.4 |
| 358 | 0.3 |
| 408 | 8.8 |
| 472 | 8.6 |
| 492 | 1.0 |
| 508 | 3.7 |
| 678 | 0.3 |
| 1060 | 2.4 |
| 1069 | 3.0 |
| 1080 | 1.7 |

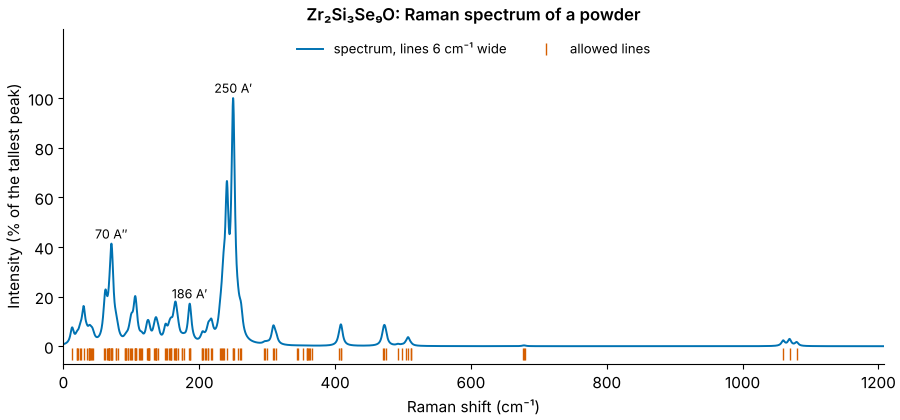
The Stokes Raman spectrum of a powder of polymorph S1 of Zr2Si3Se9O, for a laser at 532 nm and 300 K, with resonance left out, with an assumed width of 6 cm⁻¹. The ticks mark every real line that symmetry allows.

### Error bars

The program's estimate of 4.48 Å² is 1.8% of the largest slope, 249 Å². An area goes as a slope's square, so the strongest lines' areas are within about 4%, and weak lines' less well.

The error bars are numerical, and rounded up. They leave out the functional's own error, which is usually the larger, and all effects of temperature.

```
Our DFT code, r²SCAN, the Raman tensors by third-order perturbation theory: 45 atoms (Cm at rest), 19×19×2 k-points as a start, which the program refines itself where it can, 594 eV, 4.6 min on one NVIDIA H100 GPU
```

### Limits

The polarisability is the static one. Widths are assumed, and overtones and longitudinal lines are left out.

## Raman spectra of a single crystal: polymorph S1 of Zr2Si3Se9O

The modes are from r²SCAN+rVV10, and the response to a field from r²SCAN, in our DFT code.

A single crystal shows a mode's Raman tensor entry by entry. With the laser polarised along i and the analyser along j, a line's area goes as the square of the entry ij, summed over a degenerate mode's partners, times (ν₀ − ν)⁴ (n + 1)/ν, as in a powder. So turning the crystal sorts the lines by symmetry. The tensors are those calculated for the Raman spectrum, in the Cartesian axes of the relaxed cell, and are printed in its log.

The largest area is that of the mode at 250 cm⁻¹ (A′) in the geometry yy, where the squared entry is 3023.3591 Å⁴/amu. With that as 100, at 532 nm and 300 K, the areas are:

| cm⁻¹ | Symmetry | xx | yy | zz | yz | xz | xy |
| --- | --- | --- | --- | --- | --- | --- | --- |
| 12.8 | A′ | 0.7 | 0.1 | 0.0 | 0.0 | 3.4 | 0.0 |
| 19.9 | A′ | 2.1 | 0.0 | 0.0 | 0.0 | 0.0 | 0.0 |
| 20.1 | A″ | 0.0 | 0.0 | 0.0 | 0.0 | 0.0 | 0.1 |
| 21.1 | A″ | 0.0 | 0.0 | 0.0 | 0.1 | 0.0 | 0.0 |
| 24.5 | A′ | 0.1 | 0.1 | 0.1 | 0.0 | 2.0 | 0.0 |
| 26.5 | A′ | 0.4 | 0.4 | 0.0 | 0.0 | 0.0 | 0.0 |
| 29.7 | A′ | 1.2 | 0.0 | 0.7 | 0.0 | 7.1 | 0.0 |
| 34.1 | A′ | 0.6 | 0.5 | 0.2 | 0.0 | 0.6 | 0.0 |
| 37.5 | A′ | 0.0 | 0.0 | 0.1 | 0.0 | 0.1 | 0.0 |
| 38.0 | A′ | 0.0 | 0.0 | 0.4 | 0.0 | 0.6 | 0.0 |
| 38.4 | A″ | 0.0 | 0.0 | 0.0 | 0.0 | 0.0 | 0.7 |
| 39.5 | A′ | 0.2 | 1.2 | 0.3 | 0.0 | 0.1 | 0.0 |
| 40.8 | A″ | 0.0 | 0.0 | 0.0 | 0.1 | 0.0 | 0.0 |
| 42.4 | A″ | 0.0 | 0.0 | 0.0 | 1.3 | 0.0 | 0.6 |
| 44.2 | A′ | 0.6 | 0.0 | 0.3 | 0.0 | 0.1 | 0.0 |
| 59.6 | A′ | 0.0 | 1.4 | 0.5 | 0.0 | 0.1 | 0.0 |
| 61.7 | A′ | 0.0 | 13.0 | 1.9 | 0.0 | 0.2 | 0.0 |
| 64.7 | A′ | 0.0 | 0.8 | 0.0 | 0.0 | 0.1 | 0.0 |
| 66.2 | A″ | 0.0 | 0.0 | 0.0 | 0.0 | 0.0 | 0.0 |
| 66.6 | A″ | 0.0 | 0.0 | 0.0 | 0.1 | 0.0 | 0.0 |
| 66.8 | A′ | 0.1 | 0.2 | 0.0 | 0.0 | 0.1 | 0.0 |
| 67.4 | A″ | 0.0 | 0.0 | 0.0 | 0.0 | 0.0 | 0.9 |
| 67.5 | A′ | 0.0 | 0.7 | 0.3 | 0.0 | 0.2 | 0.0 |
| 69.4 | A″ | 0.0 | 0.0 | 0.0 | 2.3 | 0.0 | 0.6 |
| 70.4 | A″ | 0.0 | 0.0 | 0.0 | 6.7 | 0.0 | 5.6 |
| 71.5 | A′ | 0.9 | 1.7 | 1.4 | 0.0 | 1.3 | 0.0 |
| 71.9 | A″ | 0.0 | 0.0 | 0.0 | 5.1 | 0.0 | 0.0 |
| 77.1 | A″ | 0.0 | 0.0 | 0.0 | 1.4 | 0.0 | 0.0 |
| 77.8 | A″ | 0.0 | 0.0 | 0.0 | 0.5 | 0.0 | 0.8 |
| 79.6 | A″ | 0.0 | 0.0 | 0.0 | 0.5 | 0.0 | 0.1 |
| 90.9 | A″ | 0.0 | 0.0 | 0.0 | 0.0 | 0.0 | 0.1 |
| 91.2 | A′ | 0.4 | 0.1 | 0.3 | 0.0 | 0.0 | 0.0 |
| 92.4 | A″ | 0.0 | 0.0 | 0.0 | 0.0 | 0.0 | 0.1 |
| 92.8 | A′ | 0.0 | 0.2 | 0.1 | 0.0 | 0.1 | 0.0 |
| 94.7 | A′ | 0.1 | 0.0 | 0.1 | 0.0 | 0.2 | 0.0 |
| 94.9 | A″ | 0.0 | 0.0 | 0.0 | 0.1 | 0.0 | 0.0 |
| 97.4 | A′ | 0.5 | 0.8 | 0.1 | 0.0 | 0.0 | 0.0 |
| 99.6 | A′ | 0.1 | 3.4 | 0.5 | 0.0 | 0.2 | 0.0 |
| 100.8 | A′ | 0.4 | 0.7 | 0.1 | 0.0 | 0.8 | 0.0 |
| 105.0 | A″ | 0.0 | 0.0 | 0.0 | 0.3 | 0.0 | 1.8 |
| 105.0 | A″ | 0.0 | 0.0 | 0.0 | 3.9 | 0.0 | 0.1 |
| 105.8 | A″ | 0.0 | 0.0 | 0.0 | 0.0 | 0.0 | 2.3 |
| 106.5 | A′ | 0.1 | 2.4 | 0.9 | 0.0 | 0.1 | 0.0 |
| 107.2 | A′ | 0.1 | 1.1 | 0.7 | 0.0 | 0.0 | 0.0 |
| 110.7 | A′ | 0.0 | 0.0 | 0.0 | 0.0 | 0.0 | 0.0 |
| 113.3 | A′ | 0.0 | 0.0 | 0.2 | 0.0 | 0.0 | 0.0 |
| 114.9 | A′ | 0.0 | 0.1 | 0.9 | 0.0 | 0.2 | 0.0 |
| 115.5 | A′ | 0.3 | 0.0 | 0.2 | 0.0 | 0.0 | 0.0 |
| 123.2 | A′ | 0.2 | 4.1 | 0.2 | 0.0 | 0.0 | 0.0 |
| 125.0 | A″ | 0.0 | 0.0 | 0.0 | 0.8 | 0.0 | 0.2 |
| 125.2 | A′ | 0.0 | 0.1 | 0.0 | 0.0 | 0.0 | 0.0 |
| 125.3 | A″ | 0.0 | 0.0 | 0.0 | 0.1 | 0.0 | 0.3 |
| 126.0 | A′ | 0.1 | 1.6 | 0.0 | 0.0 | 0.0 | 0.0 |
| 126.3 | A″ | 0.0 | 0.0 | 0.0 | 0.6 | 0.0 | 0.0 |
| 133.8 | A′ | 0.0 | 2.9 | 0.2 | 0.0 | 0.2 | 0.0 |
| 135.3 | A′ | 0.0 | 0.1 | 0.1 | 0.0 | 0.0 | 0.0 |
| 136.3 | A″ | 0.0 | 0.0 | 0.0 | 2.8 | 0.0 | 0.1 |
| 136.3 | A′ | 0.0 | 0.4 | 0.0 | 0.0 | 0.0 | 0.0 |
| 136.5 | A″ | 0.0 | 0.0 | 0.0 | 0.6 | 0.0 | 0.2 |
| 139.3 | A″ | 0.0 | 0.0 | 0.0 | 1.5 | 0.0 | 0.4 |
| 150.1 | A′ | 0.0 | 4.1 | 0.1 | 0.0 | 0.1 | 0.0 |
| 150.6 | A′ | 0.0 | 1.1 | 0.3 | 0.0 | 0.0 | 0.0 |
| 151.9 | A′ | 0.0 | 0.1 | 0.0 | 0.0 | 0.0 | 0.0 |
| 156.0 | A″ | 0.0 | 0.0 | 0.0 | 1.8 | 0.0 | 0.6 |
| 157.4 | A′ | 0.1 | 0.0 | 0.0 | 0.0 | 0.0 | 0.0 |
| 158.5 | A″ | 0.0 | 0.0 | 0.0 | 0.2 | 0.0 | 1.2 |
| 158.6 | A′ | 1.0 | 0.1 | 0.5 | 0.0 | 0.0 | 0.0 |
| 162.9 | A″ | 0.0 | 0.0 | 0.0 | 2.2 | 0.0 | 0.1 |
| 163.8 | A′ | 0.2 | 1.5 | 0.0 | 0.0 | 0.1 | 0.0 |
| 165.1 | A′ | 0.9 | 4.1 | 0.8 | 0.0 | 0.1 | 0.0 |
| 165.9 | A′ | 0.7 | 2.7 | 0.3 | 0.0 | 0.0 | 0.0 |
| 168.7 | A′ | 0.7 | 0.8 | 1.0 | 0.0 | 0.2 | 0.0 |
| 174.2 | A″ | 0.0 | 0.0 | 0.0 | 0.1 | 0.0 | 0.1 |
| 174.8 | A″ | 0.0 | 0.0 | 0.0 | 0.0 | 0.0 | 0.1 |
| 177.7 | A″ | 0.0 | 0.0 | 0.0 | 0.1 | 0.0 | 0.0 |
| 185.1 | A′ | 0.0 | 0.2 | 0.0 | 0.0 | 0.0 | 0.0 |
| 185.7 | A′ | 0.3 | 17.7 | 0.0 | 0.0 | 0.0 | 0.0 |
| 186.7 | A′ | 0.0 | 1.4 | 0.1 | 0.0 | 0.0 | 0.0 |
| 204.2 | A′ | 0.3 | 1.2 | 0.1 | 0.0 | 0.1 | 0.0 |
| 204.7 | A′ | 0.0 | 1.1 | 0.2 | 0.0 | 0.0 | 0.0 |
| 206.1 | A′ | 0.0 | 0.0 | 0.2 | 0.0 | 0.1 | 0.0 |
| 209.0 | A″ | 0.0 | 0.0 | 0.0 | 0.1 | 0.0 | 0.0 |
| 210.0 | A″ | 0.0 | 0.0 | 0.0 | 0.0 | 0.0 | 0.0 |
| 212.7 | A″ | 0.0 | 0.0 | 0.0 | 0.0 | 0.0 | 0.0 |
| 213.6 | A′ | 0.1 | 6.1 | 0.0 | 0.0 | 0.0 | 0.0 |
| 217.0 | A′ | 0.1 | 2.7 | 0.0 | 0.0 | 0.0 | 0.0 |
| 218.2 | A′ | 0.0 | 4.3 | 0.0 | 0.0 | 0.1 | 0.0 |
| 230.5 | A′ | 0.4 | 6.3 | 0.5 | 0.0 | 0.0 | 0.0 |
| 231.9 | A′ | 0.0 | 0.4 | 0.0 | 0.0 | 0.0 | 0.0 |
| 233.0 | A′ | 0.4 | 0.3 | 1.3 | 0.0 | 0.1 | 0.0 |
| 235.5 | A′ | 0.1 | 1.2 | 0.1 | 0.0 | 0.0 | 0.0 |
| 235.7 | A′ | 0.4 | 15.0 | 0.6 | 0.0 | 0.0 | 0.0 |
| 240.7 | A′ | 0.1 | 46.4 | 0.3 | 0.0 | 0.0 | 0.0 |
| 249.2 | A′ | 0.0 | 3.2 | 0.0 | 0.0 | 0.0 | 0.0 |
| 250.0 | A′ | 0.0 | 100.0 | 0.1 | 0.0 | 0.0 | 0.0 |
| 251.4 | A′ | 0.0 | 3.9 | 0.0 | 0.0 | 0.0 | 0.0 |
| 256.7 | A′ | 0.0 | 6.7 | 0.0 | 0.0 | 0.0 | 0.0 |
| 259.4 | A′ | 0.0 | 0.7 | 0.0 | 0.0 | 0.0 | 0.0 |
| 261.5 | A′ | 0.0 | 10.5 | 0.1 | 0.0 | 0.1 | 0.0 |
| 296.0 | A′ | 0.1 | 0.1 | 0.3 | 0.0 | 0.0 | 0.0 |
| 296.7 | A′ | 0.1 | 0.0 | 0.1 | 0.0 | 0.0 | 0.0 |
| 300.2 | A′ | 0.1 | 0.2 | 0.2 | 0.0 | 0.0 | 0.0 |
| 308.5 | A′ | 0.0 | 2.2 | 0.1 | 0.0 | 0.3 | 0.0 |
| 309.4 | A′ | 0.1 | 4.4 | 0.1 | 0.0 | 0.0 | 0.0 |
| 312.9 | A′ | 0.1 | 2.8 | 0.0 | 0.0 | 0.0 | 0.0 |
| 344.4 | A″ | 0.0 | 0.0 | 0.0 | 0.0 | 0.0 | 0.0 |
| 345.3 | A″ | 0.0 | 0.0 | 0.0 | 0.0 | 0.0 | 0.0 |
| 352.4 | A″ | 0.0 | 0.0 | 0.0 | 0.0 | 0.0 | 0.0 |
| 358.0 | A″ | 0.0 | 0.0 | 0.0 | 0.0 | 0.0 | 0.0 |
| 358.4 | A″ | 0.0 | 0.0 | 0.0 | 0.0 | 0.0 | 0.0 |
| 360.5 | A″ | 0.0 | 0.0 | 0.0 | 0.0 | 0.0 | 0.0 |
| 362.0 | A″ | 0.0 | 0.0 | 0.0 | 0.0 | 0.0 | 0.0 |
| 363.0 | A″ | 0.0 | 0.0 | 0.0 | 0.0 | 0.0 | 0.0 |
| 365.6 | A″ | 0.0 | 0.0 | 0.0 | 0.0 | 0.0 | 0.0 |
| 406.4 | A′ | 0.0 | 2.7 | 0.0 | 0.0 | 0.0 | 0.0 |
| 408.7 | A′ | 0.0 | 4.8 | 0.0 | 0.0 | 0.0 | 0.0 |
| 409.1 | A′ | 0.0 | 2.9 | 0.0 | 0.0 | 0.0 | 0.0 |
| 470.9 | A′ | 0.0 | 3.0 | 0.0 | 0.0 | 0.0 | 0.0 |
| 472.5 | A′ | 0.0 | 4.6 | 0.0 | 0.0 | 0.0 | 0.0 |
| 474.4 | A′ | 0.0 | 3.2 | 0.1 | 0.0 | 0.1 | 0.0 |
| 492.4 | A′ | 0.4 | 0.2 | 0.1 | 0.0 | 0.0 | 0.0 |
| 498.3 | A′ | 0.0 | 0.2 | 0.0 | 0.0 | 0.0 | 0.0 |
| 504.2 | A′ | 0.0 | 0.3 | 0.0 | 0.0 | 0.0 | 0.0 |
| 507.5 | A′ | 0.2 | 3.7 | 0.2 | 0.0 | 0.0 | 0.0 |
| 511.1 | A′ | 0.0 | 0.0 | 0.0 | 0.0 | 0.1 | 0.0 |
| 511.5 | A′ | 0.0 | 0.1 | 0.0 | 0.0 | 0.0 | 0.0 |
| 677.1 | A′ | 0.0 | 0.1 | 0.0 | 0.0 | 0.0 | 0.0 |
| 678.2 | A′ | 0.0 | 0.1 | 0.0 | 0.0 | 0.0 | 0.0 |
| 679.0 | A′ | 0.0 | 0.0 | 0.0 | 0.0 | 0.0 | 0.0 |
| 1059.7 | A′ | 0.0 | 1.3 | 0.0 | 0.0 | 0.0 | 0.0 |
| 1069.1 | A′ | 0.0 | 4.2 | 0.1 | 0.0 | 0.0 | 0.0 |
| 1079.5 | A′ | 0.0 | 1.0 | 0.0 | 0.0 | 0.1 | 0.0 |

The polar modes' values are for transverse waves, and a geometry that makes a longitudinal or an oblique wave would shift them.

The Raman tensors are static ones, which hold for a laser well below the crystal's electronic transitions. On its k-mesh, r²SCAN+rVV10 gives 0.55 eV for both the gap and the smallest direct gap. The r²SCAN run for the field gives a gap of 0.56 eV on its own mesh. The laser's 2.33 eV is above every gap calculated here, so the crystal is likely to absorb the light and scatter it resonantly.

These gaps are only a guide to where absorption starts, since semilocal functionals tend to make gaps too small, a k-mesh can miss the band edges, and excitons are left out. The modes' frequencies and symmetries don't depend on the laser, but the strengths are those of scattering far from resonance, and a spectrum measured with this laser may have different ones.

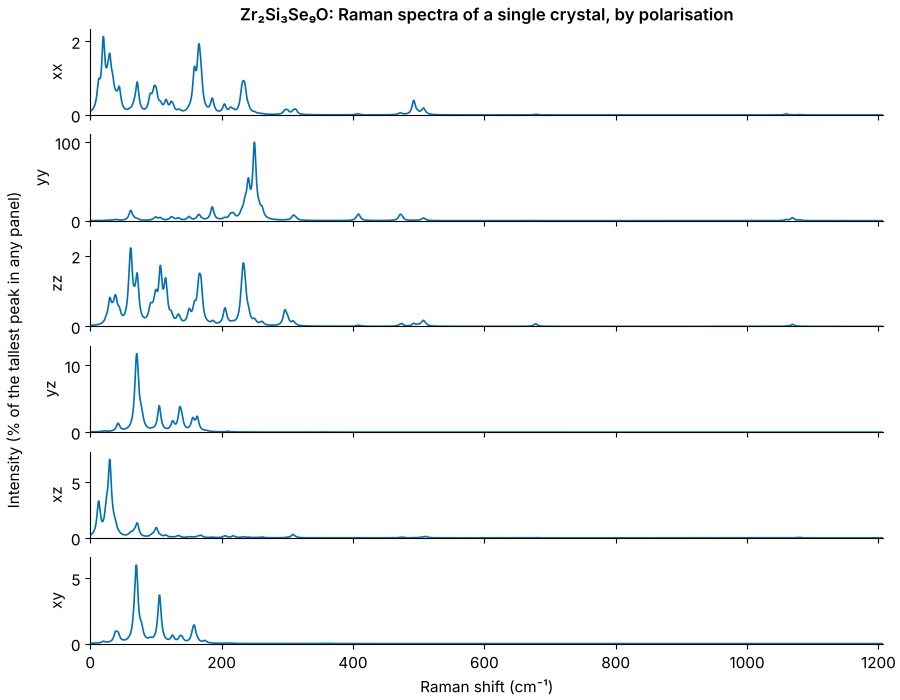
The Raman spectra of a single crystal of polymorph S1 of Zr2Si3Se9O at 532 nm and 300 K, with resonance left out. Each panel's two letters are the Cartesian axes along which the incoming and the scattered light are polarised, and each has its own scale. Lines are drawn 6 cm⁻¹ wide.

## The vibrations under pressure: polymorph S1 of Zr2Si3Se9O

The modes are from r²SCAN+rVV10, in our DFT code.

Pressure shortens bonds and usually raises their frequencies, and a mode that falls instead may point to a coming distortion. The elastic constants and the atoms' shifts under strain, from strained cells, gave the cell and the atoms for a small pressure of each sign. Each of those cells then had its force constants calculated as the relaxed one had, by displacements of 0.015 Å in r²SCAN+rVV10, in our DFT code.

### The squeezed cell

Its vectors, as rows in Å, are:

```
  0.0000   -3.5622    0.0000
-14.9599    1.7811    0.0266
  0.5774    0.0000  -21.6419
```

It returned this stress in GPa, positive in tension:

```
-0.1900   0.0000  -0.0005
 0.0000  -0.1874   0.0000
-0.0005   0.0000  -0.1896
```

So its pressure is +0.1892 GPa from the relaxed cell's -0.0002, at a volume -1.20% from it. The largest force left on an atom is 4.2 meV/Å. Its displaced cells returned these forces in eV/Å, with the shifts in Å:

```
at rest
O1 -0.00154 0.00000 -0.00007
O2 0.00049 0.00000 -0.00067
O3 0.00034 -0.00001 0.00039
Si1 0.00131 0.00000 0.00066
Si2 -0.00035 0.00000 0.00130
Si3 0.00116 0.00000 0.00023
Si4 0.00030 0.00000 0.00077
Si5 -0.00009 0.00000 -0.00011
Si6 0.00050 0.00000 -0.00132
Si7 -0.00071 0.00000 0.00089
Si8 0.00133 0.00000 -0.00036
Si9 -0.00076 0.00000 -0.00086
Se1 0.00063 0.00000 0.00027
Se2 -0.00228 0.00000 0.00044
Se3 -0.00268 0.00000 -0.00161
Se4 0.00207 0.00000 -0.00113
Se5 -0.00148 0.00000 -0.00050
Se6 0.00121 0.00000 -0.00140
Se7 -0.00082 0.00000 0.00098
Se8 0.00101 0.00000 -0.00034
Se9 0.00040 0.00000 0.00228
Se10 0.00044 0.00000 -0.00052
Se11 -0.00137 0.00000 0.00030
Se12 -0.00043 0.00000 -0.00141
Se13 -0.00008 0.00000 -0.00066
Se14 -0.00016 0.00000 -0.00014
Se15 0.00173 0.00000 -0.00020
Se16 -0.00364 0.00000 -0.00206
Se17 0.00030 0.00000 0.00149
Se18 0.00251 0.00000 0.00307
Se19 0.00181 0.00000 0.00067
Se20 -0.00124 0.00000 0.00071
Se21 -0.00143 0.00000 -0.00059
Se22 -0.00037 0.00000 -0.00119
Se23 -0.00019 0.00000 -0.00054
Se24 0.00247 0.00000 0.00035
Se25 -0.00104 0.00000 -0.00026
Se26 0.00106 0.00000 0.00022
Se27 -0.00047 0.00000 0.00106
Zr1 0.00001 0.00000 -0.00068
Zr2 -0.00054 0.00000 0.00020
Zr3 0.00024 0.00000 -0.00061
Zr4 0.00085 0.00000 0.00088
Zr5 0.00049 0.00000 -0.00051
Zr6 -0.00099 0.00000 0.00058

O1 moved by -0.01489 0.00177 0.00003
O1 0.76614 -0.00414 0.14071
O2 -0.00238 0.00000 -0.00102
O3 -0.00086 -0.00001 -0.00199
Si1 -0.39047 0.00124 -0.00084
Si2 -0.00006 0.00001 0.00331
Si3 0.00397 0.00000 0.00105
Si4 0.00180 0.00000 -0.00058
Si5 0.00027 0.00000 0.00143
Si6 -0.00251 0.00000 0.00016
Si7 -0.00129 0.00001 0.00393
Si8 -0.29812 0.00199 -0.11927
Si9 -0.00080 0.00000 -0.00062
Se1 -0.00773 -0.00054 0.02194
Se2 -0.00233 0.00000 0.00025
Se3 -0.00342 0.00001 -0.00172
Se4 0.00307 0.00000 -0.00039
Se5 -0.00267 0.00000 -0.00040
Se6 -0.00049 0.00000 -0.00197
Se7 -0.00412 0.00003 0.00247
Se8 -0.00493 0.00004 0.00139
Se9 -0.02823 0.00107 0.00178
Se10 -0.00001 0.00000 -0.00037
Se11 -0.00138 0.00000 -0.00001
Se12 -0.00020 0.00000 -0.00169
Se13 0.00000 0.00000 -0.00090
Se14 0.00115 0.00000 -0.00060
Se15 0.00298 0.00000 -0.00128
Se16 -0.00335 0.00000 -0.00266
Se17 0.00092 0.00000 0.00074
Se18 0.00236 0.00000 0.00339
Se19 0.00225 0.00000 -0.00064
Se20 -0.02775 0.00085 -0.01891
Se21 0.00569 -0.00064 -0.01906
Se22 -0.00140 0.00000 -0.00155
Se23 0.00017 0.00000 0.00021
Se24 0.00221 0.00000 0.00076
Se25 0.00409 0.00003 -0.00190
Se26 0.00303 -0.00007 0.00407
Se27 0.00031 -0.00002 0.00018
Zr1 0.00610 0.00001 -0.00363
Zr2 0.00581 0.00000 0.00093
Zr3 -0.00022 0.00000 0.00074
Zr4 -0.00044 0.00000 0.00164
Zr5 -0.02407 0.00015 -0.00784
Zr6 -0.00310 0.00000 -0.00122

O1 moved by 0.01489 -0.00177 -0.00003
O1 -0.75651 0.00421 -0.15838
O2 0.00334 0.00000 -0.00032
O3 0.00151 0.00000 0.00275
Si1 0.35490 -0.00198 0.00351
Si2 -0.00064 -0.00001 -0.00068
Si3 -0.00166 0.00000 -0.00061
Si4 -0.00119 0.00000 0.00214
Si5 -0.00045 0.00000 -0.00165
Si6 0.00352 0.00000 -0.00280
Si7 -0.00015 -0.00001 -0.00211
Si8 0.32658 -0.00131 0.13455
Si9 -0.00073 0.00000 -0.00108
Se1 0.00895 0.00050 -0.02107
Se2 -0.00223 0.00000 0.00062
Se3 -0.00192 -0.00001 -0.00150
Se4 0.00105 0.00000 -0.00183
Se5 -0.00027 0.00000 -0.00060
Se6 0.00290 0.00000 -0.00084
Se7 0.00251 -0.00003 -0.00050
Se8 0.00689 -0.00004 -0.00206
Se9 0.02837 -0.00101 0.00252
Se10 0.00088 0.00000 -0.00067
Se11 -0.00137 0.00000 0.00062
Se12 -0.00067 0.00000 -0.00113
Se13 -0.00016 0.00000 -0.00043
Se14 -0.00146 0.00000 0.00033
Se15 0.00048 0.00000 0.00086
Se16 -0.00393 0.00000 -0.00146
Se17 -0.00031 0.00000 0.00224
Se18 0.00265 0.00000 0.00275
Se19 0.00138 0.00000 0.00197
Se20 0.02605 -0.00091 0.02050
Se21 -0.00879 0.00067 0.01770
Se22 0.00067 0.00000 -0.00082
Se23 -0.00054 0.00000 -0.00129
Se24 0.00273 0.00000 -0.00008
Se25 -0.00613 -0.00003 0.00139
Se26 -0.00091 0.00007 -0.00365
Se27 -0.00122 0.00002 0.00191
Zr1 -0.00603 -0.00001 0.00226
Zr2 -0.00693 0.00000 -0.00056
Zr3 0.00070 0.00000 -0.00193
Zr4 0.00213 0.00000 0.00013
Zr5 0.02489 -0.00015 0.00690
Zr6 0.00111 0.00000 0.00241

O1 moved by 0.00040 0.00000 -0.01499
O1 0.12444 0.00000 0.14981
O2 -0.00050 0.00000 -0.00114
O3 -0.00080 -0.00001 -0.00169
Si1 0.03384 0.00000 -0.03964
Si2 -0.00031 0.00000 0.00253
Si3 0.00094 0.00000 -0.00084
Si4 0.00087 0.00000 0.00100
Si5 -0.00017 0.00000 0.00130
Si6 -0.00137 0.00000 0.00137
Si7 -0.00109 0.00000 0.00328
Si8 -0.13906 0.00000 -0.10842
Si9 -0.00101 0.00000 0.00048
Se1 0.01386 0.00000 0.00085
Se2 -0.00227 0.00000 0.00024
Se3 -0.00263 0.00000 -0.00184
Se4 0.00291 0.00000 -0.00179
Se5 -0.00150 0.00000 0.00010
Se6 0.00160 0.00000 -0.00057
Se7 -0.00205 0.00000 0.00173
Se8 0.00046 0.00000 0.00069
Se9 -0.01771 0.00000 0.00809
Se10 0.00012 0.00000 -0.00057
Se11 -0.00130 0.00000 0.00015
Se12 0.00005 0.00000 -0.00187
Se13 0.00007 0.00000 -0.00132
Se14 0.00049 0.00000 -0.00124
Se15 0.00255 0.00000 -0.00144
Se16 -0.00317 0.00000 -0.00331
Se17 0.00085 0.00000 0.00012
Se18 0.00251 0.00000 0.00305
Se19 0.00217 0.00000 -0.00063
Se20 0.00159 0.00000 0.00871
Se21 -0.01229 0.00000 -0.01816
Se22 -0.00023 0.00000 -0.00050
Se23 0.00004 0.00000 -0.00125
Se24 0.00258 0.00000 -0.00066
Se25 0.00059 0.00000 -0.00179
Se26 0.00169 0.00000 -0.00106
Se27 0.00041 0.00000 0.00007
Zr1 0.00185 0.00000 -0.00125
Zr2 -0.00065 0.00000 -0.00276
Zr3 -0.00034 0.00000 0.00158
Zr4 -0.00049 0.00000 0.00315
Zr5 -0.00558 0.00000 0.00246
Zr6 -0.00198 0.00000 0.00298

O1 moved by -0.00040 0.00000 0.01499
O1 -0.13597 0.00000 -0.14987
O2 0.00148 0.00000 -0.00019
O3 0.00150 -0.00001 0.00249
Si1 -0.02857 0.00000 0.04030
Si2 -0.00039 0.00000 0.00004
Si3 0.00139 0.00000 0.00130
Si4 -0.00028 0.00000 0.00054
Si5 -0.00001 0.00000 -0.00154
Si6 0.00238 0.00000 -0.00399
Si7 -0.00034 0.00000 -0.00152
Si8 0.14741 0.00000 0.10761
Si9 -0.00051 0.00000 -0.00219
Se1 -0.01283 0.00000 -0.00026
Se2 -0.00229 0.00000 0.00064
Se3 -0.00272 0.00000 -0.00137
Se4 0.00123 0.00000 -0.00047
Se5 -0.00145 0.00000 -0.00111
Se6 0.00081 0.00000 -0.00224
Se7 0.00042 0.00000 0.00023
Se8 0.00156 0.00000 -0.00138
Se9 0.01852 0.00000 -0.00349
Se10 0.00077 0.00000 -0.00046
Se11 -0.00144 0.00000 0.00045
Se12 -0.00092 0.00000 -0.00094
Se13 -0.00024 0.00000 -0.00001
Se14 -0.00081 0.00000 0.00097
Se15 0.00090 0.00000 0.00103
Se16 -0.00411 0.00000 -0.00080
Se17 -0.00025 0.00000 0.00287
Se18 0.00251 0.00000 0.00309
Se19 0.00145 0.00000 0.00197
Se20 -0.00414 0.00000 -0.00740
Se21 0.00969 0.00000 0.01766
Se22 -0.00051 0.00000 -0.00189
Se23 -0.00041 0.00000 0.00017
Se24 0.00236 0.00000 0.00135
Se25 -0.00266 0.00000 0.00127
Se26 0.00042 0.00000 0.00148
Se27 -0.00135 0.00000 0.00204
Zr1 -0.00185 0.00000 -0.00011
Zr2 -0.00042 0.00000 0.00318
Zr3 0.00081 0.00000 -0.00280
Zr4 0.00218 0.00000 -0.00139
Zr5 0.00668 0.00000 -0.00346
Zr6 0.00001 0.00000 -0.00181

O2 moved by -0.01489 0.00177 0.00003
O1 -0.00440 0.00000 -0.00114
O2 0.80831 -0.00412 -0.05216
O3 0.00071 -0.00001 -0.00067
Si1 0.00269 0.00001 0.00267
Si2 -0.36170 0.00192 -0.04394
Si3 0.00087 0.00000 0.00015
Si4 -0.36340 0.00118 0.09609
Si5 -0.00213 0.00000 0.00151
Si6 0.01001 0.00000 -0.00413
Si7 -0.00129 0.00000 0.00203
Si8 0.00318 0.00000 0.00003
Si9 -0.00054 0.00000 -0.00333
Se1 0.00017 0.00000 -0.00090
Se2 -0.03188 0.00097 -0.00664
Se3 -0.00627 -0.00068 -0.02502
Se4 -0.00168 0.00003 0.00016
Se5 -0.00068 0.00000 0.00019
Se6 0.00123 0.00000 -0.00093
Se7 0.00420 0.00001 -0.00266
Se8 0.00420 -0.00007 0.00256
Se9 0.00078 -0.00001 0.00170
Se10 0.00134 -0.00050 0.01923
Se11 -0.00074 0.00000 -0.00014
Se12 0.00033 0.00000 -0.00140
Se13 0.00015 0.00000 -0.00033
Se14 -0.00419 0.00000 0.00112
Se15 -0.00309 -0.00001 0.00059
Se16 -0.00869 0.00008 -0.00488
Se17 -0.00087 0.00001 0.00063
Se18 -0.02911 0.00102 0.01762
Se19 0.00190 0.00000 -0.00032
Se20 -0.00160 0.00000 0.00064
Se21 -0.00186 0.00000 -0.00045
Se22 -0.00031 0.00000 -0.00131
Se23 -0.00035 0.00000 0.00047
Se24 0.00244 0.00000 0.00119
Se25 -0.00118 0.00000 -0.00021
Se26 0.00096 0.00000 0.00017
Se27 -0.00025 0.00000 0.00066
Zr1 -0.02591 0.00018 0.00049
Zr2 -0.00364 -0.00001 -0.00061
Zr3 0.00024 0.00002 0.00239
Zr4 0.01173 -0.00002 -0.00138
Zr5 0.00129 0.00000 0.00017
Zr6 -0.00095 0.00000 0.00009

O2 moved by 0.01489 -0.00177 -0.00003
O1 0.00132 0.00000 0.00098
O2 -0.81233 0.00407 0.02998
O3 -0.00002 -0.00001 0.00145
Si1 -0.00006 -0.00001 -0.00134
Si2 0.39844 -0.00115 0.05463
Si3 0.00146 0.00000 0.00032
Si4 0.33153 -0.00190 -0.08203
Si5 0.00193 0.00000 -0.00173
Si6 -0.00901 0.00000 0.00149
Si7 -0.00015 0.00000 -0.00023
Si8 -0.00052 0.00000 -0.00073
Si9 -0.00098 0.00000 0.00164
Se1 0.00109 0.00000 0.00142
Se2 0.02808 -0.00104 0.00743
Se3 0.00075 0.00072 0.02199
Se4 0.00580 -0.00003 -0.00243
Se5 -0.00227 0.00000 -0.00120
Se6 0.00118 0.00000 -0.00190
Se7 -0.00581 -0.00002 0.00463
Se8 -0.00221 0.00007 -0.00329
Se9 0.00002 0.00001 0.00286
Se10 -0.00027 0.00047 -0.02020
Se11 -0.00200 0.00000 0.00074
Se12 -0.00118 0.00000 -0.00142
Se13 -0.00032 0.00000 -0.00098
Se14 0.00390 0.00000 -0.00139
Se15 0.00650 0.00001 -0.00099
Se16 0.00147 -0.00009 0.00078
Se17 0.00149 -0.00001 0.00234
Se18 0.03329 -0.00095 -0.01156
Se19 0.00173 0.00000 0.00165
Se20 -0.00088 0.00000 0.00077
Se21 -0.00100 0.00000 -0.00075
Se22 -0.00043 0.00000 -0.00109
Se23 -0.00002 0.00000 -0.00156
Se24 0.00250 0.00000 -0.00051
Se25 -0.00090 0.00000 -0.00031
Se26 0.00116 0.00000 0.00026
Se27 -0.00068 0.00000 0.00144
Zr1 0.02597 -0.00018 -0.00175
Zr2 0.00258 0.00000 0.00105
Zr3 0.00022 -0.00002 -0.00359
Zr4 -0.01000 0.00002 0.00320
Zr5 -0.00031 0.00000 -0.00116
Zr6 -0.00103 0.00000 0.00109

O2 moved by 0.00040 0.00000 -0.01499
O1 -0.00182 0.00000 -0.00053
O2 -0.06029 0.00000 0.12195
O3 -0.00044 -0.00001 -0.00134
Si1 0.00133 0.00000 0.00162
Si2 -0.06530 0.00000 -0.04991
Si3 0.00137 0.00000 0.00189
Si4 0.12045 0.00000 -0.07449
Si5 0.00031 0.00000 0.00135
Si6 -0.00057 0.00000 -0.00156
Si7 -0.00075 0.00000 0.00259
Si8 0.00091 0.00000 0.00056
Si9 -0.00087 0.00000 0.00107
Se1 0.00054 0.00000 -0.00051
Se2 0.01147 0.00000 0.01011
Se3 -0.01847 0.00000 -0.01030
Se4 0.00311 0.00000 -0.00100
Se5 -0.00172 0.00000 -0.00153
Se6 0.00111 0.00000 -0.00274
Se7 -0.00107 0.00000 0.00028
Se8 0.00007 0.00000 -0.00270
Se9 0.00076 0.00000 0.00193
Se10 0.01350 0.00000 -0.00862
Se11 -0.00154 0.00000 0.00007
Se12 -0.00040 0.00000 -0.00154
Se13 -0.00014 0.00000 -0.00141
Se14 -0.00036 0.00000 -0.00011
Se15 0.00226 0.00000 -0.00006
Se16 -0.00295 0.00000 -0.00261
Se17 0.00036 0.00000 0.00096
Se18 -0.00565 0.00000 0.01118
Se19 0.00193 0.00000 -0.00033
Se20 -0.00119 0.00000 0.00043
Se21 -0.00108 0.00000 -0.00121
Se22 -0.00054 0.00000 -0.00183
Se23 -0.00008 0.00000 -0.00148
Se24 0.00252 0.00000 -0.00065
Se25 -0.00083 0.00000 -0.00110
Se26 0.00121 0.00000 -0.00067
Se27 -0.00041 0.00000 0.00047
Zr1 0.00237 0.00000 0.00303
Zr2 0.00012 0.00000 0.00320
Zr3 0.00050 0.00000 0.00054
Zr4 0.00107 0.00000 0.00172
Zr5 0.00031 0.00000 0.00084
Zr6 -0.00112 0.00000 0.00245

O2 moved by -0.00040 0.00000 0.01499
O1 -0.00126 0.00000 0.00038
O2 0.06533 0.00000 -0.12081
O3 0.00111 -0.00001 0.00213
Si1 0.00130 0.00000 -0.00031
Si2 0.06294 0.00000 0.05091
Si3 0.00095 0.00000 -0.00144
Si4 -0.12226 0.00000 0.07456
Si5 -0.00048 0.00000 -0.00159
Si6 0.00158 0.00000 -0.00107
Si7 -0.00067 0.00000 -0.00082
Si8 0.00176 0.00000 -0.00128
Si9 -0.00065 0.00000 -0.00278
Se1 0.00072 0.00000 0.00105
Se2 -0.01610 0.00000 -0.00922
Se3 0.01344 0.00000 0.00739
Se4 0.00101 0.00000 -0.00126
Se5 -0.00122 0.00000 0.00054
Se6 0.00130 0.00000 -0.00007
Se7 -0.00053 0.00000 0.00165
Se8 0.00195 0.00000 0.00201
Se9 0.00004 0.00000 0.00264
Se10 -0.01296 0.00000 0.00797
Se11 -0.00121 0.00000 0.00053
Se12 -0.00047 0.00000 -0.00127
Se13 -0.00002 0.00000 0.00009
Se14 0.00004 0.00000 -0.00017
Se15 0.00118 0.00000 -0.00035
Se16 -0.00431 0.00000 -0.00148
Se17 0.00024 0.00000 0.00204
Se18 0.01078 0.00000 -0.00511
Se19 0.00169 0.00000 0.00168
Se20 -0.00129 0.00000 0.00098
Se21 -0.00179 0.00000 0.00002
Se22 -0.00020 0.00000 -0.00055
Se23 -0.00029 0.00000 0.00041
Se24 0.00242 0.00000 0.00135
Se25 -0.00126 0.00000 0.00059
Se26 0.00091 0.00000 0.00111
Se27 -0.00052 0.00000 0.00165
Zr1 -0.00241 0.00000 -0.00439
Zr2 -0.00120 0.00000 -0.00281
Zr3 -0.00001 0.00000 -0.00177
Zr4 0.00062 0.00000 0.00004
Zr5 0.00067 0.00000 -0.00186
Zr6 -0.00086 0.00000 -0.00130

O3 moved by -0.01489 0.00177 0.00003
O1 -0.00273 0.00000 -0.00125
O2 0.00085 0.00000 -0.00142
O3 0.45617 -0.00420 0.33193
Si1 0.00222 0.00000 0.00129
Si2 -0.00041 0.00000 0.00245
Si3 -0.00179 -0.00002 -0.00428
Si4 -0.00006 0.00000 0.00163
Si5 -0.11722 0.00192 -0.12308
Si6 0.00061 0.00000 -0.00134
Si7 -0.30064 0.00140 -0.16795
Si8 0.00057 0.00001 0.00177
Si9 0.00267 -0.00001 -0.00314
Se1 0.00013 0.00000 -0.00009
Se2 -0.00212 0.00000 0.00005
Se3 -0.00249 0.00000 -0.00195
Se4 0.00190 0.00000 -0.00091
Se5 -0.00058 0.00001 0.00143
Se6 0.00255 0.00000 -0.00053
Se7 -0.00053 0.00000 0.00104
Se8 0.00108 0.00000 -0.00046
Se9 0.00031 0.00000 0.00207
Se10 0.00037 0.00000 -0.00070
Se11 -0.01084 0.00092 -0.02846
Se12 0.01348 -0.00052 -0.00143
Se13 -0.00143 -0.00001 0.00054
Se14 -0.00040 0.00000 -0.00026
Se15 0.00222 0.00000 -0.00015
Se16 -0.00170 -0.00009 -0.00150
Se17 0.00063 0.00001 0.00561
Se18 0.00246 0.00000 0.00289
Se19 -0.02157 -0.00063 0.01017
Se20 -0.00108 0.00000 0.00031
Se21 -0.00176 0.00002 -0.00103
Se22 0.00149 0.00009 -0.00025
Se23 -0.00196 -0.00002 0.00076
Se24 0.00009 0.00001 0.00133
Se25 -0.00205 0.00000 0.00097
Se26 -0.00012 0.00000 0.00164
Se27 -0.01123 0.00093 -0.00768
Zr1 -0.00024 0.00000 -0.00023
Zr2 -0.00181 0.00000 -0.00009
Zr3 -0.00999 0.00017 -0.01554
Zr4 -0.00031 -0.00001 -0.00071
Zr5 0.00337 0.00000 -0.00115
Zr6 0.00191 0.00001 -0.00229

O3 moved by 0.01489 -0.00177 -0.00003
O1 -0.00036 0.00000 0.00109
O2 0.00012 0.00000 0.00009
O3 -0.43346 0.00452 -0.32165
Si1 0.00041 0.00000 0.00003
Si2 -0.00028 0.00000 0.00016
Si3 0.00410 0.00002 0.00472
Si4 0.00067 0.00000 -0.00006
Si5 0.11832 -0.00156 0.12982
Si6 0.00039 0.00000 -0.00129
Si7 0.27664 -0.00203 0.15334
Si8 0.00209 -0.00001 -0.00247
Si9 -0.00418 0.00000 0.00142
Se1 0.00113 0.00000 0.00061
Se2 -0.00245 0.00000 0.00082
Se3 -0.00287 0.00000 -0.00128
Se4 0.00223 0.00000 -0.00135
Se5 -0.00236 -0.00001 -0.00243
Se6 -0.00014 0.00000 -0.00228
Se7 -0.00111 0.00000 0.00091
Se8 0.00094 0.00000 -0.00024
Se9 0.00049 0.00000 0.00249
Se10 0.00051 0.00000 -0.00036
Se11 0.00832 -0.00097 0.02938
Se12 -0.01426 0.00052 -0.00168
Se13 0.00125 0.00000 -0.00186
Se14 0.00009 0.00000 -0.00003
Se15 0.00126 0.00000 -0.00027
Se16 -0.00551 0.00009 -0.00262
Se17 -0.00003 -0.00001 -0.00258
Se18 0.00256 0.00000 0.00323
Se19 0.02445 0.00059 -0.00851
Se20 -0.00141 0.00000 0.00110
Se21 -0.00110 -0.00002 -0.00015
Se22 -0.00223 -0.00009 -0.00211
Se23 0.00160 0.00001 -0.00183
Se24 0.00481 -0.00001 -0.00061
Se25 -0.00003 0.00000 -0.00147
Se26 0.00224 0.00000 -0.00119
Se27 0.01022 -0.00089 0.00952
Zr1 0.00026 0.00000 -0.00110
Zr2 0.00073 0.00000 0.00050
Zr3 0.01023 -0.00016 0.01413
Zr4 0.00196 0.00001 0.00247
Zr5 -0.00237 0.00000 0.00014
Zr6 -0.00387 -0.00001 0.00343

O3 moved by 0.00040 0.00000 -0.01499
O1 -0.00390 0.00000 -0.00220
O2 -0.00059 0.00000 -0.00241
O3 0.31390 0.00000 0.44163
Si1 0.00319 0.00000 0.00218
Si2 0.00023 0.00000 0.00406
Si3 -0.00024 0.00000 0.00307
Si4 0.00162 0.00000 0.00450
Si5 -0.14111 0.00000 -0.27739
Si6 -0.00084 0.00000 0.00002
Si7 -0.13339 0.00000 -0.12470
Si8 0.00077 0.00000 0.00277
Si9 0.00084 0.00000 -0.00354
Se1 -0.00030 0.00000 -0.00028
Se2 -0.00217 0.00000 -0.00063
Se3 -0.00227 0.00000 -0.00314
Se4 0.00257 0.00000 -0.00148
Se5 -0.00087 0.00000 -0.00141
Se6 0.00211 0.00000 -0.00214
Se7 -0.00051 0.00000 -0.00113
Se8 0.00132 0.00000 -0.00244
Se9 0.00002 0.00000 0.00177
Se10 -0.00072 0.00000 -0.00275
Se11 -0.00940 0.00000 -0.01083
Se12 0.00716 0.00000 -0.02301
Se13 -0.00080 0.00000 0.00090
Se14 0.00086 0.00000 -0.00146
Se15 0.00318 0.00000 -0.00111
Se16 0.00076 0.00000 -0.00332
Se17 0.00183 0.00000 0.00409
Se18 0.00215 0.00000 0.00203
Se19 0.00299 0.00000 0.01374
Se20 -0.00115 0.00000 0.00018
Se21 -0.00202 0.00000 -0.00112
Se22 0.00028 0.00000 -0.00402
Se23 -0.00087 0.00000 0.00081
Se24 0.00106 0.00000 0.00250
Se25 -0.00262 0.00000 0.00139
Se26 0.00004 0.00000 0.00220
Se27 -0.02936 0.00000 -0.00878
Zr1 0.00008 0.00000 0.00290
Zr2 -0.00131 0.00000 0.00385
Zr3 -0.01508 0.00000 -0.01071
Zr4 -0.00295 0.00000 0.00205
Zr5 0.00480 0.00000 -0.00182
Zr6 0.00069 0.00000 -0.00482

O3 moved by -0.00040 0.00000 0.01499
O1 0.00082 0.00000 0.00205
O2 0.00157 0.00000 0.00108
O3 -0.32178 0.00000 -0.46293
Si1 -0.00056 0.00000 -0.00087
Si2 -0.00093 0.00000 -0.00147
Si3 0.00257 0.00000 -0.00262
Si4 -0.00103 0.00000 -0.00296
Si5 0.15661 0.00000 0.29999
Si6 0.00186 0.00000 -0.00266
Si7 0.12477 0.00000 0.12501
Si8 0.00189 0.00000 -0.00350
Si9 -0.00239 0.00000 0.00185
Se1 0.00157 0.00000 0.00082
Se2 -0.00239 0.00000 0.00151
Se3 -0.00309 0.00000 -0.00007
Se4 0.00156 0.00000 -0.00078
Se5 -0.00209 0.00000 0.00041
Se6 0.00028 0.00000 -0.00065
Se7 -0.00113 0.00000 0.00310
Se8 0.00070 0.00000 0.00176
Se9 0.00078 0.00000 0.00279
Se10 0.00160 0.00000 0.00171
Se11 0.00694 0.00000 0.01150
Se12 -0.00833 0.00000 0.02093
Se13 0.00065 0.00000 -0.00224
Se14 -0.00118 0.00000 0.00120
Se15 0.00027 0.00000 0.00070
Se16 -0.00804 0.00000 -0.00081
Se17 -0.00125 0.00000 -0.00116
Se18 0.00287 0.00000 0.00410
Se19 0.00094 0.00000 -0.01249
Se20 -0.00133 0.00000 0.00123
Se21 -0.00083 0.00000 -0.00005
Se22 -0.00102 0.00000 0.00165
Se23 0.00051 0.00000 -0.00190
Se24 0.00389 0.00000 -0.00181
Se25 0.00054 0.00000 -0.00191
Se26 0.00208 0.00000 -0.00177
Se27 0.02807 0.00000 0.01068
Zr1 -0.00006 0.00000 -0.00426
Zr2 0.00025 0.00000 -0.00346
Zr3 0.01572 0.00000 0.00974
Zr4 0.00465 0.00000 -0.00027
Zr5 -0.00383 0.00000 0.00081
Zr6 -0.00269 0.00000 0.00598

Si1 moved by -0.01489 0.00177 0.00003
O1 -0.35487 0.00194 0.02024
O2 0.00185 0.00001 -0.00062
O3 0.00125 -0.00001 0.00227
Si1 0.51607 -0.01982 0.03901
Si2 -0.00072 -0.00002 0.00063
Si3 -0.00044 0.00000 -0.00039
Si4 -0.00030 0.00000 0.00144
Si5 -0.00033 0.00000 -0.00129
Si6 0.00301 0.00002 -0.00156
Si7 -0.00008 0.00000 -0.00154
Si8 -0.06810 0.00011 -0.03996
Si9 -0.00116 -0.00001 -0.00117
Se1 -0.04359 0.00114 0.03581
Se2 -0.00224 0.00000 0.00045
Se3 -0.00298 -0.00004 -0.00223
Se4 0.00091 -0.00006 -0.00238
Se5 -0.00088 0.00000 -0.00053
Se6 0.00212 0.00000 -0.00110
Se7 0.00020 -0.00006 0.00102
Se8 0.00412 0.00000 -0.00144
Se9 -0.06752 0.01612 -0.07268
Se10 0.00070 0.00000 -0.00044
Se11 -0.00137 0.00000 0.00053
Se12 -0.00068 0.00000 -0.00122
Se13 0.00001 0.00001 -0.00054
Se14 -0.00138 0.00000 0.00000
Se15 0.00056 -0.00001 0.00087
Se16 -0.00382 0.00000 -0.00169
Se17 -0.00018 0.00000 0.00205
Se18 0.00257 0.00000 0.00294
Se19 0.00143 0.00000 0.00158
Se20 0.00726 0.00023 0.00769
Se21 -0.00599 -0.00004 0.01613
Se22 0.00026 0.00000 -0.00098
Se23 0.00012 -0.00001 -0.00111
Se24 0.00263 0.00001 0.00041
Se25 -0.00407 -0.00009 -0.00208
Se26 0.00155 0.00024 -0.00050
Se27 -0.00121 0.00000 0.00176
Zr1 -0.00287 0.00003 -0.00003
Zr2 -0.00419 -0.00002 0.00055
Zr3 0.00057 0.00000 -0.00144
Zr4 0.00202 0.00000 0.00052
Zr5 0.02086 0.00023 -0.00064
Zr6 -0.00108 0.00008 0.00167

Si1 moved by 0.01489 -0.00177 -0.00003
O1 0.39041 -0.00127 -0.02213
O2 -0.00088 -0.00001 -0.00071
O3 -0.00057 -0.00001 -0.00150
Si1 -0.55470 0.01811 -0.03556
Si2 0.00002 0.00002 0.00195
Si3 0.00277 0.00000 0.00087
Si4 0.00090 0.00000 0.00008
Si5 0.00015 0.00000 0.00108
Si6 -0.00202 -0.00002 -0.00107
Si7 -0.00135 0.00000 0.00335
Si8 0.07179 -0.00007 0.03938
Si9 -0.00036 0.00000 -0.00054
Se1 0.04530 -0.00118 -0.03470
Se2 -0.00233 0.00000 0.00043
Se3 -0.00238 0.00004 -0.00097
Se4 0.00322 0.00006 0.00017
Se5 -0.00207 0.00000 -0.00048
Se6 0.00029 0.00000 -0.00172
Se7 -0.00181 0.00006 0.00097
Se8 -0.00211 0.00000 0.00075
Se9 0.06962 -0.01509 0.07624
Se10 0.00019 0.00000 -0.00058
Se11 -0.00137 0.00000 0.00007
Se12 -0.00018 0.00000 -0.00160
Se13 -0.00017 -0.00001 -0.00078
Se14 0.00107 0.00000 -0.00027
Se15 0.00291 0.00001 -0.00129
Se16 -0.00345 0.00000 -0.00243
Se17 0.00079 0.00000 0.00094
Se18 0.00245 0.00000 0.00321
Se19 0.00220 0.00000 -0.00025
Se20 -0.00968 -0.00022 -0.00631
Se21 0.00308 0.00004 -0.01735
Se22 -0.00100 0.00000 -0.00142
Se23 -0.00050 0.00000 0.00005
Se24 0.00231 -0.00001 0.00029
Se25 0.00202 0.00009 0.00158
Se26 0.00057 -0.00024 0.00098
Se27 0.00028 0.00000 0.00033
Zr1 0.00289 -0.00003 -0.00139
Zr2 0.00311 0.00002 -0.00012
Zr3 -0.00009 0.00000 0.00023
Zr4 -0.00035 0.00000 0.00125
Zr5 -0.02005 -0.00023 -0.00048
Zr6 -0.00090 -0.00009 -0.00053

Si1 moved by 0.00040 0.00000 -0.01499
O1 0.00451 0.00000 -0.04047
O2 0.00247 0.00000 0.00034
O3 0.00096 -0.00001 0.00189
Si1 0.02955 0.00000 0.29993
Si2 -0.00034 0.00000 -0.00133
Si3 0.00202 0.00000 0.00197
Si4 -0.00086 0.00000 0.00026
Si5 0.00086 0.00000 -0.00162
Si6 0.00501 0.00000 -0.00597
Si7 -0.00066 0.00000 -0.00044
Si8 0.00192 0.00000 0.01340
Si9 0.00009 0.00000 -0.00377
Se1 0.04368 0.00000 -0.11749
Se2 -0.00236 0.00000 0.00089
Se3 -0.00336 0.00000 -0.00149
Se4 -0.00005 0.00000 -0.00099
Se5 -0.00146 0.00000 -0.00162
Se6 0.00013 0.00000 -0.00313
Se7 0.00213 0.00000 -0.00043
Se8 0.00190 0.00000 -0.00290
Se9 -0.06698 0.00000 -0.12391
Se10 0.00113 0.00000 -0.00035
Se11 -0.00171 0.00000 0.00039
Se12 -0.00141 0.00000 -0.00063
Se13 -0.00048 0.00000 0.00078
Se14 -0.00173 0.00000 0.00184
Se15 -0.00024 0.00000 0.00238
Se16 -0.00442 0.00000 0.00016
Se17 -0.00063 0.00000 0.00381
Se18 0.00252 0.00000 0.00314
Se19 0.00144 0.00000 0.00214
Se20 -0.00254 0.00000 -0.00299
Se21 0.00274 0.00000 -0.00746
Se22 -0.00079 0.00000 -0.00251
Se23 -0.00092 0.00000 0.00179
Se24 0.00213 0.00000 0.00267
Se25 -0.00024 0.00000 0.00420
Se26 -0.00019 0.00000 0.00332
Se27 -0.00090 0.00000 0.00165
Zr1 -0.00404 0.00000 -0.00022
Zr2 -0.00061 0.00000 0.00717
Zr3 0.00127 0.00000 -0.00405
Zr4 0.00357 0.00000 -0.00305
Zr5 -0.01383 0.00000 -0.02171
Zr6 0.00072 0.00000 -0.00558

Si1 moved by -0.00040 0.00000 0.01499
O1 -0.01086 0.00000 0.04072
O2 -0.00149 0.00000 -0.00168
O3 -0.00027 -0.00001 -0.00109
Si1 -0.01788 0.00000 -0.30716
Si2 -0.00037 0.00000 0.00395
Si3 0.00029 0.00000 -0.00152
Si4 0.00146 0.00000 0.00131
Si5 -0.00103 0.00000 0.00138
Si6 -0.00393 0.00000 0.00329
Si7 -0.00075 0.00000 0.00221
Si8 0.00061 0.00000 -0.01436
Si9 -0.00161 0.00000 0.00205
Se1 -0.04607 0.00000 0.12652
Se2 -0.00219 0.00000 -0.00002
Se3 -0.00198 0.00000 -0.00174
Se4 0.00414 0.00000 -0.00121
Se5 -0.00147 0.00000 0.00062
Se6 0.00230 0.00000 0.00033
Se7 -0.00371 0.00000 0.00239
Se8 0.00015 0.00000 0.00222
Se9 0.06557 0.00000 0.12796
Se10 -0.00025 0.00000 -0.00070
Se11 -0.00104 0.00000 0.00021
Se12 0.00053 0.00000 -0.00218
Se13 0.00032 0.00000 -0.00210
Se14 0.00140 0.00000 -0.00211
Se15 0.00368 0.00000 -0.00277
Se16 -0.00287 0.00000 -0.00427
Se17 0.00122 0.00000 -0.00081
Se18 0.00250 0.00000 0.00299
Se19 0.00218 0.00000 -0.00079
Se20 0.00016 0.00000 0.00444
Se21 -0.00565 0.00000 0.00638
Se22 0.00005 0.00000 0.00012
Se23 0.00055 0.00000 -0.00286
Se24 0.00282 0.00000 -0.00196
Se25 -0.00184 0.00000 -0.00472
Se26 0.00231 0.00000 -0.00283
Se27 -0.00004 0.00000 0.00046
Zr1 0.00407 0.00000 -0.00112
Zr2 -0.00049 0.00000 -0.00680
Zr3 -0.00078 0.00000 0.00283
Zr4 -0.00186 0.00000 0.00480
Zr5 0.01486 0.00000 0.02091
Zr6 -0.00271 0.00000 0.00671

Si2 moved by -0.01489 0.00177 0.00003
O1 -0.00125 0.00001 -0.00003
O2 -0.39840 0.00119 -0.07879
O3 0.00027 -0.00001 0.00097
Si1 0.00095 -0.00002 0.00067
Si2 0.57777 -0.01787 -0.00095
Si3 0.00162 0.00000 0.00071
Si4 -0.07440 0.00006 0.02402
Si5 0.00086 0.00000 -0.00102
Si6 -0.00725 0.00001 0.00312
Si7 -0.00065 0.00000 0.00050
Si8 0.00075 0.00000 -0.00011
Si9 -0.00082 0.00001 0.00180
Se1 0.00070 0.00000 0.00009
Se2 -0.09782 0.01480 0.08112
Se3 -0.03125 0.00203 -0.01950
Se4 0.00526 -0.00008 -0.00392
Se5 -0.00247 -0.00001 -0.00081
Se6 0.00121 0.00001 -0.00203
Se7 -0.00403 -0.00013 0.00507
Se8 -0.00173 -0.00002 -0.00227
Se9 0.00067 0.00004 0.00213
Se10 0.00094 0.00001 -0.01465
Se11 -0.00151 0.00000 0.00058
Se12 -0.00059 0.00000 -0.00151
Se13 -0.00058 -0.00002 -0.00112
Se14 0.00285 0.00000 -0.00172
Se15 0.00330 0.00002 -0.00064
Se16 -0.00097 0.00001 -0.00125
Se17 0.00126 0.00000 0.00158
Se18 0.01157 0.00021 -0.00195
Se19 0.00194 0.00000 0.00101
Se20 -0.00114 0.00000 0.00067
Se21 -0.00114 0.00000 -0.00094
Se22 -0.00048 0.00000 -0.00118
Se23 0.00002 0.00000 -0.00187
Se24 0.00247 0.00000 -0.00077
Se25 -0.00085 0.00000 -0.00080
Se26 0.00128 0.00000 -0.00029
Se27 -0.00053 0.00000 0.00115
Zr1 0.01685 -0.00023 0.00853
Zr2 0.00220 -0.00002 0.00132
Zr3 -0.00041 0.00000 -0.00174
Zr4 -0.00550 0.00000 0.00290
Zr5 0.00013 0.00000 0.00001
Zr6 -0.00108 0.00000 0.00190

Si2 moved by 0.01489 -0.00177 -0.00003
O1 -0.00183 -0.00001 -0.00012
O2 0.36183 -0.00188 0.06901
O3 0.00040 -0.00001 -0.00017
Si1 0.00168 0.00002 0.00065
Si2 -0.53897 0.01988 0.01485
Si3 0.00071 0.00000 -0.00026
Si4 0.07399 -0.00011 -0.02254
Si5 -0.00102 0.00000 0.00078
Si6 0.00832 -0.00001 -0.00584
Si7 -0.00077 0.00000 0.00127
Si8 0.00192 0.00000 -0.00059
Si9 -0.00070 -0.00001 -0.00350
Se1 0.00057 0.00000 0.00044
Se2 0.09273 -0.01607 -0.08218
Se3 0.02543 -0.00202 0.01558
Se4 -0.00121 0.00008 0.00169
Se5 -0.00048 0.00001 -0.00019
Se6 0.00120 -0.00001 -0.00078
Se7 0.00240 0.00013 -0.00311
Se8 0.00372 0.00002 0.00156
Se9 0.00012 -0.00004 0.00243
Se10 -0.00004 -0.00001 0.01358
Se11 -0.00124 0.00000 0.00003
Se12 -0.00028 0.00000 -0.00130
Se13 0.00040 0.00002 -0.00019
Se14 -0.00318 0.00000 0.00147
Se15 0.00012 -0.00002 0.00026
Se16 -0.00630 -0.00001 -0.00283
Se17 -0.00067 0.00000 0.00143
Se18 -0.00661 -0.00022 0.00802
Se19 0.00168 0.00000 0.00034
Se20 -0.00134 0.00000 0.00074
Se21 -0.00173 0.00000 -0.00025
Se22 -0.00026 0.00000 -0.00120
Se23 -0.00039 0.00000 0.00078
Se24 0.00247 0.00000 0.00146
Se25 -0.00123 0.00000 0.00028
Se26 0.00084 0.00000 0.00073
Se27 -0.00041 0.00000 0.00096
Zr1 -0.01669 0.00024 -0.00992
Zr2 -0.00325 0.00001 -0.00092
Zr3 0.00089 0.00000 0.00050
Zr4 0.00723 0.00000 -0.00115
Zr5 0.00085 0.00000 -0.00102
Zr6 -0.00090 0.00000 -0.00074

Si2 moved by 0.00040 0.00000 -0.01499
O1 0.00046 0.00000 0.00122
O2 -0.03776 0.00000 -0.04973
O3 0.00151 -0.00001 0.00318
Si1 0.00066 0.00000 -0.00200
Si2 -0.02554 0.00000 0.29545
Si3 0.00116 0.00000 -0.00257
Si4 -0.01230 0.00000 0.01843
Si5 -0.00072 0.00000 -0.00241
Si6 0.00495 0.00000 -0.00089
Si7 -0.00045 0.00000 -0.00193
Si8 0.00113 0.00000 -0.00219
Si9 -0.00057 0.00000 -0.00508
Se1 0.00101 0.00000 0.00231
Se2 0.07466 0.00000 -0.10846
Se3 -0.02325 0.00000 -0.12600
Se4 -0.00208 0.00000 -0.00166
Se5 -0.00183 0.00000 0.00089
Se6 0.00145 0.00000 0.00035
Se7 0.00086 0.00000 0.00200
Se8 -0.00203 0.00000 0.00277
Se9 -0.00066 0.00000 0.00305
Se10 -0.00266 0.00000 -0.01016
Se11 -0.00119 0.00000 0.00067
Se12 -0.00066 0.00000 -0.00098
Se13 0.00013 0.00000 0.00086
Se14 -0.00030 0.00000 -0.00027
Se15 0.00047 0.00000 -0.00064
Se16 -0.00458 0.00000 -0.00062
Se17 -0.00007 0.00000 0.00266
Se18 0.00576 0.00000 -0.00118
Se19 0.00150 0.00000 0.00238
Se20 -0.00118 0.00000 0.00136
Se21 -0.00184 0.00000 0.00048
Se22 -0.00020 0.00000 0.00020
Se23 -0.00043 0.00000 0.00156
Se24 0.00238 0.00000 0.00250
Se25 -0.00143 0.00000 0.00149
Se26 0.00068 0.00000 0.00205
Se27 -0.00060 0.00000 0.00205
Zr1 0.02090 0.00000 -0.01639
Zr2 0.00010 0.00000 -0.00474
Zr3 0.00042 0.00000 -0.00286
Zr4 0.00240 0.00000 -0.00041
Zr5 0.00051 0.00000 -0.00345
Zr6 -0.00075 0.00000 -0.00325

Si2 moved by -0.00040 0.00000 0.01499
O1 -0.00355 0.00000 -0.00138
O2 0.04092 0.00000 0.04976
O3 -0.00081 -0.00001 -0.00239
Si1 0.00198 0.00000 0.00332
Si2 0.01956 0.00000 -0.30463
Si3 0.00116 0.00000 0.00302
Si4 0.01307 0.00000 -0.01705
Si5 0.00052 0.00000 0.00218
Si6 -0.00395 0.00000 -0.00175
Si7 -0.00098 0.00000 0.00372
Si8 0.00153 0.00000 0.00148
Si9 -0.00096 0.00000 0.00334
Se1 0.00026 0.00000 -0.00177
Se2 -0.07742 0.00000 0.10970
Se3 0.01934 0.00000 0.13258
Se4 0.00618 0.00000 -0.00061
Se5 -0.00113 0.00000 -0.00190
Se6 0.00096 0.00000 -0.00316
Se7 -0.00261 0.00000 0.00010
Se8 0.00406 0.00000 -0.00349
Se9 0.00145 0.00000 0.00150
Se10 0.00357 0.00000 0.00922
Se11 -0.00154 0.00000 -0.00007
Se12 -0.00019 0.00000 -0.00184
Se13 -0.00029 0.00000 -0.00216
Se14 -0.00002 0.00000 -0.00001
Se15 0.00298 0.00000 0.00023
Se16 -0.00270 0.00000 -0.00352
Se17 0.00067 0.00000 0.00032
Se18 -0.00085 0.00000 0.00734
Se19 0.00213 0.00000 -0.00104
Se20 -0.00130 0.00000 0.00005
Se21 -0.00104 0.00000 -0.00167
Se22 -0.00054 0.00000 -0.00257
Se23 0.00006 0.00000 -0.00263
Se24 0.00256 0.00000 -0.00180
Se25 -0.00065 0.00000 -0.00200
Se26 0.00144 0.00000 -0.00161
Se27 -0.00033 0.00000 0.00006
Zr1 -0.02100 0.00000 0.01523
Zr2 -0.00114 0.00000 0.00516
Zr3 0.00004 0.00000 0.00168
Zr4 -0.00070 0.00000 0.00219
Zr5 0.00047 0.00000 0.00244
Zr6 -0.00123 0.00000 0.00440

Si3 moved by -0.01489 0.00177 0.00003
O1 0.00126 0.00000 -0.00021
O2 0.00020 0.00000 -0.00047
O3 -0.00261 -0.00002 -0.00110
Si1 -0.00028 0.00000 0.00146
Si2 0.00011 0.00000 0.00133
Si3 0.20102 -0.01733 0.01500
Si4 0.00002 -0.00001 0.00089
Si5 0.00180 0.00000 -0.00044
Si6 0.00041 0.00000 -0.00131
Si7 0.00115 0.00000 0.00507
Si8 -0.00149 -0.00001 0.00100
Si9 -0.00061 -0.00003 -0.00093
Se1 0.00068 0.00002 -0.00003
Se2 -0.00235 0.00000 0.00034
Se3 -0.00291 0.00002 -0.00170
Se4 0.00211 0.00000 -0.00115
Se5 -0.08878 0.00139 0.06170
Se6 -0.11817 0.00146 -0.04760
Se7 -0.00425 0.00013 -0.00099
Se8 -0.00311 0.00014 0.00176
Se9 0.00061 0.00000 0.00210
Se10 0.00003 -0.00004 -0.00143
Se11 -0.00203 0.00003 0.00100
Se12 -0.00100 0.00000 -0.00137
Se13 -0.00012 -0.00001 -0.00068
Se14 -0.00007 0.00000 -0.00013
Se15 0.00174 0.00000 -0.00025
Se16 -0.00371 0.00000 -0.00219
Se17 0.00042 0.00000 0.00114
Se18 0.00260 0.00001 0.00299
Se19 0.00187 0.00000 -0.00088
Se20 0.00013 0.00004 0.00001
Se21 -0.00035 0.00000 -0.00143
Se22 -0.02671 0.01393 -0.02214
Se23 -0.00026 0.00000 -0.00011
Se24 0.00177 0.00000 -0.00027
Se25 -0.00025 0.00000 -0.00078
Se26 0.00137 -0.00003 0.00035
Se27 -0.00211 0.00001 0.00020
Zr1 0.00317 0.00014 -0.00018
Zr2 0.04002 0.00012 -0.00930
Zr3 0.00068 0.00000 0.00037
Zr4 0.00089 0.00000 0.00099
Zr5 -0.00187 0.00000 0.00090
Zr6 -0.00099 0.00002 -0.00152

Si3 moved by 0.01489 -0.00177 -0.00003
O1 -0.00436 0.00000 0.00008
O2 0.00078 0.00000 -0.00087
O3 0.00327 0.00001 0.00186
Si1 0.00292 0.00000 -0.00017
Si2 -0.00080 0.00000 0.00129
Si3 -0.19436 0.01756 -0.00552
Si4 0.00057 0.00001 0.00068
Si5 -0.00196 0.00000 0.00023
Si6 0.00060 0.00000 -0.00131
Si7 -0.00258 0.00000 -0.00323
Si8 0.00420 0.00001 -0.00176
Si9 -0.00091 0.00002 -0.00077
Se1 0.00059 -0.00002 0.00059
Se2 -0.00222 0.00000 0.00053
Se3 -0.00245 -0.00002 -0.00153
Se4 0.00202 0.00000 -0.00112
Se5 0.08788 -0.00129 -0.06635
Se6 0.11475 -0.00158 0.04039
Se7 0.00257 -0.00013 0.00296
Se8 0.00515 -0.00014 -0.00239
Se9 0.00019 0.00000 0.00248
Se10 0.00084 0.00004 0.00036
Se11 -0.00073 -0.00003 -0.00040
Se12 0.00013 0.00000 -0.00144
Se13 -0.00004 0.00001 -0.00065
Se14 -0.00025 0.00000 -0.00015
Se15 0.00172 0.00000 -0.00017
Se16 -0.00356 0.00000 -0.00193
Se17 0.00019 0.00000 0.00184
Se18 0.00242 -0.00001 0.00314
Se19 0.00176 0.00000 0.00219
Se20 -0.00264 -0.00004 0.00142
Se21 -0.00254 0.00000 0.00026
Se22 0.02535 -0.01416 0.01833
Se23 -0.00011 -0.00001 -0.00098
Se24 0.00316 0.00001 0.00096
Se25 -0.00185 0.00000 0.00028
Se26 0.00072 0.00003 0.00009
Se27 0.00117 -0.00001 0.00188
Zr1 -0.00314 -0.00013 -0.00116
Zr2 -0.04096 -0.00012 0.01008
Zr3 -0.00020 0.00000 -0.00156
Zr4 0.00080 0.00000 0.00079
Zr5 0.00288 0.00000 -0.00197
Zr6 -0.00097 -0.00002 0.00273

Si3 moved by 0.00040 0.00000 -0.01499
O1 -0.00079 0.00000 -0.00112
O2 0.00041 0.00000 0.00100
O3 -0.00411 -0.00001 0.00315
Si1 0.00073 0.00000 0.00237
Si2 0.00013 0.00000 -0.00150
Si3 0.00493 0.00000 0.34141
Si4 -0.00015 0.00000 -0.00277
Si5 0.00223 0.00000 -0.00575
Si6 0.00110 0.00000 -0.00259
Si7 0.00611 0.00000 0.00048
Si8 -0.00066 0.00000 0.00277
Si9 -0.00304 0.00000 -0.00337
Se1 0.00031 0.00000 -0.00152
Se2 -0.00264 0.00000 0.00154
Se3 -0.00331 0.00000 -0.00002
Se4 0.00180 0.00000 -0.00056
Se5 0.07936 0.00000 -0.10203
Se6 -0.05654 0.00000 -0.04781
Se7 -0.00255 0.00000 0.00184
Se8 0.00467 0.00000 0.00133
Se9 0.00045 0.00000 0.00126
Se10 0.00131 0.00000 0.00158
Se11 -0.00214 0.00000 0.00035
Se12 -0.00220 0.00000 -0.00050
Se13 0.00072 0.00000 0.00038
Se14 -0.00054 0.00000 0.00060
Se15 0.00134 0.00000 0.00056
Se16 -0.00385 0.00000 -0.00074
Se17 -0.00022 0.00000 0.00267
Se18 0.00262 0.00000 0.00409
Se19 0.00109 0.00000 0.00096
Se20 -0.00043 0.00000 -0.00044
Se21 -0.00007 0.00000 -0.00283
Se22 -0.01820 0.00000 -0.16555
Se23 0.00148 0.00000 -0.00095
Se24 0.00342 0.00000 0.00063
Se25 0.00025 0.00000 -0.00259
Se26 0.00460 0.00000 -0.00243
Se27 -0.00288 0.00000 0.00219
Zr1 0.00047 0.00000 -0.00533
Zr2 -0.00984 0.00000 -0.02541
Zr3 0.00177 0.00000 -0.00236
Zr4 0.00133 0.00000 -0.00086
Zr5 -0.00121 0.00000 0.00543
Zr6 -0.00724 0.00000 0.00244

Si3 moved by -0.00040 0.00000 0.01499
O1 -0.00231 0.00000 0.00096
O2 0.00056 0.00000 -0.00231
O3 0.00479 -0.00001 -0.00237
Si1 0.00190 0.00000 -0.00104
Si2 -0.00081 0.00000 0.00407
Si3 -0.00623 0.00000 -0.33880
Si4 0.00074 0.00000 0.00429
Si5 -0.00239 0.00000 0.00552
Si6 -0.00009 0.00000 -0.00005
Si7 -0.00754 0.00000 0.00131
Si8 0.00333 0.00000 -0.00347
Si9 0.00151 0.00000 0.00163
Se1 0.00094 0.00000 0.00204
Se2 -0.00192 0.00000 -0.00065
Se3 -0.00206 0.00000 -0.00318
Se4 0.00233 0.00000 -0.00170
Se5 -0.07738 0.00000 0.09632
Se6 0.05682 0.00000 0.04425
Se7 0.00091 0.00000 0.00013
Se8 -0.00269 0.00000 -0.00194
Se9 0.00035 0.00000 0.00330
Se10 -0.00043 0.00000 -0.00260
Se11 -0.00060 0.00000 0.00024
Se12 0.00133 0.00000 -0.00231
Se13 -0.00088 0.00000 -0.00168
Se14 0.00022 0.00000 -0.00087
Se15 0.00212 0.00000 -0.00096
Se16 -0.00342 0.00000 -0.00337
Se17 0.00083 0.00000 0.00032
Se18 0.00240 0.00000 0.00206
Se19 0.00254 0.00000 0.00037
Se20 -0.00206 0.00000 0.00184
Se21 -0.00279 0.00000 0.00163
Se22 0.01851 0.00000 0.16670
Se23 -0.00185 0.00000 -0.00013
Se24 0.00151 0.00000 0.00004
Se25 -0.00232 0.00000 0.00206
Se26 -0.00249 0.00000 0.00284
Se27 0.00197 0.00000 -0.00009
Zr1 -0.00042 0.00000 0.00393
Zr2 0.00864 0.00000 0.02558
Zr3 -0.00130 0.00000 0.00114
Zr4 0.00036 0.00000 0.00262
Zr5 0.00219 0.00000 -0.00641
Zr6 0.00519 0.00000 -0.00127

Si4 moved by -0.01489 0.00177 0.00003
O1 -0.00004 0.00000 0.00054
O2 -0.33074 0.00186 0.10456
O3 -0.00003 -0.00001 0.00169
Si1 0.00071 0.00000 -0.00051
Si2 -0.07412 0.00011 -0.01347
Si3 0.00089 -0.00001 -0.00022
Si4 0.52725 -0.02043 -0.02529
Si5 0.00227 0.00000 -0.00177
Si6 -0.00581 -0.00001 0.00090
Si7 -0.00030 0.00000 -0.00039
Si8 0.00059 0.00000 -0.00072
Si9 -0.00087 0.00000 0.00055
Se1 0.00087 0.00000 0.00100
Se2 0.00697 0.00025 0.00302
Se3 -0.00170 -0.00005 0.01310
Se4 0.00453 0.00000 -0.00213
Se5 -0.00137 0.00000 -0.00071
Se6 0.00125 0.00001 -0.00100
Se7 -0.00390 -0.00009 0.00066
Se8 0.00155 0.00027 -0.00038
Se9 0.00001 0.00000 0.00256
Se10 -0.02982 0.00102 0.00895
Se11 -0.00211 0.00000 0.00069
Se12 -0.00135 0.00000 -0.00103
Se13 -0.00031 0.00000 -0.00086
Se14 0.00211 0.00000 -0.00077
Se15 0.00463 0.00000 -0.00055
Se16 -0.00329 -0.00013 -0.00375
Se17 0.00078 -0.00002 0.00231
Se18 -0.10819 0.01687 -0.07635
Se19 0.00179 0.00001 0.00170
Se20 -0.00101 0.00000 0.00069
Se21 -0.00133 0.00000 -0.00053
Se22 -0.00026 0.00001 -0.00107
Se23 -0.00008 0.00000 -0.00109
Se24 0.00250 0.00000 0.00000
Se25 -0.00101 0.00000 -0.00016
Se26 0.00113 0.00000 0.00040
Se27 -0.00063 0.00000 0.00150
Zr1 0.01444 0.00024 -0.00991
Zr2 -0.00021 0.00009 0.00007
Zr3 -0.00022 -0.00003 -0.00292
Zr4 -0.00469 0.00002 0.00122
Zr5 0.00012 0.00000 -0.00108
Zr6 -0.00099 0.00000 0.00058

Si4 moved by 0.01489 -0.00177 -0.00003
O1 -0.00304 0.00000 -0.00069
O2 0.36411 -0.00121 -0.11871
O3 0.00071 -0.00001 -0.00090
Si1 0.00191 0.00000 0.00183
Si2 0.07440 -0.00006 0.01576
Si3 0.00144 0.00001 0.00067
Si4 -0.56005 0.01832 0.04315
Si5 -0.00245 0.00000 0.00154
Si6 0.00679 0.00001 -0.00355
Si7 -0.00112 0.00000 0.00217
Si8 0.00208 0.00000 0.00001
Si9 -0.00065 0.00000 -0.00227
Se1 0.00040 0.00000 -0.00047
Se2 -0.01148 -0.00024 -0.00215
Se3 -0.00369 0.00005 -0.01634
Se4 -0.00041 0.00000 -0.00012
Se5 -0.00159 0.00000 -0.00028
Se6 0.00116 -0.00001 -0.00180
Se7 0.00230 0.00010 0.00131
Se8 0.00046 -0.00027 -0.00030
Se9 0.00079 0.00000 0.00200
Se10 0.03099 -0.00101 -0.01091
Se11 -0.00064 0.00000 -0.00009
Se12 0.00049 0.00000 -0.00177
Se13 0.00015 0.00000 -0.00045
Se14 -0.00239 0.00000 0.00052
Se15 -0.00119 0.00000 0.00016
Se16 -0.00396 0.00014 -0.00034
Se17 -0.00017 0.00002 0.00069
Se18 0.11306 -0.01548 0.08027
Se19 0.00183 -0.00001 -0.00036
Se20 -0.00147 0.00000 0.00072
Se21 -0.00153 0.00000 -0.00066
Se22 -0.00048 -0.00001 -0.00131
Se23 -0.00029 0.00000 0.00002
Se24 0.00244 0.00000 0.00070
Se25 -0.00108 0.00000 -0.00035
Se26 0.00099 0.00000 0.00004
Se27 -0.00030 0.00000 0.00061
Zr1 -0.01457 -0.00025 0.00852
Zr2 -0.00086 -0.00009 0.00032
Zr3 0.00070 0.00003 0.00170
Zr4 0.00636 -0.00002 0.00051
Zr5 0.00086 0.00000 0.00007
Zr6 -0.00099 0.00000 0.00057

Si4 moved by 0.00040 0.00000 -0.01499
O1 -0.00295 0.00000 0.00010
O2 0.10016 0.00000 -0.07519
O3 0.00121 -0.00001 0.00412
Si1 0.00201 0.00000 0.00018
Si2 0.02508 0.00000 0.02003
Si3 0.00127 0.00000 -0.00329
Si4 -0.04809 0.00000 0.30673
Si5 0.00079 0.00000 -0.00379
Si6 -0.00174 0.00000 -0.00014
Si7 -0.00003 0.00000 -0.00296
Si8 0.00326 0.00000 -0.00187
Si9 -0.00074 0.00000 -0.00334
Se1 0.00050 0.00000 0.00082
Se2 -0.00688 0.00000 -0.00390
Se3 -0.00068 0.00000 -0.01444
Se4 0.00309 0.00000 -0.00195
Se5 -0.00151 0.00000 0.00226
Se6 0.00129 0.00000 0.00112
Se7 0.00227 0.00000 0.00475
Se8 0.00103 0.00000 0.00278
Se9 0.00016 0.00000 0.00255
Se10 0.01909 0.00000 -0.13754
Se11 -0.00167 0.00000 0.00109
Se12 -0.00102 0.00000 -0.00109
Se13 -0.00010 0.00000 0.00051
Se14 0.00182 0.00000 -0.00025
Se15 0.00232 0.00000 -0.00046
Se16 -0.00481 0.00000 -0.00032
Se17 0.00049 0.00000 0.00313
Se18 -0.06394 0.00000 -0.08201
Se19 0.00140 0.00000 0.00320
Se20 -0.00154 0.00000 0.00123
Se21 -0.00228 0.00000 0.00057
Se22 -0.00015 0.00000 0.00028
Se23 -0.00023 0.00000 0.00071
Se24 0.00243 0.00000 0.00184
Se25 -0.00139 0.00000 0.00106
Se26 0.00095 0.00000 0.00158
Se27 -0.00070 0.00000 0.00243
Zr1 -0.02481 0.00000 -0.01378
Zr2 -0.00081 0.00000 -0.00632
Zr3 0.00003 0.00000 -0.00430
Zr4 -0.00479 0.00000 -0.00110
Zr5 0.00112 0.00000 -0.00251
Zr6 -0.00091 0.00000 -0.00248

Si4 moved by -0.00040 0.00000 0.01499
O1 -0.00012 0.00000 -0.00025
O2 -0.09709 0.00000 0.07506
O3 -0.00052 -0.00001 -0.00331
Si1 0.00061 0.00000 0.00113
Si2 -0.02584 0.00000 -0.01749
Si3 0.00105 0.00000 0.00374
Si4 0.04848 0.00000 -0.31828
Si5 -0.00096 0.00000 0.00354
Si6 0.00274 0.00000 -0.00250
Si7 -0.00140 0.00000 0.00474
Si8 -0.00060 0.00000 0.00116
Si9 -0.00078 0.00000 0.00163
Se1 0.00077 0.00000 -0.00028
Se2 0.00240 0.00000 0.00477
Se3 -0.00471 0.00000 0.01132
Se4 0.00104 0.00000 -0.00030
Se5 -0.00143 0.00000 -0.00324
Se6 0.00113 0.00000 -0.00391
Se7 -0.00391 0.00000 -0.00281
Se8 0.00100 0.00000 -0.00339
Se9 0.00064 0.00000 0.00202
Se10 -0.01918 0.00000 0.14713
Se11 -0.00107 0.00000 -0.00049
Se12 0.00017 0.00000 -0.00172
Se13 -0.00006 0.00000 -0.00183
Se14 -0.00211 0.00000 -0.00003
Se15 0.00115 0.00000 0.00005
Se16 -0.00244 0.00000 -0.00381
Se17 0.00012 0.00000 -0.00015
Se18 0.06792 0.00000 0.08913
Se19 0.00223 0.00000 -0.00186
Se20 -0.00094 0.00000 0.00018
Se21 -0.00059 0.00000 -0.00175
Se22 -0.00059 0.00000 -0.00266
Se23 -0.00014 0.00000 -0.00179
Se24 0.00251 0.00000 -0.00116
Se25 -0.00069 0.00000 -0.00157
Se26 0.00118 0.00000 -0.00114
Se27 -0.00023 0.00000 -0.00032
Zr1 0.02490 0.00000 0.01259
Zr2 -0.00029 0.00000 0.00670
Zr3 0.00041 0.00000 0.00309
Zr4 0.00649 0.00000 0.00291
Zr5 -0.00015 0.00000 0.00150
Zr6 -0.00108 0.00000 0.00364

Si5 moved by -0.01489 0.00177 0.00003
O1 -0.00119 0.00000 -0.00015
O2 -0.00155 0.00000 -0.00033
O3 -0.11779 0.00157 -0.15307
Si1 0.00108 0.00000 0.00159
Si2 0.00059 0.00000 0.00073
Si3 0.00304 0.00000 0.00258
Si4 0.00267 0.00000 0.00172
Si5 0.39997 -0.01758 0.11682
Si6 -0.00086 0.00000 -0.00033
Si7 -0.02829 0.00007 -0.02474
Si8 0.00172 0.00000 -0.00054
Si9 -0.00445 -0.00001 -0.00081
Se1 0.00068 0.00000 -0.00028
Se2 -0.00264 0.00000 0.00058
Se3 -0.00289 0.00000 -0.00174
Se4 0.00274 0.00001 -0.00160
Se5 -0.00191 0.00000 -0.00266
Se6 -0.00001 0.00000 -0.00283
Se7 -0.00108 0.00000 -0.00005
Se8 0.00108 0.00000 -0.00118
Se9 0.00027 0.00000 0.00189
Se10 -0.00043 0.00000 -0.00176
Se11 -0.17423 0.01434 -0.00909
Se12 -0.07260 0.00085 0.06116
Se13 0.00106 0.00001 -0.00130
Se14 0.00111 0.00001 -0.00103
Se15 0.00256 -0.00001 -0.00104
Se16 -0.00258 0.00028 -0.00280
Se17 0.00179 -0.00010 -0.00007
Se18 0.00209 0.00000 0.00279
Se19 0.00486 -0.00005 -0.00007
Se20 -0.00125 0.00000 0.00063
Se21 -0.00117 0.00000 -0.00086
Se22 -0.00190 0.00002 0.00025
Se23 0.00177 0.00000 -0.00112
Se24 0.00384 -0.00006 0.00048
Se25 0.00015 0.00000 -0.00132
Se26 0.00193 0.00000 -0.00143
Se27 0.00182 0.00023 0.00334
Zr1 0.00080 0.00000 0.00069
Zr2 0.00042 0.00000 0.00222
Zr3 -0.01503 0.00029 0.00657
Zr4 -0.00129 0.00012 0.00330
Zr5 -0.00121 0.00000 0.00067
Zr6 -0.00370 0.00000 0.00422

Si5 moved by 0.01489 -0.00177 -0.00003
O1 -0.00190 0.00000 -0.00001
O2 0.00252 0.00000 -0.00101
O3 0.11783 -0.00191 0.14753
Si1 0.00155 0.00000 -0.00028
Si2 -0.00128 0.00000 0.00188
Si3 -0.00073 0.00000 -0.00214
Si4 -0.00206 0.00000 -0.00015
Si5 -0.40119 0.01979 -0.11452
Si6 0.00186 0.00000 -0.00230
Si7 0.02701 -0.00010 0.02609
Si8 0.00094 0.00000 -0.00017
Si9 0.00294 0.00000 -0.00089
Se1 0.00058 0.00000 0.00082
Se2 -0.00192 0.00000 0.00029
Se3 -0.00246 0.00000 -0.00148
Se4 0.00139 -0.00001 -0.00066
Se5 -0.00104 0.00000 0.00166
Se6 0.00242 0.00000 0.00002
Se7 -0.00056 0.00000 0.00200
Se8 0.00094 0.00000 0.00049
Se9 0.00053 0.00000 0.00267
Se10 0.00130 0.00000 0.00071
Se11 0.17510 -0.01608 0.01045
Se12 0.07001 -0.00098 -0.06059
Se13 -0.00123 -0.00001 -0.00001
Se14 -0.00142 -0.00001 0.00076
Se15 0.00090 0.00001 0.00063
Se16 -0.00466 -0.00027 -0.00132
Se17 -0.00121 0.00010 0.00307
Se18 0.00292 0.00000 0.00334
Se19 -0.00129 0.00005 0.00142
Se20 -0.00123 0.00000 0.00078
Se21 -0.00169 0.00000 -0.00032
Se22 0.00115 -0.00002 -0.00258
Se23 -0.00215 0.00000 0.00006
Se24 0.00104 0.00006 0.00022
Se25 -0.00223 0.00000 0.00082
Se26 0.00019 0.00000 0.00188
Se27 -0.00284 -0.00023 -0.00127
Zr1 -0.00078 0.00000 -0.00203
Zr2 -0.00148 0.00000 -0.00179
Zr3 0.01536 -0.00028 -0.00773
Zr4 0.00297 -0.00013 -0.00155
Zr5 0.00220 0.00000 -0.00170
Zr6 0.00175 0.00000 -0.00310

Si5 moved by 0.00040 0.00000 -0.01499
O1 0.00001 0.00000 0.00139
O2 0.00217 0.00000 0.00084
O3 -0.13234 -0.00001 -0.29949
Si1 0.00012 0.00000 -0.00091
Si2 -0.00127 0.00000 -0.00101
Si3 0.00075 0.00000 -0.00551
Si4 -0.00144 0.00000 -0.00296
Si5 0.11787 0.00000 0.45242
Si6 0.00173 0.00000 -0.00309
Si7 -0.06571 0.00000 -0.02713
Si8 0.00130 0.00000 -0.00228
Si9 -0.00081 0.00000 0.00088
Se1 0.00127 0.00000 0.00094
Se2 -0.00221 0.00000 0.00139
Se3 -0.00297 0.00000 -0.00015
Se4 0.00143 0.00000 -0.00047
Se5 -0.00158 0.00000 0.00174
Se6 0.00099 0.00000 0.00029
Se7 -0.00096 0.00000 0.00337
Se8 0.00072 0.00000 0.00194
Se9 0.00074 0.00000 0.00283
Se10 0.00172 0.00000 0.00192
Se11 -0.01584 0.00000 -0.02374
Se12 0.05178 0.00000 -0.10338
Se13 -0.00039 0.00000 -0.00159
Se14 -0.00127 0.00000 0.00104
Se15 0.00052 0.00000 0.00142
Se16 -0.00429 0.00000 -0.00057
Se17 -0.00472 0.00000 0.00164
Se18 0.00288 0.00000 0.00418
Se19 0.01390 0.00000 -0.01376
Se20 -0.00124 0.00000 0.00106
Se21 -0.00116 0.00000 -0.00029
Se22 0.00129 0.00000 0.00090
Se23 0.00016 0.00000 -0.00147
Se24 0.00401 0.00000 -0.00132
Se25 -0.00048 0.00000 -0.00122
Se26 0.00121 0.00000 -0.00072
Se27 0.00935 0.00000 0.00400
Zr1 -0.00032 0.00000 -0.00441
Zr2 -0.00049 0.00000 -0.00402
Zr3 0.02257 0.00000 0.01414
Zr4 0.00386 0.00000 -0.00223
Zr5 -0.00166 0.00000 -0.00009
Zr6 -0.00123 0.00000 0.00352

Si5 moved by -0.00040 0.00000 0.01499
O1 -0.00308 0.00000 -0.00154
O2 -0.00120 0.00000 -0.00217
O3 0.11737 -0.00001 0.27661
Si1 0.00250 0.00000 0.00222
Si2 0.00059 0.00000 0.00360
Si3 0.00155 0.00000 0.00590
Si4 0.00204 0.00000 0.00451
Si5 -0.09542 0.00000 -0.43247
Si6 -0.00072 0.00000 0.00045
Si7 0.06384 0.00000 0.02849
Si8 0.00135 0.00000 0.00157
Si9 -0.00072 0.00000 -0.00258
Se1 0.00000 0.00000 -0.00040
Se2 -0.00236 0.00000 -0.00051
Se3 -0.00240 0.00000 -0.00306
Se4 0.00270 0.00000 -0.00178
Se5 -0.00136 0.00000 -0.00272
Se6 0.00143 0.00000 -0.00308
Se7 -0.00069 0.00000 -0.00141
Se8 0.00130 0.00000 -0.00261
Se9 0.00006 0.00000 0.00174
Se10 -0.00084 0.00000 -0.00295
Se11 0.01134 0.00000 0.02373
Se12 -0.05743 0.00000 0.10491
Se13 0.00023 0.00000 0.00027
Se14 0.00095 0.00000 -0.00131
Se15 0.00293 0.00000 -0.00181
Se16 -0.00307 0.00000 -0.00351
Se17 0.00532 0.00000 0.00132
Se18 0.00213 0.00000 0.00194
Se19 -0.01024 0.00000 0.01521
Se20 -0.00125 0.00000 0.00035
Se21 -0.00171 0.00000 -0.00089
Se22 -0.00203 0.00000 -0.00325
Se23 -0.00053 0.00000 0.00039
Se24 0.00094 0.00000 0.00200
Se25 -0.00160 0.00000 0.00071
Se26 0.00092 0.00000 0.00115
Se27 -0.01030 0.00000 -0.00195
Zr1 0.00034 0.00000 0.00304
Zr2 -0.00058 0.00000 0.00440
Zr3 -0.02200 0.00000 -0.01526
Zr4 -0.00214 0.00000 0.00400
Zr5 0.00264 0.00000 -0.00092
Zr6 -0.00075 0.00000 -0.00234

Si6 moved by -0.01489 0.00177 0.00003
O1 -0.00456 0.00000 -0.00202
O2 0.01007 0.00000 -0.00150
O3 0.00045 0.00000 -0.00095
Si1 0.00383 0.00002 0.00517
Si2 -0.00818 0.00001 0.00557
Si3 0.00107 0.00000 0.00082
Si4 -0.00606 -0.00001 -0.00162
Si5 -0.00146 -0.00001 0.00107
Si6 0.25322 -0.01889 -0.07429
Si7 -0.00106 0.00000 0.00248
Si8 0.00391 0.00000 0.00085
Si9 -0.00098 -0.00001 -0.00035
Se1 -0.00031 -0.00001 -0.00221
Se2 -0.00077 -0.00006 -0.00242
Se3 -0.00210 0.00002 -0.00279
Se4 -0.08405 0.01539 0.07481
Se5 -0.00142 0.00000 -0.00072
Se6 0.00128 0.00000 -0.00169
Se7 -0.00008 0.00000 0.00061
Se8 0.00140 0.00000 -0.00044
Se9 -0.00078 -0.00007 0.00038
Se10 0.00207 0.00000 0.00100
Se11 -0.00080 0.00001 0.00000
Se12 -0.00011 -0.00002 -0.00170
Se13 0.00014 0.00003 -0.00130
Se14 -0.14631 0.00154 -0.02361
Se15 -0.02505 0.00150 -0.01408
Se16 -0.00289 0.00009 -0.00462
Se17 -0.00312 0.00014 -0.00032
Se18 0.00409 0.00005 0.00463
Se19 0.00193 0.00001 -0.00029
Se20 -0.00179 0.00000 0.00055
Se21 -0.00176 0.00000 -0.00090
Se22 -0.00038 0.00000 -0.00141
Se23 -0.00015 0.00000 -0.00098
Se24 0.00248 0.00001 -0.00026
Se25 -0.00095 0.00000 -0.00120
Se26 0.00132 0.00000 -0.00078
Se27 -0.00028 0.00000 0.00050
Zr1 -0.00325 0.00000 -0.00059
Zr2 -0.00091 0.00000 0.00077
Zr3 0.00098 0.00007 0.00285
Zr4 0.01128 0.00020 0.03723
Zr5 0.00130 0.00000 0.00163
Zr6 -0.00128 0.00000 0.00212

Si6 moved by 0.01489 -0.00177 -0.00003
O1 0.00149 0.00000 0.00188
O2 -0.00896 0.00000 0.00014
O3 0.00024 -0.00001 0.00173
Si1 -0.00122 -0.00002 -0.00387
Si2 0.00738 -0.00001 -0.00285
Si3 0.00125 0.00000 -0.00036
Si4 0.00657 0.00001 0.00316
Si5 0.00127 0.00000 -0.00130
Si6 -0.26375 0.01768 0.06898
Si7 -0.00037 0.00000 -0.00070
Si8 -0.00126 0.00000 -0.00156
Si9 -0.00054 0.00001 -0.00136
Se1 0.00158 0.00001 0.00276
Se2 -0.00372 0.00005 0.00325
Se3 -0.00320 -0.00002 -0.00047
Se4 0.08886 -0.01428 -0.07552
Se5 -0.00153 0.00000 -0.00028
Se6 0.00114 0.00000 -0.00112
Se7 -0.00155 0.00000 0.00133
Se8 0.00062 0.00000 -0.00025
Se9 0.00160 0.00007 0.00418
Se10 -0.00118 0.00000 -0.00204
Se11 -0.00194 -0.00001 0.00060
Se12 -0.00075 0.00002 -0.00110
Se13 -0.00029 -0.00003 -0.00003
Se14 0.15684 -0.00139 0.02392
Se15 0.02879 -0.00150 0.01430
Se16 -0.00438 -0.00009 0.00055
Se17 0.00374 -0.00014 0.00334
Se18 0.00095 -0.00005 0.00152
Se19 0.00169 -0.00001 0.00163
Se20 -0.00069 0.00000 0.00085
Se21 -0.00110 0.00000 -0.00029
Se22 -0.00036 0.00000 -0.00098
Se23 -0.00023 0.00000 -0.00009
Se24 0.00246 0.00000 0.00095
Se25 -0.00114 0.00000 0.00069
Se26 0.00080 0.00000 0.00122
Se27 -0.00065 0.00000 0.00161
Zr1 0.00323 0.00000 -0.00073
Zr2 -0.00016 0.00000 -0.00036
Zr3 -0.00050 -0.00007 -0.00408
Zr4 -0.00996 -0.00025 -0.03561
Zr5 -0.00033 0.00000 -0.00265
Zr6 -0.00070 0.00000 -0.00096

Si6 moved by 0.00040 0.00000 -0.01499
O1 0.00003 0.00000 0.00269
O2 -0.00259 0.00000 -0.00096
O3 0.00031 -0.00001 0.00177
Si1 0.00099 0.00000 -0.00409
Si2 0.00438 0.00000 0.00174
Si3 0.00116 0.00000 -0.00106
Si4 0.00271 0.00000 0.00207
Si5 0.00094 0.00000 -0.00190
Si6 -0.07610 0.00000 0.28598
Si7 0.00013 0.00000 -0.00085
Si8 -0.00005 0.00000 -0.00341
Si9 -0.00008 0.00000 -0.00332
Se1 0.00129 0.00000 0.00280
Se2 -0.00582 0.00000 -0.00008
Se3 -0.00326 0.00000 -0.00092
Se4 0.07823 0.00000 -0.11122
Se5 -0.00147 0.00000 0.00011
Se6 0.00120 0.00000 -0.00067
Se7 -0.00109 0.00000 0.00162
Se8 0.00072 0.00000 0.00032
Se9 0.00101 0.00000 0.00314
Se10 -0.00096 0.00000 -0.00158
Se11 -0.00195 0.00000 0.00073
Se12 -0.00185 0.00000 -0.00047
Se13 -0.00111 0.00000 0.00056
Se14 -0.00438 0.00000 -0.02194
Se15 -0.02443 0.00000 -0.15499
Se16 -0.00825 0.00000 -0.00543
Se17 -0.00141 0.00000 0.00309
Se18 0.00231 0.00000 0.00296
Se19 0.00133 0.00000 0.00188
Se20 -0.00120 0.00000 0.00160
Se21 -0.00179 0.00000 0.00048
Se22 -0.00031 0.00000 -0.00066
Se23 -0.00033 0.00000 0.00051
Se24 0.00239 0.00000 0.00196
Se25 -0.00144 0.00000 0.00127
Se26 0.00057 0.00000 0.00178
Se27 -0.00080 0.00000 0.00181
Zr1 0.00203 0.00000 -0.00194
Zr2 -0.00041 0.00000 -0.00149
Zr3 0.00332 0.00000 -0.00276
Zr4 0.03603 0.00000 0.00443
Zr5 0.00042 0.00000 -0.00340
Zr6 -0.00042 0.00000 -0.00217

Si6 moved by -0.00040 0.00000 0.01499
O1 -0.00312 0.00000 -0.00286
O2 0.00358 0.00000 -0.00037
O3 0.00037 -0.00001 -0.00098
Si1 0.00163 0.00000 0.00542
Si2 -0.00506 0.00000 0.00086
Si3 0.00116 0.00000 0.00151
Si4 -0.00212 0.00000 -0.00054
Si5 -0.00111 0.00000 0.00166
Si6 0.08100 0.00000 -0.27831
Si7 -0.00155 0.00000 0.00263
Si8 0.00272 0.00000 0.00271
Si9 -0.00144 0.00000 0.00161
Se1 -0.00002 0.00000 -0.00227
Se2 0.00126 0.00000 0.00097
Se3 -0.00208 0.00000 -0.00230
Se4 -0.07623 0.00000 0.10912
Se5 -0.00149 0.00000 -0.00110
Se6 0.00122 0.00000 -0.00214
Se7 -0.00054 0.00000 0.00035
Se8 0.00129 0.00000 -0.00099
Se9 -0.00020 0.00000 0.00140
Se10 0.00183 0.00000 0.00054
Se11 -0.00080 0.00000 -0.00013
Se12 0.00098 0.00000 -0.00233
Se13 0.00094 0.00000 -0.00188
Se14 0.00334 0.00000 0.02152
Se15 0.02664 0.00000 0.14395
Se16 0.00094 0.00000 0.00140
Se17 0.00204 0.00000 -0.00011
Se18 0.00271 0.00000 0.00319
Se19 0.00230 0.00000 -0.00054
Se20 -0.00128 0.00000 -0.00020
Se21 -0.00108 0.00000 -0.00167
Se22 -0.00043 0.00000 -0.00172
Se23 -0.00004 0.00000 -0.00159
Se24 0.00255 0.00000 -0.00127
Se25 -0.00064 0.00000 -0.00178
Se26 0.00155 0.00000 -0.00133
Se27 -0.00013 0.00000 0.00030
Zr1 -0.00201 0.00000 0.00057
Zr2 -0.00066 0.00000 0.00187
Zr3 -0.00285 0.00000 0.00152
Zr4 -0.03416 0.00000 -0.00243
Zr5 0.00055 0.00000 0.00239
Zr6 -0.00156 0.00000 0.00332

Si7 moved by -0.01489 0.00177 0.00003
O1 -0.00211 0.00001 -0.00046
O2 -0.00008 0.00000 -0.00072
O3 -0.27658 0.00199 -0.12734
Si1 0.00195 0.00000 0.00071
Si2 -0.00029 0.00000 0.00156
Si3 0.00302 0.00000 0.00702
Si4 0.00071 0.00000 0.00147
Si5 -0.02762 0.00010 -0.06491
Si6 0.00016 0.00000 -0.00049
Si7 0.42109 -0.01938 0.11595
Si8 0.00133 -0.00002 -0.00014
Si9 -0.00309 0.00002 -0.00062
Se1 0.00044 0.00000 0.00055
Se2 -0.00234 0.00000 0.00028
Se3 -0.00261 0.00000 -0.00204
Se4 0.00250 0.00000 -0.00177
Se5 -0.00208 0.00000 -0.00296
Se6 -0.00015 -0.00005 -0.00182
Se7 -0.00099 0.00000 0.00003
Se8 0.00122 0.00000 -0.00103
Se9 0.00022 0.00000 0.00227
Se10 0.00016 0.00000 -0.00119
Se11 0.00140 0.00023 0.01030
Se12 -0.01355 0.00001 0.01039
Se13 0.00084 0.00000 -0.00078
Se14 0.00046 0.00001 -0.00030
Se15 0.00124 -0.00001 -0.00114
Se16 -0.00646 -0.00002 -0.00549
Se17 0.00226 -0.00011 -0.00251
Se18 0.00263 0.00000 0.00279
Se19 -0.09555 0.00177 0.05257
Se20 -0.00129 0.00000 0.00075
Se21 -0.00221 -0.00005 -0.00112
Se22 -0.00256 0.00001 -0.00350
Se23 0.00042 0.00004 -0.00076
Se24 0.00408 0.00000 0.00044
Se25 -0.00120 -0.00002 -0.00004
Se26 0.00175 0.00000 -0.00009
Se27 -0.02309 0.01566 -0.01205
Zr1 0.00015 0.00000 0.00041
Zr2 0.00034 0.00000 0.00183
Zr3 0.01602 -0.00018 0.02103
Zr4 0.00152 -0.00002 0.00411
Zr5 0.00107 0.00001 -0.00222
Zr6 -0.00311 -0.00001 0.00103

Si7 moved by 0.01489 -0.00177 -0.00003
O1 -0.00096 -0.00001 0.00032
O2 0.00106 0.00000 -0.00060
O3 0.30061 -0.00143 0.14445
Si1 0.00068 0.00000 0.00058
Si2 -0.00040 0.00000 0.00102
Si3 -0.00072 0.00000 -0.00665
Si4 -0.00012 0.00000 0.00007
Si5 0.02782 -0.00007 0.06515
Si6 0.00085 0.00000 -0.00215
Si7 -0.44294 0.01870 -0.13687
Si8 0.00133 0.00002 -0.00058
Si9 0.00158 -0.00002 -0.00107
Se1 0.00083 0.00000 -0.00001
Se2 -0.00222 0.00000 0.00061
Se3 -0.00275 0.00000 -0.00118
Se4 0.00163 0.00000 -0.00048
Se5 -0.00086 0.00000 0.00198
Se6 0.00257 0.00005 -0.00097
Se7 -0.00065 0.00000 0.00194
Se8 0.00080 0.00000 0.00036
Se9 0.00058 0.00000 0.00230
Se10 0.00073 0.00000 0.00015
Se11 -0.00407 -0.00022 -0.00969
Se12 0.01261 -0.00001 -0.01324
Se13 -0.00100 0.00000 -0.00055
Se14 -0.00078 -0.00001 0.00003
Se15 0.00223 0.00001 0.00074
Se16 -0.00078 0.00002 0.00134
Se17 -0.00166 0.00011 0.00568
Se18 0.00239 0.00000 0.00335
Se19 0.09539 -0.00188 -0.04703
Se20 -0.00119 0.00000 0.00066
Se21 -0.00066 0.00005 -0.00006
Se22 0.00182 -0.00001 0.00117
Se23 -0.00079 -0.00004 -0.00032
Se24 0.00085 0.00000 0.00024
Se25 -0.00088 0.00002 -0.00046
Se26 0.00038 0.00000 0.00053
Se27 0.02277 -0.01548 0.01582
Zr1 -0.00013 0.00000 -0.00178
Zr2 -0.00141 0.00000 -0.00145
Zr3 -0.01563 0.00018 -0.02232
Zr4 0.00012 0.00002 -0.00238
Zr5 -0.00009 -0.00001 0.00117
Zr6 0.00112 0.00001 0.00016

Si7 moved by 0.00040 0.00000 -0.01499
O1 0.00152 0.00000 0.00241
O2 0.00164 0.00000 0.00107
O3 -0.15034 -0.00001 -0.12469
Si1 -0.00117 0.00000 -0.00074
Si2 -0.00074 0.00000 -0.00155
Si3 0.00530 0.00000 -0.00025
Si4 -0.00100 0.00000 -0.00313
Si5 -0.02477 0.00000 -0.02695
Si6 0.00211 0.00000 -0.00303
Si7 0.11409 0.00000 0.40867
Si8 0.00188 0.00000 -0.00379
Si9 -0.00043 0.00000 0.00029
Se1 0.00174 0.00000 0.00058
Se2 -0.00240 0.00000 0.00155
Se3 -0.00318 0.00000 0.00009
Se4 0.00131 0.00000 -0.00046
Se5 -0.00255 0.00000 -0.00043
Se6 -0.00048 0.00000 -0.00081
Se7 -0.00139 0.00000 0.00330
Se8 0.00069 0.00000 0.00225
Se9 0.00089 0.00000 0.00273
Se10 0.00160 0.00000 0.00187
Se11 0.00092 0.00000 0.00245
Se12 -0.00103 0.00000 0.00159
Se13 -0.00013 0.00000 -0.00188
Se14 -0.00143 0.00000 0.00112
Se15 0.00069 0.00000 0.00078
Se16 -0.00520 0.00000 0.00121
Se17 -0.00148 0.00000 -0.00074
Se18 0.00272 0.00000 0.00422
Se19 0.05853 0.00000 -0.06237
Se20 -0.00132 0.00000 0.00126
Se21 -0.00145 0.00000 -0.00094
Se22 -0.00257 0.00000 -0.00005
Se23 -0.00046 0.00000 -0.00135
Se24 0.00191 0.00000 -0.00213
Se25 0.00181 0.00000 -0.00192
Se26 0.00252 0.00000 -0.00235
Se27 -0.00582 0.00000 -0.17811
Zr1 0.00022 0.00000 -0.00474
Zr2 0.00104 0.00000 -0.00413
Zr3 0.00977 0.00000 -0.01805
Zr4 0.00412 0.00000 -0.00198
Zr5 -0.00539 0.00000 0.00074
Zr6 -0.00231 0.00000 0.00837

Si7 moved by -0.00040 0.00000 0.01499
O1 -0.00460 0.00000 -0.00257
O2 -0.00067 0.00000 -0.00240
O3 0.15764 -0.00001 0.12634
Si1 0.00380 0.00000 0.00205
Si2 0.00005 0.00000 0.00414
Si3 -0.00295 0.00000 0.00071
Si4 0.00160 0.00000 0.00468
Si5 0.02502 0.00000 0.02655
Si6 -0.00111 0.00000 0.00040
Si7 -0.11829 0.00000 -0.40640
Si8 0.00077 0.00000 0.00307
Si9 -0.00111 0.00000 -0.00199
Se1 -0.00047 0.00000 -0.00005
Se2 -0.00217 0.00000 -0.00067
Se3 -0.00218 0.00000 -0.00331
Se4 0.00282 0.00000 -0.00180
Se5 -0.00042 0.00000 -0.00058
Se6 0.00285 0.00000 -0.00197
Se7 -0.00025 0.00000 -0.00134
Se8 0.00132 0.00000 -0.00293
Se9 -0.00009 0.00000 0.00183
Se10 -0.00072 0.00000 -0.00291
Se11 -0.00362 0.00000 -0.00176
Se12 0.00014 0.00000 -0.00434
Se13 -0.00002 0.00000 0.00055
Se14 0.00111 0.00000 -0.00139
Se15 0.00277 0.00000 -0.00119
Se16 -0.00207 0.00000 -0.00534
Se17 0.00209 0.00000 0.00374
Se18 0.00229 0.00000 0.00191
Se19 -0.05844 0.00000 0.06567
Se20 -0.00116 0.00000 0.00015
Se21 -0.00141 0.00000 -0.00022
Se22 0.00179 0.00000 -0.00232
Se23 0.00012 0.00000 0.00026
Se24 0.00304 0.00000 0.00283
Se25 -0.00384 0.00000 0.00144
Se26 -0.00039 0.00000 0.00280
Se27 0.00415 0.00000 0.17670
Zr1 -0.00020 0.00000 0.00338
Zr2 -0.00209 0.00000 0.00452
Zr3 -0.00936 0.00000 0.01697
Zr4 -0.00244 0.00000 0.00376
Zr5 0.00639 0.00000 -0.00175
Zr6 0.00031 0.00000 -0.00721

Si8 moved by -0.01489 0.00177 0.00003
O1 -0.32667 0.00134 -0.15876
O2 0.00234 0.00000 -0.00104
O3 -0.00043 0.00000 -0.00019
Si1 -0.06894 0.00007 -0.00083
Si2 -0.00093 0.00000 0.00109
Si3 -0.00168 -0.00001 -0.00184
Si4 -0.00045 0.00000 0.00268
Si5 0.00030 0.00000 -0.00013
Si6 0.00309 0.00000 -0.00262
Si7 -0.00072 -0.00002 0.00145
Si8 0.54987 -0.01760 0.07576
Si9 -0.00072 0.00000 -0.00065
Se1 0.00456 0.00000 -0.01093
Se2 -0.00210 0.00000 0.00022
Se3 -0.00201 0.00000 -0.00208
Se4 0.00111 0.00000 -0.00126
Se5 -0.00019 0.00000 -0.00030
Se6 0.00270 0.00000 -0.00054
Se7 0.00118 -0.00001 -0.00004
Se8 0.00317 -0.00006 -0.00112
Se9 0.00868 0.00023 0.00238
Se10 0.00046 0.00000 -0.00098
Se11 -0.00157 0.00000 0.00043
Se12 -0.00059 0.00000 -0.00142
Se13 -0.00014 0.00000 -0.00059
Se14 -0.00101 0.00000 0.00005
Se15 0.00076 0.00000 0.00033
Se16 -0.00381 0.00000 -0.00210
Se17 0.00007 0.00000 0.00145
Se18 0.00261 0.00000 0.00263
Se19 0.00170 0.00000 0.00058
Se20 -0.14027 0.01445 0.06822
Se21 -0.02795 0.00193 0.01179
Se22 0.00076 0.00000 -0.00023
Se23 -0.00068 -0.00001 -0.00098
Se24 0.00272 0.00001 -0.00004
Se25 -0.00505 -0.00014 0.00246
Se26 0.00024 -0.00002 -0.00235
Se27 0.00022 0.00006 0.00038
Zr1 -0.00388 -0.00002 0.00147
Zr2 -0.00622 0.00001 -0.00045
Zr3 0.00038 0.00000 -0.00032
Zr4 0.00164 0.00000 0.00106
Zr5 0.00702 -0.00021 0.01486
Zr6 0.00045 -0.00002 0.00251

Si8 moved by 0.01489 -0.00177 -0.00003
O1 0.29812 -0.00196 0.14251
O2 -0.00136 0.00000 -0.00029
O3 0.00111 -0.00001 0.00097
Si1 0.07080 -0.00012 0.00165
Si2 0.00023 0.00000 0.00151
Si3 0.00402 0.00001 0.00230
Si4 0.00104 0.00000 -0.00113
Si5 -0.00048 0.00000 -0.00010
Si6 -0.00208 0.00000 -0.00001
Si7 -0.00071 0.00002 0.00034
Si8 -0.52294 0.01985 -0.05683
Si9 -0.00080 0.00000 -0.00106
Se1 -0.00329 0.00000 0.01146
Se2 -0.00247 0.00000 0.00066
Se3 -0.00334 0.00000 -0.00113
Se4 0.00302 0.00000 -0.00100
Se5 -0.00277 0.00000 -0.00070
Se6 -0.00033 0.00000 -0.00229
Se7 -0.00281 0.00001 0.00200
Se8 -0.00119 0.00007 0.00044
Se9 -0.00793 -0.00024 0.00217
Se10 0.00041 0.00000 -0.00006
Se11 -0.00118 0.00000 0.00017
Se12 -0.00028 0.00000 -0.00140
Se13 -0.00002 0.00000 -0.00074
Se14 0.00070 0.00000 -0.00032
Se15 0.00270 0.00000 -0.00075
Se16 -0.00347 0.00000 -0.00202
Se17 0.00054 0.00000 0.00154
Se18 0.00241 0.00000 0.00350
Se19 0.00193 0.00000 0.00075
Se20 0.13954 -0.01600 -0.06917
Se21 0.02529 -0.00196 -0.01363
Se22 -0.00150 0.00001 -0.00215
Se23 0.00031 0.00001 -0.00010
Se24 0.00222 0.00000 0.00073
Se25 0.00301 0.00014 -0.00300
Se26 0.00187 0.00002 0.00278
Se27 -0.00115 -0.00006 0.00172
Zr1 0.00391 0.00002 -0.00283
Zr2 0.00514 -0.00001 0.00084
Zr3 0.00009 0.00000 -0.00088
Zr4 0.00005 0.00000 0.00071
Zr5 -0.00598 0.00022 -0.01584
Zr6 -0.00244 0.00002 -0.00134

Si8 moved by 0.00040 0.00000 -0.01499
O1 -0.12361 0.00000 -0.10757
O2 0.00082 0.00000 0.00027
O3 0.00249 -0.00001 0.00359
Si1 -0.03670 0.00000 0.01350
Si2 -0.00009 0.00000 -0.00052
Si3 0.00263 0.00000 0.00344
Si4 -0.00005 0.00000 -0.00080
Si5 -0.00029 0.00000 -0.00204
Si6 0.00164 0.00000 -0.00431
Si7 -0.00049 0.00000 -0.00254
Si8 0.05768 0.00000 0.30943
Si9 0.00005 0.00000 -0.00257
Se1 0.00145 0.00000 -0.01352
Se2 -0.00242 0.00000 0.00092
Se3 -0.00305 0.00000 -0.00076
Se4 0.00147 0.00000 0.00006
Se5 -0.00188 0.00000 -0.00190
Se6 -0.00003 0.00000 -0.00318
Se7 -0.00085 0.00000 0.00065
Se8 -0.00125 0.00000 -0.00048
Se9 0.00671 0.00000 -0.00053
Se10 0.00093 0.00000 -0.00005
Se11 -0.00132 0.00000 0.00042
Se12 -0.00095 0.00000 -0.00072
Se13 -0.00051 0.00000 0.00043
Se14 -0.00058 0.00000 0.00146
Se15 0.00111 0.00000 0.00123
Se16 -0.00418 0.00000 -0.00021
Se17 -0.00037 0.00000 0.00346
Se18 0.00246 0.00000 0.00344
Se19 0.00139 0.00000 0.00261
Se20 0.06196 0.00000 -0.06359
Se21 0.00496 0.00000 -0.13183
Se22 -0.00111 0.00000 -0.00290
Se23 -0.00122 0.00000 0.00043
Se24 0.00239 0.00000 0.00156
Se25 -0.00148 0.00000 0.00197
Se26 -0.00343 0.00000 0.00182
Se27 -0.00209 0.00000 0.00214
Zr1 -0.00001 0.00000 -0.00167
Zr2 0.00355 0.00000 0.00524
Zr3 0.00098 0.00000 -0.00404
Zr4 0.00224 0.00000 -0.00245
Zr5 0.02930 0.00000 -0.00672
Zr6 0.00176 0.00000 -0.00315

Si8 moved by -0.00040 0.00000 0.01499
O1 0.11508 0.00000 0.10717
O2 0.00015 0.00000 -0.00161
O3 -0.00182 -0.00001 -0.00282
Si1 0.03937 0.00000 -0.01219
Si2 -0.00060 0.00000 0.00313
Si3 -0.00031 0.00000 -0.00299
Si4 0.00065 0.00000 0.00235
Si5 0.00012 0.00000 0.00181
Si6 -0.00064 0.00000 0.00167
Si7 -0.00093 0.00000 0.00434
Si8 -0.04766 0.00000 -0.32152
Si9 -0.00157 0.00000 0.00085
Se1 -0.00016 0.00000 0.01416
Se2 -0.00214 0.00000 -0.00005
Se3 -0.00231 0.00000 -0.00246
Se4 0.00267 0.00000 -0.00231
Se5 -0.00107 0.00000 0.00090
Se6 0.00243 0.00000 0.00037
Se7 -0.00080 0.00000 0.00131
Se8 0.00326 0.00000 -0.00020
Se9 -0.00599 0.00000 0.00506
Se10 -0.00005 0.00000 -0.00100
Se11 -0.00143 0.00000 0.00018
Se12 0.00007 0.00000 -0.00209
Se13 0.00034 0.00000 -0.00174
Se14 0.00027 0.00000 -0.00172
Se15 0.00235 0.00000 -0.00163
Se16 -0.00310 0.00000 -0.00390
Se17 0.00098 0.00000 -0.00047
Se18 0.00256 0.00000 0.00269
Se19 0.00223 0.00000 -0.00128
Se20 -0.06441 0.00000 0.06631
Se21 -0.00948 0.00000 0.14065
Se22 0.00037 0.00000 0.00051
Se23 0.00084 0.00000 -0.00151
Se24 0.00255 0.00000 -0.00086
Se25 -0.00078 0.00000 -0.00234
Se26 0.00558 0.00000 -0.00143
Se27 0.00116 0.00000 -0.00004
Zr1 0.00005 0.00000 0.00033
Zr2 -0.00464 0.00000 -0.00485
Zr3 -0.00049 0.00000 0.00282
Zr4 -0.00054 0.00000 0.00420
Zr5 -0.02844 0.00000 0.00585
Zr6 -0.00370 0.00000 0.00434

Si9 moved by -0.01489 0.00177 0.00003
O1 -0.00158 0.00000 -0.00033
O2 0.00071 0.00000 -0.00078
O3 0.00379 -0.00001 0.00211
Si1 0.00092 0.00000 0.00150
Si2 -0.00041 0.00001 0.00151
Si3 0.00130 -0.00003 -0.00201
Si4 0.00019 0.00000 0.00080
Si5 -0.00381 -0.00001 -0.00027
Si6 0.00028 -0.00001 -0.00064
Si7 -0.00305 0.00002 0.00115
Si8 0.00137 0.00000 0.00045
Si9 0.19815 -0.01763 -0.02592
Se1 0.00045 -0.00002 -0.00110
Se2 -0.00253 -0.00002 0.00054
Se3 -0.00265 -0.00001 -0.00163
Se4 0.00207 0.00000 -0.00120
Se5 -0.00148 0.00000 -0.00003
Se6 0.00143 0.00002 -0.00044
Se7 -0.00082 0.00000 0.00118
Se8 0.00100 0.00000 -0.00012
Se9 0.00044 0.00001 0.00192
Se10 0.00046 0.00000 -0.00046
Se11 -0.00135 0.00002 0.00036
Se12 0.00174 0.00001 -0.00165
Se13 -0.02729 0.01427 0.02296
Se14 -0.00068 0.00000 -0.00033
Se15 0.00176 -0.00002 -0.00075
Se16 -0.00341 0.00000 -0.00157
Se17 0.00082 0.00001 0.00181
Se18 0.00250 0.00000 0.00306
Se19 0.00157 0.00003 0.00033
Se20 -0.00111 0.00000 0.00035
Se21 -0.00131 0.00002 -0.00113
Se22 -0.00061 0.00010 -0.00022
Se23 -0.12049 0.00144 0.05005
Se24 -0.08043 0.00136 -0.05660
Se25 -0.00312 0.00014 -0.00321
Se26 -0.00400 0.00007 0.00041
Se27 -0.00012 0.00000 0.00095
Zr1 0.00003 0.00000 -0.00073
Zr2 -0.00056 0.00000 -0.00053
Zr3 -0.00267 -0.00002 -0.00154
Zr4 0.00172 0.00001 -0.00056
Zr5 0.00260 0.00008 0.00203
Zr6 0.03818 0.00016 0.01025

Si9 moved by 0.01489 -0.00177 -0.00003
O1 -0.00150 0.00000 0.00018
O2 0.00026 0.00000 -0.00056
O3 -0.00307 0.00000 -0.00128
Si1 0.00171 0.00000 -0.00018
Si2 -0.00028 -0.00001 0.00111
Si3 0.00101 0.00002 0.00250
Si4 0.00041 0.00000 0.00076
Si5 0.00359 0.00000 0.00002
Si6 0.00072 0.00001 -0.00198
Si7 0.00162 -0.00002 0.00061
Si8 0.00130 0.00000 -0.00116
Si9 -0.20376 0.01732 0.03334
Se1 0.00080 0.00002 0.00163
Se2 -0.00204 0.00002 0.00033
Se3 -0.00271 0.00000 -0.00160
Se4 0.00207 0.00000 -0.00107
Se5 -0.00147 0.00000 -0.00098
Se6 0.00097 -0.00002 -0.00239
Se7 -0.00082 0.00000 0.00077
Se8 0.00102 0.00000 -0.00057
Se9 0.00036 -0.00001 0.00264
Se10 0.00042 0.00000 -0.00059
Se11 -0.00138 -0.00002 0.00024
Se12 -0.00260 0.00000 -0.00116
Se13 0.02781 -0.01400 -0.02565
Se14 0.00036 0.00000 0.00006
Se15 0.00170 0.00002 0.00033
Se16 -0.00386 0.00000 -0.00256
Se17 -0.00025 -0.00001 0.00118
Se18 0.00252 0.00000 0.00307
Se19 0.00206 -0.00003 0.00103
Se20 -0.00138 0.00000 0.00106
Se21 -0.00155 -0.00001 -0.00007
Se22 -0.00012 -0.00010 -0.00220
Se23 0.12583 -0.00131 -0.05574
Se24 0.08324 -0.00145 0.05375
Se25 0.00099 -0.00014 0.00270
Se26 0.00612 -0.00007 0.00011
Se27 -0.00081 0.00000 0.00116
Zr1 -0.00001 0.00000 -0.00061
Zr2 -0.00051 0.00000 0.00095
Zr3 0.00317 0.00002 0.00029
Zr4 -0.00004 -0.00001 0.00235
Zr5 -0.00162 -0.00007 -0.00304
Zr6 -0.04031 -0.00017 -0.00877

Si9 moved by 0.00040 0.00000 -0.01499
O1 -0.00131 0.00000 0.00128
O2 -0.00202 0.00000 0.00120
O3 -0.00206 -0.00001 -0.00241
Si1 0.00101 0.00000 -0.00230
Si2 0.00232 0.00000 -0.00285
Si3 0.00107 0.00000 -0.00221
Si4 0.00172 0.00000 -0.00168
Si5 0.00005 0.00000 0.00162
Si6 0.00102 0.00000 -0.00379
Si7 -0.00042 0.00000 0.00204
Si8 0.00153 0.00000 -0.00209
Si9 -0.03440 0.00000 0.33818
Se1 0.00100 0.00000 0.00183
Se2 -0.00323 0.00000 0.00146
Se3 -0.00393 0.00000 0.00085
Se4 0.00204 0.00000 -0.00062
Se5 -0.00134 0.00000 0.00075
Se6 0.00179 0.00000 0.00004
Se7 -0.00117 0.00000 0.00302
Se8 0.00057 0.00000 0.00132
Se9 0.00063 0.00000 0.00342
Se10 0.00075 0.00000 0.00073
Se11 -0.00123 0.00000 0.00193
Se12 0.00092 0.00000 -0.00236
Se13 0.02440 0.00000 -0.16913
Se14 0.00123 0.00000 0.00065
Se15 0.00090 0.00000 -0.00003
Se16 -0.00284 0.00000 -0.00315
Se17 0.00193 0.00000 -0.00105
Se18 0.00234 0.00000 0.00374
Se19 0.00177 0.00000 -0.00073
Se20 -0.00147 0.00000 0.00132
Se21 -0.00195 0.00000 0.00014
Se22 -0.00096 0.00000 -0.00015
Se23 0.06980 0.00000 -0.06134
Se24 -0.06822 0.00000 -0.08431
Se25 -0.00362 0.00000 -0.00092
Se26 0.00274 0.00000 0.00237
Se27 -0.00028 0.00000 0.00039
Zr1 0.00102 0.00000 -0.00395
Zr2 -0.00029 0.00000 -0.00263
Zr3 -0.00086 0.00000 0.00465
Zr4 -0.00162 0.00000 0.00228
Zr5 0.00207 0.00000 -0.00359
Zr6 0.00859 0.00000 -0.02395

Si9 moved by -0.00040 0.00000 0.01499
O1 -0.00178 0.00000 -0.00142
O2 0.00299 0.00000 -0.00252
O3 0.00273 -0.00001 0.00319
Si1 0.00162 0.00000 0.00358
Si2 -0.00300 0.00000 0.00544
Si3 0.00125 0.00000 0.00268
Si4 -0.00112 0.00000 0.00321
Si5 -0.00024 0.00000 -0.00185
Si6 -0.00001 0.00000 0.00116
Si7 -0.00100 0.00000 -0.00025
Si8 0.00114 0.00000 0.00136
Si9 0.03478 0.00000 -0.33820
Se1 0.00026 0.00000 -0.00127
Se2 -0.00134 0.00000 -0.00059
Se3 -0.00143 0.00000 -0.00405
Se4 0.00209 0.00000 -0.00164
Se5 -0.00160 0.00000 -0.00174
Se6 0.00062 0.00000 -0.00285
Se7 -0.00047 0.00000 -0.00106
Se8 0.00144 0.00000 -0.00200
Se9 0.00018 0.00000 0.00115
Se10 0.00013 0.00000 -0.00177
Se11 -0.00147 0.00000 -0.00132
Se12 -0.00178 0.00000 -0.00046
Se13 -0.02554 0.00000 0.17138
Se14 -0.00154 0.00000 -0.00092
Se15 0.00254 0.00000 -0.00041
Se16 -0.00444 0.00000 -0.00097
Se17 -0.00139 0.00000 0.00402
Se18 0.00267 0.00000 0.00240
Se19 0.00184 0.00000 0.00206
Se20 -0.00102 0.00000 0.00009
Se21 -0.00092 0.00000 -0.00131
Se22 0.00022 0.00000 -0.00225
Se23 -0.06708 0.00000 0.05899
Se24 0.06911 0.00000 0.08125
Se25 0.00153 0.00000 0.00042
Se26 -0.00067 0.00000 -0.00189
Se27 -0.00065 0.00000 0.00171
Zr1 -0.00100 0.00000 0.00259
Zr2 -0.00078 0.00000 0.00302
Zr3 0.00134 0.00000 -0.00585
Zr4 0.00331 0.00000 -0.00052
Zr5 -0.00106 0.00000 0.00254
Zr6 -0.01043 0.00000 0.02489

Se1 moved by -0.01489 0.00177 0.00003
O1 -0.00984 -0.00051 0.01285
O2 0.00003 0.00000 -0.00076
O3 -0.00016 -0.00001 -0.00055
Si1 -0.04350 0.00118 0.04386
Si2 -0.00028 0.00000 0.00166
Si3 0.00120 0.00002 -0.00007
Si4 0.00053 0.00000 0.00064
Si5 -0.00003 0.00000 0.00052
Si6 -0.00043 -0.00001 -0.00070
Si7 -0.00090 0.00000 0.00198
Si8 0.00531 0.00000 0.00057
Si9 -0.00094 -0.00002 -0.00050
Se1 0.11765 -0.00412 -0.01998
Se2 -0.00230 0.00000 0.00043
Se3 -0.00267 0.00001 -0.00155
Se4 0.00250 0.00003 -0.00104
Se5 -0.00298 0.00008 0.00018
Se6 0.00084 0.00000 -0.00132
Se7 -0.00115 0.00000 0.00111
Se8 0.00057 0.00001 0.00010
Se9 0.00498 0.00062 -0.00646
Se10 0.00034 0.00000 -0.00048
Se11 -0.00135 0.00000 0.00020
Se12 -0.00027 0.00000 -0.00155
Se13 0.00006 0.00000 -0.00098
Se14 0.00025 0.00000 -0.00043
Se15 0.00216 0.00001 -0.00072
Se16 -0.00349 0.00000 -0.00242
Se17 0.00054 0.00001 0.00106
Se18 0.00250 0.00000 0.00310
Se19 0.00209 0.00000 0.00033
Se20 -0.00154 -0.00004 0.00054
Se21 -0.01585 0.00007 -0.00581
Se22 -0.00035 0.00000 -0.00107
Se23 0.00016 -0.00004 -0.00001
Se24 0.00251 -0.00001 0.00053
Se25 0.00052 0.00219 -0.00537
Se26 0.00148 0.00019 0.00848
Se27 -0.00007 -0.00001 0.00079
Zr1 0.00081 0.00000 -0.00112
Zr2 0.00000 -0.00001 -0.00051
Zr3 0.00005 -0.00001 0.00009
Zr4 0.00029 0.00000 0.00147
Zr5 -0.05591 0.00018 -0.02825
Zr6 -0.00340 0.00017 0.00115

Se1 moved by 0.01489 -0.00177 -0.00003
O1 0.00687 0.00054 -0.01322
O2 0.00095 0.00000 -0.00056
O3 0.00084 0.00000 0.00134
Si1 0.04536 -0.00113 -0.04325
Si2 -0.00041 0.00000 0.00092
Si3 0.00111 -0.00002 0.00055
Si4 0.00006 0.00000 0.00090
Si5 -0.00014 0.00000 -0.00075
Si6 0.00144 0.00001 -0.00194
Si7 -0.00052 0.00000 -0.00020
Si8 -0.00258 0.00000 -0.00128
Si9 -0.00060 0.00002 -0.00123
Se1 -0.11649 0.00437 0.01985
Se2 -0.00227 0.00000 0.00046
Se3 -0.00269 -0.00001 -0.00165
Se4 0.00163 -0.00003 -0.00121
Se5 -0.00003 -0.00008 -0.00117
Se6 0.00157 0.00000 -0.00149
Se7 -0.00049 0.00000 0.00084
Se8 0.00145 -0.00001 -0.00078
Se9 -0.00409 -0.00063 0.01108
Se10 0.00054 0.00000 -0.00056
Se11 -0.00140 0.00000 0.00040
Se12 -0.00060 0.00000 -0.00126
Se13 -0.00022 0.00000 -0.00034
Se14 -0.00056 0.00000 0.00016
Se15 0.00130 -0.00001 0.00031
Se16 -0.00379 0.00000 -0.00169
Se17 0.00006 -0.00001 0.00193
Se18 0.00252 0.00000 0.00303
Se19 0.00153 0.00000 0.00100
Se20 -0.00095 0.00004 0.00087
Se21 0.01347 -0.00006 0.00481
Se22 -0.00039 0.00000 -0.00133
Se23 -0.00051 0.00004 -0.00104
Se24 0.00244 0.00001 0.00020
Se25 -0.00257 -0.00225 0.00482
Se26 0.00070 -0.00020 -0.00785
Se27 -0.00087 0.00001 0.00131
Zr1 -0.00080 0.00000 -0.00023
Zr2 -0.00108 0.00001 0.00092
Zr3 0.00043 0.00001 -0.00130
Zr4 0.00141 0.00000 0.00029
Zr5 0.05706 -0.00045 0.02842
Zr6 0.00133 -0.00017 -0.00003

Se1 moved by 0.00040 0.00000 -0.01499
O1 0.02057 0.00000 0.00068
O2 -0.00068 0.00000 -0.00148
O3 0.00000 -0.00001 -0.00015
Si1 0.03963 0.00000 -0.12576
Si2 -0.00052 0.00000 0.00334
Si3 0.00084 0.00000 -0.00156
Si4 0.00103 0.00000 0.00135
Si5 -0.00065 0.00000 0.00053
Si6 -0.00198 0.00000 0.00115
Si7 -0.00043 0.00000 0.00119
Si8 -0.01014 0.00000 -0.01461
Si9 -0.00213 0.00000 0.00066
Se1 -0.02471 0.00000 0.20305
Se2 -0.00217 0.00000 0.00007
Se3 -0.00262 0.00000 -0.00215
Se4 0.00323 0.00000 -0.00141
Se5 -0.00082 0.00000 0.00065
Se6 0.00140 0.00000 -0.00041
Se7 -0.00178 0.00000 0.00135
Se8 0.00067 0.00000 0.00089
Se9 0.00380 0.00000 -0.01522
Se10 -0.00007 0.00000 -0.00079
Se11 -0.00121 0.00000 0.00033
Se12 0.00008 0.00000 -0.00187
Se13 0.00045 0.00000 -0.00156
Se14 0.00084 0.00000 -0.00130
Se15 0.00292 0.00000 -0.00178
Se16 -0.00322 0.00000 -0.00344
Se17 0.00086 0.00000 0.00011
Se18 0.00249 0.00000 0.00294
Se19 0.00198 0.00000 -0.00009
Se20 -0.00011 0.00000 0.00363
Se21 -0.00670 0.00000 0.00643
Se22 -0.00025 0.00000 -0.00028
Se23 0.00136 0.00000 -0.00290
Se24 0.00278 0.00000 -0.00113
Se25 -0.00044 0.00000 -0.01162
Se26 0.00999 0.00000 -0.01659
Se27 -0.00033 0.00000 0.00081
Zr1 0.00204 0.00000 -0.00122
Zr2 -0.00035 0.00000 -0.00296
Zr3 -0.00035 0.00000 0.00153
Zr4 -0.00076 0.00000 0.00327
Zr5 -0.03119 0.00000 -0.02638
Zr6 -0.00333 0.00000 0.00269

Se1 moved by -0.00040 0.00000 0.01499
O1 -0.02318 0.00000 -0.00089
O2 0.00164 0.00000 0.00014
O3 0.00068 -0.00001 0.00093
Si1 -0.03341 0.00000 0.11870
Si2 -0.00017 0.00000 -0.00071
Si3 0.00147 0.00000 0.00199
Si4 -0.00043 0.00000 0.00020
Si5 0.00046 0.00000 -0.00075
Si6 0.00296 0.00000 -0.00376
Si7 -0.00100 0.00000 0.00060
Si8 0.01266 0.00000 0.01372
Si9 0.00061 0.00000 -0.00234
Se1 0.02107 0.00000 -0.19446
Se2 -0.00240 0.00000 0.00080
Se3 -0.00273 0.00000 -0.00107
Se4 0.00091 0.00000 -0.00082
Se5 -0.00213 0.00000 -0.00165
Se6 0.00102 0.00000 -0.00238
Se7 0.00013 0.00000 0.00062
Se8 0.00135 0.00000 -0.00155
Se9 -0.00299 0.00000 0.01912
Se10 0.00095 0.00000 -0.00025
Se11 -0.00153 0.00000 0.00028
Se12 -0.00094 0.00000 -0.00095
Se13 -0.00061 0.00000 0.00023
Se14 -0.00114 0.00000 0.00101
Se15 0.00055 0.00000 0.00135
Se16 -0.00405 0.00000 -0.00070
Se17 -0.00025 0.00000 0.00286
Se18 0.00253 0.00000 0.00320
Se19 0.00165 0.00000 0.00143
Se20 -0.00235 0.00000 -0.00219
Se21 0.00373 0.00000 -0.00764
Se22 -0.00048 0.00000 -0.00209
Se23 -0.00173 0.00000 0.00179
Se24 0.00217 0.00000 0.00178
Se25 -0.00159 0.00000 0.01127
Se26 -0.00808 0.00000 0.01724
Se27 -0.00060 0.00000 0.00129
Zr1 -0.00199 0.00000 -0.00016
Zr2 -0.00073 0.00000 0.00330
Zr3 0.00082 0.00000 -0.00272
Zr4 0.00243 0.00000 -0.00147
Zr5 0.03335 0.00000 0.02604
Zr6 0.00138 0.00000 -0.00132

Se2 moved by -0.01489 0.00177 0.00003
O1 -0.00159 0.00000 -0.00007
O2 -0.02974 0.00106 0.01228
O3 0.00051 -0.00001 0.00051
Si1 0.00136 0.00000 0.00058
Si2 -0.09544 0.01604 0.07541
Si3 0.00109 0.00000 -0.00013
Si4 0.00950 0.00025 -0.00359
Si5 -0.00044 0.00000 -0.00005
Si6 0.00198 -0.00005 -0.00475
Si7 -0.00077 0.00000 0.00078
Si8 0.00151 0.00000 -0.00049
Si9 -0.00101 -0.00002 -0.00179
Se1 0.00062 0.00000 0.00038
Se2 0.11948 -0.01863 -0.08316
Se3 0.00043 0.00120 -0.00095
Se4 -0.00131 0.00032 -0.00156
Se5 -0.00142 -0.00001 -0.00030
Se6 0.00127 0.00000 -0.00114
Se7 -0.00110 -0.00005 0.00145
Se8 0.00122 -0.00003 0.00004
Se9 0.00031 0.00000 0.00242
Se10 0.00042 -0.00004 0.00104
Se11 -0.00127 0.00000 0.00027
Se12 -0.00032 0.00000 -0.00139
Se13 0.00042 0.00006 -0.00044
Se14 -0.00051 0.00002 0.00073
Se15 -0.00235 -0.00008 0.00178
Se16 -0.00419 0.00000 -0.00208
Se17 0.00023 0.00000 0.00143
Se18 0.00080 0.00005 0.00368
Se19 0.00181 0.00000 0.00069
Se20 -0.00128 0.00000 0.00076
Se21 -0.00153 0.00000 -0.00045
Se22 -0.00034 0.00000 -0.00104
Se23 -0.00027 0.00001 0.00004
Se24 0.00249 0.00000 0.00071
Se25 -0.00110 0.00000 -0.00001
Se26 0.00100 0.00000 0.00045
Se27 -0.00044 0.00000 0.00109
Zr1 -0.00064 -0.00011 -0.00189
Zr2 -0.00062 -0.00001 -0.00037
Zr3 0.00021 0.00000 -0.00043
Zr4 0.00147 0.00000 0.00035
Zr5 0.00059 0.00000 -0.00079
Zr6 -0.00104 0.00000 -0.00003

Se2 moved by 0.01489 -0.00177 -0.00003
O1 -0.00149 0.00000 -0.00008
O2 0.03016 -0.00095 -0.01347
O3 0.00018 -0.00001 0.00028
Si1 0.00127 0.00000 0.00074
Si2 0.09515 -0.01483 -0.07096
Si3 0.00123 0.00000 0.00060
Si4 -0.00892 -0.00024 0.00512
Si5 0.00027 0.00000 -0.00018
Si6 -0.00096 0.00006 0.00220
Si7 -0.00066 0.00000 0.00101
Si8 0.00115 0.00000 -0.00022
Si9 -0.00051 0.00002 0.00011
Se1 0.00065 0.00000 0.00015
Se2 -0.12413 0.01728 0.08205
Se3 -0.00569 -0.00118 -0.00229
Se4 0.00551 -0.00034 -0.00068
Se5 -0.00153 0.00001 -0.00071
Se6 0.00115 0.00000 -0.00168
Se7 -0.00051 0.00005 0.00047
Se8 0.00080 0.00003 -0.00073
Se9 0.00049 0.00000 0.00214
Se10 0.00047 0.00004 -0.00208
Se11 -0.00147 0.00000 0.00033
Se12 -0.00055 0.00000 -0.00143
Se13 -0.00058 -0.00006 -0.00088
Se14 0.00020 -0.00002 -0.00102
Se15 0.00592 0.00008 -0.00225
Se16 -0.00308 0.00000 -0.00204
Se17 0.00037 0.00000 0.00156
Se18 0.00421 -0.00005 0.00245
Se19 0.00182 0.00000 0.00065
Se20 -0.00121 0.00000 0.00064
Se21 -0.00134 0.00000 -0.00074
Se22 -0.00040 0.00000 -0.00136
Se23 -0.00009 -0.00001 -0.00114
Se24 0.00245 0.00000 -0.00003
Se25 -0.00098 0.00000 -0.00051
Se26 0.00113 0.00000 -0.00002
Se27 -0.00049 0.00000 0.00102
Zr1 0.00061 0.00011 0.00055
Zr2 -0.00046 0.00001 0.00078
Zr3 0.00027 0.00000 -0.00078
Zr4 0.00024 0.00000 0.00142
Zr5 0.00039 0.00000 -0.00021
Zr6 -0.00095 0.00000 0.00121

Se2 moved by 0.00040 0.00000 -0.01499
O1 -0.00172 0.00000 -0.00028
O2 -0.00565 0.00000 0.00842
O3 -0.00005 -0.00001 -0.00070
Si1 0.00133 0.00000 0.00112
Si2 0.08327 0.00000 -0.10779
Si3 0.00106 0.00000 0.00133
Si4 0.00259 0.00000 -0.00336
Si5 0.00006 0.00000 0.00084
Si6 -0.00237 0.00000 -0.00187
Si7 -0.00088 0.00000 0.00200
Si8 0.00111 0.00000 0.00013
Si9 -0.00064 0.00000 0.00020
Se1 0.00062 0.00000 -0.00010
Se2 -0.08761 0.00000 0.11543
Se3 0.00789 0.00000 -0.01235
Se4 0.00181 0.00000 -0.00184
Se5 -0.00109 0.00000 -0.00117
Se6 0.00107 0.00000 -0.00211
Se7 0.00129 0.00000 -0.00235
Se8 0.00200 0.00000 -0.00107
Se9 0.00073 0.00000 0.00211
Se10 0.00115 0.00000 0.00183
Se11 -0.00135 0.00000 0.00021
Se12 -0.00023 0.00000 -0.00162
Se13 -0.00028 0.00000 -0.00124
Se14 -0.00001 0.00000 -0.00015
Se15 0.00466 0.00000 -0.00066
Se16 -0.00283 0.00000 -0.00269
Se17 0.00051 0.00000 0.00092
Se18 0.00231 0.00000 0.00417
Se19 0.00198 0.00000 -0.00002
Se20 -0.00122 0.00000 0.00050
Se21 -0.00127 0.00000 -0.00092
Se22 -0.00042 0.00000 -0.00177
Se23 -0.00012 0.00000 -0.00115
Se24 0.00247 0.00000 -0.00018
Se25 -0.00094 0.00000 -0.00072
Se26 0.00111 0.00000 -0.00029
Se27 -0.00041 0.00000 0.00065
Zr1 -0.00723 0.00000 0.00070
Zr2 -0.00167 0.00000 0.00187
Zr3 0.00006 0.00000 0.00040
Zr4 -0.00051 0.00000 0.00162
Zr5 0.00041 0.00000 0.00026
Zr6 -0.00097 0.00000 0.00171

Se2 moved by -0.00040 0.00000 0.01499
O1 -0.00136 0.00000 0.00013
O2 0.00688 0.00000 -0.00984
O3 0.00073 -0.00001 0.00148
Si1 0.00130 0.00000 0.00020
Si2 -0.08586 0.00000 0.10992
Si3 0.00126 0.00000 -0.00087
Si4 -0.00210 0.00000 0.00494
Si5 -0.00024 0.00000 -0.00107
Si6 0.00342 0.00000 -0.00085
Si7 -0.00055 0.00000 -0.00021
Si8 0.00156 0.00000 -0.00083
Si9 -0.00088 0.00000 -0.00191
Se1 0.00065 0.00000 0.00063
Se2 0.08485 0.00000 -0.11435
Se3 -0.01341 0.00000 0.00952
Se4 0.00230 0.00000 -0.00039
Se5 -0.00186 0.00000 0.00016
Se6 0.00134 0.00000 -0.00070
Se7 -0.00291 0.00000 0.00429
Se8 0.00002 0.00000 0.00038
Se9 0.00007 0.00000 0.00245
Se10 -0.00026 0.00000 -0.00289
Se11 -0.00140 0.00000 0.00039
Se12 -0.00064 0.00000 -0.00119
Se13 0.00013 0.00000 -0.00010
Se14 -0.00031 0.00000 -0.00009
Se15 -0.00118 0.00000 0.00027
Se16 -0.00443 0.00000 -0.00143
Se17 0.00009 0.00000 0.00207
Se18 0.00272 0.00000 0.00196
Se19 0.00165 0.00000 0.00136
Se20 -0.00126 0.00000 0.00091
Se21 -0.00159 0.00000 -0.00027
Se22 -0.00032 0.00000 -0.00062
Se23 -0.00025 0.00000 0.00007
Se24 0.00247 0.00000 0.00087
Se25 -0.00114 0.00000 0.00021
Se26 0.00101 0.00000 0.00072
Se27 -0.00052 0.00000 0.00146
Zr1 0.00728 0.00000 -0.00202
Zr2 0.00060 0.00000 -0.00147
Zr3 0.00041 0.00000 -0.00160
Zr4 0.00218 0.00000 0.00014
Zr5 0.00056 0.00000 -0.00126
Zr6 -0.00101 0.00000 -0.00055

Se3 moved by -0.01489 0.00177 0.00003
O1 -0.00229 0.00001 -0.00005
O2 -0.00300 -0.00071 -0.01667
O3 0.00053 -0.00001 0.00082
Si1 0.00103 -0.00004 -0.00003
Si2 -0.02841 0.00202 -0.02000
Si3 0.00092 0.00002 -0.00041
Si4 0.00120 -0.00005 0.00282
Si5 -0.00030 0.00000 -0.00041
Si6 0.00108 0.00002 -0.00190
Si7 -0.00064 0.00000 0.00038
Si8 0.00200 0.00001 -0.00071
Si9 -0.00073 -0.00001 -0.00211
Se1 0.00064 0.00001 0.00032
Se2 0.00077 0.00119 0.01112
Se3 0.10526 -0.00828 -0.00708
Se4 -0.00281 -0.00010 0.00134
Se5 -0.00091 0.00000 -0.00033
Se6 0.00117 0.00000 -0.00094
Se7 0.00446 -0.00008 0.00648
Se8 -0.00017 -0.00026 0.00170
Se9 -0.00081 0.00017 0.00128
Se10 -0.01576 0.00007 0.00041
Se11 -0.00135 0.00000 0.00033
Se12 -0.00047 0.00000 -0.00131
Se13 0.00005 0.00001 -0.00029
Se14 -0.00142 -0.00002 0.00050
Se15 0.00138 -0.00001 -0.00014
Se16 -0.00417 0.00000 -0.00186
Se17 0.00006 0.00000 0.00174
Se18 0.00237 -0.00006 0.00256
Se19 0.00171 0.00000 0.00096
Se20 -0.00130 0.00000 0.00085
Se21 -0.00169 0.00000 -0.00026
Se22 -0.00027 0.00000 -0.00098
Se23 -0.00027 0.00000 0.00009
Se24 0.00246 0.00000 0.00094
Se25 -0.00117 0.00000 0.00016
Se26 0.00096 0.00000 0.00059
Se27 -0.00048 0.00000 0.00124
Zr1 -0.06015 0.00605 0.02335
Zr2 -0.00184 0.00002 -0.00221
Zr3 0.00043 0.00000 -0.00087
Zr4 0.00207 0.00000 -0.00006
Zr5 0.00078 0.00000 -0.00101
Zr6 -0.00093 0.00000 -0.00034

Se3 moved by 0.01489 -0.00177 -0.00003
O1 -0.00079 -0.00001 -0.00010
O2 0.00400 0.00068 0.01517
O3 0.00015 -0.00001 -0.00002
Si1 0.00162 0.00004 0.00136
Si2 0.02828 -0.00202 0.02332
Si3 0.00139 -0.00002 0.00085
Si4 -0.00075 0.00004 -0.00128
Si5 0.00012 0.00000 0.00017
Si6 -0.00002 -0.00002 -0.00075
Si7 -0.00078 0.00000 0.00138
Si8 0.00067 0.00000 -0.00001
Si9 -0.00079 0.00000 0.00038
Se1 0.00062 -0.00001 0.00021
Se2 -0.00540 -0.00119 -0.01024
Se3 -0.10967 0.00787 0.00179
Se4 0.00710 0.00011 -0.00367
Se5 -0.00204 0.00000 -0.00069
Se6 0.00126 0.00000 -0.00186
Se7 -0.00618 0.00009 -0.00438
Se8 0.00219 0.00026 -0.00246
Se9 0.00162 -0.00017 0.00332
Se10 0.01620 -0.00007 -0.00140
Se11 -0.00139 0.00000 0.00027
Se12 -0.00040 0.00000 -0.00149
Se13 -0.00021 -0.00001 -0.00103
Se14 0.00112 0.00002 -0.00078
Se15 0.00206 0.00001 -0.00027
Se16 -0.00311 0.00000 -0.00225
Se17 0.00054 0.00000 0.00126
Se18 0.00266 0.00006 0.00356
Se19 0.00191 0.00000 0.00039
Se20 -0.00119 0.00001 0.00057
Se21 -0.00118 0.00000 -0.00092
Se22 -0.00047 0.00000 -0.00139
Se23 -0.00011 0.00000 -0.00115
Se24 0.00248 0.00000 -0.00024
Se25 -0.00092 0.00000 -0.00066
Se26 0.00116 0.00000 -0.00015
Se27 -0.00045 0.00000 0.00087
Zr1 0.05907 -0.00561 -0.02322
Zr2 0.00081 -0.00003 0.00259
Zr3 0.00005 0.00000 -0.00035
Zr4 -0.00037 -0.00001 0.00182
Zr5 0.00020 0.00000 -0.00001
Zr6 -0.00105 0.00000 0.00149

Se3 moved by 0.00040 0.00000 -0.01499
O1 -0.00163 0.00000 -0.00032
O2 -0.02355 0.00000 -0.00986
O3 -0.00001 -0.00001 -0.00118
Si1 0.00069 0.00000 0.00080
Si2 -0.01803 0.00000 -0.13273
Si3 0.00108 0.00000 0.00185
Si4 0.01523 0.00000 -0.01194
Si5 -0.00021 0.00000 0.00137
Si6 -0.00071 0.00000 -0.00063
Si7 -0.00115 0.00000 0.00261
Si8 0.00083 0.00000 0.00050
Si9 -0.00077 0.00000 0.00166
Se1 0.00068 0.00000 -0.00028
Se2 -0.00164 0.00000 -0.01109
Se3 -0.00842 0.00000 0.21032
Se4 0.00478 0.00000 -0.00247
Se5 -0.00078 0.00000 -0.00158
Se6 0.00048 0.00000 -0.00270
Se7 0.00364 0.00000 -0.02382
Se8 0.00412 0.00000 -0.00435
Se9 -0.00075 0.00000 0.00059
Se10 0.00209 0.00000 0.00778
Se11 -0.00123 0.00000 0.00000
Se12 -0.00005 0.00000 -0.00172
Se13 -0.00024 0.00000 -0.00155
Se14 0.00071 0.00000 -0.00063
Se15 0.00248 0.00000 -0.00033
Se16 -0.00307 0.00000 -0.00301
Se17 0.00067 0.00000 0.00059
Se18 0.00070 0.00000 0.00588
Se19 0.00210 0.00000 -0.00043
Se20 -0.00117 0.00000 0.00030
Se21 -0.00114 0.00000 -0.00117
Se22 -0.00049 0.00000 -0.00235
Se23 -0.00011 0.00000 -0.00177
Se24 0.00248 0.00000 -0.00095
Se25 -0.00086 0.00000 -0.00110
Se26 0.00119 0.00000 -0.00069
Se27 -0.00037 0.00000 0.00043
Zr1 0.02449 0.00000 -0.02578
Zr2 -0.00106 0.00000 0.00295
Zr3 -0.00017 0.00000 0.00095
Zr4 -0.00015 0.00000 0.00239
Zr5 0.00028 0.00000 0.00076
Zr6 -0.00098 0.00000 0.00271

Se3 moved by -0.00040 0.00000 0.01499
O1 -0.00144 0.00000 0.00016
O2 0.02362 0.00000 0.00823
O3 0.00068 -0.00001 0.00193
Si1 0.00194 0.00000 0.00054
Si2 0.01627 0.00000 0.12564
Si3 0.00123 0.00000 -0.00134
Si4 -0.01431 0.00000 0.01314
Si5 0.00004 0.00000 -0.00156
Si6 0.00166 0.00000 -0.00198
Si7 -0.00028 0.00000 -0.00078
Si8 0.00181 0.00000 -0.00119
Si9 -0.00075 0.00000 -0.00330
Se1 0.00059 0.00000 0.00080
Se2 -0.00279 0.00000 0.01132
Se3 0.00548 0.00000 -0.20348
Se4 -0.00060 0.00000 0.00020
Se5 -0.00215 0.00000 0.00054
Se6 0.00193 0.00000 -0.00015
Se7 -0.00524 0.00000 0.02628
Se8 -0.00201 0.00000 0.00366
Se9 0.00160 0.00000 0.00399
Se10 -0.00102 0.00000 -0.00874
Se11 -0.00151 0.00000 0.00060
Se12 -0.00081 0.00000 -0.00110
Se13 0.00007 0.00000 0.00021
Se14 -0.00101 0.00000 0.00035
Se15 0.00100 0.00000 -0.00008
Se16 -0.00419 0.00000 -0.00113
Se17 -0.00006 0.00000 0.00238
Se18 0.00427 0.00000 0.00032
Se19 0.00153 0.00000 0.00174
Se20 -0.00131 0.00000 0.00109
Se21 -0.00172 0.00000 -0.00004
Se22 -0.00026 0.00000 -0.00006
Se23 -0.00026 0.00000 0.00065
Se24 0.00246 0.00000 0.00160
Se25 -0.00122 0.00000 0.00056
Se26 0.00094 0.00000 0.00111
Se27 -0.00056 0.00000 0.00167
Zr1 -0.02562 0.00000 0.02455
Zr2 -0.00013 0.00000 -0.00239
Zr3 0.00064 0.00000 -0.00212
Zr4 0.00181 0.00000 -0.00059
Zr5 0.00069 0.00000 -0.00173
Zr6 -0.00101 0.00000 -0.00149

Se4 moved by -0.01489 0.00177 0.00003
O1 -0.00051 0.00000 0.00079
O2 -0.00326 0.00003 0.00029
O3 0.00018 -0.00001 0.00090
Si1 0.00011 -0.00006 -0.00147
Si2 0.00289 -0.00008 -0.00277
Si3 0.00121 0.00000 -0.00004
Si4 0.00277 0.00000 0.00186
Si5 0.00059 0.00001 -0.00073
Si6 -0.08623 0.01429 0.07248
Si7 -0.00028 0.00000 0.00015
Si8 0.00036 0.00000 -0.00098
Si9 -0.00076 0.00000 -0.00088
Se1 0.00109 0.00003 0.00146
Se2 -0.00573 0.00034 0.00009
Se3 -0.00769 -0.00011 0.00096
Se4 0.10801 -0.01614 -0.08527
Se5 -0.00148 0.00000 -0.00041
Se6 0.00115 0.00000 -0.00128
Se7 -0.00099 0.00000 0.00103
Se8 0.00095 0.00000 -0.00036
Se9 0.00084 0.00035 0.00478
Se10 -0.00023 0.00000 -0.00110
Se11 -0.00164 0.00000 0.00046
Se12 -0.00081 0.00002 -0.00128
Se13 -0.00014 0.00000 -0.00049
Se14 -0.01082 0.00081 0.01225
Se15 0.00673 0.00028 -0.00069
Se16 -0.00359 -0.00030 -0.00014
Se17 0.00029 0.00010 0.00242
Se18 0.00180 0.00002 0.00244
Se19 0.00148 0.00000 0.00133
Se20 -0.00105 0.00000 0.00087
Se21 -0.00134 0.00000 -0.00042
Se22 -0.00037 0.00000 -0.00111
Se23 -0.00022 0.00000 -0.00038
Se24 0.00248 0.00000 0.00054
Se25 -0.00109 0.00000 0.00024
Se26 0.00093 0.00000 0.00066
Se27 -0.00062 0.00000 0.00138
Zr1 0.00052 0.00000 -0.00029
Zr2 -0.00042 0.00000 -0.00005
Zr3 0.00062 0.00001 -0.00200
Zr4 -0.00502 0.00036 -0.00357
Zr5 0.00014 0.00000 -0.00155
Zr6 -0.00086 0.00000 -0.00010

Se4 moved by 0.01489 -0.00177 -0.00003
O1 -0.00252 0.00000 -0.00094
O2 0.00422 -0.00003 -0.00160
O3 0.00050 0.00000 -0.00010
Si1 0.00243 0.00006 0.00275
Si2 -0.00357 0.00008 0.00527
Si3 0.00112 0.00000 0.00049
Si4 -0.00217 0.00000 -0.00032
Si5 -0.00076 -0.00001 0.00049
Si6 0.08669 -0.01538 -0.07671
Si7 -0.00114 0.00000 0.00162
Si8 0.00228 0.00000 0.00027
Si9 -0.00076 0.00000 -0.00084
Se1 0.00020 -0.00003 -0.00087
Se2 0.00109 -0.00032 0.00076
Se3 0.00221 0.00010 -0.00412
Se4 -0.10344 0.01726 0.08468
Se5 -0.00148 0.00000 -0.00059
Se6 0.00126 0.00000 -0.00153
Se7 -0.00065 0.00000 0.00092
Se8 0.00107 0.00000 -0.00032
Se9 0.00003 -0.00034 -0.00020
Se10 0.00111 0.00000 0.00006
Se11 -0.00111 0.00000 0.00014
Se12 -0.00007 -0.00002 -0.00152
Se13 -0.00003 0.00000 -0.00082
Se14 0.01090 -0.00087 -0.01273
Se15 -0.00339 -0.00028 0.00034
Se16 -0.00370 0.00031 -0.00394
Se17 0.00029 -0.00010 0.00058
Se18 0.00322 -0.00002 0.00370
Se19 0.00214 0.00000 0.00002
Se20 -0.00143 0.00000 0.00054
Se21 -0.00152 0.00000 -0.00077
Se22 -0.00038 0.00000 -0.00128
Se23 -0.00016 0.00000 -0.00068
Se24 0.00246 0.00000 0.00017
Se25 -0.00099 0.00000 -0.00073
Se26 0.00118 0.00000 -0.00020
Se27 -0.00031 0.00000 0.00073
Zr1 -0.00052 0.00000 -0.00103
Zr2 -0.00065 0.00000 0.00045
Zr3 -0.00014 -0.00001 0.00077
Zr4 0.00678 -0.00038 0.00537
Zr5 0.00082 0.00000 0.00051
Zr6 -0.00112 0.00000 0.00124

Se4 moved by 0.00040 0.00000 -0.01499
O1 -0.00086 0.00000 -0.00074
O2 0.00191 0.00000 -0.00054
O3 0.00057 -0.00001 0.00004
Si1 0.00009 0.00000 0.00081
Si2 -0.00328 0.00000 0.00085
Si3 0.00114 0.00000 0.00080
Si4 -0.00079 0.00000 -0.00009
Si5 -0.00058 0.00000 0.00054
Si6 0.07935 0.00000 -0.11153
Si7 -0.00137 0.00000 0.00156
Si8 0.00123 0.00000 0.00084
Si9 -0.00082 0.00000 -0.00035
Se1 0.00070 0.00000 -0.00006
Se2 -0.00263 0.00000 -0.00030
Se3 -0.00004 0.00000 -0.00295
Se4 -0.08713 0.00000 0.12426
Se5 -0.00143 0.00000 -0.00082
Se6 0.00120 0.00000 -0.00178
Se7 -0.00086 0.00000 0.00037
Se8 0.00121 0.00000 -0.00080
Se9 0.00233 0.00000 -0.00079
Se10 0.00118 0.00000 -0.00011
Se11 -0.00115 0.00000 0.00012
Se12 0.00026 0.00000 -0.00161
Se13 0.00015 0.00000 -0.00096
Se14 0.00108 0.00000 0.00503
Se15 0.01216 0.00000 -0.00922
Se16 -0.00313 0.00000 -0.00113
Se17 0.00276 0.00000 0.00045
Se18 0.00268 0.00000 0.00330
Se19 0.00229 0.00000 0.00000
Se20 -0.00109 0.00000 0.00040
Se21 -0.00119 0.00000 -0.00097
Se22 -0.00040 0.00000 -0.00145
Se23 -0.00018 0.00000 -0.00075
Se24 0.00246 0.00000 -0.00001
Se25 -0.00093 0.00000 -0.00068
Se26 0.00116 0.00000 -0.00011
Se27 -0.00028 0.00000 0.00070
Zr1 -0.00074 0.00000 0.00058
Zr2 -0.00065 0.00000 0.00117
Zr3 -0.00166 0.00000 -0.00021
Zr4 -0.00390 0.00000 -0.00536
Zr5 0.00028 0.00000 0.00018
Zr6 -0.00111 0.00000 0.00129

Se4 moved by -0.00040 0.00000 0.01499
O1 -0.00225 0.00000 0.00059
O2 -0.00090 0.00000 -0.00082
O3 0.00012 -0.00001 0.00075
Si1 0.00260 0.00000 0.00055
Si2 0.00254 0.00000 0.00184
Si3 0.00118 0.00000 -0.00035
Si4 0.00137 0.00000 0.00167
Si5 0.00040 0.00000 -0.00078
Si6 -0.07625 0.00000 0.10879
Si7 -0.00006 0.00000 0.00021
Si8 0.00144 0.00000 -0.00156
Si9 -0.00070 0.00000 -0.00136
Se1 0.00056 0.00000 0.00059
Se2 -0.00193 0.00000 0.00115
Se3 -0.00534 0.00000 -0.00028
Se4 0.08919 0.00000 -0.12625
Se5 -0.00152 0.00000 -0.00018
Se6 0.00122 0.00000 -0.00103
Se7 -0.00078 0.00000 0.00160
Se8 0.00081 0.00000 0.00012
Se9 -0.00161 0.00000 0.00542
Se10 -0.00031 0.00000 -0.00094
Se11 -0.00160 0.00000 0.00048
Se12 -0.00113 0.00000 -0.00120
Se13 -0.00031 0.00000 -0.00036
Se14 -0.00141 0.00000 -0.00519
Se15 -0.00854 0.00000 0.00843
Se16 -0.00415 0.00000 -0.00294
Se17 -0.00215 0.00000 0.00254
Se18 0.00234 0.00000 0.00283
Se19 0.00133 0.00000 0.00135
Se20 -0.00140 0.00000 0.00102
Se21 -0.00169 0.00000 -0.00021
Se22 -0.00034 0.00000 -0.00093
Se23 -0.00019 0.00000 -0.00033
Se24 0.00248 0.00000 0.00070
Se25 -0.00115 0.00000 0.00017
Se26 0.00097 0.00000 0.00055
Se27 -0.00065 0.00000 0.00141
Zr1 0.00076 0.00000 -0.00196
Zr2 -0.00043 0.00000 -0.00079
Zr3 0.00212 0.00000 -0.00102
Zr4 0.00553 0.00000 0.00705
Zr5 0.00071 0.00000 -0.00119
Zr6 -0.00088 0.00000 -0.00014

Se5 moved by -0.01489 0.00177 0.00003
O1 -0.00273 0.00000 -0.00014
O2 0.00128 0.00000 -0.00089
O3 0.00124 0.00000 0.00102
Si1 0.00191 0.00000 0.00068
Si2 -0.00134 -0.00001 0.00093
Si3 -0.08811 0.00128 0.07774
Si4 0.00041 0.00000 0.00074
Si5 -0.00053 0.00000 -0.00022
Si6 0.00056 0.00000 -0.00130
Si7 -0.00134 0.00000 -0.00018
Si8 0.00261 0.00000 -0.00072
Si9 -0.00076 0.00000 -0.00073
Se1 -0.00081 0.00008 0.00087
Se2 -0.00223 -0.00001 0.00082
Se3 -0.00211 0.00000 -0.00092
Se4 0.00207 0.00000 -0.00109
Se5 0.19451 -0.00397 -0.06310
Se6 -0.02877 -0.00056 0.00211
Se7 0.00575 0.00015 0.00897
Se8 0.00052 0.00230 -0.00932
Se9 0.00055 0.00000 0.00209
Se10 0.00127 -0.00012 0.00028
Se11 -0.00126 -0.00002 0.00036
Se12 -0.00029 0.00000 -0.00138
Se13 -0.00010 0.00000 -0.00066
Se14 -0.00023 0.00000 -0.00014
Se15 0.00172 0.00000 -0.00021
Se16 -0.00361 0.00000 -0.00196
Se17 0.00023 0.00000 0.00167
Se18 0.00242 0.00002 0.00309
Se19 0.00175 0.00000 0.00131
Se20 -0.00164 -0.00001 0.00089
Se21 -0.00211 0.00000 -0.00013
Se22 0.00549 0.00029 -0.00225
Se23 -0.00025 0.00000 -0.00063
Se24 0.00266 0.00000 0.00050
Se25 -0.00137 0.00000 0.00042
Se26 -0.00179 -0.00004 -0.00248
Se27 0.00008 0.00000 0.00093
Zr1 -0.00488 0.00034 -0.00038
Zr2 -0.08260 0.00029 -0.01505
Zr3 0.00016 0.00000 -0.00108
Zr4 0.00084 0.00000 0.00081
Zr5 0.00182 -0.00001 -0.00197
Zr6 -0.00097 -0.00002 0.00072

Se5 moved by 0.01489 -0.00177 -0.00003
O1 -0.00033 0.00000 -0.00001
O2 -0.00031 0.00000 -0.00044
O3 -0.00053 -0.00002 -0.00024
Si1 0.00071 0.00000 0.00064
Si2 0.00065 0.00001 0.00169
Si3 0.08851 -0.00141 -0.07355
Si4 0.00018 0.00000 0.00082
Si5 0.00033 0.00000 0.00003
Si6 0.00044 0.00000 -0.00132
Si7 -0.00012 0.00000 0.00197
Si8 0.00004 0.00000 0.00001
Si9 -0.00074 0.00000 -0.00098
Se1 0.00213 -0.00008 -0.00035
Se2 -0.00234 0.00001 0.00005
Se3 -0.00325 0.00000 -0.00231
Se4 0.00207 0.00000 -0.00118
Se5 -0.19265 0.00370 0.05963
Se6 0.03025 0.00053 -0.00475
Se7 -0.00752 -0.00016 -0.00687
Se8 0.00141 -0.00225 0.00864
Se9 0.00025 0.00000 0.00248
Se10 -0.00040 0.00012 -0.00133
Se11 -0.00148 0.00002 0.00022
Se12 -0.00056 0.00000 -0.00143
Se13 -0.00006 0.00000 -0.00066
Se14 -0.00008 0.00000 -0.00013
Se15 0.00174 0.00000 -0.00020
Se16 -0.00366 0.00000 -0.00216
Se17 0.00038 0.00000 0.00131
Se18 0.00260 -0.00003 0.00305
Se19 0.00188 0.00000 0.00003
Se20 -0.00083 0.00001 0.00051
Se21 -0.00075 0.00000 -0.00106
Se22 -0.00615 -0.00028 -0.00028
Se23 -0.00014 0.00000 -0.00044
Se24 0.00227 0.00000 0.00019
Se25 -0.00072 0.00000 -0.00094
Se26 0.00394 0.00004 0.00299
Se27 -0.00101 0.00000 0.00117
Zr1 0.00498 -0.00034 -0.00098
Zr2 0.07954 0.00009 0.01397
Zr3 0.00030 0.00000 -0.00012
Zr4 0.00085 0.00000 0.00096
Zr5 -0.00086 0.00001 0.00096
Zr6 -0.00097 0.00002 0.00043

Se5 moved by 0.00040 0.00000 -0.01499
O1 -0.00142 0.00000 0.00053
O2 0.00117 0.00000 -0.00167
O3 0.00224 -0.00001 -0.00048
Si1 0.00128 0.00000 -0.00045
Si2 -0.00063 0.00000 0.00267
Si3 0.06546 0.00000 -0.09688
Si4 0.00008 0.00000 0.00350
Si5 -0.00223 0.00000 0.00204
Si6 0.00028 0.00000 -0.00072
Si7 -0.00316 0.00000 0.00093
Si8 0.00150 0.00000 -0.00173
Si9 -0.00028 0.00000 0.00039
Se1 0.00135 0.00000 0.00141
Se2 -0.00208 0.00000 -0.00023
Se3 -0.00253 0.00000 -0.00266
Se4 0.00215 0.00000 -0.00145
Se5 -0.06561 0.00000 0.14538
Se6 0.00959 0.00000 0.00650
Se7 0.00283 0.00000 -0.01872
Se8 -0.00202 0.00000 -0.00977
Se9 0.00038 0.00000 0.00283
Se10 0.00019 0.00000 -0.00337
Se11 -0.00041 0.00000 -0.00088
Se12 0.00073 0.00000 -0.00185
Se13 -0.00027 0.00000 -0.00102
Se14 0.00004 0.00000 -0.00050
Se15 0.00190 0.00000 -0.00059
Se16 -0.00362 0.00000 -0.00289
Se17 0.00062 0.00000 0.00070
Se18 0.00244 0.00000 0.00215
Se19 0.00221 0.00000 0.00028
Se20 -0.00092 0.00000 0.00115
Se21 -0.00172 0.00000 0.00011
Se22 0.00957 0.00000 -0.01008
Se23 -0.00061 0.00000 -0.00077
Se24 0.00249 0.00000 -0.00004
Se25 -0.00142 0.00000 0.00065
Se26 -0.00294 0.00000 -0.00260
Se27 -0.00007 0.00000 0.00111
Zr1 -0.00157 0.00000 -0.00026
Zr2 -0.01576 0.00000 -0.01276
Zr3 -0.00066 0.00000 0.00059
Zr4 0.00068 0.00000 0.00188
Zr5 0.00100 0.00000 -0.00274
Zr6 -0.00027 0.00000 0.00030

Se5 moved by -0.00040 0.00000 0.01499
O1 -0.00168 0.00000 -0.00069
O2 -0.00019 0.00000 0.00035
O3 -0.00159 -0.00001 0.00128
Si1 0.00136 0.00000 0.00179
Si2 -0.00006 0.00000 -0.00011
Si3 -0.06790 0.00000 0.10211
Si4 0.00051 0.00000 -0.00199
Si5 0.00208 0.00000 -0.00231
Si6 0.00073 0.00000 -0.00192
Si7 0.00178 0.00000 0.00085
Si8 0.00117 0.00000 0.00103
Si9 -0.00125 0.00000 -0.00212
Se1 -0.00010 0.00000 -0.00089
Se2 -0.00249 0.00000 0.00112
Se3 -0.00285 0.00000 -0.00052
Se4 0.00198 0.00000 -0.00081
Se5 0.06788 0.00000 -0.15104
Se6 -0.00715 0.00000 -0.00945
Se7 -0.00435 0.00000 0.02036
Se8 0.00398 0.00000 0.00903
Se9 0.00041 0.00000 0.00172
Se10 0.00070 0.00000 0.00235
Se11 -0.00235 0.00000 0.00149
Se12 -0.00161 0.00000 -0.00096
Se13 0.00012 0.00000 -0.00029
Se14 -0.00036 0.00000 0.00023
Se15 0.00156 0.00000 0.00019
Se16 -0.00366 0.00000 -0.00121
Se17 -0.00002 0.00000 0.00230
Se18 0.00258 0.00000 0.00400
Se19 0.00141 0.00000 0.00107
Se20 -0.00157 0.00000 0.00025
Se21 -0.00115 0.00000 -0.00131
Se22 -0.01059 0.00000 0.00808
Se23 0.00024 0.00000 -0.00031
Se24 0.00245 0.00000 0.00073
Se25 -0.00066 0.00000 -0.00118
Se26 0.00518 0.00000 0.00310
Se27 -0.00086 0.00000 0.00100
Zr1 0.00150 0.00000 -0.00129
Zr2 0.01442 0.00000 0.01327
Zr3 0.00115 0.00000 -0.00181
Zr4 0.00101 0.00000 -0.00013
Zr5 -0.00002 0.00000 0.00176
Zr6 -0.00171 0.00000 0.00088

Se6 moved by -0.01489 0.00177 0.00003
O1 -0.00326 0.00000 0.00027
O2 0.00052 0.00000 -0.00075
O3 0.00171 0.00000 0.00136
Si1 0.00224 0.00000 -0.00039
Si2 -0.00034 0.00001 0.00153
Si3 -0.11253 0.00159 -0.05690
Si4 0.00034 0.00001 0.00084
Si5 -0.00131 0.00000 -0.00037
Si6 0.00058 0.00000 -0.00133
Si7 -0.00209 -0.00005 -0.00082
Si8 0.00287 0.00000 -0.00155
Si9 -0.00053 0.00002 -0.00027
Se1 0.00027 0.00000 0.00044
Se2 -0.00222 0.00000 0.00031
Se3 -0.00272 0.00000 -0.00232
Se4 0.00201 0.00000 -0.00114
Se5 -0.03053 -0.00053 0.00690
Se6 0.19713 -0.00638 0.02018
Se7 -0.00030 -0.00029 0.00083
Se8 0.00943 0.00006 -0.00093
Se9 0.00030 -0.00001 0.00246
Se10 0.00057 -0.00001 -0.00052
Se11 -0.00092 -0.00001 0.00008
Se12 -0.00004 0.00000 -0.00143
Se13 -0.00016 0.00000 -0.00087
Se14 -0.00023 0.00000 -0.00013
Se15 0.00172 0.00000 -0.00014
Se16 -0.00363 0.00000 -0.00197
Se17 0.00016 0.00000 0.00177
Se18 0.00246 0.00000 0.00302
Se19 0.00165 0.00004 0.00195
Se20 -0.00260 0.00001 0.00067
Se21 -0.00236 0.00000 -0.00016
Se22 -0.00030 0.00072 -0.00469
Se23 -0.00038 -0.00001 -0.00075
Se24 0.00231 0.00001 -0.00011
Se25 -0.00127 0.00000 -0.00019
Se26 0.00115 0.00001 0.00044
Se27 -0.00033 0.00027 0.00356
Zr1 -0.00138 -0.00002 -0.00131
Zr2 -0.05989 0.00455 0.03238
Zr3 0.00000 0.00000 -0.00130
Zr4 0.00090 0.00000 0.00077
Zr5 0.00160 0.00001 -0.00039
Zr6 -0.00055 -0.00002 0.00096

Se6 moved by 0.01489 -0.00177 -0.00003
O1 0.00013 0.00000 -0.00042
O2 0.00046 0.00000 -0.00057
O3 -0.00099 -0.00001 -0.00054
Si1 0.00042 0.00000 0.00171
Si2 -0.00035 -0.00001 0.00105
Si3 0.12044 -0.00145 0.06182
Si4 0.00025 -0.00001 0.00069
Si5 0.00111 0.00000 0.00013
Si6 0.00043 0.00000 -0.00131
Si7 0.00063 0.00005 0.00256
Si8 -0.00016 0.00000 0.00080
Si9 -0.00099 -0.00002 -0.00144
Se1 0.00099 0.00000 0.00009
Se2 -0.00234 0.00000 0.00058
Se3 -0.00263 0.00000 -0.00089
Se4 0.00212 0.00000 -0.00112
Se5 0.02847 0.00056 -0.00813
Se6 -0.20153 0.00657 -0.02632
Se7 -0.00139 0.00029 0.00123
Se8 -0.00746 -0.00007 0.00039
Se9 0.00050 0.00001 0.00210
Se10 0.00031 0.00001 -0.00048
Se11 -0.00182 0.00001 0.00053
Se12 -0.00082 0.00000 -0.00138
Se13 0.00000 -0.00001 -0.00045
Se14 -0.00009 0.00000 -0.00014
Se15 0.00173 0.00000 -0.00026
Se16 -0.00364 0.00000 -0.00213
Se17 0.00044 0.00000 0.00123
Se18 0.00256 0.00000 0.00312
Se19 0.00197 -0.00004 -0.00057
Se20 0.00006 -0.00001 0.00073
Se21 -0.00054 0.00000 -0.00102
Se22 -0.00050 -0.00074 0.00230
Se23 0.00000 0.00000 -0.00033
Se24 0.00262 -0.00001 0.00080
Se25 -0.00082 0.00000 -0.00032
Se26 0.00095 -0.00001 -0.00001
Se27 -0.00058 -0.00026 -0.00141
Zr1 0.00141 0.00002 -0.00008
Zr2 0.05938 -0.00489 -0.03313
Zr3 0.00047 0.00000 0.00006
Zr4 0.00080 0.00000 0.00098
Zr5 -0.00060 0.00000 -0.00064
Zr6 -0.00142 0.00002 0.00020

Se6 moved by 0.00040 0.00000 -0.01499
O1 -0.00207 0.00000 0.00074
O2 0.00098 0.00000 -0.00198
O3 0.00118 -0.00001 -0.00036
Si1 0.00161 0.00000 -0.00103
Si2 -0.00097 0.00000 0.00302
Si3 -0.03905 0.00000 -0.04494
Si4 0.00070 0.00000 0.00329
Si5 -0.00149 0.00000 0.00154
Si6 0.00022 0.00000 -0.00059
Si7 -0.00111 0.00000 0.00151
Si8 0.00218 0.00000 -0.00208
Si9 0.00021 0.00000 0.00059
Se1 0.00073 0.00000 0.00124
Se2 -0.00201 0.00000 -0.00025
Se3 -0.00223 0.00000 -0.00285
Se4 0.00219 0.00000 -0.00150
Se5 0.00270 0.00000 0.00738
Se6 0.01771 0.00000 0.10861
Se7 0.00333 0.00000 -0.00176
Se8 0.00349 0.00000 -0.01988
Se9 0.00030 0.00000 0.00298
Se10 0.00022 0.00000 -0.00208
Se11 -0.00076 0.00000 -0.00011
Se12 0.00040 0.00000 -0.00175
Se13 -0.00042 0.00000 -0.00117
Se14 0.00008 0.00000 -0.00056
Se15 0.00191 0.00000 -0.00068
Se16 -0.00363 0.00000 -0.00299
Se17 0.00068 0.00000 0.00050
Se18 0.00233 0.00000 0.00225
Se19 0.00220 0.00000 -0.00058
Se20 -0.00220 0.00000 0.00048
Se21 -0.00220 0.00000 0.00046
Se22 -0.01528 0.00000 -0.00644
Se23 -0.00099 0.00000 -0.00046
Se24 0.00174 0.00000 -0.00047
Se25 -0.00163 0.00000 0.00071
Se26 0.00021 0.00000 0.00151
Se27 0.00134 0.00000 -0.00284
Zr1 -0.00283 0.00000 0.00197
Zr2 0.02726 0.00000 -0.04132
Zr3 -0.00037 0.00000 0.00105
Zr4 0.00068 0.00000 0.00203
Zr5 0.00134 0.00000 -0.00262
Zr6 0.00134 0.00000 -0.00056

Se6 moved by -0.00040 0.00000 0.01499
O1 -0.00103 0.00000 -0.00089
O2 0.00000 0.00000 0.00066
O3 -0.00051 -0.00001 0.00114
Si1 0.00104 0.00000 0.00236
Si2 0.00028 0.00000 -0.00044
Si3 0.04338 0.00000 0.04629
Si4 -0.00011 0.00000 -0.00176
Si5 0.00132 0.00000 -0.00177
Si6 0.00079 0.00000 -0.00205
Si7 -0.00033 0.00000 0.00029
Si8 0.00052 0.00000 0.00136
Si9 -0.00174 0.00000 -0.00232
Se1 0.00053 0.00000 -0.00072
Se2 -0.00255 0.00000 0.00114
Se3 -0.00314 0.00000 -0.00036
Se4 0.00194 0.00000 -0.00076
Se5 -0.00581 0.00000 -0.00835
Se6 -0.01872 0.00000 -0.11130
Se7 -0.00500 0.00000 0.00371
Se8 -0.00153 0.00000 0.01881
Se9 0.00050 0.00000 0.00158
Se10 0.00066 0.00000 0.00106
Se11 -0.00199 0.00000 0.00072
Se12 -0.00127 0.00000 -0.00106
Se13 0.00026 0.00000 -0.00014
Se14 -0.00040 0.00000 0.00029
Se15 0.00154 0.00000 0.00027
Se16 -0.00365 0.00000 -0.00112
Se17 -0.00008 0.00000 0.00249
Se18 0.00269 0.00000 0.00389
Se19 0.00143 0.00000 0.00193
Se20 -0.00034 0.00000 0.00090
Se21 -0.00066 0.00000 -0.00165
Se22 0.01489 0.00000 0.00425
Se23 0.00062 0.00000 -0.00062
Se24 0.00320 0.00000 0.00117
Se25 -0.00045 0.00000 -0.00123
Se26 0.00192 0.00000 -0.00108
Se27 -0.00234 0.00000 0.00504
Zr1 0.00289 0.00000 -0.00339
Zr2 -0.02690 0.00000 0.04088
Zr3 0.00085 0.00000 -0.00228
Zr4 0.00102 0.00000 -0.00028
Zr5 -0.00036 0.00000 0.00162
Zr6 -0.00334 0.00000 0.00172

Se7 moved by -0.01489 0.00177 0.00003
O1 -0.00484 0.00003 -0.00139
O2 0.00546 0.00002 -0.00081
O3 0.00064 0.00000 0.00071
Si1 0.00234 -0.00006 0.00358
Si2 -0.00358 -0.00013 0.00293
Si3 -0.00227 0.00012 -0.00159
Si4 -0.00276 -0.00009 0.00374
Si5 -0.00035 0.00000 -0.00026
Si6 0.00123 0.00000 -0.00157
Si7 -0.00088 0.00000 0.00031
Si8 0.00332 -0.00001 -0.00033
Si9 -0.00076 0.00000 -0.00121
Se1 0.00031 0.00000 -0.00068
Se2 -0.00257 -0.00005 0.00252
Se3 0.00264 -0.00008 0.00304
Se4 0.00190 0.00000 -0.00117
Se5 0.00522 0.00016 0.00317
Se6 0.00174 -0.00029 0.00274
Se7 0.09614 -0.00793 0.00737
Se8 -0.01668 0.00057 0.00172
Se9 -0.00395 0.00023 0.00124
Se10 -0.00035 0.00235 -0.00317
Se11 -0.00130 0.00000 0.00028
Se12 -0.00039 0.00000 -0.00139
Se13 -0.00004 0.00000 -0.00058
Se14 -0.00036 0.00000 -0.00006
Se15 0.00142 0.00001 -0.00010
Se16 -0.00385 0.00001 -0.00192
Se17 0.00020 0.00000 0.00163
Se18 0.00290 -0.00010 0.00214
Se19 0.00176 0.00000 0.00096
Se20 -0.00128 0.00002 0.00091
Se21 -0.00192 0.00000 -0.00041
Se22 0.00083 0.00016 -0.00209
Se23 -0.00019 0.00000 -0.00039
Se24 0.00249 0.00000 0.00049
Se25 -0.00112 0.00000 -0.00031
Se26 0.00112 0.00000 0.00025
Se27 -0.00035 -0.00001 0.00127
Zr1 -0.03567 0.00313 -0.04268
Zr2 -0.04779 0.00196 0.02083
Zr3 0.00027 0.00000 -0.00081
Zr4 0.00129 -0.00001 0.00066
Zr5 0.00104 0.00000 -0.00001
Zr6 -0.00098 0.00000 0.00046

Se7 moved by 0.01489 -0.00177 -0.00003
O1 0.00179 -0.00002 0.00125
O2 -0.00457 -0.00001 -0.00054
O3 0.00005 -0.00001 0.00007
Si1 0.00032 0.00006 -0.00228
Si2 0.00286 0.00013 -0.00034
Si3 0.00454 -0.00013 0.00203
Si4 0.00342 0.00009 -0.00222
Si5 0.00017 0.00000 0.00003
Si6 -0.00023 0.00000 -0.00106
Si7 -0.00054 0.00000 0.00147
Si8 -0.00067 0.00001 -0.00038
Si9 -0.00076 0.00000 -0.00050
Se1 0.00097 0.00000 0.00124
Se2 -0.00198 0.00005 -0.00165
Se3 -0.00800 0.00009 -0.00615
Se4 0.00224 0.00000 -0.00109
Se5 -0.00803 -0.00015 -0.00438
Se6 0.00063 0.00028 -0.00557
Se7 -0.09635 0.00741 -0.00660
Se8 0.01834 -0.00047 -0.00248
Se9 0.00487 -0.00024 0.00331
Se10 0.00133 -0.00245 0.00218
Se11 -0.00144 0.00000 0.00033
Se12 -0.00047 0.00000 -0.00142
Se13 -0.00012 0.00000 -0.00074
Se14 0.00004 0.00000 -0.00021
Se15 0.00204 0.00000 -0.00031
Se16 -0.00343 -0.00001 -0.00220
Se17 0.00041 0.00001 0.00136
Se18 0.00211 0.00010 0.00401
Se19 0.00187 0.00000 0.00038
Se20 -0.00119 -0.00002 0.00049
Se21 -0.00094 0.00000 -0.00078
Se22 -0.00157 -0.00016 -0.00030
Se23 -0.00018 0.00000 -0.00068
Se24 0.00245 0.00000 0.00021
Se25 -0.00096 0.00000 -0.00020
Se26 0.00100 0.00000 0.00019
Se27 -0.00058 0.00001 0.00084
Zr1 0.03604 -0.00256 0.04086
Zr2 0.04501 -0.00201 -0.01855
Zr3 0.00020 0.00000 -0.00040
Zr4 0.00040 0.00001 0.00111
Zr5 -0.00006 0.00000 -0.00101
Zr6 -0.00100 0.00000 0.00070

Se7 moved by 0.00040 0.00000 -0.01499
O1 0.00002 0.00000 0.00074
O2 -0.00334 0.00000 -0.00143
O3 0.00039 -0.00001 -0.00173
Si1 0.00132 0.00000 -0.00080
Si2 0.00391 0.00000 0.00223
Si3 -0.00077 0.00000 0.00113
Si4 0.00005 0.00000 0.00446
Si5 -0.00111 0.00000 0.00225
Si6 0.00013 0.00000 -0.00069
Si7 -0.00167 0.00000 0.00320
Si8 0.00026 0.00000 -0.00071
Si9 -0.00055 0.00000 0.00121
Se1 0.00078 0.00000 0.00066
Se2 -0.00178 0.00000 -0.00296
Se3 0.00269 0.00000 -0.02700
Se4 0.00212 0.00000 -0.00174
Se5 0.00624 0.00000 -0.01973
Se6 0.00100 0.00000 -0.00423
Se7 0.00542 0.00000 0.16388
Se8 0.00382 0.00000 0.00877
Se9 0.00067 0.00000 0.00304
Se10 -0.00807 0.00000 -0.01007
Se11 -0.00087 0.00000 -0.00034
Se12 0.00042 0.00000 -0.00193
Se13 -0.00022 0.00000 -0.00142
Se14 0.00021 0.00000 -0.00055
Se15 0.00195 0.00000 -0.00054
Se16 -0.00374 0.00000 -0.00331
Se17 0.00069 0.00000 0.00015
Se18 0.00267 0.00000 0.00192
Se19 0.00223 0.00000 -0.00089
Se20 -0.00110 0.00000 0.00069
Se21 -0.00134 0.00000 -0.00075
Se22 0.00051 0.00000 -0.00380
Se23 -0.00035 0.00000 -0.00138
Se24 0.00241 0.00000 -0.00070
Se25 -0.00110 0.00000 -0.00060
Se26 0.00097 0.00000 -0.00010
Se27 -0.00035 0.00000 0.00016
Zr1 -0.03045 0.00000 -0.09549
Zr2 0.01571 0.00000 -0.01759
Zr3 -0.00039 0.00000 0.00184
Zr4 0.00085 0.00000 0.00233
Zr5 0.00027 0.00000 -0.00029
Zr6 -0.00049 0.00000 0.00212

Se7 moved by -0.00040 0.00000 0.01499
O1 -0.00315 0.00000 -0.00091
O2 0.00427 0.00000 0.00013
O3 0.00029 -0.00001 0.00251
Si1 0.00133 0.00000 0.00217
Si2 -0.00450 0.00000 0.00020
Si3 0.00302 0.00000 -0.00057
Si4 0.00053 0.00000 -0.00292
Si5 0.00093 0.00000 -0.00248
Si6 0.00088 0.00000 -0.00196
Si7 0.00025 0.00000 -0.00141
Si8 0.00242 0.00000 0.00001
Si9 -0.00097 0.00000 -0.00291
Se1 0.00049 0.00000 -0.00013
Se2 -0.00277 0.00000 0.00377
Se3 -0.00787 0.00000 0.02306
Se4 0.00201 0.00000 -0.00052
Se5 -0.00928 0.00000 0.01913
Se6 0.00144 0.00000 0.00147
Se7 -0.00408 0.00000 -0.15971
Se8 -0.00178 0.00000 -0.00952
Se9 0.00010 0.00000 0.00150
Se10 0.00889 0.00000 0.00888
Se11 -0.00187 0.00000 0.00094
Se12 -0.00129 0.00000 -0.00088
Se13 0.00006 0.00000 0.00009
Se14 -0.00052 0.00000 0.00028
Se15 0.00151 0.00000 0.00014
Se16 -0.00354 0.00000 -0.00081
Se17 -0.00008 0.00000 0.00284
Se18 0.00235 0.00000 0.00421
Se19 0.00139 0.00000 0.00223
Se20 -0.00140 0.00000 0.00072
Se21 -0.00153 0.00000 -0.00045
Se22 -0.00125 0.00000 0.00145
Se23 -0.00002 0.00000 0.00029
Se24 0.00254 0.00000 0.00138
Se25 -0.00098 0.00000 0.00007
Se26 0.00115 0.00000 0.00053
Se27 -0.00058 0.00000 0.00195
Zr1 0.02867 0.00000 0.09179
Zr2 -0.01795 0.00000 0.01868
Zr3 0.00087 0.00000 -0.00305
Zr4 0.00085 0.00000 -0.00056
Zr5 0.00072 0.00000 -0.00070
Zr6 -0.00149 0.00000 -0.00094

Se8 moved by -0.01489 0.00177 0.00003
O1 -0.00750 0.00004 -0.00079
O2 0.00369 -0.00007 -0.00151
O3 0.00041 -0.00001 0.00071
Si1 0.00445 0.00000 0.00162
Si2 -0.00308 -0.00002 -0.00180
Si3 -0.00299 0.00014 0.00378
Si4 0.00086 0.00027 0.00079
Si5 -0.00002 0.00000 -0.00041
Si6 0.00089 0.00000 -0.00159
Si7 -0.00050 0.00000 0.00058
Si8 0.00351 -0.00007 -0.00255
Si9 -0.00077 0.00000 -0.00129
Se1 0.00019 0.00001 -0.00009
Se2 -0.00207 -0.00003 0.00143
Se3 -0.00385 -0.00025 0.00144
Se4 0.00201 0.00000 -0.00094
Se5 -0.00195 0.00232 -0.00351
Se6 0.00970 0.00006 0.00128
Se7 -0.01815 0.00048 0.00333
Se8 0.09150 -0.00806 0.01637
Se9 0.00005 0.00003 0.00162
Se10 0.00448 0.00015 0.00368
Se11 -0.00140 0.00000 0.00033
Se12 -0.00053 0.00000 -0.00132
Se13 -0.00006 0.00000 -0.00047
Se14 -0.00039 0.00000 0.00001
Se15 0.00156 0.00000 -0.00013
Se16 -0.00369 0.00000 -0.00191
Se17 0.00023 0.00000 0.00166
Se18 0.00210 0.00013 0.00293
Se19 0.00176 0.00000 0.00080
Se20 -0.00514 0.00033 0.00328
Se21 -0.00266 0.00002 0.00071
Se22 0.00128 -0.00034 -0.00105
Se23 -0.00024 0.00000 -0.00037
Se24 0.00254 0.00000 0.00061
Se25 -0.00150 0.00000 0.00023
Se26 0.00078 0.00000 0.00024
Se27 -0.00058 0.00000 0.00107
Zr1 -0.03872 0.00190 0.01625
Zr2 -0.03873 0.00297 -0.04418
Zr3 0.00033 0.00000 -0.00090
Zr4 0.00103 0.00000 0.00064
Zr5 0.00203 0.00000 -0.00092
Zr6 -0.00087 0.00000 0.00033

Se8 moved by 0.01489 -0.00177 -0.00003
O1 0.00432 -0.00004 0.00063
O2 -0.00270 0.00007 0.00017
O3 0.00027 -0.00001 0.00009
Si1 -0.00178 0.00000 -0.00030
Si2 0.00237 0.00002 0.00440
Si3 0.00527 -0.00014 -0.00330
Si4 -0.00022 -0.00026 0.00074
Si5 -0.00016 0.00000 0.00017
Si6 0.00011 0.00000 -0.00104
Si7 -0.00092 0.00000 0.00120
Si8 -0.00084 0.00006 0.00181
Si9 -0.00075 0.00000 -0.00042
Se1 0.00107 -0.00001 0.00062
Se2 -0.00249 0.00003 -0.00055
Se3 -0.00150 0.00027 -0.00461
Se4 0.00213 0.00000 -0.00132
Se5 -0.00108 -0.00224 0.00244
Se6 -0.00721 -0.00007 -0.00423
Se7 0.01687 -0.00057 -0.00127
Se8 -0.09069 0.00859 -0.01600
Se9 0.00074 -0.00003 0.00294
Se10 -0.00370 -0.00017 -0.00452
Se11 -0.00135 0.00000 0.00028
Se12 -0.00034 0.00000 -0.00149
Se13 -0.00010 0.00000 -0.00085
Se14 0.00007 0.00000 -0.00028
Se15 0.00190 0.00000 -0.00028
Se16 -0.00358 -0.00001 -0.00221
Se17 0.00037 0.00000 0.00134
Se18 0.00291 -0.00013 0.00322
Se19 0.00186 0.00000 0.00054
Se20 0.00252 -0.00031 -0.00182
Se21 -0.00022 -0.00002 -0.00187
Se22 -0.00200 0.00034 -0.00134
Se23 -0.00013 0.00000 -0.00070
Se24 0.00240 0.00000 0.00009
Se25 -0.00059 0.00000 -0.00073
Se26 0.00133 0.00000 0.00020
Se27 -0.00036 0.00000 0.00104
Zr1 0.04028 -0.00185 -0.01938
Zr2 0.03725 -0.00355 0.04508
Zr3 0.00015 0.00000 -0.00032
Zr4 0.00066 0.00000 0.00113
Zr5 -0.00103 0.00001 -0.00011
Zr6 -0.00110 0.00000 0.00082

Se8 moved by 0.00040 0.00000 -0.01499
O1 0.00039 0.00000 0.00102
O2 0.00335 0.00000 -0.00292
O3 0.00022 -0.00001 -0.00172
Si1 0.00011 0.00000 -0.00196
Si2 -0.00220 0.00000 0.00447
Si3 0.00336 0.00000 0.00185
Si4 0.00025 0.00000 0.00379
Si5 -0.00093 0.00000 0.00214
Si6 0.00040 0.00000 -0.00066
Si7 -0.00141 0.00000 0.00347
Si8 0.00047 0.00000 -0.00044
Si9 -0.00053 0.00000 0.00082
Se1 0.00109 0.00000 0.00150
Se2 -0.00190 0.00000 -0.00031
Se3 -0.00055 0.00000 -0.00568
Se4 0.00205 0.00000 -0.00159
Se5 -0.01046 0.00000 -0.00997
Se6 0.00027 0.00000 -0.02055
Se7 0.00176 0.00000 0.01016
Se8 0.01357 0.00000 0.15486
Se9 0.00053 0.00000 0.00310
Se10 0.00402 0.00000 -0.02256
Se11 -0.00097 0.00000 -0.00019
Se12 0.00037 0.00000 -0.00188
Se13 -0.00018 0.00000 -0.00128
Se14 0.00009 0.00000 -0.00051
Se15 0.00184 0.00000 -0.00064
Se16 -0.00396 0.00000 -0.00336
Se17 0.00066 0.00000 0.00011
Se18 0.00179 0.00000 0.00077
Se19 0.00222 0.00000 -0.00098
Se20 0.00130 0.00000 -0.00002
Se21 -0.00167 0.00000 -0.00024
Se22 -0.00185 0.00000 -0.00166
Se23 -0.00045 0.00000 -0.00121
Se24 0.00243 0.00000 -0.00047
Se25 -0.00135 0.00000 -0.00004
Se26 0.00035 0.00000 -0.00022
Se27 -0.00043 0.00000 -0.00001
Zr1 0.01495 0.00000 -0.01811
Zr2 -0.03004 0.00000 -0.09352
Zr3 -0.00032 0.00000 0.00191
Zr4 0.00109 0.00000 0.00216
Zr5 0.00072 0.00000 -0.00138
Zr6 -0.00044 0.00000 0.00193

Se8 moved by -0.00040 0.00000 0.01499
O1 -0.00340 0.00000 -0.00117
O2 -0.00236 0.00000 0.00159
O3 0.00045 -0.00001 0.00250
Si1 0.00248 0.00000 0.00328
Si2 0.00150 0.00000 -0.00186
Si3 -0.00104 0.00000 -0.00133
Si4 0.00035 0.00000 -0.00237
Si5 0.00075 0.00000 -0.00237
Si6 0.00061 0.00000 -0.00198
Si7 -0.00001 0.00000 -0.00169
Si8 0.00216 0.00000 -0.00024
Si9 -0.00099 0.00000 -0.00254
Se1 0.00018 0.00000 -0.00098
Se2 -0.00266 0.00000 0.00118
Se3 -0.00479 0.00000 0.00238
Se4 0.00208 0.00000 -0.00067
Se5 0.00763 0.00000 0.00915
Se6 0.00213 0.00000 0.01832
Se7 -0.00344 0.00000 -0.00812
Se8 -0.01471 0.00000 -0.15726
Se9 0.00028 0.00000 0.00146
Se10 -0.00300 0.00000 0.02104
Se11 -0.00178 0.00000 0.00079
Se12 -0.00123 0.00000 -0.00093
Se13 0.00002 0.00000 -0.00004
Se14 -0.00041 0.00000 0.00024
Se15 0.00162 0.00000 0.00023
Se16 -0.00331 0.00000 -0.00075
Se17 -0.00006 0.00000 0.00288
Se18 0.00320 0.00000 0.00534
Se19 0.00141 0.00000 0.00232
Se20 -0.00378 0.00000 0.00138
Se21 -0.00118 0.00000 -0.00097
Se22 0.00112 0.00000 -0.00075
Se23 0.00008 0.00000 0.00013
Se24 0.00252 0.00000 0.00116
Se25 -0.00073 0.00000 -0.00049
Se26 0.00178 0.00000 0.00066
Se27 -0.00050 0.00000 0.00212
Zr1 -0.01379 0.00000 0.01615
Zr2 0.03075 0.00000 0.09611
Zr3 0.00080 0.00000 -0.00312
Zr4 0.00061 0.00000 -0.00041
Zr5 0.00024 0.00000 0.00039
Zr6 -0.00155 0.00000 -0.00076

Se9 moved by -0.01489 0.00177 0.00003
O1 -0.02962 0.00099 -0.01871
O2 0.00087 -0.00001 -0.00030
O3 0.00025 -0.00001 0.00001
Si1 -0.06784 0.01511 -0.06628
Si2 -0.00008 0.00004 0.00026
Si3 0.00137 0.00000 0.00028
Si4 -0.00009 0.00000 0.00053
Si5 -0.00022 0.00000 0.00022
Si6 -0.00067 -0.00007 -0.00075
Si7 -0.00089 0.00000 0.00137
Si8 0.00965 0.00023 0.00617
Si9 -0.00072 0.00000 -0.00063
Se1 0.00515 0.00062 0.00375
Se2 -0.00237 0.00000 0.00077
Se3 -0.00390 0.00017 -0.00283
Se4 0.00244 0.00034 0.00085
Se5 -0.00132 0.00000 -0.00051
Se6 0.00110 -0.00001 -0.00151
Se7 -0.00529 0.00024 0.00116
Se8 0.00067 0.00003 -0.00023
Se9 0.09389 -0.01793 0.07976
Se10 0.00075 -0.00001 -0.00038
Se11 -0.00130 0.00000 0.00023
Se12 -0.00025 0.00000 -0.00152
Se13 -0.00006 0.00001 -0.00077
Se14 0.00042 0.00001 -0.00049
Se15 0.00231 0.00005 -0.00086
Se16 -0.00343 0.00000 -0.00233
Se17 0.00056 0.00001 0.00115
Se18 0.00257 0.00000 0.00316
Se19 0.00194 0.00000 0.00039
Se20 -0.00275 0.00005 -0.00031
Se21 -0.00089 -0.00005 -0.00268
Se22 -0.00045 0.00000 -0.00123
Se23 -0.00022 0.00001 -0.00063
Se24 0.00245 0.00000 0.00012
Se25 -0.00066 -0.00008 -0.00015
Se26 0.00096 0.00010 -0.00025
Se27 -0.00033 0.00000 0.00088
Zr1 -0.00163 -0.00007 -0.00022
Zr2 -0.00033 0.00005 0.00024
Zr3 0.00001 0.00000 -0.00019
Zr4 0.00004 -0.00001 0.00143
Zr5 -0.00118 0.00014 0.00011
Zr6 -0.00089 0.00002 0.00092

Se9 moved by 0.01489 -0.00177 -0.00003
O1 0.02704 -0.00109 0.01881
O2 0.00010 0.00002 -0.00104
O3 0.00043 -0.00001 0.00077
Si1 0.06928 -0.01610 0.06858
Si2 -0.00062 -0.00004 0.00235
Si3 0.00095 0.00000 0.00017
Si4 0.00069 0.00000 0.00102
Si5 0.00004 0.00000 -0.00045
Si6 0.00169 0.00007 -0.00188
Si7 -0.00053 0.00000 0.00041
Si8 -0.00698 -0.00024 -0.00690
Si9 -0.00080 -0.00001 -0.00108
Se1 -0.00396 -0.00062 -0.00329
Se2 -0.00219 0.00000 0.00011
Se3 -0.00148 -0.00016 -0.00044
Se4 0.00164 -0.00035 -0.00309
Se5 -0.00162 0.00000 -0.00048
Se6 0.00131 0.00001 -0.00130
Se7 0.00353 -0.00022 0.00082
Se8 0.00135 -0.00003 -0.00045
Se9 -0.09215 0.01902 -0.07632
Se10 0.00013 0.00001 -0.00066
Se11 -0.00144 0.00000 0.00037
Se12 -0.00062 0.00000 -0.00129
Se13 -0.00010 -0.00001 -0.00056
Se14 -0.00073 -0.00001 0.00021
Se15 0.00115 -0.00005 0.00045
Se16 -0.00384 0.00000 -0.00179
Se17 0.00004 -0.00001 0.00184
Se18 0.00245 0.00000 0.00298
Se19 0.00168 0.00000 0.00095
Se20 0.00028 -0.00006 0.00172
Se21 -0.00199 0.00006 0.00150
Se22 -0.00029 0.00000 -0.00116
Se23 -0.00015 -0.00001 -0.00045
Se24 0.00249 0.00000 0.00057
Se25 -0.00142 0.00008 -0.00036
Se26 0.00116 -0.00010 0.00067
Se27 -0.00060 0.00000 0.00123
Zr1 0.00160 0.00006 -0.00117
Zr2 -0.00076 -0.00005 0.00016
Zr3 0.00047 0.00000 -0.00102
Zr4 0.00165 0.00001 0.00034
Zr5 0.00220 -0.00014 -0.00110
Zr6 -0.00109 -0.00002 0.00024

Se9 moved by 0.00040 0.00000 -0.01499
O1 -0.00125 0.00000 0.00613
O2 -0.00013 0.00000 -0.00105
O3 0.00013 -0.00001 -0.00012
Si1 -0.07089 0.00000 -0.12525
Si2 -0.00051 0.00000 0.00211
Si3 0.00096 0.00000 -0.00080
Si4 0.00060 0.00000 0.00105
Si5 -0.00048 0.00000 0.00042
Si6 -0.00138 0.00000 -0.00053
Si7 -0.00072 0.00000 0.00133
Si8 0.00126 0.00000 -0.00329
Si9 -0.00113 0.00000 0.00027
Se1 -0.00833 0.00000 -0.01702
Se2 -0.00214 0.00000 0.00026
Se3 -0.00369 0.00000 -0.00333
Se4 0.00458 0.00000 -0.00425
Se5 -0.00168 0.00000 0.00005
Se6 0.00139 0.00000 -0.00070
Se7 -0.00172 0.00000 0.00173
Se8 0.00036 0.00000 0.00046
Se9 0.07559 0.00000 0.14339
Se10 0.00024 0.00000 -0.00073
Se11 -0.00124 0.00000 0.00029
Se12 -0.00004 0.00000 -0.00171
Se13 0.00008 0.00000 -0.00120
Se14 0.00045 0.00000 -0.00067
Se15 0.00274 0.00000 -0.00161
Se16 -0.00332 0.00000 -0.00291
Se17 0.00070 0.00000 0.00059
Se18 0.00251 0.00000 0.00301
Se19 0.00196 0.00000 0.00011
Se20 -0.00157 0.00000 0.00162
Se21 -0.00252 0.00000 0.00107
Se22 -0.00026 0.00000 -0.00060
Se23 0.00014 0.00000 -0.00163
Se24 0.00261 0.00000 -0.00071
Se25 -0.00128 0.00000 -0.00196
Se26 0.00164 0.00000 -0.00268
Se27 -0.00029 0.00000 0.00085
Zr1 0.00211 0.00000 0.00042
Zr2 -0.00009 0.00000 -0.00226
Zr3 -0.00018 0.00000 0.00072
Zr4 -0.00048 0.00000 0.00234
Zr5 0.00659 0.00000 0.00344
Zr6 -0.00131 0.00000 0.00332

Se9 moved by -0.00040 0.00000 0.01499
O1 -0.00205 0.00000 -0.00644
O2 0.00107 0.00000 -0.00029
O3 0.00055 -0.00001 0.00089
Si1 0.07581 0.00000 0.12699
Si2 -0.00020 0.00000 0.00051
Si3 0.00136 0.00000 0.00126
Si4 0.00001 0.00000 0.00049
Si5 0.00030 0.00000 -0.00064
Si6 0.00239 0.00000 -0.00213
Si7 -0.00071 0.00000 0.00046
Si8 0.00151 0.00000 0.00264
Si9 -0.00040 0.00000 -0.00197
Se1 0.00963 0.00000 0.01799
Se2 -0.00242 0.00000 0.00061
Se3 -0.00170 0.00000 0.00007
Se4 -0.00040 0.00000 0.00193
Se5 -0.00128 0.00000 -0.00105
Se6 0.00103 0.00000 -0.00211
Se7 0.00011 0.00000 0.00025
Se8 0.00165 0.00000 -0.00113
Se9 -0.07705 0.00000 -0.13944
Se10 0.00064 0.00000 -0.00030
Se11 -0.00150 0.00000 0.00031
Se12 -0.00083 0.00000 -0.00111
Se13 -0.00024 0.00000 -0.00013
Se14 -0.00076 0.00000 0.00040
Se15 0.00073 0.00000 0.00118
Se16 -0.00395 0.00000 -0.00121
Se17 -0.00009 0.00000 0.00239
Se18 0.00251 0.00000 0.00313
Se19 0.00167 0.00000 0.00122
Se20 -0.00093 0.00000 -0.00022
Se21 -0.00035 0.00000 -0.00229
Se22 -0.00048 0.00000 -0.00179
Se23 -0.00051 0.00000 0.00054
Se24 0.00233 0.00000 0.00139
Se25 -0.00080 0.00000 0.00144
Se26 0.00048 0.00000 0.00311
Se27 -0.00064 0.00000 0.00126
Zr1 -0.00201 0.00000 -0.00181
Zr2 -0.00097 0.00000 0.00265
Zr3 0.00066 0.00000 -0.00192
Zr4 0.00216 0.00000 -0.00057
Zr5 -0.00565 0.00000 -0.00440
Zr6 -0.00067 0.00000 -0.00215

Se10 moved by -0.01489 0.00177 0.00003
O1 -0.00199 0.00000 -0.00041
O2 0.00121 -0.00047 0.01248
O3 0.00027 -0.00001 -0.00074
Si1 0.00157 0.00000 0.00135
Si2 0.00024 0.00001 -0.00173
Si3 0.00075 -0.00004 0.00107
Si4 -0.03042 0.00102 0.01960
Si5 -0.00095 0.00000 0.00112
Si6 0.00212 0.00000 -0.00265
Si7 -0.00099 0.00000 0.00202
Si8 0.00136 0.00000 0.00013
Si9 -0.00074 0.00000 -0.00056
Se1 0.00053 0.00000 -0.00024
Se2 -0.00231 -0.00004 0.00113
Se3 -0.01838 0.00008 -0.00052
Se4 0.00140 0.00000 -0.00042
Se5 -0.00063 -0.00012 -0.00072
Se6 0.00134 -0.00001 -0.00160
Se7 -0.00164 0.00236 -0.00743
Se8 0.00515 0.00016 0.00333
Se9 0.00070 -0.00001 0.00209
Se10 0.11454 -0.00410 0.00246
Se11 -0.00110 0.00000 0.00003
Se12 0.00005 0.00000 -0.00167
Se13 -0.00003 0.00000 -0.00089
Se14 -0.00089 0.00000 0.00061
Se15 0.00092 0.00000 0.00019
Se16 -0.00495 0.00006 -0.00229
Se17 0.00012 0.00001 0.00093
Se18 0.00583 0.00057 -0.01090
Se19 0.00188 0.00000 -0.00010
Se20 -0.00119 0.00000 0.00042
Se21 -0.00132 0.00000 -0.00088
Se22 -0.00029 0.00002 -0.00176
Se23 -0.00019 0.00000 -0.00074
Se24 0.00247 0.00000 0.00005
Se25 -0.00096 0.00000 -0.00066
Se26 0.00111 0.00000 -0.00018
Se27 -0.00036 0.00000 0.00067
Zr1 -0.07364 0.00014 -0.01709
Zr2 -0.00325 0.00036 0.00190
Zr3 0.00028 0.00002 0.00094
Zr4 0.00288 0.00000 0.00002
Zr5 0.00053 0.00000 0.00027
Zr6 -0.00102 0.00000 0.00135

Se10 moved by 0.01489 -0.00177 -0.00003
O1 -0.00110 0.00000 0.00026
O2 -0.00037 0.00049 -0.01387
O3 0.00041 -0.00001 0.00155
Si1 0.00106 0.00000 -0.00004
Si2 -0.00077 -0.00001 0.00439
Si3 0.00155 0.00004 -0.00063
Si4 0.03035 -0.00101 -0.01726
Si5 0.00077 0.00000 -0.00137
Si6 -0.00112 0.00000 0.00003
Si7 -0.00043 0.00000 -0.00026
Si8 0.00131 0.00000 -0.00085
Si9 -0.00078 0.00000 -0.00117
Se1 0.00073 0.00000 0.00078
Se2 -0.00227 0.00004 -0.00026
Se3 0.01358 -0.00007 -0.00273
Se4 0.00274 0.00000 -0.00185
Se5 -0.00229 0.00012 -0.00026
Se6 0.00109 0.00001 -0.00117
Se7 0.00006 -0.00244 0.00943
Se8 -0.00304 -0.00016 -0.00394
Se9 0.00009 0.00001 0.00247
Se10 -0.11531 0.00451 -0.00584
Se11 -0.00165 0.00000 0.00058
Se12 -0.00092 0.00000 -0.00113
Se13 -0.00013 0.00000 -0.00043
Se14 0.00058 0.00000 -0.00089
Se15 0.00255 0.00000 -0.00060
Se16 -0.00229 -0.00007 -0.00180
Se17 0.00048 -0.00001 0.00207
Se18 -0.00071 -0.00057 0.01701
Se19 0.00174 0.00000 0.00145
Se20 -0.00129 0.00000 0.00099
Se21 -0.00155 0.00000 -0.00031
Se22 -0.00044 -0.00002 -0.00063
Se23 -0.00018 0.00000 -0.00033
Se24 0.00247 0.00000 0.00066
Se25 -0.00112 0.00000 0.00015
Se26 0.00102 0.00000 0.00063
Se27 -0.00057 0.00000 0.00145
Zr1 0.07519 -0.00051 0.01721
Zr2 0.00208 -0.00037 -0.00156
Zr3 0.00021 -0.00002 -0.00218
Zr4 -0.00122 0.00000 0.00175
Zr5 0.00045 0.00000 -0.00129
Zr6 -0.00096 0.00000 -0.00021

Se10 moved by 0.00040 0.00000 -0.01499
O1 -0.00136 0.00000 -0.00012
O2 0.02060 0.00000 -0.00897
O3 0.00016 -0.00001 -0.00183
Si1 0.00137 0.00000 0.00082
Si2 -0.01472 0.00000 -0.00879
Si3 0.00028 0.00000 0.00229
Si4 0.01136 0.00000 -0.14699
Si5 -0.00132 0.00000 0.00227
Si6 0.00200 0.00000 -0.00231
Si7 -0.00138 0.00000 0.00325
Si8 0.00086 0.00000 0.00010
Si9 -0.00069 0.00000 0.00040
Se1 0.00068 0.00000 0.00001
Se2 -0.00069 0.00000 0.00284
Se3 -0.00139 0.00000 0.00669
Se4 0.00149 0.00000 -0.00074
Se5 -0.00070 0.00000 -0.00335
Se6 0.00118 0.00000 -0.00299
Se7 -0.00348 0.00000 -0.00831
Se8 0.00491 0.00000 -0.02195
Se9 0.00054 0.00000 0.00208
Se10 0.00119 0.00000 0.21435
Se11 -0.00091 0.00000 -0.00024
Se12 0.00042 0.00000 -0.00188
Se13 -0.00006 0.00000 -0.00127
Se14 -0.00085 0.00000 0.00026
Se15 0.00104 0.00000 0.00005
Se16 -0.00558 0.00000 -0.00351
Se17 0.00025 0.00000 0.00020
Se18 0.00223 0.00000 -0.01027
Se19 0.00210 0.00000 -0.00092
Se20 -0.00126 0.00000 0.00055
Se21 -0.00124 0.00000 -0.00102
Se22 -0.00028 0.00000 -0.00218
Se23 -0.00023 0.00000 -0.00117
Se24 0.00247 0.00000 -0.00046
Se25 -0.00095 0.00000 -0.00088
Se26 0.00103 0.00000 -0.00049
Se27 -0.00029 0.00000 0.00020
Zr1 -0.01984 0.00000 -0.01289
Zr2 -0.00175 0.00000 0.00154
Zr3 -0.00006 0.00000 0.00233
Zr4 0.00340 0.00000 0.00055
Zr5 0.00041 0.00000 0.00050
Zr6 -0.00092 0.00000 0.00226

Se10 moved by -0.00040 0.00000 0.01499
O1 -0.00169 0.00000 -0.00003
O2 -0.01903 0.00000 0.00726
O3 0.00051 -0.00001 0.00258
Si1 0.00124 0.00000 0.00050
Si2 0.01376 0.00000 0.01119
Si3 0.00205 0.00000 -0.00180
Si4 -0.00979 0.00000 0.13814
Si5 0.00112 0.00000 -0.00246
Si6 -0.00097 0.00000 -0.00035
Si7 -0.00005 0.00000 -0.00143
Si8 0.00177 0.00000 -0.00079
Si9 -0.00083 0.00000 -0.00209
Se1 0.00059 0.00000 0.00053
Se2 -0.00384 0.00000 -0.00193
Se3 -0.00409 0.00000 -0.00981
Se4 0.00263 0.00000 -0.00151
Se5 -0.00226 0.00000 0.00231
Se6 0.00123 0.00000 0.00014
Se7 0.00189 0.00000 0.01033
Se8 -0.00305 0.00000 0.02163
Se9 0.00027 0.00000 0.00249
Se10 -0.00168 0.00000 -0.20455
Se11 -0.00183 0.00000 0.00083
Se12 -0.00127 0.00000 -0.00093
Se13 -0.00010 0.00000 -0.00006
Se14 0.00052 0.00000 -0.00052
Se15 0.00241 0.00000 -0.00045
Se16 -0.00170 0.00000 -0.00062
Se17 0.00036 0.00000 0.00277
Se18 0.00259 0.00000 0.01585
Se19 0.00153 0.00000 0.00224
Se20 -0.00122 0.00000 0.00085
Se21 -0.00161 0.00000 -0.00018
Se22 -0.00047 0.00000 -0.00022
Se23 -0.00014 0.00000 0.00008
Se24 0.00247 0.00000 0.00114
Se25 -0.00113 0.00000 0.00035
Se26 0.00109 0.00000 0.00092
Se27 -0.00064 0.00000 0.00190
Zr1 0.02018 0.00000 0.01148
Zr2 0.00079 0.00000 -0.00090
Zr3 0.00054 0.00000 -0.00350
Zr4 -0.00167 0.00000 0.00122
Zr5 0.00055 0.00000 -0.00149
Zr6 -0.00106 0.00000 -0.00107

Se11 moved by -0.01489 0.00177 0.00003
O1 -0.00154 0.00000 0.00000
O2 0.00111 0.00000 -0.00081
O3 -0.00921 0.00098 -0.00801
Si1 0.00131 0.00000 0.00033
Si2 -0.00048 0.00000 0.00147
Si3 0.00050 0.00003 -0.00056
Si4 -0.00043 0.00000 0.00046
Si5 -0.17648 0.01605 -0.01866
Si6 0.00107 0.00001 -0.00187
Si7 0.00198 0.00023 0.00319
Si8 0.00114 0.00000 -0.00031
Si9 -0.00074 0.00002 -0.00074
Se1 0.00066 0.00000 0.00042
Se2 -0.00218 0.00000 0.00047
Se3 -0.00266 0.00000 -0.00147
Se4 0.00180 0.00000 -0.00092
Se5 -0.00137 -0.00002 0.00047
Se6 0.00166 -0.00001 -0.00078
Se7 -0.00075 0.00000 0.00148
Se8 0.00098 0.00000 0.00006
Se9 0.00047 0.00000 0.00242
Se10 0.00071 0.00000 -0.00006
Se11 0.19818 -0.01846 0.01824
Se12 -0.01456 0.00066 0.00063
Se13 -0.00039 -0.00002 -0.00066
Se14 -0.00074 0.00000 0.00041
Se15 0.00122 0.00001 0.00035
Se16 -0.00557 0.00014 -0.00042
Se17 -0.00057 -0.00010 0.00190
Se18 0.00250 0.00000 0.00309
Se19 0.00192 -0.00006 0.00012
Se20 -0.00121 0.00000 0.00071
Se21 -0.00148 0.00000 -0.00058
Se22 0.00031 -0.00010 -0.00147
Se23 -0.00061 -0.00001 -0.00063
Se24 -0.00149 0.00036 0.00261
Se25 -0.00133 -0.00001 -0.00006
Se26 0.00100 0.00001 0.00051
Se27 -0.00087 0.00006 0.00016
Zr1 -0.00019 0.00000 -0.00131
Zr2 -0.00093 0.00000 -0.00086
Zr3 0.00492 0.00019 0.00163
Zr4 0.00224 0.00002 -0.00006
Zr5 0.00088 0.00000 -0.00079
Zr6 -0.00076 0.00000 -0.00008

Se11 moved by 0.01489 -0.00177 -0.00003
O1 -0.00153 0.00000 -0.00015
O2 -0.00014 0.00000 -0.00051
O3 0.00988 -0.00090 0.00869
Si1 0.00131 0.00000 0.00099
Si2 -0.00021 0.00000 0.00113
Si3 0.00181 -0.00003 0.00101
Si4 0.00104 0.00000 0.00109
Si5 0.17289 -0.01437 0.01760
Si6 -0.00007 -0.00001 -0.00076
Si7 -0.00347 -0.00022 -0.00146
Si8 0.00153 0.00000 -0.00040
Si9 -0.00076 -0.00002 -0.00097
Se1 0.00061 0.00000 0.00011
Se2 -0.00239 0.00000 0.00041
Se3 -0.00270 0.00000 -0.00175
Se4 0.00233 0.00000 -0.00135
Se5 -0.00159 0.00002 -0.00147
Se6 0.00075 0.00001 -0.00203
Se7 -0.00089 0.00000 0.00048
Se8 0.00104 0.00000 -0.00074
Se9 0.00033 0.00000 0.00215
Se10 0.00017 0.00000 -0.00098
Se11 -0.19737 0.01665 -0.01685
Se12 0.01350 -0.00062 -0.00325
Se13 0.00024 0.00003 -0.00066
Se14 0.00043 0.00000 -0.00068
Se15 0.00224 -0.00001 -0.00076
Se16 -0.00170 -0.00014 -0.00371
Se17 0.00119 0.00009 0.00108
Se18 0.00252 0.00000 0.00304
Se19 0.00173 0.00006 0.00122
Se20 -0.00127 0.00000 0.00069
Se21 -0.00138 0.00000 -0.00061
Se22 -0.00105 0.00010 -0.00087
Se23 0.00024 0.00001 -0.00045
Se24 0.00651 -0.00037 -0.00197
Se25 -0.00075 0.00001 -0.00046
Se26 0.00112 -0.00001 -0.00007
Se27 -0.00006 -0.00006 0.00195
Zr1 0.00021 0.00000 -0.00004
Zr2 -0.00013 0.00000 0.00127
Zr3 -0.00449 -0.00017 -0.00279
Zr4 -0.00056 -0.00002 0.00183
Zr5 0.00010 0.00000 -0.00022
Zr6 -0.00119 0.00000 0.00124

Se11 moved by 0.00040 0.00000 -0.01499
O1 -0.00186 0.00000 -0.00024
O2 0.00003 0.00000 -0.00091
O3 -0.02862 -0.00001 -0.01136
Si1 0.00154 0.00000 0.00076
Si2 -0.00006 0.00000 0.00168
Si3 0.00189 0.00000 0.00030
Si4 0.00071 0.00000 0.00159
Si5 -0.00449 0.00000 -0.02339
Si6 0.00019 0.00000 -0.00088
Si7 0.00926 0.00000 0.00319
Si8 0.00147 0.00000 -0.00024
Si9 -0.00072 0.00000 0.00077
Se1 0.00053 0.00000 0.00028
Se2 -0.00232 0.00000 0.00035
Se3 -0.00265 0.00000 -0.00191
Se4 0.00224 0.00000 -0.00131
Se5 -0.00141 0.00000 -0.00172
Se6 0.00096 0.00000 -0.00184
Se7 -0.00085 0.00000 0.00032
Se8 0.00104 0.00000 -0.00084
Se9 0.00033 0.00000 0.00226
Se10 0.00015 0.00000 -0.00108
Se11 0.01041 0.00000 0.03867
Se12 0.01488 0.00000 -0.00009
Se13 0.00017 0.00000 -0.00131
Se14 0.00015 0.00000 -0.00044
Se15 0.00201 0.00000 -0.00060
Se16 -0.00313 0.00000 -0.00295
Se17 0.00145 0.00000 0.00124
Se18 0.00245 0.00000 0.00291
Se19 0.00002 0.00000 0.00298
Se20 -0.00130 0.00000 0.00072
Se21 -0.00156 0.00000 -0.00052
Se22 -0.00109 0.00000 -0.00512
Se23 -0.00055 0.00000 -0.00075
Se24 0.00382 0.00000 -0.00020
Se25 -0.00128 0.00000 0.00005
Se26 0.00106 0.00000 0.00063
Se27 -0.00206 0.00000 0.00063
Zr1 0.00014 0.00000 0.00017
Zr2 -0.00009 0.00000 0.00154
Zr3 -0.00326 0.00000 -0.00353
Zr4 0.00009 0.00000 0.00169
Zr5 0.00096 0.00000 -0.00091
Zr6 -0.00064 0.00000 -0.00061

Se11 moved by -0.00040 0.00000 0.01499
O1 -0.00122 0.00000 0.00009
O2 0.00095 0.00000 -0.00043
O3 0.02913 -0.00001 0.01208
Si1 0.00108 0.00000 0.00056
Si2 -0.00063 0.00000 0.00093
Si3 0.00044 0.00000 0.00011
Si4 -0.00012 0.00000 -0.00003
Si5 0.00586 0.00000 0.02363
Si6 0.00082 0.00000 -0.00175
Si7 -0.01073 0.00000 -0.00143
Si8 0.00119 0.00000 -0.00047
Si9 -0.00084 0.00000 -0.00247
Se1 0.00074 0.00000 0.00025
Se2 -0.00225 0.00000 0.00053
Se3 -0.00271 0.00000 -0.00131
Se4 0.00190 0.00000 -0.00095
Se5 -0.00154 0.00000 0.00070
Se6 0.00144 0.00000 -0.00097
Se7 -0.00079 0.00000 0.00163
Se8 0.00098 0.00000 0.00015
Se9 0.00047 0.00000 0.00230
Se10 0.00072 0.00000 0.00003
Se11 -0.01442 0.00000 -0.03822
Se12 -0.01582 0.00000 -0.00270
Se13 -0.00032 0.00000 -0.00001
Se14 -0.00046 0.00000 0.00017
Se15 0.00145 0.00000 0.00019
Se16 -0.00413 0.00000 -0.00118
Se17 -0.00085 0.00000 0.00176
Se18 0.00257 0.00000 0.00322
Se19 0.00361 0.00000 -0.00164
Se20 -0.00119 0.00000 0.00069
Se21 -0.00130 0.00000 -0.00067
Se22 0.00035 0.00000 0.00257
Se23 0.00017 0.00000 -0.00032
Se24 0.00116 0.00000 0.00087
Se25 -0.00080 0.00000 -0.00057
Se26 0.00106 0.00000 -0.00020
Se27 0.00113 0.00000 0.00147
Zr1 -0.00011 0.00000 -0.00151
Zr2 -0.00097 0.00000 -0.00113
Zr3 0.00369 0.00000 0.00230
Zr4 0.00159 0.00000 0.00007
Zr5 0.00001 0.00000 -0.00010
Zr6 -0.00135 0.00000 0.00177

Se12 moved by -0.01489 0.00177 0.00003
O1 -0.00130 0.00000 0.00041
O2 0.00123 0.00000 -0.00061
O3 0.01421 -0.00052 0.00857
Si1 0.00106 0.00000 -0.00032
Si2 -0.00050 0.00000 0.00106
Si3 0.00059 0.00000 -0.00154
Si4 -0.00062 0.00000 0.00017
Si5 -0.07046 0.00097 0.05070
Si6 0.00083 -0.00002 -0.00271
Si7 -0.01387 0.00001 -0.00007
Si8 0.00118 0.00000 -0.00087
Si9 0.00141 0.00000 0.00055
Se1 0.00080 0.00000 0.00078
Se2 -0.00217 0.00000 0.00064
Se3 -0.00272 0.00000 -0.00123
Se4 0.00169 0.00002 -0.00044
Se5 -0.00134 0.00000 0.00067
Se6 0.00160 0.00000 -0.00056
Se7 -0.00078 0.00000 0.00183
Se8 0.00092 0.00000 0.00045
Se9 0.00059 0.00000 0.00268
Se10 0.00092 0.00000 0.00032
Se11 -0.01518 0.00063 0.01501
Se12 0.16589 -0.00454 -0.05216
Se13 -0.00075 0.00000 -0.00097
Se14 -0.00084 -0.00001 0.00060
Se15 0.00143 -0.00007 0.00168
Se16 -0.00818 0.00037 0.01185
Se17 -0.00900 0.00216 0.00940
Se18 0.00274 -0.00002 0.00313
Se19 -0.00228 0.00007 -0.01209
Se20 -0.00126 0.00000 0.00087
Se21 -0.00149 0.00000 -0.00033
Se22 0.00015 0.00000 -0.00125
Se23 -0.00120 0.00000 -0.00067
Se24 0.00029 0.00004 0.00083
Se25 -0.00165 0.00001 0.00005
Se26 0.00070 0.00000 0.00111
Se27 0.00154 -0.00005 0.00067
Zr1 -0.00023 0.00000 -0.00196
Zr2 -0.00082 0.00000 -0.00142
Zr3 -0.06449 0.00067 -0.03094
Zr4 -0.00017 0.00029 -0.00160
Zr5 0.00079 -0.00001 -0.00109
Zr6 0.00074 -0.00001 -0.00118

Se12 moved by 0.01489 -0.00177 -0.00003
O1 -0.00178 0.00000 -0.00056
O2 -0.00027 0.00000 -0.00072
O3 -0.01356 0.00052 -0.00764
Si1 0.00156 0.00000 0.00163
Si2 -0.00018 0.00000 0.00154
Si3 0.00173 0.00000 0.00199
Si4 0.00123 0.00000 0.00139
Si5 0.07218 -0.00086 -0.05431
Si6 0.00018 0.00002 0.00008
Si7 0.01234 -0.00001 0.00181
Si8 0.00149 0.00000 0.00016
Si9 -0.00293 -0.00001 -0.00225
Se1 0.00047 0.00000 -0.00024
Se2 -0.00240 0.00000 0.00023
Se3 -0.00264 0.00000 -0.00199
Se4 0.00244 -0.00001 -0.00181
Se5 -0.00161 0.00000 -0.00167
Se6 0.00081 0.00000 -0.00225
Se7 -0.00086 0.00000 0.00013
Se8 0.00110 0.00000 -0.00114
Se9 0.00022 0.00000 0.00189
Se10 -0.00005 0.00000 -0.00138
Se11 0.01283 -0.00065 -0.01473
Se12 -0.16568 0.00395 0.05379
Se13 0.00059 0.00000 -0.00035
Se14 0.00053 0.00001 -0.00088
Se15 0.00203 0.00006 -0.00209
Se16 0.00094 -0.00037 -0.01585
Se17 0.00937 -0.00210 -0.00632
Se18 0.00227 0.00002 0.00299
Se19 0.00583 -0.00007 0.01320
Se20 -0.00122 0.00000 0.00054
Se21 -0.00138 0.00000 -0.00086
Se22 -0.00089 0.00000 -0.00112
Se23 0.00083 0.00000 -0.00040
Se24 0.00462 -0.00004 -0.00012
Se25 -0.00043 -0.00001 -0.00056
Se26 0.00142 0.00000 -0.00067
Se27 -0.00246 0.00005 0.00144
Zr1 0.00026 0.00000 0.00061
Zr2 -0.00025 0.00000 0.00182
Zr3 0.06210 -0.00026 0.02885
Zr4 0.00179 -0.00027 0.00340
Zr5 0.00018 0.00001 0.00009
Zr6 -0.00272 0.00001 0.00233

Se12 moved by 0.00040 0.00000 -0.01499
O1 -0.00183 0.00000 -0.00056
O2 0.00046 0.00000 -0.00080
O3 0.00004 -0.00001 -0.02220
Si1 0.00151 0.00000 0.00146
Si2 -0.00044 0.00000 0.00173
Si3 0.00122 0.00000 0.00119
Si4 0.00070 0.00000 0.00113
Si5 0.06537 0.00000 -0.10606
Si6 0.00019 0.00000 -0.00035
Si7 0.01169 0.00000 0.00419
Si8 0.00132 0.00000 0.00034
Si9 -0.00107 0.00000 -0.00186
Se1 0.00048 0.00000 -0.00021
Se2 -0.00227 0.00000 0.00022
Se3 -0.00259 0.00000 -0.00193
Se4 0.00220 0.00000 -0.00135
Se5 -0.00146 0.00000 -0.00098
Se6 0.00117 0.00000 -0.00178
Se7 -0.00081 0.00000 0.00043
Se8 0.00110 0.00000 -0.00084
Se9 0.00028 0.00000 0.00197
Se10 0.00015 0.00000 -0.00104
Se11 0.00101 0.00000 0.00121
Se12 -0.06047 0.00000 0.16702
Se13 0.00014 0.00000 -0.00028
Se14 0.00040 0.00000 -0.00099
Se15 0.00290 0.00000 -0.00166
Se16 0.01059 0.00000 -0.01733
Se17 0.00268 0.00000 0.00124
Se18 0.00221 0.00000 0.00190
Se19 -0.01124 0.00000 -0.00341
Se20 -0.00120 0.00000 0.00053
Se21 -0.00133 0.00000 -0.00083
Se22 -0.00057 0.00000 -0.00151
Se23 0.00001 0.00000 -0.00017
Se24 0.00278 0.00000 0.00048
Se25 -0.00109 0.00000 -0.00048
Se26 0.00104 0.00000 0.00021
Se27 -0.00227 0.00000 0.00117
Zr1 0.00008 0.00000 0.00022
Zr2 -0.00054 0.00000 0.00115
Zr3 -0.02289 0.00000 -0.02120
Zr4 0.00083 0.00000 -0.00032
Zr5 0.00064 0.00000 -0.00003
Zr6 -0.00112 0.00000 0.00040

Se12 moved by -0.00040 0.00000 0.01499
O1 -0.00125 0.00000 0.00041
O2 0.00048 0.00000 -0.00053
O3 0.00062 -0.00001 0.02217
Si1 0.00112 0.00000 -0.00014
Si2 -0.00023 0.00000 0.00087
Si3 0.00111 0.00000 -0.00071
Si4 -0.00009 0.00000 0.00045
Si5 -0.06071 0.00000 0.10178
Si6 0.00081 0.00000 -0.00226
Si7 -0.01281 0.00000 -0.00242
Si8 0.00133 0.00000 -0.00105
Si9 -0.00046 0.00000 0.00013
Se1 0.00078 0.00000 0.00074
Se2 -0.00230 0.00000 0.00066
Se3 -0.00277 0.00000 -0.00129
Se4 0.00194 0.00000 -0.00092
Se5 -0.00150 0.00000 -0.00004
Se6 0.00124 0.00000 -0.00104
Se7 -0.00084 0.00000 0.00152
Se8 0.00092 0.00000 0.00015
Se9 0.00052 0.00000 0.00260
Se10 0.00072 0.00000 -0.00003
Se11 -0.00365 0.00000 -0.00070
Se12 0.05456 0.00000 -0.16589
Se13 -0.00029 0.00000 -0.00104
Se14 -0.00071 0.00000 0.00070
Se15 0.00055 0.00000 0.00124
Se16 -0.01819 0.00000 0.01348
Se17 -0.00198 0.00000 0.00168
Se18 0.00281 0.00000 0.00429
Se19 0.01457 0.00000 0.00475
Se20 -0.00128 0.00000 0.00088
Se21 -0.00154 0.00000 -0.00036
Se22 -0.00018 0.00000 -0.00088
Se23 -0.00037 0.00000 -0.00090
Se24 0.00218 0.00000 0.00021
Se25 -0.00099 0.00000 -0.00004
Se26 0.00109 0.00000 0.00023
Se27 0.00129 0.00000 0.00095
Zr1 -0.00005 0.00000 -0.00155
Zr2 -0.00053 0.00000 -0.00073
Zr3 0.02385 0.00000 0.02063
Zr4 0.00076 0.00000 0.00222
Zr5 0.00034 0.00000 -0.00098
Zr6 -0.00087 0.00000 0.00077

Se13 moved by -0.01489 0.00177 0.00003
O1 -0.00146 0.00000 0.00008
O2 0.00071 0.00000 -0.00071
O3 -0.00101 -0.00001 -0.00037
Si1 0.00140 0.00001 0.00025
Si2 -0.00082 -0.00002 0.00149
Si3 0.00112 -0.00001 0.00102
Si4 0.00008 0.00000 0.00074
Si5 0.00106 0.00001 -0.00039
Si6 0.00071 0.00003 -0.00232
Si7 0.00021 0.00000 0.00087
Si8 0.00127 0.00000 -0.00078
Si9 -0.02866 0.01401 0.02411
Se1 0.00077 0.00000 0.00080
Se2 -0.00179 0.00006 0.00024
Se3 -0.00255 0.00001 -0.00175
Se4 0.00201 0.00000 -0.00091
Se5 -0.00150 0.00000 -0.00069
Se6 0.00113 0.00001 -0.00174
Se7 -0.00078 0.00000 0.00085
Se8 0.00102 0.00000 -0.00044
Se9 0.00042 0.00001 0.00245
Se10 0.00049 0.00000 -0.00050
Se11 -0.00169 -0.00003 0.00054
Se12 -0.00110 0.00000 -0.00121
Se13 0.03177 -0.01550 -0.02709
Se14 0.00027 0.00000 0.00014
Se15 0.00148 0.00010 -0.00046
Se16 -0.00340 0.00001 -0.00250
Se17 -0.00235 -0.00003 0.00139
Se18 0.00257 0.00000 0.00308
Se19 0.00188 0.00000 0.00080
Se20 -0.00130 0.00000 0.00088
Se21 -0.00151 0.00000 -0.00028
Se22 -0.00032 0.00003 -0.00161
Se23 0.00170 0.00029 0.01308
Se24 0.00776 0.00078 -0.01075
Se25 -0.00016 0.00010 0.00170
Se26 0.00279 -0.00029 -0.00045
Se27 -0.00059 0.00000 0.00105
Zr1 -0.00014 0.00000 -0.00062
Zr2 -0.00053 0.00000 0.00048
Zr3 0.00091 -0.00001 -0.00045
Zr4 -0.00012 -0.00003 0.00212
Zr5 -0.00061 0.00003 -0.00155
Zr6 -0.01116 0.00043 -0.00058

Se13 moved by 0.01489 -0.00177 -0.00003
O1 -0.00162 0.00000 -0.00023
O2 0.00024 0.00000 -0.00061
O3 0.00168 0.00000 0.00115
Si1 0.00122 -0.00001 0.00105
Si2 0.00016 0.00002 0.00110
Si3 0.00120 0.00001 -0.00057
Si4 0.00053 0.00000 0.00080
Si5 -0.00124 -0.00001 0.00016
Si6 0.00029 -0.00003 -0.00029
Si7 -0.00163 0.00000 0.00092
Si8 0.00139 0.00000 0.00007
Si9 0.02644 -0.01426 -0.02462
Se1 0.00049 0.00000 -0.00027
Se2 -0.00278 -0.00006 0.00062
Se3 -0.00282 -0.00001 -0.00145
Se4 0.00212 0.00000 -0.00136
Se5 -0.00146 0.00000 -0.00030
Se6 0.00129 0.00000 -0.00107
Se7 -0.00086 0.00000 0.00112
Se8 0.00099 0.00000 -0.00024
Se9 0.00038 -0.00001 0.00212
Se10 0.00039 0.00000 -0.00054
Se11 -0.00107 0.00002 0.00006
Se12 0.00023 0.00000 -0.00160
Se13 -0.03139 0.01576 0.02475
Se14 -0.00059 0.00000 -0.00041
Se15 0.00199 -0.00010 0.00005
Se16 -0.00388 -0.00001 -0.00162
Se17 0.00305 0.00003 0.00160
Se18 0.00245 0.00000 0.00306
Se19 0.00175 0.00000 0.00054
Se20 -0.00118 0.00000 0.00053
Se21 -0.00136 0.00000 -0.00091
Se22 -0.00043 -0.00003 -0.00077
Se23 -0.00203 -0.00030 -0.01432
Se24 -0.00281 -0.00076 0.01140
Se25 -0.00192 -0.00010 -0.00220
Se26 -0.00067 0.00030 0.00090
Se27 -0.00034 0.00000 0.00107
Zr1 0.00017 0.00000 -0.00075
Zr2 -0.00053 0.00000 -0.00010
Zr3 -0.00042 0.00001 -0.00075
Zr4 0.00182 0.00003 -0.00036
Zr5 0.00158 -0.00003 0.00053
Zr6 0.00920 -0.00045 0.00174

Se13 moved by 0.00040 0.00000 -0.01499
O1 -0.00178 0.00000 -0.00073
O2 0.00080 0.00000 -0.00140
O3 0.00159 -0.00001 0.00201
Si1 0.00143 0.00000 0.00209
Si2 -0.00079 0.00000 0.00278
Si3 0.00115 0.00000 0.00123
Si4 0.00010 0.00000 0.00193
Si5 -0.00078 0.00000 -0.00105
Si6 -0.00013 0.00000 -0.00010
Si7 -0.00086 0.00000 -0.00032
Si8 0.00141 0.00000 0.00073
Si9 0.02463 0.00000 -0.17282
Se1 0.00031 0.00000 -0.00064
Se2 -0.00208 0.00000 -0.00011
Se3 -0.00232 0.00000 -0.00246
Se4 0.00223 0.00000 -0.00143
Se5 -0.00148 0.00000 -0.00086
Se6 0.00100 0.00000 -0.00191
Se7 -0.00074 0.00000 0.00024
Se8 0.00120 0.00000 -0.00095
Se9 0.00029 0.00000 0.00175
Se10 0.00021 0.00000 -0.00113
Se11 -0.00136 0.00000 -0.00035
Se12 -0.00072 0.00000 -0.00105
Se13 -0.02717 0.00000 0.19160
Se14 -0.00075 0.00000 -0.00068
Se15 0.00188 0.00000 -0.00127
Se16 -0.00390 0.00000 -0.00184
Se17 -0.00031 0.00000 0.00239
Se18 0.00252 0.00000 0.00275
Se19 0.00164 0.00000 0.00152
Se20 -0.00110 0.00000 0.00028
Se21 -0.00113 0.00000 -0.00141
Se22 -0.00027 0.00000 -0.00201
Se23 0.00223 0.00000 -0.00622
Se24 0.00197 0.00000 -0.00968
Se25 -0.00091 0.00000 -0.00218
Se26 0.00180 0.00000 -0.00032
Se27 -0.00059 0.00000 0.00153
Zr1 -0.00017 0.00000 0.00062
Zr2 -0.00068 0.00000 0.00114
Zr3 0.00073 0.00000 -0.00253
Zr4 0.00177 0.00000 0.00070
Zr5 0.00049 0.00000 0.00134
Zr6 -0.00134 0.00000 -0.00118

Se13 moved by -0.00040 0.00000 0.01499
O1 -0.00130 0.00000 0.00060
O2 0.00017 0.00000 0.00008
O3 -0.00091 -0.00001 -0.00123
Si1 0.00120 0.00000 -0.00081
Si2 0.00011 0.00000 -0.00020
Si3 0.00117 0.00000 -0.00078
Si4 0.00050 0.00000 -0.00040
Si5 0.00059 0.00000 0.00083
Si6 0.00115 0.00000 -0.00256
Si7 -0.00057 0.00000 0.00211
Si8 0.00126 0.00000 -0.00146
Si9 -0.02519 0.00000 0.16769
Se1 0.00096 0.00000 0.00120
Se2 -0.00249 0.00000 0.00101
Se3 -0.00305 0.00000 -0.00074
Se4 0.00190 0.00000 -0.00083
Se5 -0.00147 0.00000 -0.00014
Se6 0.00142 0.00000 -0.00089
Se7 -0.00090 0.00000 0.00174
Se8 0.00081 0.00000 0.00028
Se9 0.00051 0.00000 0.00283
Se10 0.00068 0.00000 0.00009
Se11 -0.00138 0.00000 0.00096
Se12 -0.00013 0.00000 -0.00177
Se13 0.02605 0.00000 -0.18924
Se14 0.00045 0.00000 0.00042
Se15 0.00158 0.00000 0.00089
Se16 -0.00337 0.00000 -0.00229
Se17 0.00089 0.00000 0.00059
Se18 0.00250 0.00000 0.00339
Se19 0.00198 0.00000 -0.00020
Se20 -0.00138 0.00000 0.00113
Se21 -0.00175 0.00000 0.00024
Se22 -0.00047 0.00000 -0.00037
Se23 -0.00242 0.00000 0.00506
Se24 0.00282 0.00000 0.01012
Se25 -0.00117 0.00000 0.00168
Se26 0.00028 0.00000 0.00083
Se27 -0.00033 0.00000 0.00057
Zr1 0.00019 0.00000 -0.00199
Zr2 -0.00039 0.00000 -0.00076
Zr3 -0.00026 0.00000 0.00134
Zr4 -0.00010 0.00000 0.00109
Zr5 0.00052 0.00000 -0.00238
Zr6 -0.00063 0.00000 0.00227

Se14 moved by -0.01489 0.00177 0.00003
O1 -0.00023 0.00000 0.00062
O2 -0.00355 0.00000 -0.00097
O3 0.00010 -0.00001 0.00141
Si1 0.00008 0.00000 -0.00094
Si2 0.00267 0.00000 0.00124
Si3 0.00125 0.00000 -0.00015
Si4 0.00256 0.00000 0.00278
Si5 0.00118 0.00001 -0.00119
Si6 -0.15643 0.00137 -0.00943
Si7 -0.00009 0.00001 -0.00036
Si8 0.00048 0.00000 -0.00081
Si9 -0.00128 0.00000 0.00051
Se1 0.00104 0.00000 0.00126
Se2 -0.00264 0.00002 0.00058
Se3 -0.00394 -0.00002 -0.00079
Se4 -0.00895 0.00085 -0.00016
Se5 -0.00155 0.00000 -0.00030
Se6 0.00113 0.00000 -0.00117
Se7 -0.00102 0.00000 0.00134
Se8 0.00078 0.00000 -0.00010
Se9 0.00098 0.00001 0.00290
Se10 -0.00030 0.00000 -0.00122
Se11 -0.00196 0.00000 0.00059
Se12 -0.00113 -0.00001 -0.00086
Se13 0.00035 0.00000 -0.00125
Se14 0.20771 -0.00615 0.03278
Se15 -0.00949 -0.00054 -0.02029
Se16 -0.00407 -0.00004 0.01330
Se17 0.00101 -0.00027 0.00385
Se18 0.00037 0.00002 0.00249
Se19 0.00101 0.00001 0.00188
Se20 -0.00106 0.00000 0.00082
Se21 -0.00131 0.00000 -0.00049
Se22 -0.00035 0.00000 -0.00108
Se23 -0.00017 0.00000 -0.00073
Se24 0.00253 0.00000 -0.00005
Se25 -0.00102 0.00000 0.00001
Se26 0.00110 0.00000 0.00050
Se27 -0.00069 0.00000 0.00160
Zr1 0.00153 0.00000 -0.00137
Zr2 -0.00031 0.00000 -0.00042
Zr3 -0.00106 -0.00002 -0.00292
Zr4 -0.02421 0.00476 -0.02240
Zr5 0.00003 0.00000 -0.00134
Zr6 -0.00108 0.00000 0.00032

Se14 moved by 0.01489 -0.00177 -0.00003
O1 -0.00285 0.00000 -0.00076
O2 0.00454 0.00000 -0.00036
O3 0.00059 0.00000 -0.00061
Si1 0.00254 0.00000 0.00224
Si2 -0.00336 0.00000 0.00136
Si3 0.00107 0.00000 0.00060
Si4 -0.00195 0.00000 -0.00124
Si5 -0.00135 -0.00001 0.00095
Si6 0.14667 -0.00157 0.00626
Si7 -0.00133 -0.00001 0.00213
Si8 0.00219 0.00000 0.00008
Si9 -0.00024 0.00000 -0.00222
Se1 0.00023 0.00000 -0.00072
Se2 -0.00193 -0.00002 0.00030
Se3 -0.00140 0.00002 -0.00243
Se4 0.01281 -0.00083 -0.00204
Se5 -0.00140 0.00000 -0.00070
Se6 0.00128 0.00000 -0.00164
Se7 -0.00062 0.00000 0.00062
Se8 0.00124 0.00000 -0.00058
Se9 -0.00018 -0.00001 0.00166
Se10 0.00117 0.00000 0.00017
Se11 -0.00079 0.00000 0.00002
Se12 0.00024 0.00001 -0.00193
Se13 -0.00051 0.00000 -0.00007
Se14 -0.19699 0.00628 -0.03250
Se15 0.01271 0.00052 0.01945
Se16 -0.00332 0.00005 -0.01749
Se17 -0.00040 0.00028 -0.00076
Se18 0.00472 -0.00002 0.00364
Se19 0.00262 -0.00001 -0.00053
Se20 -0.00142 0.00000 0.00060
Se21 -0.00156 0.00000 -0.00069
Se22 -0.00039 0.00000 -0.00130
Se23 -0.00020 0.00000 -0.00034
Se24 0.00241 0.00000 0.00074
Se25 -0.00107 0.00000 -0.00051
Se26 0.00102 0.00000 -0.00005
Se27 -0.00024 0.00000 0.00052
Zr1 -0.00151 0.00000 0.00001
Zr2 -0.00076 0.00000 0.00080
Zr3 0.00156 0.00002 0.00164
Zr4 0.02615 -0.00472 0.02455
Zr5 0.00095 0.00000 0.00031
Zr6 -0.00089 0.00000 0.00082

Se14 moved by 0.00040 0.00000 -0.01499
O1 -0.00204 0.00000 -0.00121
O2 0.00189 0.00000 -0.00059
O3 0.00023 -0.00001 -0.00097
Si1 0.00149 0.00000 0.00267
Si2 -0.00205 0.00000 0.00112
Si3 0.00117 0.00000 0.00097
Si4 -0.00045 0.00000 0.00056
Si5 -0.00102 0.00000 0.00105
Si6 -0.01897 0.00000 -0.02322
Si7 -0.00088 0.00000 0.00216
Si8 0.00155 0.00000 0.00124
Si9 -0.00094 0.00000 -0.00012
Se1 0.00033 0.00000 -0.00092
Se2 -0.00138 0.00000 0.00043
Se3 -0.00200 0.00000 -0.00211
Se4 0.01488 0.00000 0.00426
Se5 -0.00148 0.00000 -0.00087
Se6 0.00121 0.00000 -0.00183
Se7 -0.00074 0.00000 0.00056
Se8 0.00116 0.00000 -0.00072
Se9 0.00003 0.00000 0.00172
Se10 0.00122 0.00000 -0.00008
Se11 -0.00081 0.00000 0.00001
Se12 0.00032 0.00000 -0.00224
Se13 0.00018 0.00000 -0.00119
Se14 0.02740 0.00000 0.11436
Se15 -0.01540 0.00000 -0.00790
Se16 0.00780 0.00000 -0.01553
Se17 -0.00030 0.00000 -0.00184
Se18 0.00314 0.00000 0.00250
Se19 0.00196 0.00000 -0.00007
Se20 -0.00114 0.00000 0.00035
Se21 -0.00116 0.00000 -0.00116
Se22 -0.00042 0.00000 -0.00148
Se23 -0.00012 0.00000 -0.00088
Se24 0.00251 0.00000 -0.00029
Se25 -0.00084 0.00000 -0.00101
Se26 0.00127 0.00000 -0.00051
Se27 -0.00032 0.00000 0.00061
Zr1 -0.00087 0.00000 0.00016
Zr2 -0.00057 0.00000 0.00119
Zr3 0.00029 0.00000 0.00206
Zr4 -0.01536 0.00000 -0.07408
Zr5 0.00047 0.00000 0.00093
Zr6 -0.00124 0.00000 0.00186

Se14 moved by -0.00040 0.00000 0.01499
O1 -0.00104 0.00000 0.00106
O2 -0.00086 0.00000 -0.00073
O3 0.00045 -0.00001 0.00176
Si1 0.00114 0.00000 -0.00137
Si2 0.00133 0.00000 0.00147
Si3 0.00115 0.00000 -0.00053
Si4 0.00097 0.00000 0.00092
Si5 0.00085 0.00000 -0.00130
Si6 0.02080 0.00000 0.02110
Si7 -0.00052 0.00000 -0.00040
Si8 0.00112 0.00000 -0.00197
Si9 -0.00058 0.00000 -0.00160
Se1 0.00094 0.00000 0.00147
Se2 -0.00317 0.00000 0.00045
Se3 -0.00335 0.00000 -0.00111
Se4 -0.01087 0.00000 -0.00658
Se5 -0.00147 0.00000 -0.00013
Se6 0.00120 0.00000 -0.00097
Se7 -0.00090 0.00000 0.00141
Se8 0.00085 0.00000 0.00005
Se9 0.00077 0.00000 0.00284
Se10 -0.00033 0.00000 -0.00094
Se11 -0.00194 0.00000 0.00060
Se12 -0.00120 0.00000 -0.00056
Se13 -0.00034 0.00000 -0.00013
Se14 -0.02785 0.00000 -0.11179
Se15 0.01866 0.00000 0.00738
Se16 -0.01472 0.00000 0.01128
Se17 0.00092 0.00000 0.00485
Se18 0.00195 0.00000 0.00367
Se19 0.00165 0.00000 0.00144
Se20 -0.00135 0.00000 0.00106
Se21 -0.00171 0.00000 -0.00002
Se22 -0.00032 0.00000 -0.00091
Se23 -0.00025 0.00000 -0.00019
Se24 0.00243 0.00000 0.00098
Se25 -0.00125 0.00000 0.00050
Se26 0.00086 0.00000 0.00096
Se27 -0.00061 0.00000 0.00151
Zr1 0.00088 0.00000 -0.00153
Zr2 -0.00050 0.00000 -0.00082
Zr3 0.00018 0.00000 -0.00332
Zr4 0.01627 0.00000 0.07281
Zr5 0.00051 0.00000 -0.00195
Zr6 -0.00074 0.00000 -0.00072

Se15 moved by -0.01489 0.00177 0.00003
O1 -0.00029 0.00000 0.00078
O2 -0.00433 -0.00001 -0.00026
O3 0.00083 0.00000 0.00185
Si1 0.00014 -0.00001 -0.00131
Si2 0.00123 0.00002 0.00010
Si3 0.00117 0.00000 -0.00016
Si4 0.00321 0.00000 0.00143
Si5 0.00075 -0.00001 -0.00129
Si6 -0.02661 0.00151 -0.02747
Si7 -0.00120 -0.00001 -0.00015
Si8 0.00036 0.00000 -0.00099
Si9 -0.00073 -0.00002 -0.00166
Se1 0.00107 0.00001 0.00145
Se2 -0.00649 -0.00008 0.00327
Se3 -0.00302 -0.00001 -0.00088
Se4 0.00717 0.00028 0.00930
Se5 -0.00149 0.00000 -0.00033
Se6 0.00120 0.00000 -0.00122
Se7 -0.00113 0.00000 0.00119
Se8 0.00084 0.00000 -0.00023
Se9 0.00098 0.00005 0.00329
Se10 -0.00037 0.00000 -0.00122
Se11 -0.00189 0.00001 0.00056
Se12 -0.00074 -0.00006 -0.00024
Se13 -0.00034 0.00010 -0.00053
Se14 -0.01115 -0.00052 -0.01716
Se15 0.12421 -0.00385 0.04524
Se16 -0.01357 0.00225 0.00654
Se17 0.00331 0.00014 0.00847
Se18 0.00238 -0.00003 0.00312
Se19 0.00217 -0.00001 0.00115
Se20 -0.00105 0.00000 0.00083
Se21 -0.00135 0.00000 -0.00039
Se22 -0.00034 0.00000 -0.00107
Se23 -0.00022 0.00000 -0.00017
Se24 0.00237 0.00001 0.00055
Se25 -0.00112 0.00000 0.00025
Se26 0.00092 0.00000 0.00076
Se27 -0.00042 -0.00001 0.00124
Zr1 0.00146 -0.00001 -0.00094
Zr2 -0.00039 0.00000 -0.00019
Zr3 -0.00270 0.00021 -0.00424
Zr4 -0.07409 0.00003 -0.02740
Zr5 0.00018 0.00000 -0.00158
Zr6 -0.00088 0.00000 -0.00026

Se15 moved by 0.01489 -0.00177 -0.00003
O1 -0.00280 0.00000 -0.00093
O2 0.00527 0.00002 -0.00107
O3 -0.00015 -0.00001 -0.00107
Si1 0.00250 0.00001 0.00265
Si2 -0.00195 -0.00002 0.00250
Si3 0.00116 0.00000 0.00061
Si4 -0.00261 0.00000 0.00012
Si5 -0.00092 0.00001 0.00106
Si6 0.02727 -0.00149 0.02413
Si7 -0.00022 0.00001 0.00194
Si8 0.00231 0.00000 0.00029
Si9 -0.00079 0.00002 -0.00003
Se1 0.00020 -0.00001 -0.00093
Se2 0.00178 0.00008 -0.00232
Se3 -0.00234 0.00001 -0.00233
Se4 -0.00300 -0.00028 -0.01156
Se5 -0.00146 0.00000 -0.00067
Se6 0.00121 0.00000 -0.00159
Se7 -0.00051 0.00000 0.00077
Se8 0.00118 0.00000 -0.00045
Se9 -0.00018 -0.00005 0.00126
Se10 0.00126 0.00000 0.00018
Se11 -0.00086 -0.00001 0.00004
Se12 -0.00014 0.00007 -0.00256
Se13 0.00017 -0.00010 -0.00081
Se14 0.01104 0.00054 0.01724
Se15 -0.12373 0.00431 -0.04588
Se16 0.00658 -0.00230 -0.01075
Se17 -0.00277 -0.00013 -0.00543
Se18 0.00262 0.00003 0.00301
Se19 0.00145 0.00001 0.00020
Se20 -0.00143 0.00000 0.00058
Se21 -0.00152 0.00000 -0.00080
Se22 -0.00040 0.00000 -0.00132
Se23 -0.00015 0.00000 -0.00092
Se24 0.00258 -0.00001 0.00013
Se25 -0.00097 0.00000 -0.00077
Se26 0.00121 0.00000 -0.00032
Se27 -0.00051 0.00000 0.00087
Zr1 -0.00144 0.00001 -0.00042
Zr2 -0.00068 0.00000 0.00059
Zr3 0.00323 -0.00021 0.00302
Zr4 0.07884 -0.00049 0.02974
Zr5 0.00080 0.00000 0.00058
Zr6 -0.00110 0.00000 0.00143

Se15 moved by 0.00040 0.00000 -0.01499
O1 -0.00265 0.00000 -0.00136
O2 0.00139 0.00000 -0.00051
O3 0.00039 -0.00001 -0.00054
Si1 0.00243 0.00000 0.00330
Si2 -0.00084 0.00000 0.00087
Si3 0.00112 0.00000 0.00099
Si4 -0.00012 0.00000 0.00049
Si5 -0.00094 0.00000 0.00150
Si6 -0.01280 0.00000 -0.14517
Si7 -0.00165 0.00000 0.00187
Si8 0.00190 0.00000 0.00110
Si9 -0.00131 0.00000 -0.00066
Se1 0.00011 0.00000 -0.00134
Se2 -0.00016 0.00000 -0.00004
Se3 -0.00260 0.00000 -0.00175
Se4 0.00138 0.00000 -0.01009
Se5 -0.00148 0.00000 -0.00089
Se6 0.00127 0.00000 -0.00188
Se7 -0.00071 0.00000 0.00064
Se8 0.00108 0.00000 -0.00077
Se9 -0.00027 0.00000 0.00085
Se10 0.00086 0.00000 -0.00025
Se11 -0.00080 0.00000 -0.00009
Se12 0.00147 0.00000 -0.00283
Se13 -0.00034 0.00000 -0.00176
Se14 -0.01964 0.00000 -0.00778
Se15 0.04409 0.00000 0.19811
Se16 -0.00013 0.00000 -0.00294
Se17 0.01107 0.00000 -0.01094
Se18 0.00216 0.00000 0.00280
Se19 0.00283 0.00000 -0.00040
Se20 -0.00122 0.00000 0.00034
Se21 -0.00125 0.00000 -0.00113
Se22 -0.00041 0.00000 -0.00147
Se23 0.00005 0.00000 -0.00073
Se24 0.00255 0.00000 -0.00036
Se25 -0.00086 0.00000 -0.00105
Se26 0.00129 0.00000 -0.00058
Se27 -0.00010 0.00000 0.00043
Zr1 -0.00056 0.00000 0.00004
Zr2 -0.00057 0.00000 0.00127
Zr3 -0.00160 0.00000 -0.00076
Zr4 -0.02377 0.00000 -0.01956
Zr5 0.00072 0.00000 0.00115
Zr6 -0.00134 0.00000 0.00186

Se15 moved by -0.00040 0.00000 0.01499
O1 -0.00042 0.00000 0.00122
O2 -0.00046 0.00000 -0.00082
O3 0.00030 -0.00001 0.00135
Si1 0.00019 0.00000 -0.00201
Si2 0.00016 0.00000 0.00171
Si3 0.00120 0.00000 -0.00055
Si4 0.00074 0.00000 0.00105
Si5 0.00078 0.00000 -0.00175
Si6 0.01488 0.00000 0.15314
Si7 0.00023 0.00000 -0.00011
Si8 0.00075 0.00000 -0.00182
Si9 -0.00022 0.00000 -0.00106
Se1 0.00117 0.00000 0.00189
Se2 -0.00443 0.00000 0.00093
Se3 -0.00276 0.00000 -0.00146
Se4 0.00272 0.00000 0.00815
Se5 -0.00147 0.00000 -0.00010
Se6 0.00115 0.00000 -0.00093
Se7 -0.00094 0.00000 0.00132
Se8 0.00093 0.00000 0.00010
Se9 0.00109 0.00000 0.00372
Se10 0.00001 0.00000 -0.00080
Se11 -0.00195 0.00000 0.00069
Se12 -0.00234 0.00000 0.00003
Se13 0.00016 0.00000 0.00042
Se14 0.01979 0.00000 0.00764
Se15 -0.04173 0.00000 -0.20905
Se16 -0.00724 0.00000 -0.00107
Se17 -0.01029 0.00000 0.01375
Se18 0.00286 0.00000 0.00334
Se19 0.00079 0.00000 0.00177
Se20 -0.00127 0.00000 0.00108
Se21 -0.00162 0.00000 -0.00005
Se22 -0.00033 0.00000 -0.00092
Se23 -0.00042 0.00000 -0.00034
Se24 0.00239 0.00000 0.00105
Se25 -0.00122 0.00000 0.00055
Se26 0.00083 0.00000 0.00103
Se27 -0.00083 0.00000 0.00169
Zr1 0.00060 0.00000 -0.00140
Zr2 -0.00050 0.00000 -0.00088
Zr3 0.00213 0.00000 -0.00056
Zr4 0.02498 0.00000 0.02099
Zr5 0.00025 0.00000 -0.00218
Zr6 -0.00064 0.00000 -0.00072

Se16 moved by -0.01489 0.00177 0.00003
O1 -0.00125 0.00000 0.00041
O2 -0.00457 0.00009 -0.00013
O3 0.00224 -0.00009 0.00480
Si1 0.00113 0.00000 -0.00013
Si2 0.00231 0.00001 0.00043
Si3 0.00109 0.00000 0.00000
Si4 0.00064 -0.00013 -0.00038
Si5 0.00095 0.00027 -0.00073
Si6 0.00124 0.00008 -0.00587
Si7 -0.00352 -0.00002 -0.00075
Si8 0.00116 0.00000 -0.00091
Si9 -0.00054 0.00000 -0.00005
Se1 0.00079 0.00000 0.00069
Se2 -0.00283 0.00000 0.00122
Se3 -0.00321 0.00000 -0.00107
Se4 0.00211 -0.00030 -0.00062
Se5 -0.00145 0.00000 -0.00047
Se6 0.00121 0.00000 -0.00139
Se7 -0.00103 0.00001 0.00089
Se8 0.00095 0.00001 -0.00066
Se9 0.00061 0.00000 0.00260
Se10 -0.00089 0.00006 -0.00247
Se11 -0.00330 0.00013 0.00075
Se12 -0.00505 0.00037 0.01276
Se13 0.00016 0.00001 -0.00091
Se14 -0.00051 -0.00005 0.01108
Se15 -0.00840 0.00224 0.00310
Se16 0.13605 -0.01043 -0.03946
Se17 -0.00599 0.00084 -0.01286
Se18 -0.00169 0.00080 -0.00173
Se19 0.00167 -0.00030 0.00088
Se20 -0.00129 0.00000 0.00085
Se21 -0.00148 0.00000 -0.00046
Se22 -0.00027 0.00000 -0.00124
Se23 -0.00045 0.00000 -0.00084
Se24 0.00220 0.00001 0.00013
Se25 -0.00108 0.00000 -0.00013
Se26 0.00103 0.00000 0.00027
Se27 -0.00004 -0.00003 0.00109
Zr1 0.00166 -0.00001 -0.00039
Zr2 -0.00051 0.00000 0.00022
Zr3 -0.01197 0.00162 -0.01917
Zr4 -0.09746 0.00482 0.05085
Zr5 0.00037 0.00000 -0.00084
Zr6 -0.00079 0.00001 0.00065

Se16 moved by 0.01489 -0.00177 -0.00003
O1 -0.00183 0.00000 -0.00055
O2 0.00558 -0.00008 -0.00121
O3 -0.00158 0.00008 -0.00406
Si1 0.00150 0.00000 0.00143
Si2 -0.00302 -0.00001 0.00217
Si3 0.00124 0.00000 0.00044
Si4 -0.00002 0.00013 0.00197
Si5 -0.00112 -0.00028 0.00042
Si6 -0.00025 -0.00009 0.00321
Si7 0.00216 0.00002 0.00253
Si8 0.00150 0.00000 0.00018
Si9 -0.00099 0.00000 -0.00166
Se1 0.00048 0.00000 -0.00014
Se2 -0.00173 0.00000 -0.00034
Se3 -0.00215 0.00000 -0.00215
Se4 0.00202 0.00031 -0.00164
Se5 -0.00150 0.00000 -0.00052
Se6 0.00120 0.00000 -0.00141
Se7 -0.00061 -0.00001 0.00109
Se8 0.00107 0.00000 -0.00001
Se9 0.00020 0.00000 0.00197
Se10 0.00179 -0.00007 0.00146
Se11 0.00058 -0.00014 -0.00014
Se12 0.00407 -0.00037 -0.01563
Se13 -0.00032 -0.00001 -0.00041
Se14 0.00025 0.00005 -0.01131
Se15 0.01176 -0.00231 -0.00343
Se16 -0.14092 0.00943 0.03317
Se17 0.00640 -0.00072 0.01582
Se18 0.00675 -0.00083 0.00800
Se19 0.00192 0.00029 0.00056
Se20 -0.00119 0.00000 0.00057
Se21 -0.00139 0.00000 -0.00072
Se22 -0.00047 0.00000 -0.00115
Se23 0.00008 -0.00001 -0.00023
Se24 0.00274 0.00000 0.00057
Se25 -0.00101 0.00000 -0.00037
Se26 0.00109 0.00001 0.00018
Se27 -0.00090 0.00003 0.00103
Zr1 -0.00165 0.00001 -0.00099
Zr2 -0.00056 0.00000 0.00015
Zr3 0.01287 -0.00170 0.01791
Zr4 0.09658 -0.00372 -0.04706
Zr5 0.00060 0.00000 -0.00019
Zr6 -0.00119 -0.00001 0.00049

Se16 moved by 0.00040 0.00000 -0.01499
O1 -0.00215 0.00000 -0.00136
O2 -0.00224 0.00000 -0.00132
O3 0.00087 -0.00001 -0.00095
Si1 0.00169 0.00000 0.00291
Si2 0.00039 0.00000 0.00279
Si3 0.00103 0.00000 0.00155
Si4 -0.00139 0.00000 0.00251
Si5 -0.00083 0.00000 0.00131
Si6 -0.00212 0.00000 -0.00461
Si7 -0.00411 0.00000 0.00413
Si8 0.00129 0.00000 0.00151
Si9 -0.00027 0.00000 -0.00196
Se1 0.00026 0.00000 -0.00113
Se2 -0.00230 0.00000 -0.00021
Se3 -0.00247 0.00000 -0.00256
Se4 0.00396 0.00000 -0.00021
Se5 -0.00138 0.00000 -0.00134
Se6 0.00128 0.00000 -0.00234
Se7 -0.00068 0.00000 -0.00027
Se8 0.00116 0.00000 -0.00164
Se9 0.00012 0.00000 0.00142
Se10 0.00021 0.00000 -0.00194
Se11 0.00034 0.00000 -0.00055
Se12 0.01376 0.00000 -0.01694
Se13 -0.00053 0.00000 -0.00044
Se14 0.01512 0.00000 -0.01324
Se15 0.01070 0.00000 -0.00099
Se16 -0.04289 0.00000 0.14127
Se17 -0.01311 0.00000 -0.00237
Se18 -0.00328 0.00000 -0.00378
Se19 0.00387 0.00000 -0.00497
Se20 -0.00110 0.00000 0.00018
Se21 -0.00106 0.00000 -0.00129
Se22 -0.00045 0.00000 -0.00168
Se23 -0.00009 0.00000 -0.00021
Se24 0.00243 0.00000 0.00041
Se25 -0.00088 0.00000 -0.00100
Se26 0.00108 0.00000 -0.00045
Se27 0.00032 0.00000 -0.00003
Zr1 0.00005 0.00000 0.00163
Zr2 -0.00064 0.00000 0.00245
Zr3 -0.01628 0.00000 -0.05812
Zr4 0.04060 0.00000 -0.03898
Zr5 0.00067 0.00000 0.00126
Zr6 -0.00096 0.00000 0.00156

Se16 moved by -0.00040 0.00000 0.01499
O1 -0.00093 0.00000 0.00121
O2 0.00318 0.00000 -0.00001
O3 -0.00016 -0.00001 0.00176
Si1 0.00093 0.00000 -0.00159
Si2 -0.00106 0.00000 -0.00019
Si3 0.00129 0.00000 -0.00108
Si4 0.00205 0.00000 -0.00095
Si5 0.00071 0.00000 -0.00162
Si6 0.00313 0.00000 0.00211
Si7 0.00261 0.00000 -0.00232
Si8 0.00136 0.00000 -0.00221
Si9 -0.00125 0.00000 0.00024
Se1 0.00101 0.00000 0.00166
Se2 -0.00228 0.00000 0.00109
Se3 -0.00289 0.00000 -0.00066
Se4 0.00015 0.00000 -0.00209
Se5 -0.00157 0.00000 0.00033
Se6 0.00113 0.00000 -0.00048
Se7 -0.00096 0.00000 0.00222
Se8 0.00086 0.00000 0.00094
Se9 0.00069 0.00000 0.00315
Se10 0.00064 0.00000 0.00086
Se11 -0.00307 0.00000 0.00115
Se12 -0.01432 0.00000 0.01389
Se13 0.00037 0.00000 -0.00088
Se14 -0.01585 0.00000 0.01335
Se15 -0.00725 0.00000 0.00059
Se16 0.03711 0.00000 -0.14087
Se17 0.01353 0.00000 0.00525
Se18 0.00844 0.00000 0.00997
Se19 -0.00022 0.00000 0.00619
Se20 -0.00139 0.00000 0.00123
Se21 -0.00180 0.00000 0.00010
Se22 -0.00030 0.00000 -0.00071
Se23 -0.00028 0.00000 -0.00085
Se24 0.00250 0.00000 0.00028
Se25 -0.00120 0.00000 0.00049
Se26 0.00105 0.00000 0.00089
Se27 -0.00123 0.00000 0.00213
Zr1 0.00000 0.00000 -0.00296
Zr2 -0.00043 0.00000 -0.00204
Zr3 0.01570 0.00000 0.05294
Zr4 -0.03928 0.00000 0.04015
Zr5 0.00031 0.00000 -0.00226
Zr6 -0.00101 0.00000 -0.00041

Se17 moved by -0.01489 0.00177 0.00003
O1 -0.00092 0.00000 0.00049
O2 -0.00069 0.00001 -0.00064
O3 0.00067 0.00000 0.00192
Si1 0.00083 0.00000 -0.00027
Si2 0.00062 0.00000 0.00096
Si3 0.00128 0.00000 -0.00029
Si4 0.00077 -0.00002 0.00097
Si5 0.00139 -0.00010 -0.00504
Si6 -0.00294 0.00014 -0.00310
Si7 0.00126 -0.00011 -0.00082
Si8 0.00110 0.00000 -0.00103
Si9 -0.00024 0.00001 0.00080
Se1 0.00087 0.00001 0.00082
Se2 -0.00235 0.00000 0.00065
Se3 -0.00292 0.00000 -0.00125
Se4 0.00207 0.00010 0.00133
Se5 -0.00155 0.00000 -0.00019
Se6 0.00106 0.00000 -0.00103
Se7 -0.00092 -0.00001 0.00136
Se8 0.00094 0.00000 0.00001
Se9 0.00066 0.00001 0.00268
Se10 0.00026 0.00001 -0.00058
Se11 -0.00225 -0.00010 0.00142
Se12 -0.00958 0.00218 0.00062
Se13 -0.00284 -0.00003 -0.00133
Se14 0.00057 -0.00027 -0.00075
Se15 0.00484 0.00013 0.01049
Se16 -0.00974 0.00073 -0.01544
Se17 0.12628 -0.00684 -0.02721
Se18 0.00285 0.00005 0.00316
Se19 -0.00107 0.00004 0.01449
Se20 -0.00122 0.00000 0.00084
Se21 -0.00147 0.00000 -0.00045
Se22 -0.00030 0.00000 -0.00110
Se23 -0.00129 0.00012 -0.00312
Se24 0.00221 0.00000 0.00028
Se25 -0.00078 0.00002 0.00003
Se26 0.00125 0.00001 -0.00028
Se27 -0.00091 -0.00006 0.00163
Zr1 0.00047 0.00001 -0.00128
Zr2 -0.00046 0.00000 -0.00062
Zr3 -0.09142 0.00226 0.03755
Zr4 -0.01543 0.00172 -0.01726
Zr5 -0.00008 -0.00002 -0.00099
Zr6 -0.00088 0.00000 0.00158

Se17 moved by 0.01489 -0.00177 -0.00003
O1 -0.00216 0.00000 -0.00065
O2 0.00166 -0.00001 -0.00070
O3 0.00002 -0.00002 -0.00114
Si1 0.00180 0.00000 0.00160
Si2 -0.00131 0.00000 0.00165
Si3 0.00105 0.00000 0.00075
Si4 -0.00017 0.00002 0.00059
Si5 -0.00160 0.00010 0.00485
Si6 0.00392 -0.00014 0.00051
Si7 -0.00267 0.00011 0.00261
Si8 0.00157 0.00000 0.00033
Si9 -0.00131 -0.00001 -0.00253
Se1 0.00039 -0.00001 -0.00029
Se2 -0.00221 0.00000 0.00023
Se3 -0.00244 0.00000 -0.00197
Se4 0.00206 -0.00010 -0.00355
Se5 -0.00140 0.00000 -0.00081
Se6 0.00135 0.00000 -0.00178
Se7 -0.00072 0.00000 0.00059
Se8 0.00108 0.00000 -0.00070
Se9 0.00014 -0.00001 0.00188
Se10 0.00062 -0.00001 -0.00047
Se11 -0.00049 0.00008 -0.00082
Se12 0.00881 -0.00208 -0.00352
Se13 0.00257 0.00003 0.00001
Se14 -0.00083 0.00028 0.00040
Se15 -0.00126 -0.00014 -0.01093
Se16 0.00264 -0.00083 0.01134
Se17 -0.12825 0.00778 0.03201
Se18 0.00217 -0.00005 0.00298
Se19 0.00461 -0.00003 -0.01326
Se20 -0.00126 0.00000 0.00057
Se21 -0.00139 0.00000 -0.00074
Se22 -0.00044 0.00000 -0.00129
Se23 0.00092 -0.00012 0.00204
Se24 0.00273 0.00000 0.00042
Se25 -0.00130 -0.00002 -0.00055
Se26 0.00087 -0.00001 0.00071
Se27 -0.00002 0.00006 0.00047
Zr1 -0.00045 -0.00001 -0.00006
Zr2 -0.00061 0.00000 0.00102
Zr3 0.09469 -0.00325 -0.04051
Zr4 0.01670 -0.00165 0.01918
Zr5 0.00105 0.00002 -0.00001
Zr6 -0.00111 0.00000 -0.00043

Se17 moved by 0.00040 0.00000 -0.01499
O1 -0.00232 0.00000 -0.00148
O2 -0.00034 0.00000 -0.00123
O3 0.00450 -0.00001 0.00313
Si1 0.00189 0.00000 0.00300
Si2 -0.00030 0.00000 0.00248
Si3 0.00081 0.00000 0.00141
Si4 0.00110 0.00000 0.00243
Si5 -0.00171 0.00000 0.00010
Si6 -0.00121 0.00000 0.00032
Si7 -0.00488 0.00000 -0.00149
Si8 0.00130 0.00000 0.00162
Si9 -0.00048 0.00000 -0.00342
Se1 0.00018 0.00000 -0.00113
Se2 -0.00234 0.00000 -0.00014
Se3 -0.00243 0.00000 -0.00251
Se4 0.00299 0.00000 -0.00222
Se5 -0.00129 0.00000 -0.00130
Se6 0.00148 0.00000 -0.00240
Se7 -0.00068 0.00000 -0.00037
Se8 0.00117 0.00000 -0.00173
Se9 0.00004 0.00000 0.00136
Se10 -0.00013 0.00000 -0.00182
Se11 -0.00094 0.00000 0.00003
Se12 0.00772 0.00000 -0.00147
Se13 -0.00010 0.00000 0.00025
Se14 0.00212 0.00000 -0.00335
Se15 0.00851 0.00000 -0.01257
Se16 -0.01783 0.00000 -0.00586
Se17 -0.03344 0.00000 0.11331
Se18 0.00282 0.00000 0.00279
Se19 0.01501 0.00000 -0.01372
Se20 -0.00109 0.00000 0.00017
Se21 -0.00111 0.00000 -0.00124
Se22 -0.00035 0.00000 -0.00170
Se23 -0.00183 0.00000 -0.00315
Se24 0.00214 0.00000 0.00089
Se25 -0.00094 0.00000 -0.00064
Se26 0.00108 0.00000 -0.00051
Se27 0.00145 0.00000 -0.00195
Zr1 0.00005 0.00000 0.00171
Zr2 -0.00074 0.00000 0.00270
Zr3 0.03075 0.00000 -0.03718
Zr4 -0.01040 0.00000 -0.03552
Zr5 0.00083 0.00000 0.00108
Zr6 -0.00103 0.00000 0.00134

Se17 moved by -0.00040 0.00000 0.01499
O1 -0.00077 0.00000 0.00134
O2 0.00132 0.00000 -0.00010
O3 -0.00374 -0.00001 -0.00226
Si1 0.00074 0.00000 -0.00170
Si2 -0.00040 0.00000 0.00012
Si3 0.00151 0.00000 -0.00096
Si4 -0.00051 0.00000 -0.00088
Si5 0.00153 0.00000 -0.00040
Si6 0.00228 0.00000 -0.00288
Si7 0.00348 0.00000 0.00311
Si8 0.00137 0.00000 -0.00234
Si9 -0.00107 0.00000 0.00172
Se1 0.00108 0.00000 0.00167
Se2 -0.00222 0.00000 0.00102
Se3 -0.00292 0.00000 -0.00071
Se4 0.00113 0.00000 -0.00004
Se5 -0.00166 0.00000 0.00030
Se6 0.00093 0.00000 -0.00040
Se7 -0.00095 0.00000 0.00233
Se8 0.00085 0.00000 0.00104
Se9 0.00076 0.00000 0.00320
Se10 0.00101 0.00000 0.00078
Se11 -0.00181 0.00000 0.00059
Se12 -0.00860 0.00000 -0.00134
Se13 -0.00005 0.00000 -0.00158
Se14 -0.00247 0.00000 0.00318
Se15 -0.00528 0.00000 0.01232
Se16 0.01073 0.00000 0.00182
Se17 0.03257 0.00000 -0.11360
Se18 0.00220 0.00000 0.00334
Se19 -0.01103 0.00000 0.01468
Se20 -0.00140 0.00000 0.00125
Se21 -0.00176 0.00000 0.00006
Se22 -0.00039 0.00000 -0.00068
Se23 0.00143 0.00000 0.00204
Se24 0.00281 0.00000 -0.00020
Se25 -0.00115 0.00000 0.00014
Se26 0.00104 0.00000 0.00097
Se27 -0.00235 0.00000 0.00401
Zr1 -0.00003 0.00000 -0.00306
Zr2 -0.00033 0.00000 -0.00230
Zr3 -0.03005 0.00000 0.03638
Zr4 0.01297 0.00000 0.04036
Zr5 0.00016 0.00000 -0.00212
Zr6 -0.00096 0.00000 -0.00022

Se18 moved by -0.01489 0.00177 0.00003
O1 -0.00168 0.00000 -0.00008
O2 -0.03049 0.00092 -0.00966
O3 0.00029 -0.00001 0.00003
Si1 0.00138 0.00000 0.00067
Si2 0.00878 0.00021 0.00483
Si3 0.00125 0.00001 0.00034
Si4 -0.11024 0.01552 -0.06638
Si5 -0.00051 0.00000 0.00025
Si6 0.00208 0.00005 -0.00148
Si7 -0.00060 0.00000 0.00111
Si8 0.00143 0.00000 -0.00040
Si9 -0.00077 0.00000 -0.00102
Se1 0.00062 0.00000 0.00025
Se2 -0.00398 0.00005 0.00018
Se3 -0.00283 -0.00006 -0.00339
Se4 0.00135 0.00002 -0.00098
Se5 -0.00157 0.00002 -0.00057
Se6 0.00116 0.00000 -0.00159
Se7 -0.00042 -0.00010 0.00115
Se8 0.00060 0.00013 -0.00106
Se9 0.00046 0.00000 0.00229
Se10 0.00367 0.00056 -0.00060
Se11 -0.00138 0.00000 0.00024
Se12 -0.00019 -0.00002 -0.00170
Se13 -0.00002 0.00000 -0.00065
Se14 -0.00236 0.00002 0.00041
Se15 0.00161 -0.00003 -0.00056
Se16 -0.00788 0.00083 -0.00801
Se17 0.00066 0.00005 0.00181
Se18 0.14113 -0.01832 0.08178
Se19 0.00173 -0.00001 0.00066
Se20 -0.00130 0.00000 0.00071
Se21 -0.00147 0.00000 -0.00057
Se22 -0.00041 0.00000 -0.00121
Se23 -0.00019 0.00000 -0.00044
Se24 0.00248 0.00000 0.00039
Se25 -0.00106 0.00000 -0.00023
Se26 0.00103 0.00000 0.00023
Se27 -0.00049 0.00000 0.00101
Zr1 -0.00063 0.00018 -0.00005
Zr2 -0.00023 -0.00001 0.00040
Zr3 0.00075 0.00007 -0.00166
Zr4 -0.00132 -0.00010 0.00351
Zr5 0.00055 0.00000 -0.00051
Zr6 -0.00098 0.00000 0.00054

Se18 moved by 0.01489 -0.00177 -0.00003
O1 -0.00139 0.00000 -0.00007
O2 0.03199 -0.00105 0.00836
O3 0.00039 -0.00001 0.00075
Si1 0.00125 0.00000 0.00064
Si2 -0.00943 -0.00022 -0.00224
Si3 0.00107 -0.00001 0.00012
Si4 0.11097 -0.01683 0.07023
Si5 0.00031 0.00000 -0.00047
Si6 -0.00105 -0.00005 -0.00116
Si7 -0.00083 0.00000 0.00068
Si8 0.00123 0.00000 -0.00031
Si9 -0.00075 0.00000 -0.00069
Se1 0.00064 0.00000 0.00029
Se2 -0.00057 -0.00005 0.00069
Se3 -0.00254 0.00006 0.00017
Se4 0.00276 -0.00002 -0.00128
Se5 -0.00138 -0.00003 -0.00043
Se6 0.00125 0.00000 -0.00123
Se7 -0.00122 0.00010 0.00081
Se8 0.00141 -0.00013 0.00036
Se9 0.00034 0.00000 0.00228
Se10 -0.00291 -0.00058 -0.00047
Se11 -0.00136 0.00000 0.00037
Se12 -0.00065 0.00002 -0.00112
Se13 -0.00014 0.00000 -0.00067
Se14 0.00198 -0.00002 -0.00066
Se15 0.00185 0.00003 0.00015
Se16 0.00056 -0.00079 0.00383
Se17 -0.00003 -0.00005 0.00118
Se18 -0.13656 0.01976 -0.07793
Se19 0.00190 0.00001 0.00067
Se20 -0.00118 0.00000 0.00070
Se21 -0.00140 0.00000 -0.00062
Se22 -0.00033 0.00000 -0.00118
Se23 -0.00019 0.00000 -0.00064
Se24 0.00246 0.00000 0.00030
Se25 -0.00102 0.00000 -0.00028
Se26 0.00109 0.00000 0.00022
Se27 -0.00044 0.00000 0.00110
Zr1 0.00068 -0.00018 -0.00129
Zr2 -0.00083 0.00001 0.00000
Zr3 -0.00028 -0.00007 0.00043
Zr4 0.00292 0.00009 -0.00168
Zr5 0.00043 0.00000 -0.00050
Zr6 -0.00100 0.00000 0.00062

Se18 moved by 0.00040 0.00000 -0.01499
O1 -0.00121 0.00000 -0.00009
O2 0.01592 0.00000 0.00810
O3 0.00017 -0.00001 -0.00064
Si1 0.00117 0.00000 0.00073
Si2 -0.00557 0.00000 -0.00318
Si3 0.00109 0.00000 0.00124
Si4 -0.07508 0.00000 -0.08565
Si5 -0.00036 0.00000 0.00099
Si6 0.00203 0.00000 -0.00139
Si7 -0.00100 0.00000 0.00204
Si8 0.00089 0.00000 0.00001
Si9 -0.00076 0.00000 -0.00018
Se1 0.00067 0.00000 0.00014
Se2 -0.00162 0.00000 0.00156
Se3 -0.00318 0.00000 0.00119
Se4 0.00145 0.00000 -0.00092
Se5 -0.00145 0.00000 -0.00142
Se6 0.00116 0.00000 -0.00222
Se7 -0.00177 0.00000 -0.00020
Se8 0.00087 0.00000 -0.00261
Se9 0.00049 0.00000 0.00223
Se10 -0.01363 0.00000 -0.01376
Se11 -0.00134 0.00000 0.00015
Se12 -0.00038 0.00000 -0.00261
Se13 -0.00007 0.00000 -0.00098
Se14 -0.00068 0.00000 -0.00075
Se15 0.00179 0.00000 -0.00046
Se16 -0.00849 0.00000 -0.00898
Se17 0.00038 0.00000 0.00122
Se18 0.07872 0.00000 0.10227
Se19 0.00195 0.00000 -0.00006
Se20 -0.00122 0.00000 0.00055
Se21 -0.00125 0.00000 -0.00087
Se22 -0.00043 0.00000 -0.00161
Se23 -0.00018 0.00000 -0.00086
Se24 0.00247 0.00000 -0.00006
Se25 -0.00097 0.00000 -0.00059
Se26 0.00107 0.00000 -0.00015
Se27 -0.00039 0.00000 0.00064
Zr1 0.00672 0.00000 -0.00004
Zr2 -0.00013 0.00000 0.00226
Zr3 0.00029 0.00000 -0.00026
Zr4 0.00249 0.00000 0.00379
Zr5 0.00036 0.00000 0.00002
Zr6 -0.00098 0.00000 0.00141

Se18 moved by -0.00040 0.00000 0.01499
O1 -0.00186 0.00000 -0.00006
O2 -0.01517 0.00000 -0.00946
O3 0.00052 -0.00001 0.00143
Si1 0.00145 0.00000 0.00059
Si2 0.00497 0.00000 0.00580
Si3 0.00123 0.00000 -0.00078
Si4 0.07693 0.00000 0.08604
Si5 0.00017 0.00000 -0.00122
Si6 -0.00102 0.00000 -0.00125
Si7 -0.00044 0.00000 -0.00025
Si8 0.00177 0.00000 -0.00072
Si9 -0.00076 0.00000 -0.00153
Se1 0.00060 0.00000 0.00040
Se2 -0.00296 0.00000 -0.00069
Se3 -0.00219 0.00000 -0.00443
Se4 0.00268 0.00000 -0.00134
Se5 -0.00150 0.00000 0.00042
Se6 0.00126 0.00000 -0.00059
Se7 0.00013 0.00000 0.00215
Se8 0.00114 0.00000 0.00193
Se9 0.00031 0.00000 0.00234
Se10 0.01469 0.00000 0.01310
Se11 -0.00140 0.00000 0.00046
Se12 -0.00049 0.00000 -0.00024
Se13 -0.00009 0.00000 -0.00034
Se14 0.00037 0.00000 0.00048
Se15 0.00167 0.00000 0.00006
Se16 0.00110 0.00000 0.00472
Se17 0.00022 0.00000 0.00177
Se18 -0.07495 0.00000 -0.09519
Se19 0.00168 0.00000 0.00139
Se20 -0.00127 0.00000 0.00085
Se21 -0.00161 0.00000 -0.00032
Se22 -0.00031 0.00000 -0.00078
Se23 -0.00020 0.00000 -0.00022
Se24 0.00247 0.00000 0.00075
Se25 -0.00111 0.00000 0.00008
Se26 0.00106 0.00000 0.00059
Se27 -0.00054 0.00000 0.00147
Zr1 -0.00671 0.00000 -0.00125
Zr2 -0.00094 0.00000 -0.00186
Zr3 0.00017 0.00000 -0.00095
Zr4 -0.00069 0.00000 -0.00206
Zr5 0.00061 0.00000 -0.00103
Zr6 -0.00099 0.00000 -0.00025

Se19 moved by -0.01489 0.00177 0.00003
O1 -0.00110 0.00000 0.00029
O2 0.00057 0.00000 -0.00054
O3 -0.02229 -0.00060 0.00077
Si1 0.00093 0.00000 0.00028
Si2 -0.00021 0.00000 0.00099
Si3 0.00121 0.00000 -0.00049
Si4 0.00028 0.00001 0.00036
Si5 0.00304 -0.00005 0.01186
Si6 0.00063 0.00001 -0.00179
Si7 -0.09442 0.00190 0.05446
Si8 0.00122 0.00000 -0.00077
Si9 -0.00102 0.00003 -0.00090
Se1 0.00092 0.00000 0.00044
Se2 -0.00229 0.00000 0.00060
Se3 -0.00278 0.00000 -0.00133
Se4 0.00174 0.00000 -0.00066
Se5 -0.00154 0.00000 -0.00010
Se6 0.00105 0.00004 -0.00102
Se7 -0.00087 0.00000 0.00140
Se8 0.00096 0.00000 0.00006
Se9 0.00053 0.00000 0.00243
Se10 0.00051 0.00000 -0.00024
Se11 -0.00128 -0.00006 -0.00147
Se12 -0.00450 0.00007 -0.01421
Se13 -0.00001 0.00000 -0.00083
Se14 -0.00097 0.00001 0.00000
Se15 0.00210 -0.00001 0.00082
Se16 -0.00376 -0.00030 -0.00007
Se17 -0.00250 0.00002 0.01448
Se18 0.00242 -0.00001 0.00320
Se19 0.14829 -0.00855 -0.04437
Se20 -0.00124 0.00000 0.00080
Se21 -0.00120 0.00001 -0.00056
Se22 -0.00015 0.00000 -0.00099
Se23 -0.00508 0.00020 0.00007
Se24 0.00183 0.00000 -0.00002
Se25 -0.00261 -0.00005 -0.00302
Se26 0.00132 0.00001 0.00018
Se27 0.00142 0.00117 0.00322
Zr1 0.00010 0.00000 -0.00133
Zr2 -0.00050 0.00000 -0.00066
Zr3 -0.01891 0.00619 -0.02191
Zr4 -0.00029 0.00003 0.00018
Zr5 -0.00026 -0.00003 -0.00070
Zr6 -0.00126 -0.00004 0.00108

Se19 moved by 0.01489 -0.00177 -0.00003
O1 -0.00198 0.00000 -0.00045
O2 0.00040 0.00000 -0.00079
O3 0.02376 0.00062 0.00000
Si1 0.00170 0.00000 0.00104
Si2 -0.00048 0.00000 0.00162
Si3 0.00111 0.00000 0.00095
Si4 0.00032 -0.00001 0.00120
Si5 -0.00316 0.00005 -0.01234
Si6 0.00038 -0.00001 -0.00084
Si7 0.09650 -0.00176 -0.05689
Si8 0.00144 0.00000 0.00007
Si9 -0.00053 -0.00003 -0.00082
Se1 0.00035 0.00000 0.00009
Se2 -0.00228 0.00000 0.00027
Se3 -0.00258 0.00000 -0.00189
Se4 0.00239 0.00000 -0.00160
Se5 -0.00141 0.00000 -0.00090
Se6 0.00137 -0.00004 -0.00179
Se7 -0.00076 0.00000 0.00056
Se8 0.00106 0.00000 -0.00075
Se9 0.00027 0.00000 0.00213
Se10 0.00036 0.00000 -0.00081
Se11 -0.00147 0.00006 0.00211
Se12 0.00362 -0.00006 0.01163
Se13 -0.00014 0.00000 -0.00049
Se14 0.00065 -0.00001 -0.00027
Se15 0.00137 0.00001 -0.00123
Se16 -0.00352 0.00029 -0.00415
Se17 0.00319 -0.00004 -0.01128
Se18 0.00260 0.00001 0.00293
Se19 -0.14834 0.00844 0.05039
Se20 -0.00125 0.00000 0.00061
Se21 -0.00166 -0.00001 -0.00063
Se22 -0.00059 0.00000 -0.00141
Se23 0.00455 -0.00019 -0.00113
Se24 0.00310 0.00000 0.00072
Se25 0.00050 0.00005 0.00247
Se26 0.00080 -0.00001 0.00027
Se27 -0.00231 -0.00118 -0.00119
Zr1 -0.00008 0.00000 -0.00001
Zr2 -0.00057 0.00000 0.00107
Zr3 0.01889 -0.00623 0.02019
Zr4 0.00191 -0.00003 0.00163
Zr5 0.00125 0.00003 -0.00032
Zr6 -0.00074 0.00004 0.00003

Se19 moved by 0.00040 0.00000 -0.01499
O1 -0.00288 0.00000 -0.00143
O2 -0.00052 0.00000 -0.00171
O3 0.01045 -0.00001 0.01385
Si1 0.00225 0.00000 0.00217
Si2 -0.00001 0.00000 0.00304
Si3 -0.00040 0.00000 0.00051
Si4 0.00134 0.00000 0.00335
Si5 -0.00095 0.00000 -0.01499
Si6 -0.00047 0.00000 -0.00011
Si7 0.05354 0.00000 -0.06438
Si8 0.00125 0.00000 0.00161
Si9 -0.00111 0.00000 -0.00226
Se1 0.00029 0.00000 -0.00051
Se2 -0.00227 0.00000 -0.00026
Se3 -0.00239 0.00000 -0.00270
Se4 0.00274 0.00000 -0.00180
Se5 -0.00083 0.00000 -0.00089
Se6 0.00248 0.00000 -0.00264
Se7 -0.00053 0.00000 -0.00059
Se8 0.00114 0.00000 -0.00201
Se9 0.00011 0.00000 0.00171
Se10 -0.00035 0.00000 -0.00214
Se11 -0.00192 0.00000 0.00265
Se12 -0.01299 0.00000 -0.00546
Se13 0.00005 0.00000 0.00021
Se14 0.00108 0.00000 -0.00087
Se15 0.00219 0.00000 -0.00132
Se16 -0.00350 0.00000 -0.00770
Se17 0.01411 0.00000 -0.01256
Se18 0.00250 0.00000 0.00234
Se19 -0.05181 0.00000 0.17146
Se20 -0.00123 0.00000 0.00037
Se21 -0.00130 0.00000 -0.00093
Se22 0.00008 0.00000 -0.00159
Se23 0.00102 0.00000 0.00080
Se24 0.00270 0.00000 0.00156
Se25 -0.00523 0.00000 -0.00429
Se26 0.00047 0.00000 0.00155
Se27 0.01220 0.00000 -0.01113
Zr1 0.00001 0.00000 0.00204
Zr2 -0.00124 0.00000 0.00321
Zr3 -0.02049 0.00000 -0.06833
Zr4 -0.00143 0.00000 0.00375
Zr5 0.00207 0.00000 -0.00053
Zr6 -0.00024 0.00000 -0.00305

Se19 moved by -0.00040 0.00000 0.01499
O1 -0.00022 0.00000 0.00126
O2 0.00148 0.00000 0.00037
O3 -0.00964 -0.00001 -0.01285
Si1 0.00039 0.00000 -0.00084
Si2 -0.00069 0.00000 -0.00042
Si3 0.00270 0.00000 -0.00005
Si4 -0.00073 0.00000 -0.00178
Si5 0.00078 0.00000 0.01466
Si6 0.00147 0.00000 -0.00250
Si7 -0.05161 0.00000 0.06398
Si8 0.00141 0.00000 -0.00230
Si9 -0.00042 0.00000 0.00054
Se1 0.00098 0.00000 0.00104
Se2 -0.00230 0.00000 0.00113
Se3 -0.00297 0.00000 -0.00053
Se4 0.00140 0.00000 -0.00046
Se5 -0.00212 0.00000 -0.00011
Se6 -0.00006 0.00000 -0.00017
Se7 -0.00111 0.00000 0.00253
Se8 0.00088 0.00000 0.00131
Se9 0.00069 0.00000 0.00285
Se10 0.00122 0.00000 0.00108
Se11 -0.00082 0.00000 -0.00203
Se12 0.01226 0.00000 0.00269
Se13 -0.00021 0.00000 -0.00153
Se14 -0.00139 0.00000 0.00058
Se15 0.00126 0.00000 0.00087
Se16 -0.00381 0.00000 0.00355
Se17 -0.01393 0.00000 0.01578
Se18 0.00251 0.00000 0.00379
Se19 0.05090 0.00000 -0.17097
Se20 -0.00126 0.00000 0.00104
Se21 -0.00156 0.00000 -0.00026
Se22 -0.00082 0.00000 -0.00080
Se23 -0.00135 0.00000 -0.00187
Se24 0.00224 0.00000 -0.00085
Se25 0.00305 0.00000 0.00370
Se26 0.00165 0.00000 -0.00109
Se27 -0.01277 0.00000 0.01277
Zr1 0.00001 0.00000 -0.00336
Zr2 0.00017 0.00000 -0.00278
Zr3 0.02200 0.00000 0.07029
Zr4 0.00315 0.00000 -0.00189
Zr5 -0.00108 0.00000 -0.00050
Zr6 -0.00174 0.00000 0.00417

Se20 moved by -0.01489 0.00177 0.00003
O1 -0.02866 0.00094 0.00201
O2 0.00013 0.00000 -0.00062
O3 0.00050 -0.00001 0.00049
Si1 0.00976 0.00023 -0.00046
Si2 -0.00025 0.00000 0.00136
Si3 0.00253 0.00004 0.00107
Si4 0.00053 0.00000 0.00049
Si5 -0.00010 0.00000 -0.00011
Si6 -0.00004 0.00000 -0.00130
Si7 -0.00076 0.00000 0.00081
Si8 -0.13944 0.01596 0.05994
Si9 -0.00063 0.00000 -0.00107
Se1 0.00035 -0.00004 0.00137
Se2 -0.00232 0.00000 0.00046
Se3 -0.00273 -0.00001 -0.00154
Se4 0.00225 0.00000 -0.00097
Se5 -0.00188 -0.00001 -0.00019
Se6 -0.00010 0.00001 -0.00235
Se7 -0.00087 0.00002 0.00112
Se8 -0.00278 0.00031 0.00205
Se9 -0.00112 0.00006 0.00192
Se10 0.00049 0.00000 -0.00055
Se11 -0.00135 0.00000 0.00025
Se12 -0.00045 0.00000 -0.00136
Se13 -0.00014 0.00000 -0.00053
Se14 0.00002 0.00000 -0.00002
Se15 0.00192 0.00000 -0.00017
Se16 -0.00369 0.00000 -0.00191
Se17 0.00032 0.00000 0.00165
Se18 0.00245 0.00000 0.00309
Se19 0.00182 0.00000 0.00069
Se20 0.16242 -0.01854 -0.06556
Se21 -0.00191 0.00124 0.00291
Se22 -0.00091 0.00002 -0.00162
Se23 -0.00033 -0.00001 -0.00034
Se24 0.00243 0.00000 0.00058
Se25 -0.00217 -0.00005 0.00067
Se26 0.00091 -0.00003 0.00066
Se27 -0.00063 0.00001 0.00130
Zr1 0.00025 0.00005 -0.00043
Zr2 0.00162 -0.00007 -0.00187
Zr3 0.00025 0.00000 -0.00084
Zr4 0.00085 0.00000 0.00049
Zr5 0.00201 -0.00011 -0.00153
Zr6 -0.00053 -0.00001 -0.00002

Se20 moved by 0.01489 -0.00177 -0.00003
O1 0.02507 -0.00082 -0.00222
O2 0.00085 0.00000 -0.00071
O3 0.00017 -0.00001 0.00030
Si1 -0.00715 -0.00022 0.00175
Si2 -0.00045 0.00000 0.00124
Si3 -0.00024 -0.00004 -0.00063
Si4 0.00007 0.00000 0.00107
Si5 -0.00008 0.00000 -0.00012
Si6 0.00105 0.00000 -0.00134
Si7 -0.00066 0.00000 0.00097
Si8 0.14040 -0.01449 -0.05837
Si9 -0.00090 0.00000 -0.00064
Se1 0.00092 0.00004 -0.00083
Se2 -0.00225 0.00000 0.00042
Se3 -0.00262 0.00001 -0.00169
Se4 0.00188 0.00000 -0.00129
Se5 -0.00107 0.00001 -0.00081
Se6 0.00256 -0.00001 -0.00043
Se7 -0.00078 -0.00002 0.00083
Se8 0.00488 -0.00033 -0.00280
Se9 0.00191 -0.00005 0.00264
Se10 0.00039 0.00000 -0.00050
Se11 -0.00140 0.00000 0.00036
Se12 -0.00041 0.00000 -0.00145
Se13 -0.00002 0.00000 -0.00080
Se14 -0.00034 0.00000 -0.00025
Se15 0.00154 0.00000 -0.00023
Se16 -0.00359 0.00000 -0.00220
Se17 0.00028 0.00000 0.00134
Se18 0.00257 0.00000 0.00304
Se19 0.00181 0.00000 0.00065
Se20 -0.16277 0.01692 0.06472
Se21 -0.00087 -0.00119 -0.00401
Se22 0.00018 -0.00002 -0.00075
Se23 -0.00003 0.00000 -0.00074
Se24 0.00251 0.00000 0.00011
Se25 0.00012 0.00005 -0.00121
Se26 0.00122 0.00003 -0.00023
Se27 -0.00030 -0.00001 0.00081
Zr1 -0.00022 -0.00005 -0.00094
Zr2 -0.00276 0.00007 0.00233
Zr3 0.00023 0.00000 -0.00037
Zr4 0.00085 0.00000 0.00128
Zr5 -0.00107 0.00011 0.00053
Zr6 -0.00147 0.00001 0.00119

Se20 moved by 0.00040 0.00000 -0.01499
O1 -0.02052 0.00000 0.00741
O2 0.00043 0.00000 -0.00094
O3 -0.00006 -0.00001 -0.00015
Si1 0.00807 0.00000 -0.00284
Si2 -0.00039 0.00000 0.00196
Si3 0.00042 0.00000 -0.00096
Si4 0.00027 0.00000 0.00131
Si5 -0.00017 0.00000 0.00024
Si6 0.00037 0.00000 -0.00042
Si7 -0.00067 0.00000 0.00145
Si8 0.07401 0.00000 -0.06577
Si9 -0.00112 0.00000 -0.00024
Se1 0.00048 0.00000 0.00314
Se2 -0.00222 0.00000 0.00024
Se3 -0.00254 0.00000 -0.00200
Se4 0.00223 0.00000 -0.00144
Se5 -0.00128 0.00000 -0.00005
Se6 0.00121 0.00000 -0.00158
Se7 -0.00060 0.00000 0.00097
Se8 0.00370 0.00000 -0.00102
Se9 -0.00058 0.00000 0.00318
Se10 0.00015 0.00000 -0.00068
Se11 -0.00136 0.00000 0.00032
Se12 -0.00027 0.00000 -0.00158
Se13 0.00009 0.00000 -0.00109
Se14 -0.00005 0.00000 -0.00049
Se15 0.00185 0.00000 -0.00057
Se16 -0.00350 0.00000 -0.00258
Se17 0.00044 0.00000 0.00095
Se18 0.00252 0.00000 0.00292
Se19 0.00191 0.00000 0.00033
Se20 -0.07095 0.00000 0.07116
Se21 0.01352 0.00000 -0.00829
Se22 -0.00007 0.00000 -0.00060
Se23 0.00036 0.00000 -0.00095
Se24 0.00249 0.00000 -0.00015
Se25 0.00163 0.00000 -0.00277
Se26 0.00231 0.00000 -0.00017
Se27 -0.00018 0.00000 0.00095
Zr1 -0.00022 0.00000 0.00018
Zr2 -0.00279 0.00000 -0.00181
Zr3 0.00007 0.00000 0.00029
Zr4 0.00052 0.00000 0.00186
Zr5 -0.00702 0.00000 -0.00137
Zr6 -0.00251 0.00000 0.00167

Se20 moved by -0.00040 0.00000 0.01499
O1 0.01768 0.00000 -0.00753
O2 0.00055 0.00000 -0.00039
O3 0.00074 -0.00001 0.00093
Si1 -0.00555 0.00000 0.00416
Si2 -0.00031 0.00000 0.00065
Si3 0.00192 0.00000 0.00141
Si4 0.00032 0.00000 0.00025
Si5 -0.00001 0.00000 -0.00046
Si6 0.00064 0.00000 -0.00221
Si7 -0.00076 0.00000 0.00033
Si8 -0.07155 0.00000 0.06362
Si9 -0.00040 0.00000 -0.00147
Se1 0.00079 0.00000 -0.00262
Se2 -0.00234 0.00000 0.00064
Se3 -0.00282 0.00000 -0.00122
Se4 0.00191 0.00000 -0.00082
Se5 -0.00168 0.00000 -0.00094
Se6 0.00120 0.00000 -0.00121
Se7 -0.00103 0.00000 0.00099
Se8 -0.00163 0.00000 0.00038
Se9 0.00139 0.00000 0.00139
Se10 0.00072 0.00000 -0.00037
Se11 -0.00138 0.00000 0.00028
Se12 -0.00060 0.00000 -0.00123
Se13 -0.00025 0.00000 -0.00024
Se14 -0.00026 0.00000 0.00022
Se15 0.00161 0.00000 0.00016
Se16 -0.00378 0.00000 -0.00154
Se17 0.00017 0.00000 0.00203
Se18 0.00250 0.00000 0.00322
Se19 0.00171 0.00000 0.00100
Se20 0.06867 0.00000 -0.06862
Se21 -0.01663 0.00000 0.00736
Se22 -0.00068 0.00000 -0.00178
Se23 -0.00073 0.00000 -0.00013
Se24 0.00245 0.00000 0.00084
Se25 -0.00369 0.00000 0.00224
Se26 -0.00019 0.00000 0.00062
Se27 -0.00075 0.00000 0.00116
Zr1 0.00023 0.00000 -0.00150
Zr2 0.00175 0.00000 0.00211
Zr3 0.00040 0.00000 -0.00150
Zr4 0.00118 0.00000 -0.00010
Zr5 0.00800 0.00000 0.00039
Zr6 0.00052 0.00000 -0.00051

Se21 moved by -0.01489 0.00177 0.00003
O1 0.00574 -0.00066 -0.01075
O2 0.00006 0.00000 -0.00032
O3 0.00001 0.00002 -0.00021
Si1 -0.00330 -0.00004 0.00470
Si2 -0.00005 0.00000 0.00090
Si3 0.00227 0.00000 0.00161
Si4 0.00039 0.00000 -0.00006
Si5 0.00017 0.00000 0.00016
Si6 0.00018 0.00000 -0.00168
Si7 -0.00149 -0.00005 0.00086
Si8 -0.02530 0.00197 0.00664
Si9 -0.00065 0.00001 -0.00137
Se1 -0.01422 0.00006 -0.00537
Se2 -0.00238 0.00000 0.00060
Se3 -0.00293 0.00000 -0.00133
Se4 0.00216 0.00000 -0.00088
Se5 -0.00215 0.00000 -0.00080
Se6 0.00031 0.00000 -0.00220
Se7 -0.00131 0.00000 0.00106
Se8 -0.00022 0.00002 -0.00062
Se9 0.00096 -0.00005 0.00122
Se10 0.00055 0.00000 -0.00034
Se11 -0.00142 0.00000 0.00017
Se12 -0.00049 0.00000 -0.00131
Se13 -0.00015 0.00000 -0.00035
Se14 -0.00004 0.00000 0.00014
Se15 0.00181 0.00000 -0.00002
Se16 -0.00368 0.00000 -0.00169
Se17 0.00026 0.00000 0.00182
Se18 0.00247 0.00000 0.00324
Se19 0.00205 0.00001 0.00081
Se20 -0.00174 0.00121 0.01558
Se21 0.11175 -0.00846 -0.03059
Se22 -0.00080 0.00000 -0.00183
Se23 -0.00010 0.00000 -0.00004
Se24 0.00242 0.00000 0.00090
Se25 -0.00064 -0.00013 0.01214
Se26 -0.00165 -0.00028 0.00283
Se27 -0.00121 0.00023 -0.00044
Zr1 0.00095 0.00000 -0.00128
Zr2 0.00124 0.00000 0.00167
Zr3 0.00034 0.00000 -0.00116
Zr4 0.00095 0.00000 0.00015
Zr5 -0.06998 0.00609 0.00985
Zr6 -0.00112 0.00003 -0.00242

Se21 moved by 0.01489 -0.00177 -0.00003
O1 -0.00878 0.00064 0.01062
O2 0.00092 0.00000 -0.00100
O3 0.00067 -0.00003 0.00099
Si1 0.00582 0.00004 -0.00342
Si2 -0.00064 0.00000 0.00169
Si3 0.00006 0.00000 -0.00115
Si4 0.00020 0.00000 0.00161
Si5 -0.00035 0.00000 -0.00039
Si6 0.00084 0.00000 -0.00096
Si7 0.00006 0.00005 0.00094
Si8 0.02797 -0.00191 -0.00671
Si9 -0.00089 -0.00001 -0.00035
Se1 0.01510 -0.00006 0.00580
Se2 -0.00219 0.00000 0.00028
Se3 -0.00243 0.00000 -0.00189
Se4 0.00198 0.00000 -0.00138
Se5 -0.00079 0.00000 -0.00020
Se6 0.00213 0.00001 -0.00061
Se7 -0.00033 0.00000 0.00090
Se8 0.00223 -0.00002 -0.00007
Se9 -0.00015 0.00005 0.00335
Se10 0.00033 0.00000 -0.00071
Se11 -0.00132 0.00000 0.00043
Se12 -0.00038 0.00000 -0.00151
Se13 -0.00001 0.00000 -0.00097
Se14 -0.00028 0.00000 -0.00041
Se15 0.00164 0.00000 -0.00039
Se16 -0.00359 0.00000 -0.00243
Se17 0.00034 0.00000 0.00117
Se18 0.00255 0.00000 0.00289
Se19 0.00158 -0.00001 0.00053
Se20 -0.00075 -0.00122 -0.01436
Se21 -0.11178 0.00791 0.02765
Se22 0.00006 0.00000 -0.00056
Se23 -0.00025 0.00000 -0.00105
Se24 0.00253 0.00000 -0.00020
Se25 -0.00148 0.00013 -0.01241
Se26 0.00379 0.00027 -0.00243
Se27 0.00029 -0.00023 0.00257
Zr1 -0.00093 0.00000 -0.00007
Zr2 -0.00231 -0.00001 -0.00127
Zr3 0.00013 0.00000 -0.00005
Zr4 0.00075 0.00000 0.00161
Zr5 0.06853 -0.00556 -0.00968
Zr6 -0.00086 -0.00003 0.00357

Se21 moved by 0.00040 0.00000 -0.01499
O1 -0.02064 0.00000 -0.01854
O2 0.00066 0.00000 -0.00129
O3 -0.00010 -0.00001 -0.00014
Si1 0.01846 0.00000 -0.00604
Si2 -0.00071 0.00000 0.00239
Si3 0.00027 0.00000 -0.00209
Si4 0.00037 0.00000 0.00197
Si5 -0.00037 0.00000 0.00018
Si6 0.00021 0.00000 -0.00023
Si7 -0.00122 0.00000 0.00053
Si8 0.01561 0.00000 -0.14131
Si9 -0.00130 0.00000 -0.00012
Se1 -0.00425 0.00000 0.00739
Se2 -0.00213 0.00000 0.00011
Se3 -0.00234 0.00000 -0.00218
Se4 0.00224 0.00000 -0.00152
Se5 -0.00098 0.00000 0.00024
Se6 0.00167 0.00000 -0.00031
Se7 -0.00062 0.00000 0.00083
Se8 0.00235 0.00000 0.00008
Se9 -0.00174 0.00000 0.00396
Se10 0.00015 0.00000 -0.00096
Se11 -0.00136 0.00000 0.00038
Se12 -0.00016 0.00000 -0.00164
Se13 0.00024 0.00000 -0.00149
Se14 -0.00006 0.00000 -0.00072
Se15 0.00193 0.00000 -0.00075
Se16 -0.00351 0.00000 -0.00277
Se17 0.00045 0.00000 0.00083
Se18 0.00254 0.00000 0.00278
Se19 0.00184 0.00000 0.00033
Se20 0.00237 0.00000 -0.00765
Se21 -0.03424 0.00000 0.20619
Se22 0.00009 0.00000 -0.00019
Se23 0.00099 0.00000 -0.00129
Se24 0.00206 0.00000 -0.00076
Se25 0.01115 0.00000 -0.02067
Se26 0.00420 0.00000 -0.00232
Se27 -0.00178 0.00000 -0.00151
Zr1 -0.00041 0.00000 0.00032
Zr2 -0.00196 0.00000 -0.00190
Zr3 -0.00001 0.00000 0.00049
Zr4 0.00043 0.00000 0.00219
Zr5 0.01203 0.00000 -0.01487
Zr6 -0.00242 0.00000 0.00207

Se21 moved by -0.00040 0.00000 0.01499
O1 0.01682 0.00000 0.01769
O2 0.00033 0.00000 -0.00005
O3 0.00077 -0.00001 0.00092
Si1 -0.01545 0.00000 0.00712
Si2 0.00000 0.00000 0.00023
Si3 0.00203 0.00000 0.00249
Si4 0.00023 0.00000 -0.00040
Si5 0.00019 0.00000 -0.00040
Si6 0.00080 0.00000 -0.00238
Si7 -0.00019 0.00000 0.00127
Si8 -0.01097 0.00000 0.13085
Si9 -0.00023 0.00000 -0.00157
Se1 0.00563 0.00000 -0.00670
Se2 -0.00243 0.00000 0.00076
Se3 -0.00301 0.00000 -0.00105
Se4 0.00190 0.00000 -0.00075
Se5 -0.00196 0.00000 -0.00122
Se6 0.00075 0.00000 -0.00248
Se7 -0.00101 0.00000 0.00113
Se8 -0.00031 0.00000 -0.00075
Se9 0.00248 0.00000 0.00065
Se10 0.00073 0.00000 -0.00009
Se11 -0.00139 0.00000 0.00023
Se12 -0.00070 0.00000 -0.00118
Se13 -0.00039 0.00000 0.00016
Se14 -0.00026 0.00000 0.00044
Se15 0.00153 0.00000 0.00032
Se16 -0.00376 0.00000 -0.00136
Se17 0.00016 0.00000 0.00214
Se18 0.00248 0.00000 0.00335
Se19 0.00178 0.00000 0.00100
Se20 -0.00459 0.00000 0.00861
Se21 0.02971 0.00000 -0.19667
Se22 -0.00082 0.00000 -0.00217
Se23 -0.00135 0.00000 0.00020
Se24 0.00289 0.00000 0.00144
Se25 -0.01342 0.00000 0.02051
Se26 -0.00197 0.00000 0.00275
Se27 0.00090 0.00000 0.00365
Zr1 0.00042 0.00000 -0.00165
Zr2 0.00084 0.00000 0.00223
Zr3 0.00048 0.00000 -0.00167
Zr4 0.00125 0.00000 -0.00039
Zr5 -0.01119 0.00000 0.01359
Zr6 0.00032 0.00000 -0.00079

Se22 moved by -0.01489 0.00177 0.00003
O1 -0.00257 0.00000 0.00003
O2 0.00055 0.00000 -0.00083
O3 0.00219 0.00009 0.00107
Si1 0.00194 0.00000 0.00026
Si2 -0.00045 0.00000 0.00145
Si3 -0.02458 0.01415 -0.01777
Si4 0.00040 0.00001 0.00099
Si5 -0.00156 0.00002 0.00152
Si6 0.00049 0.00000 -0.00126
Si7 -0.00293 0.00001 -0.00132
Si8 0.00245 -0.00001 -0.00106
Si9 -0.00100 0.00010 -0.00144
Se1 0.00066 0.00000 0.00038
Se2 -0.00225 0.00000 0.00039
Se3 -0.00258 0.00000 -0.00171
Se4 0.00207 0.00000 -0.00116
Se5 0.00436 0.00027 0.00967
Se6 0.00126 0.00075 -0.01647
Se7 0.00039 0.00016 0.00190
Se8 0.00265 -0.00034 -0.00177
Se9 0.00033 0.00000 0.00239
Se10 0.00052 0.00002 -0.00042
Se11 -0.00072 -0.00010 -0.00039
Se12 0.00007 0.00000 -0.00159
Se13 -0.00003 0.00003 -0.00056
Se14 -0.00014 0.00000 -0.00019
Se15 0.00176 0.00000 -0.00024
Se16 -0.00354 0.00000 -0.00213
Se17 0.00037 0.00000 0.00152
Se18 0.00247 0.00000 0.00301
Se19 0.00203 0.00000 0.00112
Se20 -0.00179 0.00002 0.00099
Se21 -0.00187 0.00000 -0.00016
Se22 0.03358 -0.01574 0.02048
Se23 0.00020 -0.00003 -0.00067
Se24 0.00104 0.00010 -0.00166
Se25 -0.00134 0.00001 -0.00016
Se26 -0.00135 0.00011 0.00086
Se27 -0.00269 -0.00008 0.00164
Zr1 -0.00123 0.00001 -0.00051
Zr2 -0.01077 0.00049 0.00206
Zr3 -0.00028 0.00000 -0.00080
Zr4 0.00074 0.00000 0.00099
Zr5 0.00142 0.00003 -0.00124
Zr6 -0.00028 -0.00008 0.00277

Se22 moved by 0.01489 -0.00177 -0.00003
O1 -0.00051 0.00000 -0.00018
O2 0.00043 0.00000 -0.00050
O3 -0.00153 -0.00009 -0.00034
Si1 0.00069 0.00000 0.00106
Si2 -0.00024 0.00000 0.00113
Si3 0.02748 -0.01394 0.01949
Si4 0.00018 -0.00001 0.00055
Si5 0.00148 -0.00002 -0.00169
Si6 0.00051 0.00000 -0.00138
Si7 0.00145 -0.00001 0.00313
Si8 0.00020 0.00000 0.00035
Si9 -0.00051 -0.00010 -0.00026
Se1 0.00061 0.00000 0.00015
Se2 -0.00231 0.00000 0.00049
Se3 -0.00278 0.00000 -0.00150
Se4 0.00206 0.00000 -0.00110
Se5 -0.00732 -0.00029 -0.01070
Se6 0.00110 -0.00071 0.01348
Se7 -0.00202 -0.00016 0.00008
Se8 -0.00063 0.00034 0.00109
Se9 0.00048 0.00000 0.00217
Se10 0.00036 -0.00002 -0.00062
Se11 -0.00208 0.00010 0.00100
Se12 -0.00096 0.00000 -0.00123
Se13 -0.00014 -0.00003 -0.00077
Se14 -0.00018 0.00000 -0.00008
Se15 0.00170 0.00000 -0.00017
Se16 -0.00374 0.00000 -0.00199
Se17 0.00023 0.00000 0.00147
Se18 0.00255 0.00000 0.00313
Se19 0.00160 0.00000 0.00021
Se20 -0.00069 -0.00001 0.00042
Se21 -0.00100 0.00000 -0.00103
Se22 -0.03476 0.01553 -0.02399
Se23 -0.00057 0.00003 -0.00041
Se24 0.00390 -0.00011 0.00240
Se25 -0.00074 -0.00001 -0.00036
Se26 0.00355 -0.00011 -0.00044
Se27 0.00166 0.00008 0.00047
Zr1 0.00124 -0.00001 -0.00086
Zr2 0.00967 -0.00050 -0.00165
Zr3 0.00077 0.00000 -0.00040
Zr4 0.00096 0.00000 0.00078
Zr5 -0.00045 -0.00003 0.00024
Zr6 -0.00171 0.00008 -0.00163

Se22 moved by 0.00040 0.00000 -0.01499
O1 -0.00188 0.00000 0.00060
O2 0.00037 0.00000 -0.00130
O3 0.00121 -0.00001 -0.00240
Si1 0.00152 0.00000 -0.00064
Si2 -0.00032 0.00000 0.00267
Si3 -0.01932 0.00000 -0.16766
Si4 0.00042 0.00000 0.00223
Si5 0.00134 0.00000 0.00193
Si6 0.00029 0.00000 -0.00080
Si7 -0.00299 0.00000 0.00203
Si8 0.00226 0.00000 -0.00201
Si9 0.00024 0.00000 0.00022
Se1 0.00076 0.00000 0.00117
Se2 -0.00213 0.00000 -0.00013
Se3 -0.00248 0.00000 -0.00274
Se4 0.00215 0.00000 -0.00139
Se5 -0.00256 0.00000 -0.01002
Se6 -0.00241 0.00000 -0.00648
Se7 -0.00177 0.00000 -0.00170
Se8 0.00110 0.00000 -0.00072
Se9 0.00037 0.00000 0.00287
Se10 -0.00013 0.00000 -0.00151
Se11 -0.00169 0.00000 -0.00348
Se12 -0.00050 0.00000 -0.00171
Se13 -0.00050 0.00000 -0.00148
Se14 -0.00005 0.00000 -0.00042
Se15 0.00186 0.00000 -0.00048
Se16 -0.00369 0.00000 -0.00255
Se17 0.00040 0.00000 0.00099
Se18 0.00249 0.00000 0.00266
Se19 0.00202 0.00000 0.00027
Se20 -0.00167 0.00000 0.00127
Se21 -0.00206 0.00000 0.00036
Se22 0.02196 0.00000 0.19141
Se23 -0.00079 0.00000 -0.00039
Se24 0.00020 0.00000 -0.00223
Se25 -0.00159 0.00000 0.00064
Se26 -0.00036 0.00000 0.00135
Se27 0.00060 0.00000 0.00053
Zr1 0.00081 0.00000 0.00147
Zr2 0.00155 0.00000 -0.00230
Zr3 0.00016 0.00000 0.00035
Zr4 0.00081 0.00000 0.00156
Zr5 0.00135 0.00000 -0.00281
Zr6 0.00263 0.00000 0.00076

Se22 moved by -0.00040 0.00000 0.01499
O1 -0.00120 0.00000 -0.00076
O2 0.00060 0.00000 -0.00002
O3 -0.00055 -0.00001 0.00326
Si1 0.00111 0.00000 0.00196
Si2 -0.00036 0.00000 -0.00009
Si3 0.02063 0.00000 0.16468
Si4 0.00018 0.00000 -0.00070
Si5 -0.00161 0.00000 -0.00220
Si6 0.00072 0.00000 -0.00184
Si7 0.00160 0.00000 -0.00024
Si8 0.00040 0.00000 0.00131
Si9 -0.00177 0.00000 -0.00196
Se1 0.00050 0.00000 -0.00064
Se2 -0.00244 0.00000 0.00101
Se3 -0.00288 0.00000 -0.00046
Se4 0.00199 0.00000 -0.00087
Se5 -0.00023 0.00000 0.00873
Se6 0.00465 0.00000 0.00359
Se7 0.00012 0.00000 0.00366
Se8 0.00090 0.00000 0.00010
Se9 0.00043 0.00000 0.00169
Se10 0.00101 0.00000 0.00048
Se11 -0.00102 0.00000 0.00419
Se12 -0.00034 0.00000 -0.00110
Se13 0.00035 0.00000 0.00019
Se14 -0.00027 0.00000 0.00015
Se15 0.00160 0.00000 0.00007
Se16 -0.00359 0.00000 -0.00157
Se17 0.00021 0.00000 0.00200
Se18 0.00253 0.00000 0.00349
Se19 0.00161 0.00000 0.00107
Se20 -0.00082 0.00000 0.00013
Se21 -0.00081 0.00000 -0.00156
Se22 -0.02168 0.00000 -0.19024
Se23 0.00043 0.00000 -0.00070
Se24 0.00479 0.00000 0.00297
Se25 -0.00049 0.00000 -0.00116
Se26 0.00247 0.00000 -0.00092
Se27 -0.00152 0.00000 0.00158
Zr1 -0.00076 0.00000 -0.00284
Zr2 -0.00258 0.00000 0.00265
Zr3 0.00029 0.00000 -0.00157
Zr4 0.00088 0.00000 0.00021
Zr5 -0.00037 0.00000 0.00181
Zr6 -0.00468 0.00000 0.00045

Se23 moved by -0.01489 0.00177 0.00003
O1 -0.00120 0.00000 0.00016
O2 0.00033 0.00000 -0.00056
O3 -0.00142 -0.00002 -0.00034
Si1 0.00163 0.00000 -0.00007
Si2 -0.00015 0.00000 0.00106
Si3 0.00109 0.00001 0.00188
Si4 0.00040 0.00000 0.00073
Si5 0.00186 0.00000 0.00028
Si6 0.00055 0.00000 -0.00146
Si7 -0.00011 0.00004 0.00064
Si8 0.00084 -0.00001 -0.00139
Si9 -0.12669 0.00130 0.06638
Se1 0.00096 -0.00004 0.00181
Se2 -0.00237 0.00001 0.00050
Se3 -0.00276 0.00000 -0.00154
Se4 0.00204 0.00000 -0.00112
Se5 -0.00153 0.00000 -0.00092
Se6 0.00101 0.00000 -0.00221
Se7 -0.00082 0.00000 0.00082
Se8 0.00096 0.00000 -0.00060
Se9 0.00036 0.00001 0.00260
Se10 0.00044 0.00000 -0.00057
Se11 -0.00179 -0.00001 -0.00007
Se12 -0.00145 0.00000 -0.00124
Se13 0.00180 0.00030 0.00169
Se14 -0.00014 0.00000 -0.00007
Se15 0.00169 0.00000 0.00003
Se16 -0.00390 0.00000 -0.00197
Se17 -0.00079 0.00012 -0.00012
Se18 0.00251 0.00000 0.00308
Se19 -0.00292 0.00019 0.00169
Se20 -0.00139 0.00000 0.00124
Se21 -0.00136 0.00000 0.00057
Se22 0.00002 -0.00003 -0.00178
Se23 0.22511 -0.00389 -0.03905
Se24 -0.02870 -0.00062 -0.00777
Se25 0.00098 0.00015 0.01207
Se26 0.00313 0.00219 -0.00501
Se27 -0.00035 0.00001 0.00109
Zr1 0.00000 0.00000 -0.00064
Zr2 -0.00042 0.00000 0.00096
Zr3 0.00147 -0.00008 -0.00088
Zr4 0.00083 0.00002 0.00095
Zr5 -0.00336 0.00020 -0.00184
Zr6 -0.06641 0.00016 -0.02900

Se23 moved by 0.01489 -0.00177 -0.00003
O1 -0.00190 0.00000 -0.00031
O2 0.00066 0.00000 -0.00077
O3 0.00215 0.00001 0.00113
Si1 0.00100 0.00000 0.00137
Si2 -0.00057 0.00000 0.00155
Si3 0.00123 -0.00001 -0.00143
Si4 0.00019 0.00000 0.00082
Si5 -0.00207 0.00000 -0.00052
Si6 0.00047 0.00000 -0.00117
Si7 -0.00132 -0.00004 0.00117
Si8 0.00183 0.00001 0.00069
Si9 0.11959 -0.00145 -0.06330
Se1 0.00029 0.00004 -0.00128
Se2 -0.00219 -0.00001 0.00038
Se3 -0.00260 0.00000 -0.00169
Se4 0.00209 0.00000 -0.00114
Se5 -0.00142 0.00000 -0.00008
Se6 0.00140 0.00000 -0.00060
Se7 -0.00082 0.00000 0.00114
Se8 0.00106 0.00000 -0.00008
Se9 0.00044 -0.00001 0.00196
Se10 0.00044 0.00000 -0.00048
Se11 -0.00094 0.00001 0.00067
Se12 0.00059 0.00000 -0.00157
Se13 -0.00189 -0.00029 -0.00304
Se14 -0.00018 0.00000 -0.00020
Se15 0.00176 0.00000 -0.00044
Se16 -0.00337 -0.00001 -0.00214
Se17 0.00142 -0.00012 0.00317
Se18 0.00251 0.00000 0.00306
Se19 0.00672 -0.00020 -0.00040
Se20 -0.00110 0.00001 0.00016
Se21 -0.00151 0.00000 -0.00176
Se22 -0.00075 0.00003 -0.00059
Se23 -0.21838 0.00378 0.03469
Se24 0.03262 0.00058 0.00824
Se25 -0.00318 -0.00017 -0.01259
Se26 -0.00108 -0.00214 0.00555
Se27 -0.00058 -0.00001 0.00101
Zr1 0.00001 0.00000 -0.00071
Zr2 -0.00066 0.00000 -0.00057
Zr3 -0.00105 0.00008 -0.00033
Zr4 0.00088 -0.00002 0.00079
Zr5 0.00443 -0.00020 0.00081
Zr6 0.06377 0.00012 0.02882

Se23 moved by 0.00040 0.00000 -0.01499
O1 -0.00079 0.00000 -0.00076
O2 0.00151 0.00000 -0.00158
O3 0.00169 -0.00001 0.00179
Si1 0.00073 0.00000 0.00297
Si2 -0.00167 0.00000 0.00335
Si3 0.00160 0.00000 -0.00023
Si4 -0.00026 0.00000 0.00200
Si5 -0.00073 0.00000 -0.00107
Si6 0.00006 0.00000 -0.00028
Si7 -0.00095 0.00000 0.00010
Si8 0.00090 0.00000 0.00061
Si9 0.05419 0.00000 -0.06067
Se1 0.00114 0.00000 -0.00210
Se2 -0.00169 0.00000 -0.00016
Se3 -0.00206 0.00000 -0.00280
Se4 0.00222 0.00000 -0.00133
Se5 -0.00157 0.00000 -0.00072
Se6 0.00100 0.00000 -0.00131
Se7 -0.00068 0.00000 0.00015
Se8 0.00118 0.00000 -0.00099
Se9 0.00031 0.00000 0.00119
Se10 0.00024 0.00000 -0.00115
Se11 -0.00145 0.00000 0.00009
Se12 -0.00055 0.00000 -0.00105
Se13 0.01349 0.00000 -0.00589
Se14 -0.00035 0.00000 -0.00049
Se15 0.00211 0.00000 -0.00040
Se16 -0.00394 0.00000 -0.00175
Se17 -0.00223 0.00000 -0.00109
Se18 0.00261 0.00000 0.00275
Se19 0.00254 0.00000 0.00200
Se20 -0.00104 0.00000 0.00030
Se21 -0.00094 0.00000 -0.00134
Se22 -0.00051 0.00000 -0.00102
Se23 -0.04098 0.00000 0.11166
Se24 -0.00076 0.00000 0.00934
Se25 0.00715 0.00000 -0.01363
Se26 0.00163 0.00000 -0.01147
Se27 -0.00064 0.00000 0.00144
Zr1 -0.00035 0.00000 0.00087
Zr2 -0.00055 0.00000 0.00099
Zr3 0.00105 0.00000 -0.00302
Zr4 0.00108 0.00000 0.00089
Zr5 -0.00205 0.00000 0.00034
Zr6 -0.03165 0.00000 -0.02651

Se23 moved by -0.00040 0.00000 0.01499
O1 -0.00227 0.00000 0.00062
O2 -0.00054 0.00000 0.00026
O3 -0.00102 -0.00001 -0.00103
Si1 0.00190 0.00000 -0.00168
Si2 0.00100 0.00000 -0.00077
Si3 0.00073 0.00000 0.00068
Si4 0.00086 0.00000 -0.00047
Si5 0.00056 0.00000 0.00085
Si6 0.00095 0.00000 -0.00236
Si7 -0.00047 0.00000 0.00171
Si8 0.00176 0.00000 -0.00136
Si9 -0.05865 0.00000 0.06030
Se1 0.00013 0.00000 0.00265
Se2 -0.00288 0.00000 0.00104
Se3 -0.00331 0.00000 -0.00041
Se4 0.00191 0.00000 -0.00093
Se5 -0.00139 0.00000 -0.00028
Se6 0.00141 0.00000 -0.00150
Se7 -0.00096 0.00000 0.00182
Se8 0.00084 0.00000 0.00032
Se9 0.00049 0.00000 0.00338
Se10 0.00064 0.00000 0.00011
Se11 -0.00129 0.00000 0.00051
Se12 -0.00032 0.00000 -0.00176
Se13 -0.01398 0.00000 0.00478
Se14 0.00004 0.00000 0.00022
Se15 0.00135 0.00000 -0.00002
Se16 -0.00334 0.00000 -0.00237
Se17 0.00291 0.00000 0.00415
Se18 0.00241 0.00000 0.00339
Se19 0.00106 0.00000 -0.00065
Se20 -0.00145 0.00000 0.00113
Se21 -0.00195 0.00000 0.00018
Se22 -0.00023 0.00000 -0.00136
Se23 0.04470 0.00000 -0.11332
Se24 0.00583 0.00000 -0.00868
Se25 -0.00907 0.00000 0.01295
Se26 0.00045 0.00000 0.01173
Se27 -0.00029 0.00000 0.00067
Zr1 0.00037 0.00000 -0.00223
Zr2 -0.00051 0.00000 -0.00060
Zr3 -0.00053 0.00000 0.00184
Zr4 0.00061 0.00000 0.00089
Zr5 0.00297 0.00000 -0.00151
Zr6 0.02859 0.00000 0.02711

Se24 moved by -0.01489 0.00177 0.00003
O1 -0.00180 0.00000 0.00004
O2 0.00046 0.00000 -0.00061
O3 -0.00204 0.00001 -0.00110
Si1 0.00148 0.00001 0.00030
Si2 -0.00036 0.00000 0.00121
Si3 0.00046 0.00000 0.00119
Si4 0.00032 0.00000 0.00073
Si5 0.00131 -0.00006 0.00146
Si6 0.00051 0.00000 -0.00140
Si7 0.00092 0.00000 0.00039
Si8 0.00158 0.00001 -0.00044
Si9 -0.08172 0.00146 -0.06929
Se1 0.00066 -0.00001 0.00060
Se2 -0.00226 0.00000 0.00044
Se3 -0.00269 0.00000 -0.00160
Se4 0.00208 0.00000 -0.00114
Se5 -0.00128 0.00000 -0.00049
Se6 0.00104 0.00001 -0.00216
Se7 -0.00080 0.00000 0.00091
Se8 0.00108 0.00000 -0.00039
Se9 0.00038 0.00000 0.00243
Se10 0.00044 0.00000 -0.00052
Se11 -0.00542 0.00038 0.00154
Se12 -0.00263 0.00004 -0.00116
Se13 0.00519 0.00076 -0.00097
Se14 -0.00010 0.00000 -0.00009
Se15 0.00162 0.00001 -0.00013
Se16 -0.00391 0.00000 -0.00210
Se17 0.00003 0.00000 0.00116
Se18 0.00252 0.00000 0.00307
Se19 0.00118 0.00000 0.00088
Se20 -0.00128 0.00000 0.00073
Se21 -0.00149 0.00000 -0.00100
Se22 -0.00181 0.00010 -0.00355
Se23 -0.03039 -0.00058 -0.00459
Se24 0.18300 -0.00652 0.04450
Se25 -0.00202 -0.00029 0.00027
Se26 0.00633 0.00002 0.00641
Se27 -0.00068 0.00000 0.00115
Zr1 -0.00002 0.00000 -0.00068
Zr2 -0.00074 -0.00001 0.00047
Zr3 0.00235 0.00000 0.00095
Zr4 0.00087 0.00000 0.00113
Zr5 0.00046 -0.00001 -0.00187
Zr6 -0.07283 0.00464 0.02331

Se24 moved by 0.01489 -0.00177 -0.00003
O1 -0.00129 0.00000 -0.00018
O2 0.00053 0.00000 -0.00072
O3 0.00269 -0.00002 0.00185
Si1 0.00116 -0.00001 0.00099
Si2 -0.00035 0.00000 0.00140
Si3 0.00185 0.00001 -0.00068
Si4 0.00026 0.00000 0.00082
Si5 -0.00150 0.00006 -0.00166
Si6 0.00050 -0.00001 -0.00123
Si7 -0.00231 0.00000 0.00141
Si8 0.00109 -0.00001 -0.00029
Si9 0.08201 -0.00135 0.07117
Se1 0.00059 0.00001 -0.00002
Se2 -0.00230 0.00000 0.00044
Se3 -0.00267 0.00000 -0.00162
Se4 0.00205 0.00000 -0.00112
Se5 -0.00168 0.00000 -0.00053
Se6 0.00136 -0.00001 -0.00070
Se7 -0.00084 0.00000 0.00104
Se8 0.00094 0.00000 -0.00031
Se9 0.00042 0.00000 0.00214
Se10 0.00044 0.00000 -0.00053
Se11 0.00259 -0.00036 -0.00089
Se12 0.00171 -0.00004 -0.00164
Se13 -0.00541 -0.00078 -0.00045
Se14 -0.00023 0.00000 -0.00018
Se15 0.00183 -0.00001 -0.00028
Se16 -0.00337 -0.00001 -0.00201
Se17 0.00055 0.00000 0.00184
Se18 0.00250 0.00000 0.00306
Se19 0.00244 0.00000 0.00046
Se20 -0.00121 0.00000 0.00069
Se21 -0.00138 0.00000 -0.00017
Se22 0.00105 -0.00010 0.00108
Se23 0.03092 0.00061 0.00362
Se24 -0.18207 0.00683 -0.04614
Se25 -0.00013 0.00029 -0.00070
Se26 -0.00438 -0.00003 -0.00593
Se27 -0.00026 0.00000 0.00095
Zr1 0.00003 0.00000 -0.00066
Zr2 -0.00033 0.00000 -0.00004
Zr3 -0.00184 0.00000 -0.00218
Zr4 0.00085 0.00000 0.00062
Zr5 0.00055 0.00001 0.00083
Zr6 0.07265 -0.00508 -0.02355

Se24 moved by 0.00040 0.00000 -0.01499
O1 -0.00111 0.00000 -0.00107
O2 0.00134 0.00000 -0.00164
O3 0.00138 -0.00001 0.00260
Si1 0.00138 0.00000 0.00297
Si2 -0.00146 0.00000 0.00341
Si3 0.00055 0.00000 0.00048
Si4 -0.00005 0.00000 0.00226
Si5 0.00000 0.00000 -0.00182
Si6 -0.00010 0.00000 0.00028
Si7 -0.00065 0.00000 -0.00157
Si8 0.00094 0.00000 0.00084
Si9 -0.05230 0.00000 -0.08131
Se1 0.00080 0.00000 -0.00118
Se2 -0.00191 0.00000 -0.00008
Se3 -0.00209 0.00000 -0.00287
Se4 0.00225 0.00000 -0.00148
Se5 -0.00132 0.00000 -0.00088
Se6 0.00075 0.00000 -0.00223
Se7 -0.00068 0.00000 -0.00005
Se8 0.00127 0.00000 -0.00114
Se9 0.00018 0.00000 0.00123
Se10 0.00013 0.00000 -0.00133
Se11 0.00103 0.00000 -0.00020
Se12 0.00010 0.00000 -0.00127
Se13 -0.01124 0.00000 -0.01068
Se14 -0.00056 0.00000 -0.00078
Se15 0.00194 0.00000 -0.00091
Se16 -0.00386 0.00000 -0.00200
Se17 0.00024 0.00000 0.00204
Se18 0.00256 0.00000 0.00267
Se19 0.00146 0.00000 0.00186
Se20 -0.00101 0.00000 0.00021
Se21 -0.00089 0.00000 -0.00166
Se22 -0.00240 0.00000 -0.00382
Se23 -0.00746 0.00000 0.00832
Se24 0.04104 0.00000 0.13148
Se25 0.00324 0.00000 -0.00185
Se26 0.01079 0.00000 -0.01684
Se27 -0.00063 0.00000 0.00184
Zr1 -0.00030 0.00000 0.00114
Zr2 -0.00083 0.00000 0.00146
Zr3 0.00040 0.00000 -0.00158
Zr4 0.00165 0.00000 0.00075
Zr5 -0.00262 0.00000 0.00080
Zr6 0.01809 0.00000 -0.02640

Se24 moved by -0.00040 0.00000 0.01499
O1 -0.00197 0.00000 0.00093
O2 -0.00037 0.00000 0.00032
O3 -0.00072 -0.00001 -0.00184
Si1 0.00126 0.00000 -0.00168
Si2 0.00078 0.00000 -0.00083
Si3 0.00174 0.00000 -0.00002
Si4 0.00065 0.00000 -0.00072
Si5 -0.00019 0.00000 0.00159
Si6 0.00111 0.00000 -0.00292
Si7 -0.00076 0.00000 0.00336
Si8 0.00173 0.00000 -0.00157
Si9 0.05473 0.00000 0.08344
Se1 0.00047 0.00000 0.00173
Se2 -0.00266 0.00000 0.00095
Se3 -0.00327 0.00000 -0.00034
Se4 0.00188 0.00000 -0.00078
Se5 -0.00162 0.00000 -0.00012
Se6 0.00166 0.00000 -0.00060
Se7 -0.00096 0.00000 0.00202
Se8 0.00075 0.00000 0.00047
Se9 0.00063 0.00000 0.00334
Se10 0.00075 0.00000 0.00029
Se11 -0.00379 0.00000 0.00081
Se12 -0.00097 0.00000 -0.00155
Se13 0.01138 0.00000 0.00971
Se14 0.00025 0.00000 0.00051
Se15 0.00151 0.00000 0.00049
Se16 -0.00342 0.00000 -0.00212
Se17 0.00037 0.00000 0.00094
Se18 0.00246 0.00000 0.00347
Se19 0.00216 0.00000 -0.00052
Se20 -0.00148 0.00000 0.00120
Se21 -0.00199 0.00000 0.00048
Se22 0.00161 0.00000 0.00137
Se23 0.00697 0.00000 -0.00949
Se24 -0.04093 0.00000 -0.13445
Se25 -0.00538 0.00000 0.00133
Se26 -0.00853 0.00000 0.01697
Se27 -0.00030 0.00000 0.00027
Zr1 0.00032 0.00000 -0.00251
Zr2 -0.00025 0.00000 -0.00107
Zr3 0.00008 0.00000 0.00039
Zr4 0.00003 0.00000 0.00103
Zr5 0.00366 0.00000 -0.00188
Zr6 -0.01937 0.00000 0.02760

Se25 moved by -0.01489 0.00177 0.00003
O1 0.00352 0.00003 0.00166
O2 0.00036 0.00000 -0.00045
O3 -0.00067 0.00000 -0.00121
Si1 -0.00168 -0.00009 0.00134
Si2 -0.00016 0.00000 0.00092
Si3 0.00196 0.00000 0.00153
Si4 0.00033 0.00000 0.00043
Si5 0.00110 0.00000 0.00048
Si6 0.00060 0.00000 -0.00171
Si7 -0.00086 -0.00002 0.00369
Si8 -0.00269 -0.00013 -0.00084
Si9 -0.00284 0.00014 -0.00348
Se1 0.00222 0.00219 0.00095
Se2 -0.00234 0.00000 0.00054
Se3 -0.00280 0.00000 -0.00144
Se4 0.00202 0.00000 -0.00102
Se5 -0.00180 0.00000 -0.00089
Se6 0.00098 0.00000 -0.00200
Se7 -0.00090 0.00000 0.00092
Se8 0.00055 0.00000 -0.00066
Se9 0.00077 -0.00008 0.00206
Se10 0.00052 0.00000 -0.00043
Se11 -0.00166 -0.00001 0.00006
Se12 -0.00104 0.00001 -0.00147
Se13 0.00080 0.00010 -0.00051
Se14 -0.00013 0.00000 0.00007
Se15 0.00165 0.00000 -0.00003
Se16 -0.00367 0.00000 -0.00190
Se17 0.00056 0.00002 0.00160
Se18 0.00249 0.00000 0.00314
Se19 0.00027 -0.00005 -0.00343
Se20 -0.00237 -0.00005 0.00331
Se21 -0.00102 -0.00012 0.01162
Se22 -0.00067 0.00001 -0.00175
Se23 0.00198 0.00017 0.00758
Se24 0.00150 -0.00030 0.00461
Se25 0.09807 -0.00786 -0.00915
Se26 -0.01621 0.00086 -0.00507
Se27 -0.00185 0.00008 0.00017
Zr1 0.00017 0.00000 -0.00089
Zr2 0.00010 -0.00001 0.00120
Zr3 -0.00002 -0.00003 -0.00027
Zr4 0.00095 0.00000 0.00057
Zr5 -0.02184 0.00339 -0.02211
Zr6 -0.05625 0.00175 0.01227

Se25 moved by 0.01489 -0.00177 -0.00003
O1 -0.00671 -0.00003 -0.00185
O2 0.00063 0.00000 -0.00088
O3 0.00135 -0.00001 0.00200
Si1 0.00440 0.00009 -0.00007
Si2 -0.00054 0.00000 0.00168
Si3 0.00035 0.00000 -0.00107
Si4 0.00026 0.00000 0.00112
Si5 -0.00129 0.00000 -0.00070
Si6 0.00041 0.00000 -0.00092
Si7 -0.00054 0.00002 -0.00191
Si8 0.00538 0.00014 0.00008
Si9 0.00126 -0.00014 0.00174
Se1 -0.00089 -0.00225 -0.00031
Se2 -0.00222 0.00000 0.00034
Se3 -0.00255 0.00000 -0.00178
Se4 0.00211 0.00000 -0.00124
Se5 -0.00115 0.00000 -0.00010
Se6 0.00144 0.00000 -0.00081
Se7 -0.00074 0.00000 0.00104
Se8 0.00147 0.00000 -0.00002
Se9 0.00002 0.00008 0.00252
Se10 0.00036 0.00000 -0.00061
Se11 -0.00108 0.00001 0.00054
Se12 0.00018 -0.00001 -0.00134
Se13 -0.00096 -0.00010 -0.00082
Se14 -0.00019 0.00000 -0.00034
Se15 0.00180 0.00000 -0.00038
Se16 -0.00360 0.00000 -0.00221
Se17 0.00004 -0.00002 0.00138
Se18 0.00253 0.00000 0.00300
Se19 0.00339 0.00005 0.00486
Se20 -0.00009 0.00005 -0.00192
Se21 -0.00187 0.00014 -0.01289
Se22 -0.00007 -0.00001 -0.00064
Se23 -0.00217 -0.00015 -0.00869
Se24 0.00338 0.00028 -0.00391
Se25 -0.09745 0.00761 0.00684
Se26 0.01796 -0.00078 0.00535
Se27 0.00097 -0.00008 0.00194
Zr1 -0.00016 0.00000 -0.00046
Zr2 -0.00118 0.00000 -0.00081
Zr3 0.00051 0.00003 -0.00095
Zr4 0.00075 0.00000 0.00119
Zr5 0.02320 -0.00313 0.02155
Zr6 0.05129 -0.00178 -0.00953

Se25 moved by 0.00040 0.00000 -0.01499
O1 -0.00335 0.00000 -0.00169
O2 0.00054 0.00000 -0.00151
O3 0.00159 -0.00001 0.00210
Si1 -0.00046 0.00000 0.00506
Si2 -0.00089 0.00000 0.00304
Si3 0.00060 0.00000 -0.00216
Si4 0.00039 0.00000 0.00211
Si5 -0.00119 0.00000 -0.00111
Si6 -0.00045 0.00000 0.00020
Si7 -0.00048 0.00000 -0.00084
Si8 0.00424 0.00000 0.00183
Si9 -0.00370 0.00000 -0.00149
Se1 -0.00456 0.00000 -0.01143
Se2 -0.00203 0.00000 -0.00002
Se3 -0.00227 0.00000 -0.00243
Se4 0.00256 0.00000 -0.00154
Se5 -0.00078 0.00000 0.00045
Se6 0.00128 0.00000 -0.00042
Se7 -0.00088 0.00000 0.00064
Se8 0.00151 0.00000 -0.00009
Se9 0.00049 0.00000 0.00058
Se10 0.00003 0.00000 -0.00115
Se11 -0.00116 0.00000 0.00062
Se12 -0.00011 0.00000 -0.00162
Se13 0.00184 0.00000 -0.00253
Se14 0.00010 0.00000 -0.00089
Se15 0.00224 0.00000 -0.00100
Se16 -0.00352 0.00000 -0.00282
Se17 0.00059 0.00000 0.00110
Se18 0.00254 0.00000 0.00273
Se19 -0.00086 0.00000 -0.00323
Se20 -0.00026 0.00000 -0.00186
Se21 0.01105 0.00000 -0.02142
Se22 -0.00026 0.00000 -0.00027
Se23 0.01204 0.00000 -0.01360
Se24 0.00299 0.00000 -0.00134
Se25 -0.01085 0.00000 0.16482
Se26 -0.00358 0.00000 0.00807
Se27 -0.00073 0.00000 0.00139
Zr1 0.00020 0.00000 0.00049
Zr2 -0.00120 0.00000 -0.00113
Zr3 -0.00049 0.00000 -0.00009
Zr4 0.00028 0.00000 0.00232
Zr5 -0.00863 0.00000 -0.11087
Zr6 0.00561 0.00000 -0.00898

Se25 moved by -0.00040 0.00000 0.01499
O1 0.00025 0.00000 0.00155
O2 0.00043 0.00000 0.00018
O3 -0.00093 -0.00001 -0.00135
Si1 0.00305 0.00000 -0.00373
Si2 0.00020 0.00000 -0.00044
Si3 0.00172 0.00000 0.00260
Si4 0.00020 0.00000 -0.00055
Si5 0.00103 0.00000 0.00091
Si6 0.00145 0.00000 -0.00282
Si7 -0.00091 0.00000 0.00266
Si8 -0.00148 0.00000 -0.00264
Si9 0.00214 0.00000 -0.00013
Se1 0.00582 0.00000 0.01177
Se2 -0.00254 0.00000 0.00090
Se3 -0.00309 0.00000 -0.00079
Se4 0.00158 0.00000 -0.00072
Se5 -0.00217 0.00000 -0.00144
Se6 0.00113 0.00000 -0.00239
Se7 -0.00076 0.00000 0.00132
Se8 0.00051 0.00000 -0.00058
Se9 0.00031 0.00000 0.00396
Se10 0.00085 0.00000 0.00011
Se11 -0.00158 0.00000 -0.00002
Se12 -0.00075 0.00000 -0.00120
Se13 -0.00203 0.00000 0.00124
Se14 -0.00041 0.00000 0.00061
Se15 0.00122 0.00000 0.00059
Se16 -0.00375 0.00000 -0.00132
Se17 0.00002 0.00000 0.00187
Se18 0.00248 0.00000 0.00340
Se19 0.00459 0.00000 0.00468
Se20 -0.00220 0.00000 0.00324
Se21 -0.01357 0.00000 0.01975
Se22 -0.00048 0.00000 -0.00211
Se23 -0.01263 0.00000 0.01276
Se24 0.00197 0.00000 0.00204
Se25 0.00988 0.00000 -0.16143
Se26 0.00576 0.00000 -0.00768
Se27 -0.00022 0.00000 0.00071
Zr1 -0.00018 0.00000 -0.00184
Zr2 0.00012 0.00000 0.00151
Zr3 0.00098 0.00000 -0.00109
Zr4 0.00140 0.00000 -0.00054
Zr5 0.00857 0.00000 0.10620
Zr6 -0.00795 0.00000 0.01027

Se26 moved by -0.01489 0.00177 0.00003
O1 0.00042 -0.00007 0.00061
O2 0.00039 0.00000 -0.00051
O3 -0.00085 -0.00001 -0.00065
Si1 0.00182 0.00024 -0.00059
Si2 -0.00013 0.00000 0.00092
Si3 0.00147 -0.00003 0.00378
Si4 0.00037 0.00000 0.00066
Si5 0.00078 0.00000 0.00005
Si6 0.00077 0.00000 -0.00180
Si7 -0.00002 0.00000 0.00235
Si8 0.00052 -0.00002 -0.00484
Si9 -0.00586 0.00007 0.00072
Se1 0.00096 0.00019 0.00930
Se2 -0.00235 0.00000 0.00049
Se3 -0.00278 0.00000 -0.00149
Se4 0.00194 0.00000 -0.00104
Se5 -0.00438 -0.00004 -0.00465
Se6 0.00131 0.00001 -0.00226
Se7 -0.00076 0.00000 0.00089
Se8 0.00073 0.00000 -0.00106
Se9 0.00030 0.00010 0.00286
Se10 0.00048 0.00000 -0.00055
Se11 -0.00143 0.00001 0.00030
Se12 -0.00079 0.00000 -0.00144
Se13 0.00167 -0.00029 0.00015
Se14 -0.00012 0.00000 0.00007
Se15 0.00158 0.00000 0.00002
Se16 -0.00367 -0.00001 -0.00204
Se17 0.00049 0.00001 0.00152
Se18 0.00248 0.00000 0.00307
Se19 0.00207 0.00001 0.00009
Se20 -0.00139 -0.00003 0.00194
Se21 -0.00414 -0.00026 0.00242
Se22 -0.00286 0.00011 -0.00268
Se23 0.00191 0.00220 0.00006
Se24 0.00790 0.00002 0.01012
Se25 -0.01795 0.00078 -0.00528
Se26 0.08699 -0.00806 0.00258
Se27 -0.00045 0.00001 0.00064
Zr1 -0.00013 0.00000 -0.00064
Zr2 -0.00033 -0.00001 0.00129
Zr3 0.00002 -0.00001 -0.00006
Zr4 0.00090 0.00001 0.00073
Zr5 -0.04341 0.00166 0.00941
Zr6 -0.02446 0.00340 -0.02547

Se26 moved by 0.01489 -0.00177 -0.00003
O1 -0.00350 0.00007 -0.00076
O2 0.00059 0.00000 -0.00082
O3 0.00153 -0.00001 0.00145
Si1 0.00084 -0.00024 0.00188
Si2 -0.00057 0.00000 0.00168
Si3 0.00081 0.00003 -0.00329
Si4 0.00023 0.00000 0.00089
Si5 -0.00096 0.00000 -0.00029
Si6 0.00024 0.00000 -0.00084
Si7 -0.00139 0.00000 -0.00058
Si8 0.00215 0.00002 0.00416
Si9 0.00425 -0.00008 -0.00239
Se1 0.00018 -0.00020 -0.00873
Se2 -0.00222 0.00000 0.00039
Se3 -0.00258 0.00000 -0.00174
Se4 0.00219 0.00000 -0.00122
Se5 0.00136 0.00004 0.00355
Se6 0.00111 -0.00001 -0.00056
Se7 -0.00088 0.00000 0.00106
Se8 0.00128 0.00000 0.00037
Se9 0.00050 -0.00010 0.00171
Se10 0.00040 0.00000 -0.00050
Se11 -0.00132 -0.00001 0.00031
Se12 -0.00007 0.00000 -0.00137
Se13 -0.00180 0.00030 -0.00146
Se14 -0.00020 0.00000 -0.00034
Se15 0.00188 0.00000 -0.00043
Se16 -0.00361 0.00000 -0.00208
Se17 0.00011 -0.00001 0.00147
Se18 0.00254 0.00000 0.00306
Se19 0.00155 -0.00001 0.00125
Se20 -0.00109 0.00003 -0.00053
Se21 0.00130 0.00028 -0.00358
Se22 0.00205 -0.00011 0.00027
Se23 -0.00233 -0.00214 -0.00126
Se24 -0.00283 -0.00003 -0.00942
Se25 0.01622 -0.00086 0.00494
Se26 -0.08721 0.00834 -0.00029
Se27 -0.00049 -0.00001 0.00147
Zr1 0.00014 0.00000 -0.00071
Zr2 -0.00075 0.00001 -0.00089
Zr3 0.00046 0.00001 -0.00114
Zr4 0.00080 -0.00001 0.00104
Zr5 0.04707 -0.00163 -0.01191
Zr6 0.02203 -0.00369 0.02617

Se26 moved by 0.00040 0.00000 -0.01499
O1 0.00232 0.00000 -0.00126
O2 0.00044 0.00000 -0.00156
O3 0.00180 -0.00001 0.00244
Si1 0.00058 0.00000 0.00370
Si2 -0.00086 0.00000 0.00312
Si3 0.00127 0.00000 -0.00251
Si4 0.00048 0.00000 0.00214
Si5 -0.00178 0.00000 -0.00110
Si6 -0.00051 0.00000 0.00022
Si7 -0.00105 0.00000 -0.00172
Si8 -0.00124 0.00000 0.00132
Si9 -0.00046 0.00000 0.00126
Se1 0.00893 0.00000 -0.01682
Se2 -0.00204 0.00000 -0.00006
Se3 -0.00231 0.00000 -0.00250
Se4 0.00250 0.00000 -0.00145
Se5 -0.00420 0.00000 -0.00334
Se6 0.00144 0.00000 -0.00008
Se7 -0.00080 0.00000 0.00067
Se8 0.00103 0.00000 -0.00076
Se9 -0.00007 0.00000 -0.00066
Se10 0.00003 0.00000 -0.00123
Se11 -0.00107 0.00000 0.00072
Se12 0.00047 0.00000 -0.00140
Se13 -0.00081 0.00000 -0.00129
Se14 0.00012 0.00000 -0.00087
Se15 0.00228 0.00000 -0.00100
Se16 -0.00360 0.00000 -0.00273
Se17 -0.00020 0.00000 0.00074
Se18 0.00251 0.00000 0.00270
Se19 0.00177 0.00000 0.00200
Se20 -0.00079 0.00000 0.00029
Se21 0.00129 0.00000 -0.00316
Se22 0.00036 0.00000 0.00000
Se23 -0.00556 0.00000 -0.01219
Se24 0.00841 0.00000 -0.01644
Se25 -0.00586 0.00000 0.00765
Se26 -0.00023 0.00000 0.15998
Se27 -0.00073 0.00000 0.00176
Zr1 0.00022 0.00000 0.00059
Zr2 -0.00083 0.00000 -0.00040
Zr3 0.00068 0.00000 -0.00094
Zr4 0.00029 0.00000 0.00227
Zr5 0.00649 0.00000 -0.00961
Zr6 -0.01072 0.00000 -0.10852

Se26 moved by -0.00040 0.00000 0.01499
O1 -0.00536 0.00000 0.00111
O2 0.00053 0.00000 0.00023
O3 -0.00112 -0.00001 -0.00167
Si1 0.00208 0.00000 -0.00248
Si2 0.00017 0.00000 -0.00053
Si3 0.00103 0.00000 0.00294
Si4 0.00011 0.00000 -0.00060
Si5 0.00160 0.00000 0.00088
Si6 0.00151 0.00000 -0.00286
Si7 -0.00038 0.00000 0.00352
Si8 0.00388 0.00000 -0.00204
Si9 -0.00105 0.00000 -0.00293
Se1 -0.00744 0.00000 0.01705
Se2 -0.00252 0.00000 0.00094
Se3 -0.00305 0.00000 -0.00072
Se4 0.00163 0.00000 -0.00081
Se5 0.00116 0.00000 0.00229
Se6 0.00098 0.00000 -0.00272
Se7 -0.00084 0.00000 0.00130
Se8 0.00098 0.00000 0.00009
Se9 0.00086 0.00000 0.00518
Se10 0.00085 0.00000 0.00020
Se11 -0.00166 0.00000 -0.00012
Se12 -0.00133 0.00000 -0.00142
Se13 0.00066 0.00000 -0.00006
Se14 -0.00043 0.00000 0.00060
Se15 0.00118 0.00000 0.00059
Se16 -0.00368 0.00000 -0.00139
Se17 0.00081 0.00000 0.00225
Se18 0.00251 0.00000 0.00344
Se19 0.00186 0.00000 -0.00067
Se20 -0.00169 0.00000 0.00112
Se21 -0.00415 0.00000 0.00193
Se22 -0.00108 0.00000 -0.00238
Se23 0.00523 0.00000 0.01134
Se24 -0.00367 0.00000 0.01757
Se25 0.00369 0.00000 -0.00810
Se26 0.00094 0.00000 -0.16319
Se27 -0.00020 0.00000 0.00034
Zr1 -0.00020 0.00000 -0.00195
Zr2 -0.00026 0.00000 0.00077
Zr3 -0.00021 0.00000 -0.00026
Zr4 0.00140 0.00000 -0.00051
Zr5 -0.00511 0.00000 0.00851
Zr6 0.00979 0.00000 0.11321

Se27 moved by -0.01489 0.00177 0.00003
O1 -0.00077 -0.00002 0.00082
O2 0.00071 0.00000 -0.00060
O3 -0.01038 0.00088 -0.02829
Si1 0.00056 0.00000 0.00021
Si2 -0.00041 0.00000 0.00116
Si3 -0.00046 0.00001 -0.00224
Si4 0.00013 0.00000 0.00053
Si5 0.00225 0.00023 0.00972
Si6 0.00069 0.00000 -0.00165
Si7 -0.02386 0.01549 -0.00509
Si8 0.00202 0.00006 -0.00196
Si9 -0.00042 0.00000 -0.00066
Se1 0.00104 -0.00001 0.00042
Se2 -0.00226 0.00000 0.00050
Se3 -0.00269 0.00000 -0.00152
Se4 0.00191 0.00000 -0.00095
Se5 -0.00092 0.00000 -0.00009
Se6 0.00132 0.00026 0.00043
Se7 -0.00071 -0.00001 0.00110
Se8 0.00090 0.00001 -0.00030
Se9 0.00054 0.00000 0.00246
Se10 0.00055 0.00000 -0.00035
Se11 -0.00178 0.00006 -0.00130
Se12 0.00157 -0.00005 -0.00312
Se13 -0.00020 0.00000 -0.00079
Se14 -0.00038 0.00000 0.00000
Se15 0.00178 0.00000 0.00016
Se16 -0.00320 -0.00003 -0.00127
Se17 -0.00014 -0.00006 0.00336
Se18 0.00249 0.00000 0.00314
Se19 0.00368 0.00119 0.01319
Se20 -0.00141 0.00001 0.00099
Se21 -0.00219 0.00024 -0.00194
Se22 -0.00250 -0.00008 -0.00020
Se23 -0.00007 0.00000 -0.00071
Se24 0.00226 0.00000 0.00018
Se25 -0.00248 0.00008 -0.00055
Se26 0.00108 0.00001 -0.00004
Se27 0.03728 -0.01818 0.01796
Zr1 -0.00011 0.00000 -0.00090
Zr2 -0.00086 0.00001 0.00035
Zr3 -0.00322 -0.00005 -0.00401
Zr4 0.00073 -0.00001 -0.00007
Zr5 -0.00127 -0.00006 0.00098
Zr6 -0.00078 0.00002 0.00093

Se27 moved by 0.01489 -0.00177 -0.00003
O1 -0.00231 0.00002 -0.00097
O2 0.00027 0.00000 -0.00073
O3 0.01115 -0.00095 0.02929
Si1 0.00206 0.00000 0.00111
Si2 -0.00029 0.00000 0.00143
Si3 0.00283 -0.00001 0.00267
Si4 0.00046 0.00000 0.00101
Si5 -0.00243 -0.00023 -0.00992
Si6 0.00032 0.00000 -0.00098
Si7 0.02197 -0.01565 0.00540
Si8 0.00066 -0.00006 0.00123
Si9 -0.00111 0.00000 -0.00105
Se1 0.00023 0.00001 0.00012
Se2 -0.00231 0.00000 0.00038
Se3 -0.00267 0.00000 -0.00170
Se4 0.00222 0.00000 -0.00131
Se5 -0.00202 0.00000 -0.00091
Se6 0.00108 -0.00027 -0.00324
Se7 -0.00094 0.00001 0.00086
Se8 0.00112 0.00000 -0.00038
Se9 0.00027 0.00000 0.00211
Se10 0.00033 0.00000 -0.00070
Se11 -0.00096 -0.00006 0.00190
Se12 -0.00243 0.00005 0.00031
Se13 0.00004 0.00000 -0.00053
Se14 0.00007 0.00000 -0.00027
Se15 0.00168 0.00001 -0.00057
Se16 -0.00407 0.00003 -0.00284
Se17 0.00074 0.00006 -0.00040
Se18 0.00253 0.00000 0.00300
Se19 -0.00008 -0.00116 -0.01175
Se20 -0.00108 0.00000 0.00042
Se21 -0.00069 -0.00023 0.00075
Se22 0.00185 0.00008 -0.00219
Se23 -0.00030 -0.00001 -0.00037
Se24 0.00268 0.00000 0.00052
Se25 0.00034 -0.00007 0.00004
Se26 0.00104 -0.00001 0.00049
Se27 -0.03788 0.01838 -0.01468
Zr1 0.00013 0.00000 -0.00046
Zr2 -0.00020 -0.00001 0.00005
Zr3 0.00371 0.00005 0.00282
Zr4 0.00097 0.00001 0.00183
Zr5 0.00223 0.00006 -0.00200
Zr6 -0.00121 -0.00002 0.00022

Se27 moved by 0.00040 0.00000 -0.01499
O1 -0.00245 0.00000 -0.00112
O2 0.00009 0.00000 -0.00127
O3 -0.00799 -0.00001 -0.00879
Si1 0.00207 0.00000 0.00128
Si2 -0.00025 0.00000 0.00231
Si3 0.00036 0.00000 0.00140
Si4 0.00076 0.00000 0.00217
Si5 0.00219 0.00000 0.00269
Si6 -0.00006 0.00000 -0.00056
Si7 -0.01405 0.00000 -0.17509
Si8 0.00063 0.00000 0.00077
Si9 -0.00088 0.00000 -0.00153
Se1 0.00036 0.00000 0.00002
Se2 -0.00225 0.00000 0.00003
Se3 -0.00249 0.00000 -0.00223
Se4 0.00240 0.00000 -0.00148
Se5 -0.00161 0.00000 -0.00045
Se6 0.00373 0.00000 -0.00537
Se7 -0.00061 0.00000 0.00008
Se8 0.00102 0.00000 -0.00141
Se9 0.00022 0.00000 0.00207
Se10 0.00004 0.00000 -0.00139
Se11 -0.00226 0.00000 -0.00010
Se12 -0.00087 0.00000 -0.00127
Se13 -0.00009 0.00000 -0.00018
Se14 0.00039 0.00000 -0.00057
Se15 0.00191 0.00000 -0.00085
Se16 -0.00362 0.00000 -0.00316
Se17 0.00089 0.00000 -0.00154
Se18 0.00246 0.00000 0.00265
Se19 0.00386 0.00000 -0.01144
Se20 -0.00098 0.00000 0.00060
Se21 -0.00296 0.00000 -0.00321
Se22 0.00027 0.00000 -0.00172
Se23 -0.00015 0.00000 -0.00015
Se24 0.00258 0.00000 0.00114
Se25 -0.00189 0.00000 0.00008
Se26 0.00064 0.00000 0.00094
Se27 0.01495 0.00000 0.19940
Zr1 -0.00010 0.00000 0.00086
Zr2 -0.00089 0.00000 0.00163
Zr3 0.00236 0.00000 0.00424
Zr4 0.00053 0.00000 0.00249
Zr5 0.00231 0.00000 -0.00011
Zr6 -0.00056 0.00000 -0.00183

Se27 moved by -0.00040 0.00000 0.01499
O1 -0.00065 0.00000 0.00095
O2 0.00089 0.00000 -0.00007
O3 0.00878 -0.00001 0.00959
Si1 0.00058 0.00000 0.00003
Si2 -0.00045 0.00000 0.00031
Si3 0.00195 0.00000 -0.00097
Si4 -0.00016 0.00000 -0.00061
Si5 -0.00232 0.00000 -0.00286
Si6 0.00107 0.00000 -0.00206
Si7 0.01341 0.00000 0.18019
Si8 0.00201 0.00000 -0.00146
Si9 -0.00064 0.00000 -0.00019
Se1 0.00090 0.00000 0.00052
Se2 -0.00232 0.00000 0.00084
Se3 -0.00286 0.00000 -0.00100
Se4 0.00174 0.00000 -0.00078
Se5 -0.00134 0.00000 -0.00053
Se6 -0.00125 0.00000 0.00248
Se7 -0.00103 0.00000 0.00187
Se8 0.00100 0.00000 0.00071
Se9 0.00058 0.00000 0.00250
Se10 0.00084 0.00000 0.00034
Se11 -0.00048 0.00000 0.00070
Se12 0.00001 0.00000 -0.00156
Se13 -0.00007 0.00000 -0.00114
Se14 -0.00071 0.00000 0.00030
Se15 0.00155 0.00000 0.00042
Se16 -0.00366 0.00000 -0.00096
Se17 -0.00028 0.00000 0.00449
Se18 0.00256 0.00000 0.00348
Se19 -0.00044 0.00000 0.01301
Se20 -0.00149 0.00000 0.00081
Se21 0.00004 0.00000 0.00196
Se22 -0.00103 0.00000 -0.00065
Se23 -0.00022 0.00000 -0.00092
Se24 0.00236 0.00000 -0.00044
Se25 -0.00019 0.00000 -0.00057
Se26 0.00147 0.00000 -0.00048
Se27 -0.01662 0.00000 -0.20074
Zr1 0.00012 0.00000 -0.00219
Zr2 -0.00018 0.00000 -0.00123
Zr3 -0.00192 0.00000 -0.00542
Zr4 0.00116 0.00000 -0.00070
Zr5 -0.00129 0.00000 -0.00092
Zr6 -0.00141 0.00000 0.00296

Zr1 moved by -0.01489 0.00177 0.00003
O1 0.00453 0.00001 0.00191
O2 -0.02556 0.00018 0.00106
O3 0.00009 -0.00001 0.00045
Si1 -0.00159 0.00002 -0.00342
Si2 0.01659 -0.00023 0.02271
Si3 0.00430 0.00014 0.00078
Si4 0.01479 0.00025 -0.02361
Si5 0.00070 0.00000 -0.00042
Si6 -0.00275 0.00000 0.00062
Si7 -0.00057 0.00000 0.00111
Si8 -0.00257 -0.00002 -0.00048
Si9 -0.00074 0.00000 0.00016
Se1 0.00144 0.00000 0.00228
Se2 -0.00293 -0.00011 -0.00682
Se3 -0.06141 0.00565 0.02079
Se4 0.00258 0.00000 -0.00187
Se5 -0.00643 0.00035 -0.00221
Se6 -0.00018 -0.00002 -0.00430
Se7 -0.03652 0.00252 -0.02878
Se8 -0.03928 0.00191 0.01350
Se9 -0.00123 -0.00006 0.00425
Se10 -0.07470 0.00041 -0.02315
Se11 -0.00157 0.00000 0.00042
Se12 -0.00067 0.00000 -0.00135
Se13 -0.00024 0.00000 -0.00085
Se14 0.00138 0.00000 -0.00097
Se15 0.00318 -0.00001 -0.00075
Se16 -0.00197 -0.00001 -0.00199
Se17 0.00076 0.00001 0.00154
Se18 0.00185 0.00019 0.00971
Se19 0.00191 0.00000 0.00066
Se20 -0.00101 0.00005 0.00049
Se21 -0.00048 0.00000 -0.00099
Se22 -0.00160 0.00001 -0.00044
Se23 -0.00019 0.00000 -0.00090
Se24 0.00244 0.00000 0.00003
Se25 -0.00087 0.00000 -0.00007
Se26 0.00093 0.00000 0.00042
Se27 -0.00059 0.00000 0.00094
Zr1 0.19374 -0.01014 0.01540
Zr2 0.01817 -0.00111 0.00417
Zr3 0.00004 -0.00001 -0.00122
Zr4 -0.00197 0.00002 0.00220
Zr5 -0.00086 0.00000 -0.00169
Zr6 -0.00094 0.00000 0.00066

Zr1 moved by 0.01489 -0.00177 -0.00003
O1 -0.00762 0.00000 -0.00209
O2 0.02632 -0.00018 -0.00229
O3 0.00059 -0.00001 0.00034
Si1 0.00419 -0.00003 0.00479
Si2 -0.01700 0.00024 -0.01986
Si3 -0.00201 -0.00014 -0.00030
Si4 -0.01416 -0.00025 0.02496
Si5 -0.00087 0.00000 0.00018
Si6 0.00372 0.00000 -0.00322
Si7 -0.00085 0.00000 0.00068
Si8 0.00522 0.00002 -0.00021
Si9 -0.00079 0.00000 -0.00186
Se1 -0.00017 0.00000 -0.00175
Se2 -0.00166 0.00011 0.00763
Se3 0.05781 -0.00602 -0.02591
Se4 0.00155 0.00000 -0.00041
Se5 0.00344 -0.00033 0.00111
Se6 0.00263 0.00002 0.00147
Se7 0.03513 -0.00316 0.03151
Se8 0.03974 -0.00184 -0.01300
Se9 0.00200 0.00007 0.00024
Se10 0.07415 -0.00023 0.02056
Se11 -0.00118 0.00000 0.00018
Se12 -0.00020 0.00000 -0.00146
Se13 0.00008 0.00000 -0.00048
Se14 -0.00167 0.00000 0.00069
Se15 0.00029 0.00001 0.00033
Se16 -0.00528 0.00001 -0.00212
Se17 -0.00015 -0.00001 0.00145
Se18 0.00314 -0.00017 -0.00358
Se19 0.00172 0.00000 0.00068
Se20 -0.00148 -0.00005 0.00092
Se21 -0.00237 0.00000 -0.00021
Se22 0.00086 -0.00001 -0.00193
Se23 -0.00018 0.00000 -0.00018
Se24 0.00250 0.00000 0.00065
Se25 -0.00121 0.00000 -0.00046
Se26 0.00120 0.00000 0.00001
Se27 -0.00034 0.00000 0.00117
Zr1 -0.19294 0.01090 -0.01516
Zr2 -0.01898 0.00104 -0.00386
Zr3 0.00044 0.00001 0.00001
Zr4 0.00364 -0.00002 -0.00042
Zr5 0.00182 0.00000 0.00069
Zr6 -0.00105 0.00000 0.00051

Zr1 moved by 0.00040 0.00000 -0.01499
O1 -0.00463 0.00000 -0.00076
O2 0.00231 0.00000 0.00301
O3 0.00079 -0.00001 0.00395
Si1 0.00207 0.00000 0.00122
Si2 0.00857 0.00000 -0.01476
Si3 0.00154 0.00000 -0.00436
Si4 -0.00950 0.00000 -0.01193
Si5 0.00123 0.00000 -0.00376
Si6 0.00066 0.00000 -0.00262
Si7 0.00037 0.00000 -0.00311
Si8 0.00357 0.00000 -0.00130
Si9 -0.00083 0.00000 -0.00413
Se1 0.00017 0.00000 -0.00032
Se2 -0.00348 0.00000 0.00191
Se3 0.02285 0.00000 -0.02694
Se4 0.00242 0.00000 0.00017
Se5 -0.00100 0.00000 0.00001
Se6 0.00060 0.00000 0.00129
Se7 -0.04109 0.00000 -0.09200
Se8 0.01954 0.00000 -0.01719
Se9 0.00090 0.00000 0.00335
Se10 -0.01502 0.00000 -0.01263
Se11 -0.00200 0.00000 0.00112
Se12 -0.00170 0.00000 -0.00057
Se13 -0.00001 0.00000 0.00064
Se14 -0.00088 0.00000 0.00071
Se15 0.00143 0.00000 0.00051
Se16 -0.00338 0.00000 0.00023
Se17 -0.00031 0.00000 0.00384
Se18 0.00315 0.00000 0.00346
Se19 0.00115 0.00000 0.00333
Se20 -0.00099 0.00000 0.00155
Se21 -0.00206 0.00000 0.00038
Se22 -0.00016 0.00000 0.00093
Se23 -0.00015 0.00000 0.00101
Se24 0.00246 0.00000 0.00216
Se25 -0.00126 0.00000 0.00089
Se26 0.00110 0.00000 0.00148
Se27 -0.00068 0.00000 0.00256
Zr1 0.00967 0.00000 0.17945
Zr2 0.00058 0.00000 -0.01140
Zr3 0.00114 0.00000 -0.00487
Zr4 0.00065 0.00000 -0.00182
Zr5 0.00130 0.00000 -0.00198
Zr6 -0.00110 0.00000 -0.00271

Zr1 moved by -0.00040 0.00000 0.01499
O1 0.00162 0.00000 0.00064
O2 -0.00135 0.00000 -0.00439
O3 -0.00011 -0.00001 -0.00322
Si1 0.00054 0.00000 0.00005
Si2 -0.00904 0.00000 0.01750
Si3 0.00074 0.00000 0.00490
Si4 0.00988 0.00000 0.01363
Si5 -0.00144 0.00000 0.00359
Si6 0.00034 0.00000 0.00000
Si7 -0.00181 0.00000 0.00496
Si8 -0.00096 0.00000 0.00059
Si9 -0.00069 0.00000 0.00247
Se1 0.00111 0.00000 0.00088
Se2 -0.00107 0.00000 -0.00113
Se3 -0.02715 0.00000 0.02341
Se4 0.00169 0.00000 -0.00244
Se5 -0.00188 0.00000 -0.00112
Se6 0.00176 0.00000 -0.00419
Se7 0.04144 0.00000 0.09592
Se8 -0.01837 0.00000 0.01683
Se9 -0.00015 0.00000 0.00120
Se10 0.01554 0.00000 0.01150
Se11 -0.00074 0.00000 -0.00053
Se12 0.00086 0.00000 -0.00226
Se13 -0.00015 0.00000 -0.00198
Se14 0.00058 0.00000 -0.00100
Se15 0.00204 0.00000 -0.00094
Se16 -0.00390 0.00000 -0.00438
Se17 0.00093 0.00000 -0.00089
Se18 0.00187 0.00000 0.00257
Se19 0.00248 0.00000 -0.00203
Se20 -0.00148 0.00000 -0.00015
Se21 -0.00080 0.00000 -0.00157
Se22 -0.00059 0.00000 -0.00334
Se23 -0.00022 0.00000 -0.00211
Se24 0.00248 0.00000 -0.00150
Se25 -0.00083 0.00000 -0.00141
Se26 0.00102 0.00000 -0.00105
Se27 -0.00025 0.00000 -0.00048
Zr1 -0.01138 0.00000 -0.18288
Zr2 -0.00171 0.00000 0.01211
Zr3 -0.00068 0.00000 0.00373
Zr4 0.00103 0.00000 0.00363
Zr5 -0.00033 0.00000 0.00097
Zr6 -0.00087 0.00000 0.00392

Zr2 moved by -0.01489 0.00177 0.00003
O1 0.00484 0.00000 -0.00003
O2 -0.00262 0.00000 -0.00010
O3 -0.00092 -0.00001 -0.00040
Si1 -0.00233 -0.00002 0.00049
Si2 0.00237 -0.00002 0.00198
Si3 0.04143 0.00012 -0.00796
Si4 0.00064 0.00009 0.00052
Si5 0.00085 0.00000 -0.00005
Si6 0.00013 0.00000 -0.00121
Si7 0.00015 0.00000 0.00245
Si8 -0.00435 0.00001 0.00359
Si9 -0.00079 0.00000 -0.00060
Se1 0.00117 -0.00001 0.00047
Se2 -0.00236 -0.00001 -0.00070
Se3 -0.00400 0.00002 -0.00211
Se4 0.00218 0.00000 -0.00124
Se5 -0.08167 0.00001 -0.01700
Se6 -0.05903 0.00482 0.02477
Se7 -0.04638 0.00195 0.01584
Se8 -0.03710 0.00358 -0.03176
Se9 0.00061 0.00005 0.00273
Se10 -0.00221 0.00035 -0.00181
Se11 -0.00177 0.00000 0.00073
Se12 -0.00072 0.00000 -0.00142
Se13 -0.00008 0.00000 -0.00081
Se14 0.00006 0.00000 -0.00016
Se15 0.00187 0.00000 -0.00023
Se16 -0.00361 0.00000 -0.00216
Se17 0.00037 0.00000 0.00130
Se18 0.00280 -0.00001 0.00347
Se19 0.00184 0.00000 -0.00002
Se20 0.00100 -0.00007 -0.00151
Se21 0.00033 0.00000 -0.00194
Se22 -0.01055 0.00050 0.00060
Se23 -0.00007 0.00000 -0.00056
Se24 0.00226 0.00000 0.00004
Se25 -0.00041 0.00000 -0.00090
Se26 0.00125 -0.00001 -0.00007
Se27 -0.00079 0.00001 0.00070
Zr1 0.01843 -0.00104 0.00101
Zr2 0.17889 -0.01032 0.01255
Zr3 0.00044 0.00000 -0.00009
Zr4 0.00073 0.00000 0.00103
Zr5 -0.00167 0.00000 0.00017
Zr6 -0.00122 0.00000 0.00040

Zr2 moved by 0.01489 -0.00177 -0.00003
O1 -0.00790 0.00000 -0.00014
O2 0.00360 0.00001 -0.00124
O3 0.00163 -0.00001 0.00122
Si1 0.00497 0.00002 0.00084
Si2 -0.00309 0.00002 0.00059
Si3 -0.03956 -0.00012 0.00816
Si4 -0.00001 -0.00009 0.00099
Si5 -0.00105 0.00000 -0.00020
Si6 0.00089 0.00000 -0.00144
Si7 -0.00160 0.00000 -0.00073
Si8 0.00699 -0.00001 -0.00422
Si9 -0.00073 0.00000 -0.00111
Se1 0.00008 0.00001 0.00005
Se2 -0.00220 0.00001 0.00157
Se3 -0.00136 -0.00002 -0.00111
Se4 0.00195 0.00000 -0.00102
Se5 0.08047 -0.00019 0.01727
Se6 0.06027 -0.00462 -0.02599
Se7 0.04644 -0.00202 -0.01518
Se8 0.03883 -0.00294 0.03030
Se9 0.00018 -0.00005 0.00183
Se10 0.00313 -0.00038 0.00086
Se11 -0.00097 0.00000 -0.00012
Se12 -0.00015 0.00000 -0.00139
Se13 -0.00008 0.00000 -0.00051
Se14 -0.00038 0.00000 -0.00010
Se15 0.00158 0.00000 -0.00017
Se16 -0.00366 0.00000 -0.00195
Se17 0.00022 0.00000 0.00171
Se18 0.00220 0.00001 0.00267
Se19 0.00178 0.00000 0.00139
Se20 -0.00338 0.00007 0.00288
Se21 -0.00320 0.00000 0.00074
Se22 0.00989 -0.00050 -0.00297
Se23 -0.00030 0.00000 -0.00053
Se24 0.00268 0.00000 0.00064
Se25 -0.00168 0.00000 0.00037
Se26 0.00085 0.00001 0.00047
Se27 -0.00013 -0.00001 0.00143
Zr1 -0.01872 0.00111 -0.00230
Zr2 -0.18139 0.00969 -0.01278
Zr3 0.00003 0.00000 -0.00115
Zr4 0.00098 0.00000 0.00072
Zr5 0.00267 0.00000 -0.00116
Zr6 -0.00077 0.00000 0.00080

Zr2 moved by 0.00040 0.00000 -0.01499
O1 -0.00099 0.00000 -0.00304
O2 -0.00027 0.00000 0.00231
O3 0.00010 -0.00001 0.00409
Si1 0.00178 0.00000 0.00769
Si2 0.00069 0.00000 -0.00367
Si3 -0.00969 0.00000 -0.02528
Si4 0.00016 0.00000 -0.00579
Si5 0.00189 0.00000 -0.00430
Si6 0.00108 0.00000 -0.00299
Si7 0.00091 0.00000 -0.00347
Si8 0.00085 0.00000 0.00458
Si9 -0.00151 0.00000 -0.00372
Se1 -0.00012 0.00000 -0.00290
Se2 -0.00286 0.00000 0.00213
Se3 -0.00504 0.00000 0.00108
Se4 0.00181 0.00000 -0.00015
Se5 -0.01370 0.00000 -0.01336
Se6 0.03495 0.00000 -0.04176
Se7 0.02070 0.00000 -0.01725
Se8 -0.04406 0.00000 -0.09645
Se9 0.00042 0.00000 -0.00020
Se10 0.00224 0.00000 0.00083
Se11 -0.00243 0.00000 0.00160
Se12 -0.00206 0.00000 -0.00050
Se13 0.00022 0.00000 0.00031
Se14 -0.00078 0.00000 0.00086
Se15 0.00134 0.00000 0.00086
Se16 -0.00359 0.00000 0.00020
Se17 -0.00052 0.00000 0.00399
Se18 0.00270 0.00000 0.00513
Se19 0.00094 0.00000 0.00369
Se20 -0.00342 0.00000 -0.00125
Se21 -0.00001 0.00000 -0.00258
Se22 0.00177 0.00000 -0.00361
Se23 0.00058 0.00000 0.00029
Se24 0.00273 0.00000 0.00163
Se25 -0.00005 0.00000 -0.00153
Se26 0.00215 0.00000 -0.00032
Se27 -0.00029 0.00000 0.00250
Zr1 0.00356 0.00000 -0.01253
Zr2 0.00872 0.00000 0.20799
Zr3 0.00148 0.00000 -0.00491
Zr4 0.00119 0.00000 -0.00196
Zr5 -0.00079 0.00000 0.00230
Zr6 -0.00279 0.00000 -0.00053

Zr2 moved by -0.00040 0.00000 0.01499
O1 -0.00213 0.00000 0.00286
O2 0.00123 0.00000 -0.00362
O3 0.00061 -0.00001 -0.00324
Si1 0.00088 0.00000 -0.00631
Si2 -0.00141 0.00000 0.00621
Si3 0.01209 0.00000 0.02581
Si4 0.00045 0.00000 0.00722
Si5 -0.00208 0.00000 0.00402
Si6 -0.00007 0.00000 0.00034
Si7 -0.00234 0.00000 0.00517
Si8 0.00183 0.00000 -0.00527
Si9 -0.00001 0.00000 0.00198
Se1 0.00136 0.00000 0.00340
Se2 -0.00170 0.00000 -0.00123
Se3 -0.00029 0.00000 -0.00417
Se4 0.00232 0.00000 -0.00210
Se5 0.01120 0.00000 0.01255
Se6 -0.03406 0.00000 0.04005
Se7 -0.02136 0.00000 0.01880
Se8 0.04412 0.00000 0.09391
Se9 0.00037 0.00000 0.00474
Se10 -0.00139 0.00000 -0.00178
Se11 -0.00031 0.00000 -0.00100
Se12 0.00119 0.00000 -0.00230
Se13 -0.00038 0.00000 -0.00162
Se14 0.00046 0.00000 -0.00112
Se15 0.00212 0.00000 -0.00127
Se16 -0.00368 0.00000 -0.00429
Se17 0.00112 0.00000 -0.00097
Se18 0.00231 0.00000 0.00103
Se19 0.00267 0.00000 -0.00230
Se20 0.00093 0.00000 0.00266
Se21 -0.00286 0.00000 0.00139
Se22 -0.00251 0.00000 0.00134
Se23 -0.00096 0.00000 -0.00135
Se24 0.00220 0.00000 -0.00093
Se25 -0.00203 0.00000 0.00102
Se26 -0.00003 0.00000 0.00077
Se27 -0.00062 0.00000 -0.00038
Zr1 -0.00348 0.00000 0.01086
Zr2 -0.00787 0.00000 -0.20657
Zr3 -0.00100 0.00000 0.00364
Zr4 0.00050 0.00000 0.00370
Zr5 0.00177 0.00000 -0.00330
Zr6 0.00081 0.00000 0.00165

Zr3 moved by -0.01489 0.00177 0.00003
O1 -0.00201 0.00000 -0.00067
O2 0.00050 0.00002 -0.00042
O3 -0.00968 0.00015 -0.01505
Si1 0.00165 0.00000 0.00169
Si2 -0.00100 0.00000 0.00148
Si3 0.00160 0.00000 0.00176
Si4 -0.00015 -0.00003 0.00059
Si5 -0.01516 0.00028 0.02153
Si6 0.00125 0.00007 0.00178
Si7 0.01488 -0.00018 0.01088
Si8 0.00148 0.00000 0.00039
Si9 -0.00369 -0.00002 -0.00203
Se1 0.00044 -0.00001 -0.00032
Se2 -0.00231 0.00000 0.00026
Se3 -0.00249 0.00000 -0.00202
Se4 0.00244 0.00001 -0.00300
Se5 -0.00154 0.00000 -0.00140
Se6 0.00097 0.00000 -0.00203
Se7 -0.00078 0.00000 0.00035
Se8 0.00110 0.00000 -0.00090
Se9 0.00017 0.00000 0.00186
Se10 0.00047 0.00002 -0.00082
Se11 0.00335 0.00016 -0.00302
Se12 -0.06237 0.00031 -0.02590
Se13 0.00059 -0.00001 -0.00014
Se14 -0.00145 -0.00002 -0.00012
Se15 -0.00124 0.00021 -0.00216
Se16 -0.01614 0.00165 -0.01837
Se17 -0.09424 0.00323 0.03003
Se18 0.00303 0.00007 0.00314
Se19 -0.01696 0.00623 -0.02077
Se20 -0.00123 0.00000 0.00054
Se21 -0.00133 0.00000 -0.00083
Se22 -0.00089 0.00000 -0.00127
Se23 0.00111 -0.00009 0.00032
Se24 0.00456 0.00000 0.00057
Se25 -0.00132 -0.00003 -0.00100
Se26 0.00083 -0.00001 0.00067
Se27 -0.00389 -0.00005 0.00306
Zr1 -0.00019 -0.00001 0.00024
Zr2 -0.00033 0.00000 0.00145
Zr3 0.19138 -0.01120 0.00735
Zr4 0.00955 -0.00082 0.01313
Zr5 0.00075 0.00003 0.00008
Zr6 -0.00170 0.00002 -0.00089

Zr3 moved by 0.01489 -0.00177 -0.00003
O1 -0.00108 0.00000 0.00051
O2 0.00048 -0.00001 -0.00092
O3 0.01055 -0.00018 0.01606
Si1 0.00098 0.00000 -0.00037
Si2 0.00030 0.00000 0.00113
Si3 0.00071 0.00000 -0.00132
Si4 0.00076 0.00003 0.00098
Si5 0.01518 -0.00029 -0.02188
Si6 -0.00023 -0.00007 -0.00439
Si7 -0.01674 0.00018 -0.00903
Si8 0.00119 0.00000 -0.00109
Si9 0.00215 0.00002 0.00032
Se1 0.00082 0.00001 0.00085
Se2 -0.00225 0.00000 0.00061
Se3 -0.00286 0.00000 -0.00121
Se4 0.00169 -0.00001 0.00074
Se5 -0.00140 0.00000 0.00041
Se6 0.00145 0.00000 -0.00079
Se7 -0.00085 0.00000 0.00160
Se8 0.00092 0.00000 0.00021
Se9 0.00063 0.00000 0.00270
Se10 0.00041 -0.00002 -0.00023
Se11 -0.00604 -0.00020 0.00361
Se12 0.06421 -0.00061 0.02384
Se13 -0.00075 0.00001 -0.00118
Se14 0.00115 0.00002 -0.00015
Se15 0.00469 -0.00021 0.00170
Se16 0.00869 -0.00167 0.01383
Se17 0.09190 -0.00228 -0.02556
Se18 0.00199 -0.00007 0.00299
Se19 0.02084 -0.00619 0.02218
Se20 -0.00125 0.00000 0.00087
Se21 -0.00154 0.00000 -0.00035
Se22 0.00015 0.00000 -0.00111
Se23 -0.00141 0.00007 -0.00133
Se24 0.00038 0.00000 0.00014
Se25 -0.00078 0.00003 0.00049
Se26 0.00127 0.00001 -0.00020
Se27 0.00303 0.00005 -0.00099
Zr1 0.00020 0.00001 -0.00157
Zr2 -0.00074 0.00000 -0.00104
Zr3 -0.19097 0.01056 -0.01073
Zr4 -0.00783 0.00083 -0.01123
Zr5 0.00025 -0.00003 -0.00109
Zr6 -0.00025 -0.00002 0.00197

Zr3 moved by 0.00040 0.00000 -0.01499
O1 -0.00019 0.00000 0.00215
O2 0.00348 0.00000 0.00055
O3 -0.01435 -0.00001 -0.00982
Si1 0.00046 0.00000 -0.00280
Si2 -0.00145 0.00000 -0.00099
Si3 0.00211 0.00000 -0.00152
Si4 -0.00199 0.00000 -0.00294
Si5 0.00752 0.00000 0.01433
Si6 0.00395 0.00000 -0.00340
Si7 0.02055 0.00000 -0.01637
Si8 0.00160 0.00000 -0.00377
Si9 -0.00159 0.00000 0.00439
Se1 0.00134 0.00000 0.00241
Se2 -0.00211 0.00000 0.00144
Se3 -0.00294 0.00000 -0.00008
Se4 0.00067 0.00000 -0.00071
Se5 -0.00195 0.00000 0.00070
Se6 0.00053 0.00000 0.00025
Se7 -0.00102 0.00000 0.00341
Se8 0.00072 0.00000 0.00216
Se9 0.00083 0.00000 0.00361
Se10 0.00200 0.00000 0.00241
Se11 0.00075 0.00000 -0.00249
Se12 -0.02891 0.00000 -0.02283
Se13 0.00005 0.00000 -0.00260
Se14 -0.00239 0.00000 0.00245
Se15 -0.00179 0.00000 -0.00040
Se16 -0.02151 0.00000 -0.05590
Se17 0.04171 0.00000 -0.03533
Se18 0.00143 0.00000 0.00337
Se19 -0.01941 0.00000 -0.07044
Se20 -0.00148 0.00000 0.00159
Se21 -0.00198 0.00000 0.00047
Se22 -0.00056 0.00000 -0.00024
Se23 -0.00047 0.00000 -0.00299
Se24 0.00399 0.00000 -0.00060
Se25 -0.00068 0.00000 0.00028
Se26 0.00161 0.00000 -0.00012
Se27 -0.00377 0.00000 0.00569
Zr1 -0.00060 0.00000 -0.00498
Zr2 -0.00002 0.00000 -0.00406
Zr3 0.00492 0.00000 0.19574
Zr4 0.01372 0.00000 -0.00070
Zr5 -0.00090 0.00000 -0.00299
Zr6 -0.00187 0.00000 0.00166

Zr3 moved by -0.00040 0.00000 0.01499
O1 -0.00291 0.00000 -0.00234
O2 -0.00255 0.00000 -0.00190
O3 0.01500 -0.00001 0.01059
Si1 0.00218 0.00000 0.00418
Si2 0.00078 0.00000 0.00362
Si3 0.00020 0.00000 0.00202
Si4 0.00264 0.00000 0.00455
Si5 -0.00773 0.00000 -0.01429
Si6 -0.00298 0.00000 0.00086
Si7 -0.02218 0.00000 0.01803
Si8 0.00106 0.00000 0.00311
Si9 0.00007 0.00000 -0.00613
Se1 -0.00008 0.00000 -0.00191
Se2 -0.00246 0.00000 -0.00058
Se3 -0.00241 0.00000 -0.00316
Se4 0.00347 0.00000 -0.00155
Se5 -0.00099 0.00000 -0.00172
Se6 0.00188 0.00000 -0.00308
Se7 -0.00062 0.00000 -0.00149
Se8 0.00130 0.00000 -0.00288
Se9 -0.00003 0.00000 0.00092
Se10 -0.00115 0.00000 -0.00351
Se11 -0.00344 0.00000 0.00304
Se12 0.02793 0.00000 0.01928
Se13 -0.00022 0.00000 0.00129
Se14 0.00212 0.00000 -0.00281
Se15 0.00536 0.00000 -0.00011
Se16 0.01537 0.00000 0.05529
Se17 -0.04171 0.00000 0.03762
Se18 0.00357 0.00000 0.00274
Se19 0.02221 0.00000 0.06816
Se20 -0.00100 0.00000 -0.00020
Se21 -0.00087 0.00000 -0.00168
Se22 -0.00019 0.00000 -0.00216
Se23 0.00016 0.00000 0.00194
Se24 0.00096 0.00000 0.00130
Se25 -0.00138 0.00000 -0.00078
Se26 0.00051 0.00000 0.00055
Se27 0.00290 0.00000 -0.00367
Zr1 0.00064 0.00000 0.00370
Zr2 -0.00105 0.00000 0.00453
Zr3 -0.00375 0.00000 -0.19525
Zr4 -0.01237 0.00000 0.00236
Zr5 0.00188 0.00000 0.00202
Zr6 -0.00011 0.00000 -0.00050

Zr4 moved by -0.01489 0.00177 0.00003
O1 -0.00284 0.00000 -0.00144
O2 0.01133 -0.00002 -0.00017
O3 -0.00079 -0.00001 -0.00342
Si1 0.00252 0.00000 0.00340
Si2 -0.00670 0.00000 0.00268
Si3 0.00121 0.00000 0.00071
Si4 -0.00524 0.00002 -0.00493
Si5 -0.00221 0.00012 0.00280
Si6 0.01140 0.00023 0.03397
Si7 -0.00002 -0.00002 0.00418
Si8 0.00213 0.00000 0.00104
Si9 0.00012 0.00001 -0.00329
Se1 0.00007 0.00000 -0.00134
Se2 -0.00166 0.00000 -0.00089
Se3 -0.00145 0.00001 -0.00256
Se4 -0.00388 0.00038 -0.00599
Se5 -0.00148 0.00000 -0.00067
Se6 0.00126 0.00000 -0.00158
Se7 -0.00037 -0.00001 0.00098
Se8 0.00119 0.00000 -0.00010
Se9 -0.00041 -0.00001 0.00094
Se10 0.00249 0.00000 0.00205
Se11 0.00003 0.00001 -0.00041
Se12 -0.00141 0.00028 -0.00137
Se13 -0.00105 -0.00003 0.00025
Se14 -0.02535 0.00475 -0.01634
Se15 -0.07620 0.00041 -0.02673
Se16 -0.09925 0.00371 0.03427
Se17 -0.01567 0.00169 -0.01035
Se18 0.00036 -0.00009 0.00455
Se19 0.00070 0.00003 -0.00164
Se20 -0.00125 0.00000 0.00037
Se21 -0.00134 0.00000 -0.00100
Se22 -0.00048 0.00000 -0.00124
Se23 -0.00021 0.00002 -0.00031
Se24 0.00248 0.00000 0.00115
Se25 -0.00094 0.00000 -0.00081
Se26 0.00111 0.00001 -0.00033
Se27 -0.00059 -0.00001 0.00073
Zr1 -0.00280 0.00002 -0.00093
Zr2 -0.00066 0.00000 0.00055
Zr3 0.00890 -0.00083 0.01252
Zr4 0.20706 -0.01066 -0.02144
Zr5 0.00082 0.00000 0.00101
Zr6 -0.00092 -0.00001 0.00111

Zr4 moved by 0.01489 -0.00177 -0.00003
O1 -0.00026 0.00000 0.00129
O2 -0.01042 0.00002 -0.00119
O3 0.00149 0.00000 0.00420
Si1 0.00014 0.00000 -0.00207
Si2 0.00604 0.00000 -0.00006
Si3 0.00112 0.00000 -0.00025
Si4 0.00583 -0.00002 0.00656
Si5 0.00204 -0.00013 -0.00305
Si6 -0.00984 -0.00022 -0.03630
Si7 -0.00141 0.00002 -0.00238
Si8 0.00055 0.00000 -0.00176
Si9 -0.00163 -0.00001 0.00157
Se1 0.00119 0.00000 0.00186
Se2 -0.00289 0.00000 0.00176
Se3 -0.00389 -0.00001 -0.00067
Se4 0.00793 -0.00036 0.00367
Se5 -0.00147 0.00000 -0.00034
Se6 0.00116 0.00000 -0.00124
Se7 -0.00126 0.00001 0.00097
Se8 0.00083 0.00000 -0.00059
Se9 0.00121 0.00001 0.00361
Se10 -0.00161 0.00000 -0.00310
Se11 -0.00277 -0.00002 0.00101
Se12 0.00054 -0.00028 -0.00140
Se13 0.00089 0.00003 -0.00156
Se14 0.02498 -0.00474 0.01615
Se15 0.07670 -0.00011 0.02570
Se16 0.09482 -0.00483 -0.04007
Se17 0.01644 -0.00167 0.01357
Se18 0.00461 0.00010 0.00151
Se19 0.00291 -0.00003 0.00298
Se20 -0.00124 0.00000 0.00104
Se21 -0.00153 0.00000 -0.00019
Se22 -0.00026 0.00000 -0.00116
Se23 -0.00016 -0.00002 -0.00077
Se24 0.00246 0.00000 -0.00046
Se25 -0.00114 0.00000 0.00030
Se26 0.00101 -0.00001 0.00077
Se27 -0.00035 0.00001 0.00137
Zr1 0.00282 -0.00002 -0.00041
Zr2 -0.00041 0.00000 -0.00014
Zr3 -0.00848 0.00082 -0.01385
Zr4 -0.20575 0.01143 0.02511
Zr5 0.00016 0.00000 -0.00201
Zr6 -0.00106 0.00001 0.00005

Zr4 moved by 0.00040 0.00000 -0.01499
O1 -0.00074 0.00000 0.00227
O2 -0.00211 0.00000 0.00010
O3 -0.00123 -0.00001 0.00162
Si1 0.00091 0.00000 -0.00339
Si2 0.00186 0.00000 0.00001
Si3 0.00126 0.00000 -0.00154
Si4 0.00080 0.00000 -0.00108
Si5 0.00242 0.00000 -0.00330
Si6 0.03682 0.00000 0.00203
Si7 0.00258 0.00000 -0.00200
Si8 0.00149 0.00000 -0.00374
Si9 -0.00226 0.00000 0.00057
Se1 0.00125 0.00000 0.00272
Se2 -0.00284 0.00000 0.00121
Se3 -0.00365 0.00000 -0.00011
Se4 -0.00232 0.00000 -0.00727
Se5 -0.00155 0.00000 0.00052
Se6 0.00110 0.00000 -0.00023
Se7 -0.00105 0.00000 0.00244
Se8 0.00076 0.00000 0.00095
Se9 0.00098 0.00000 0.00380
Se10 -0.00048 0.00000 -0.00094
Se11 -0.00237 0.00000 0.00112
Se12 -0.00298 0.00000 -0.00271
Se13 0.00121 0.00000 -0.00084
Se14 -0.02287 0.00000 -0.07204
Se15 -0.02486 0.00000 -0.02027
Se16 0.04855 0.00000 -0.04089
Se17 -0.01819 0.00000 -0.03797
Se18 0.00515 0.00000 0.00602
Se19 0.00107 0.00000 0.00358
Se20 -0.00164 0.00000 0.00169
Se21 -0.00218 0.00000 0.00070
Se22 -0.00026 0.00000 -0.00051
Se23 -0.00010 0.00000 -0.00054
Se24 0.00272 0.00000 0.00019
Se25 -0.00136 0.00000 0.00119
Se26 0.00090 0.00000 0.00163
Se27 -0.00143 0.00000 0.00264
Zr1 0.00140 0.00000 -0.00339
Zr2 -0.00038 0.00000 -0.00267
Zr3 0.01244 0.00000 -0.00212
Zr4 -0.02822 0.00000 0.17575
Zr5 0.00048 0.00000 -0.00362
Zr6 -0.00111 0.00000 -0.00159

Zr4 moved by -0.00040 0.00000 0.01499
O1 -0.00233 0.00000 -0.00238
O2 0.00308 0.00000 -0.00142
O3 0.00191 -0.00001 -0.00082
Si1 0.00172 0.00000 0.00463
Si2 -0.00255 0.00000 0.00256
Si3 0.00107 0.00000 0.00196
Si4 -0.00020 0.00000 0.00260
Si5 -0.00257 0.00000 0.00296
Si6 -0.03594 0.00000 -0.00490
Si7 -0.00391 0.00000 0.00373
Si8 0.00118 0.00000 0.00297
Si9 0.00071 0.00000 -0.00228
Se1 0.00002 0.00000 -0.00215
Se2 -0.00173 0.00000 -0.00031
Se3 -0.00170 0.00000 -0.00309
Se4 0.00639 0.00000 0.00512
Se5 -0.00140 0.00000 -0.00149
Se6 0.00131 0.00000 -0.00255
Se7 -0.00059 0.00000 -0.00044
Se8 0.00125 0.00000 -0.00160
Se9 -0.00017 0.00000 0.00078
Se10 0.00137 0.00000 -0.00008
Se11 -0.00039 0.00000 -0.00049
Se12 0.00201 0.00000 -0.00003
Se13 -0.00134 0.00000 -0.00046
Se14 0.02331 0.00000 0.07523
Se15 0.02862 0.00000 0.02041
Se16 -0.05506 0.00000 0.03762
Se17 0.01779 0.00000 0.03824
Se18 -0.00020 0.00000 0.00011
Se19 0.00246 0.00000 -0.00214
Se20 -0.00085 0.00000 -0.00026
Se21 -0.00070 0.00000 -0.00186
Se22 -0.00048 0.00000 -0.00186
Se23 -0.00026 0.00000 -0.00053
Se24 0.00222 0.00000 0.00051
Se25 -0.00073 0.00000 -0.00167
Se26 0.00122 0.00000 -0.00117
Se27 0.00047 0.00000 -0.00052
Zr1 -0.00138 0.00000 0.00198
Zr2 -0.00069 0.00000 0.00300
Zr3 -0.01161 0.00000 0.00099
Zr4 0.02906 0.00000 -0.17615
Zr5 0.00050 0.00000 0.00255
Zr6 -0.00088 0.00000 0.00270

Zr5 moved by -0.01489 0.00177 0.00003
O1 -0.02610 0.00015 -0.00680
O2 0.00129 0.00000 -0.00082
O3 0.00323 -0.00001 0.00476
Si1 0.02174 0.00022 -0.01304
Si2 -0.00071 0.00000 0.00132
Si3 -0.00123 0.00000 -0.00153
Si4 -0.00007 0.00000 0.00140
Si5 -0.00181 0.00000 -0.00229
Si6 0.00132 0.00000 -0.00135
Si7 -0.00015 0.00001 -0.00493
Si8 0.00796 -0.00021 0.02864
Si9 0.00133 0.00007 0.00079
Se1 -0.05592 0.00036 -0.03391
Se2 -0.00218 0.00000 0.00037
Se3 -0.00238 0.00000 -0.00181
Se4 0.00173 0.00000 -0.00135
Se5 -0.00012 -0.00001 0.00006
Se6 0.00231 0.00000 -0.00053
Se7 -0.00027 0.00000 0.00078
Se8 0.00254 0.00000 -0.00005
Se9 -0.00128 0.00015 0.00830
Se10 0.00048 0.00000 -0.00059
Se11 -0.00098 0.00000 0.00078
Se12 -0.00012 -0.00001 -0.00125
Se13 -0.00118 0.00003 -0.00070
Se14 -0.00062 0.00000 -0.00017
Se15 0.00142 0.00000 0.00002
Se16 -0.00375 0.00000 -0.00189
Se17 -0.00027 -0.00002 0.00181
Se18 0.00257 0.00000 0.00295
Se19 0.00107 -0.00003 0.00222
Se20 0.00028 -0.00011 -0.00676
Se21 -0.06913 0.00561 0.00836
Se22 0.00057 0.00003 -0.00031
Se23 -0.00409 0.00020 -0.00320
Se24 0.00245 -0.00001 -0.00279
Se25 -0.02346 0.00308 -0.00924
Se26 -0.04545 0.00168 0.00526
Se27 -0.00223 -0.00006 0.00277
Zr1 -0.00133 0.00000 0.00010
Zr2 -0.00273 0.00000 -0.00115
Zr3 0.00049 0.00003 -0.00198
Zr4 0.00118 0.00000 0.00089
Zr5 0.17911 -0.01035 0.01608
Zr6 0.01452 -0.00083 0.01082

Zr5 moved by 0.01489 -0.00177 -0.00003
O1 0.02286 -0.00015 0.00670
O2 -0.00031 0.00000 -0.00050
O3 -0.00253 0.00000 -0.00398
Si1 -0.01912 -0.00023 0.01429
Si2 0.00002 0.00000 0.00128
Si3 0.00352 0.00000 0.00198
Si4 0.00066 0.00000 0.00015
Si5 0.00162 0.00000 0.00207
Si6 -0.00031 0.00000 -0.00127
Si7 -0.00130 -0.00001 0.00675
Si8 -0.00508 0.00022 -0.02909
Si9 -0.00289 -0.00007 -0.00245
Se1 0.05706 -0.00027 0.03312
Se2 -0.00238 0.00000 0.00051
Se3 -0.00297 0.00000 -0.00141
Se4 0.00240 0.00000 -0.00090
Se5 -0.00280 0.00001 -0.00104
Se6 0.00011 0.00000 -0.00228
Se7 -0.00137 0.00000 0.00119
Se8 -0.00052 0.00001 -0.00062
Se9 0.00208 -0.00014 -0.00376
Se10 0.00040 0.00000 -0.00045
Se11 -0.00176 0.00000 -0.00018
Se12 -0.00074 0.00001 -0.00156
Se13 0.00101 -0.00003 -0.00061
Se14 0.00030 0.00000 -0.00011
Se15 0.00204 0.00000 -0.00043
Se16 -0.00353 0.00000 -0.00223
Se17 0.00086 0.00002 0.00118
Se18 0.00245 0.00000 0.00319
Se19 0.00257 0.00003 -0.00086
Se20 -0.00277 0.00011 0.00808
Se21 0.06938 -0.00604 -0.01108
Se22 -0.00131 -0.00003 -0.00208
Se23 0.00370 -0.00019 0.00200
Se24 0.00255 0.00001 0.00345
Se25 0.02153 -0.00343 0.00864
Se26 0.04505 -0.00161 -0.00390
Se27 0.00127 0.00007 -0.00071
Zr1 0.00134 0.00000 -0.00146
Zr2 0.00162 0.00000 0.00152
Zr3 0.00000 -0.00003 0.00075
Zr4 0.00051 0.00000 0.00088
Zr5 -0.17908 0.01100 -0.01517
Zr6 -0.01615 0.00077 -0.00960

Zr5 moved by 0.00040 0.00000 -0.01499
O1 -0.00834 0.00000 0.00283
O2 0.00114 0.00000 0.00070
O3 -0.00038 -0.00001 -0.00103
Si1 0.00056 0.00000 -0.02029
Si2 0.00017 0.00000 -0.00162
Si3 0.00267 0.00000 0.00620
Si4 -0.00028 0.00000 -0.00125
Si5 0.00114 0.00000 0.00038
Si6 0.00262 0.00000 -0.00413
Si7 -0.00242 0.00000 0.00222
Si8 0.01668 0.00000 -0.00687
Si9 0.00171 0.00000 -0.00388
Se1 -0.02696 0.00000 -0.02617
Se2 -0.00257 0.00000 0.00119
Se3 -0.00318 0.00000 -0.00038
Se4 0.00104 0.00000 -0.00047
Se5 -0.00297 0.00000 -0.00280
Se6 0.00129 0.00000 -0.00353
Se7 -0.00032 0.00000 0.00120
Se8 0.00056 0.00000 -0.00124
Se9 0.00106 0.00000 0.00600
Se10 0.00122 0.00000 0.00049
Se11 -0.00167 0.00000 -0.00012
Se12 -0.00103 0.00000 -0.00095
Se13 -0.00109 0.00000 0.00117
Se14 -0.00097 0.00000 0.00127
Se15 0.00066 0.00000 0.00142
Se16 -0.00396 0.00000 -0.00032
Se17 -0.00017 0.00000 0.00306
Se18 0.00250 0.00000 0.00359
Se19 0.00164 0.00000 0.00061
Se20 -0.00231 0.00000 -0.00005
Se21 0.01030 0.00000 -0.01473
Se22 -0.00113 0.00000 -0.00353
Se23 -0.00138 0.00000 0.00040
Se24 0.00109 0.00000 0.00169
Se25 -0.02198 0.00000 -0.10745
Se26 0.01293 0.00000 -0.00874
Se27 0.00106 0.00000 0.00144
Zr1 -0.00115 0.00000 -0.00220
Zr2 0.00019 0.00000 0.00304
Zr3 0.00082 0.00000 -0.00304
Zr4 0.00235 0.00000 -0.00215
Zr5 0.01179 0.00000 0.18647
Zr6 0.00708 0.00000 -0.00840

Zr5 moved by -0.00040 0.00000 0.01499
O1 0.00518 0.00000 -0.00305
O2 -0.00016 0.00000 -0.00205
O3 0.00108 -0.00001 0.00186
Si1 0.00190 0.00000 0.02159
Si2 -0.00088 0.00000 0.00425
Si3 -0.00037 0.00000 -0.00581
Si4 0.00087 0.00000 0.00283
Si5 -0.00134 0.00000 -0.00062
Si6 -0.00163 0.00000 0.00153
Si7 0.00102 0.00000 -0.00049
Si8 -0.01385 0.00000 0.00642
Si9 -0.00327 0.00000 0.00220
Se1 0.02715 0.00000 0.02598
Se2 -0.00199 0.00000 -0.00032
Se3 -0.00217 0.00000 -0.00285
Se4 0.00310 0.00000 -0.00179
Se5 0.00005 0.00000 0.00182
Se6 0.00112 0.00000 0.00075
Se7 -0.00131 0.00000 0.00075
Se8 0.00147 0.00000 0.00057
Se9 -0.00026 0.00000 -0.00154
Se10 -0.00035 0.00000 -0.00155
Se11 -0.00107 0.00000 0.00073
Se12 0.00017 0.00000 -0.00186
Se13 0.00093 0.00000 -0.00250
Se14 0.00066 0.00000 -0.00156
Se15 0.00281 0.00000 -0.00185
Se16 -0.00332 0.00000 -0.00381
Se17 0.00077 0.00000 -0.00009
Se18 0.00252 0.00000 0.00254
Se19 0.00198 0.00000 0.00073
Se20 -0.00015 0.00000 0.00137
Se21 -0.01301 0.00000 0.01374
Se22 0.00041 0.00000 0.00118
Se23 0.00108 0.00000 -0.00152
Se24 0.00381 0.00000 -0.00108
Se25 0.02116 0.00000 0.11032
Se26 -0.01090 0.00000 0.00905
Se27 -0.00204 0.00000 0.00065
Zr1 0.00117 0.00000 0.00087
Zr2 -0.00128 0.00000 -0.00267
Zr3 -0.00034 0.00000 0.00185
Zr4 -0.00067 0.00000 0.00394
Zr5 -0.01078 0.00000 -0.19030
Zr6 -0.00927 0.00000 0.00980

Zr6 moved by -0.01489 0.00177 0.00003
O1 -0.00364 0.00000 -0.00113
O2 0.00053 0.00000 -0.00079
O3 0.00320 0.00000 0.00213
Si1 0.00125 0.00009 0.00235
Si2 -0.00044 0.00000 0.00153
Si3 0.00116 0.00002 -0.00599
Si4 0.00029 0.00000 0.00086
Si5 -0.00277 0.00000 -0.00041
Si6 0.00022 0.00000 -0.00076
Si7 -0.00280 -0.00001 -0.00046
Si8 0.00277 -0.00002 0.00237
Si9 0.03841 0.00016 0.00952
Se1 -0.00172 0.00016 -0.00209
Se2 -0.00233 0.00000 0.00045
Se3 -0.00262 0.00000 -0.00159
Se4 0.00220 0.00000 -0.00124
Se5 -0.00149 -0.00002 0.00021
Se6 0.00164 -0.00002 0.00094
Se7 -0.00081 0.00000 0.00147
Se8 0.00112 0.00000 0.00021
Se9 0.00049 0.00002 0.00196
Se10 0.00041 0.00000 -0.00046
Se11 -0.00116 0.00000 0.00065
Se12 0.00127 -0.00001 -0.00148
Se13 -0.01024 0.00045 -0.00126
Se14 -0.00025 0.00000 -0.00039
Se15 0.00184 0.00000 -0.00055
Se16 -0.00345 0.00001 -0.00203
Se17 0.00042 0.00000 0.00147
Se18 0.00252 0.00000 0.00307
Se19 0.00156 -0.00004 0.00139
Se20 -0.00077 -0.00001 -0.00078
Se21 -0.00158 0.00003 -0.00194
Se22 0.00038 -0.00008 0.00249
Se23 -0.06504 -0.00002 -0.03156
Se24 -0.07149 0.00501 0.01791
Se25 -0.05341 0.00174 0.00458
Se26 -0.02223 0.00372 -0.01037
Se27 -0.00026 0.00002 0.00148
Zr1 0.00006 0.00000 -0.00078
Zr2 -0.00076 0.00000 -0.00159
Zr3 -0.00048 0.00002 -0.00149
Zr4 0.00091 -0.00001 0.00078
Zr5 0.01561 -0.00077 0.00800
Zr6 0.17147 -0.01045 0.00331

Zr6 moved by 0.01489 -0.00177 -0.00003
O1 0.00057 0.00000 0.00098
O2 0.00045 0.00000 -0.00053
O3 -0.00259 -0.00001 -0.00141
Si1 0.00143 -0.00009 -0.00108
Si2 -0.00025 0.00000 0.00105
Si3 0.00119 -0.00002 0.00637
Si4 0.00030 0.00000 0.00068
Si5 0.00268 0.00000 0.00022
Si6 0.00080 0.00000 -0.00188
Si7 0.00143 0.00001 0.00229
Si8 -0.00012 0.00002 -0.00314
Si9 -0.04008 -0.00017 -0.01155
Se1 0.00301 -0.00018 0.00273
Se2 -0.00224 0.00000 0.00043
Se3 -0.00275 0.00000 -0.00162
Se4 0.00193 0.00000 -0.00102
Se5 -0.00149 0.00002 -0.00122
Se6 0.00076 0.00002 -0.00373
Se7 -0.00083 0.00000 0.00049
Se8 0.00089 0.00000 -0.00090
Se9 0.00030 -0.00002 0.00261
Se10 0.00047 0.00000 -0.00058
Se11 -0.00160 0.00000 -0.00008
Se12 -0.00220 0.00001 -0.00133
Se13 0.01011 -0.00043 -0.00001
Se14 -0.00006 0.00000 0.00012
Se15 0.00161 0.00000 0.00014
Se16 -0.00384 -0.00001 -0.00208
Se17 0.00018 0.00000 0.00152
Se18 0.00250 0.00000 0.00307
Se19 0.00208 0.00004 -0.00010
Se20 -0.00170 0.00001 0.00220
Se21 -0.00132 -0.00003 0.00078
Se22 -0.00106 0.00008 -0.00480
Se23 0.06514 -0.00006 0.03165
Se24 0.07402 -0.00471 -0.01553
Se25 0.05414 -0.00180 -0.00609
Se26 0.02420 -0.00337 0.01083
Se27 -0.00068 -0.00002 0.00061
Zr1 -0.00005 0.00000 -0.00057
Zr2 -0.00030 0.00000 0.00200
Zr3 0.00097 -0.00002 0.00030
Zr4 0.00078 0.00001 0.00099
Zr5 -0.01505 0.00083 -0.00910
Zr6 -0.17375 0.00990 -0.00371

Zr6 moved by 0.00040 0.00000 -0.01499
O1 -0.00332 0.00000 0.00231
O2 -0.00001 0.00000 0.00121
O3 -0.00264 -0.00001 -0.00515
Si1 0.00243 0.00000 -0.00554
Si2 0.00097 0.00000 -0.00251
Si3 -0.00099 0.00000 0.00222
Si4 0.00029 0.00000 -0.00230
Si5 0.00369 0.00000 0.00293
Si6 0.00207 0.00000 -0.00405
Si7 -0.00020 0.00000 0.00876
Si8 0.00322 0.00000 -0.00414
Si9 0.00764 0.00000 -0.02524
Se1 0.00128 0.00000 0.00239
Se2 -0.00290 0.00000 0.00155
Se3 -0.00360 0.00000 0.00047
Se4 0.00138 0.00000 -0.00043
Se5 -0.00132 0.00000 -0.00081
Se6 0.00158 0.00000 -0.00261
Se7 -0.00094 0.00000 0.00250
Se8 0.00076 0.00000 0.00098
Se9 0.00074 0.00000 0.00505
Se10 0.00124 0.00000 0.00117
Se11 -0.00204 0.00000 -0.00092
Se12 -0.00226 0.00000 -0.00163
Se13 -0.00097 0.00000 -0.00236
Se14 -0.00041 0.00000 0.00116
Se15 0.00087 0.00000 0.00108
Se16 -0.00356 0.00000 -0.00106
Se17 0.00131 0.00000 0.00231
Se18 0.00247 0.00000 0.00390
Se19 0.00233 0.00000 -0.00296
Se20 -0.00186 0.00000 0.00183
Se21 -0.00444 0.00000 0.00085
Se22 0.00184 0.00000 -0.00108
Se23 -0.02701 0.00000 -0.02689
Se24 0.02752 0.00000 -0.02642
Se25 0.01142 0.00000 -0.00968
Se26 -0.02515 0.00000 -0.11269
Se27 -0.00012 0.00000 -0.00135
Zr1 0.00007 0.00000 -0.00399
Zr2 -0.00074 0.00000 -0.00085
Zr3 -0.00119 0.00000 0.00046
Zr4 0.00139 0.00000 -0.00126
Zr5 0.01046 0.00000 -0.00969
Zr6 -0.00129 0.00000 0.21250

Zr6 moved by -0.00040 0.00000 0.01499
O1 0.00021 0.00000 -0.00244
O2 0.00100 0.00000 -0.00253
O3 0.00329 -0.00001 0.00589
Si1 0.00023 0.00000 0.00677
Si2 -0.00168 0.00000 0.00508
Si3 0.00329 0.00000 -0.00171
Si4 0.00029 0.00000 0.00383
Si5 -0.00384 0.00000 -0.00314
Si6 -0.00104 0.00000 0.00139
Si7 -0.00122 0.00000 -0.00692
Si8 -0.00057 0.00000 0.00339
Si9 -0.00931 0.00000 0.02364
Se1 -0.00005 0.00000 -0.00179
Se2 -0.00166 0.00000 -0.00068
Se3 -0.00176 0.00000 -0.00368
Se4 0.00274 0.00000 -0.00182
Se5 -0.00161 0.00000 -0.00020
Se6 0.00084 0.00000 -0.00022
Se7 -0.00070 0.00000 -0.00053
Se8 0.00126 0.00000 -0.00166
Se9 0.00006 0.00000 -0.00046
Se10 -0.00035 0.00000 -0.00221
Se11 -0.00070 0.00000 0.00151
Se12 0.00137 0.00000 -0.00118
Se13 0.00082 0.00000 0.00112
Se14 0.00008 0.00000 -0.00142
Se15 0.00257 0.00000 -0.00148
Se16 -0.00372 0.00000 -0.00304
Se17 -0.00071 0.00000 0.00070
Se18 0.00255 0.00000 0.00224
Se19 0.00127 0.00000 0.00427
Se20 -0.00062 0.00000 -0.00040
Se21 0.00158 0.00000 -0.00193
Se22 -0.00255 0.00000 -0.00131
Se23 0.02780 0.00000 0.02660
Se24 -0.02345 0.00000 0.02724
Se25 -0.01334 0.00000 0.00926
Se26 0.02599 0.00000 0.10987
Se27 -0.00082 0.00000 0.00344
Zr1 -0.00006 0.00000 0.00262
Zr2 -0.00034 0.00000 0.00125
Zr3 0.00165 0.00000 -0.00168
Zr4 0.00033 0.00000 0.00299
Zr5 -0.00923 0.00000 0.00842
Zr6 0.00010 0.00000 -0.20910
```

### The stretched cell

Its vectors, as rows in Å, are:

```
  0.0000   -3.5671    0.0000
-15.1202    1.7836   -0.0131
  0.5257    0.0000  -21.9006
```

It returned this stress in GPa, positive in tension:

```
 0.1762   0.0000  -0.0003
 0.0000   0.1789   0.0000
-0.0003   0.0000   0.1763
```

So its pressure is -0.1769 GPa from the relaxed cell's -0.0002, at a volume +1.20% from it. The largest force left on an atom is 3.9 meV/Å. Its displaced cells returned these forces in eV/Å, with the shifts in Å:

```
at rest
O1 -0.00128 0.00000 -0.00015
O2 0.00049 0.00000 -0.00089
O3 0.00031 0.00000 0.00055
Si1 0.00122 0.00000 0.00054
Si2 -0.00036 0.00000 0.00116
Si3 0.00121 0.00000 0.00024
Si4 0.00026 0.00000 0.00074
Si5 -0.00006 0.00000 -0.00015
Si6 0.00028 0.00000 -0.00111
Si7 -0.00058 0.00000 0.00077
Si8 0.00126 0.00000 -0.00056
Si9 -0.00061 0.00000 -0.00077
Se1 0.00057 0.00000 0.00034
Se2 -0.00205 0.00000 0.00042
Se3 -0.00247 0.00000 -0.00130
Se4 0.00191 0.00000 -0.00098
Se5 -0.00141 0.00000 -0.00035
Se6 0.00107 0.00000 -0.00135
Se7 -0.00089 0.00000 0.00085
Se8 0.00104 0.00000 -0.00028
Se9 0.00041 0.00000 0.00209
Se10 0.00034 0.00000 -0.00034
Se11 -0.00138 0.00000 0.00028
Se12 -0.00048 0.00000 -0.00128
Se13 -0.00005 0.00000 -0.00060
Se14 0.00006 0.00000 -0.00017
Se15 0.00151 0.00000 -0.00043
Se16 -0.00334 0.00000 -0.00193
Se17 0.00021 0.00000 0.00135
Se18 0.00237 0.00000 0.00282
Se19 0.00180 0.00000 0.00056
Se20 -0.00122 0.00000 0.00071
Se21 -0.00145 0.00000 -0.00033
Se22 -0.00039 0.00000 -0.00124
Se23 -0.00025 0.00000 -0.00043
Se24 0.00233 0.00000 0.00031
Se25 -0.00101 0.00000 -0.00036
Se26 0.00102 0.00000 0.00032
Se27 -0.00044 0.00000 0.00104
Zr1 0.00006 0.00000 -0.00061
Zr2 -0.00058 0.00000 0.00020
Zr3 0.00019 0.00000 -0.00073
Zr4 0.00088 0.00000 0.00103
Zr5 0.00057 0.00000 -0.00054
Zr6 -0.00107 0.00000 0.00059

O1 moved by -0.01490 0.00176 -0.00001
O1 0.76338 -0.00414 0.14532
O2 -0.00225 0.00000 -0.00117
O3 -0.00087 0.00000 -0.00176
Si1 -0.38929 0.00125 -0.00504
Si2 0.00001 0.00001 0.00295
Si3 0.00398 0.00000 0.00106
Si4 0.00167 0.00000 -0.00053
Si5 0.00032 0.00000 0.00134
Si6 -0.00258 0.00000 0.00035
Si7 -0.00111 0.00001 0.00372
Si8 -0.29709 0.00199 -0.11998
Si9 -0.00064 0.00000 -0.00060
Se1 -0.00787 -0.00054 0.02260
Se2 -0.00212 0.00000 0.00027
Se3 -0.00312 0.00001 -0.00122
Se4 0.00298 0.00000 -0.00050
Se5 -0.00261 0.00000 -0.00023
Se6 -0.00062 0.00000 -0.00188
Se7 -0.00398 0.00002 0.00214
Se8 -0.00438 0.00003 0.00135
Se9 -0.02791 0.00106 0.00166
Se10 -0.00010 0.00000 -0.00023
Se11 -0.00139 0.00000 -0.00002
Se12 -0.00025 0.00000 -0.00156
Se13 0.00003 0.00000 -0.00081
Se14 0.00125 0.00000 -0.00061
Se15 0.00270 0.00000 -0.00142
Se16 -0.00306 0.00000 -0.00252
Se17 0.00080 0.00000 0.00060
Se18 0.00221 0.00000 0.00311
Se19 0.00220 0.00000 -0.00072
Se20 -0.02758 0.00085 -0.01901
Se21 0.00602 -0.00063 -0.01883
Se22 -0.00140 0.00000 -0.00161
Se23 0.00011 0.00000 0.00038
Se24 0.00205 0.00000 0.00077
Se25 0.00426 0.00002 -0.00199
Se26 0.00301 -0.00007 0.00427
Se27 0.00032 -0.00002 0.00019
Zr1 0.00564 0.00001 -0.00332
Zr2 0.00542 0.00000 0.00069
Zr3 -0.00024 0.00000 0.00057
Zr4 -0.00033 0.00000 0.00177
Zr5 -0.02436 0.00015 -0.00823
Zr6 -0.00323 0.00000 -0.00131

O1 moved by 0.01490 -0.00176 0.00001
O1 -0.75311 0.00421 -0.16281
O2 0.00321 0.00000 -0.00063
O3 0.00147 0.00001 0.00282
Si1 0.35364 -0.00198 0.00706
Si2 -0.00074 -0.00001 -0.00061
Si3 -0.00157 0.00000 -0.00059
Si4 -0.00114 0.00000 0.00203
Si5 -0.00043 0.00000 -0.00163
Si6 0.00314 0.00000 -0.00258
Si7 -0.00006 -0.00001 -0.00214
Si8 0.32521 -0.00133 0.13494
Si9 -0.00058 0.00000 -0.00093
Se1 0.00897 0.00051 -0.02157
Se2 -0.00198 0.00000 0.00055
Se3 -0.00181 -0.00001 -0.00137
Se4 0.00084 0.00000 -0.00142
Se5 -0.00020 0.00000 -0.00048
Se6 0.00276 0.00000 -0.00083
Se7 0.00222 -0.00002 -0.00042
Se8 0.00641 -0.00003 -0.00190
Se9 0.02808 -0.00100 0.00225
Se10 0.00076 0.00000 -0.00046
Se11 -0.00138 0.00000 0.00058
Se12 -0.00070 0.00000 -0.00101
Se13 -0.00013 0.00000 -0.00039
Se14 -0.00112 0.00000 0.00028
Se15 0.00033 0.00000 0.00055
Se16 -0.00362 0.00000 -0.00134
Se17 -0.00038 0.00000 0.00208
Se18 0.00251 0.00000 0.00252
Se19 0.00141 0.00000 0.00183
Se20 0.02590 -0.00091 0.02062
Se21 -0.00916 0.00066 0.01799
Se22 0.00062 0.00000 -0.00086
Se23 -0.00060 0.00000 -0.00124
Se24 0.00260 0.00000 -0.00016
Se25 -0.00623 -0.00003 0.00128
Se26 -0.00097 0.00007 -0.00365
Se27 -0.00118 0.00002 0.00187
Zr1 -0.00549 -0.00001 0.00208
Zr2 -0.00662 0.00000 -0.00032
Zr3 0.00062 0.00000 -0.00202
Zr4 0.00208 0.00000 0.00030
Zr5 0.02534 -0.00015 0.00722
Zr6 0.00109 0.00000 0.00251

O1 moved by 0.00036 0.00000 -0.01500
O1 0.13084 0.00000 0.15160
O2 -0.00044 0.00000 -0.00135
O3 -0.00081 0.00000 -0.00148
Si1 0.02945 0.00000 -0.04007
Si2 -0.00033 0.00000 0.00236
Si3 0.00101 0.00000 -0.00085
Si4 0.00080 0.00000 0.00098
Si5 -0.00012 0.00000 0.00123
Si6 -0.00146 0.00000 0.00138
Si7 -0.00093 0.00000 0.00312
Si8 -0.14044 0.00000 -0.11027
Si9 -0.00086 0.00000 0.00051
Se1 0.01390 0.00000 0.00134
Se2 -0.00204 0.00000 0.00023
Se3 -0.00242 0.00000 -0.00148
Se4 0.00277 0.00000 -0.00163
Se5 -0.00141 0.00000 0.00027
Se6 0.00141 0.00000 -0.00053
Se7 -0.00203 0.00000 0.00152
Se8 0.00048 0.00000 0.00075
Se9 -0.01797 0.00000 0.00806
Se10 0.00002 0.00000 -0.00041
Se11 -0.00132 0.00000 0.00012
Se12 -0.00001 0.00000 -0.00173
Se13 0.00010 0.00000 -0.00123
Se14 0.00068 0.00000 -0.00123
Se15 0.00230 0.00000 -0.00160
Se16 -0.00288 0.00000 -0.00316
Se17 0.00074 0.00000 0.00002
Se18 0.00235 0.00000 0.00279
Se19 0.00215 0.00000 -0.00071
Se20 0.00124 0.00000 0.00853
Se21 -0.01216 0.00000 -0.01802
Se22 -0.00026 0.00000 -0.00055
Se23 -0.00002 0.00000 -0.00108
Se24 0.00245 0.00000 -0.00066
Se25 0.00068 0.00000 -0.00184
Se26 0.00165 0.00000 -0.00084
Se27 0.00040 0.00000 0.00009
Zr1 0.00176 0.00000 -0.00115
Zr2 -0.00061 0.00000 -0.00267
Zr3 -0.00036 0.00000 0.00140
Zr4 -0.00040 0.00000 0.00323
Zr5 -0.00580 0.00000 0.00214
Zr6 -0.00208 0.00000 0.00286

O1 moved by -0.00036 0.00000 0.01500
O1 -0.14211 0.00000 -0.15203
O2 0.00143 0.00000 -0.00043
O3 0.00144 0.00000 0.00259
Si1 -0.02434 0.00000 0.04059
Si2 -0.00039 0.00000 -0.00007
Si3 0.00141 0.00000 0.00134
Si4 -0.00029 0.00000 0.00049
Si5 -0.00001 0.00000 -0.00155
Si6 0.00203 0.00000 -0.00359
Si7 -0.00023 0.00000 -0.00160
Si8 0.14889 0.00000 0.10919
Si9 -0.00036 0.00000 -0.00205
Se1 -0.01299 0.00000 -0.00062
Se2 -0.00207 0.00000 0.00061
Se3 -0.00252 0.00000 -0.00111
Se4 0.00106 0.00000 -0.00032
Se5 -0.00141 0.00000 -0.00098
Se6 0.00072 0.00000 -0.00218
Se7 0.00027 0.00000 0.00019
Se8 0.00160 0.00000 -0.00132
Se9 0.01881 0.00000 -0.00385
Se10 0.00066 0.00000 -0.00027
Se11 -0.00144 0.00000 0.00044
Se12 -0.00095 0.00000 -0.00083
Se13 -0.00020 0.00000 0.00004
Se14 -0.00056 0.00000 0.00089
Se15 0.00073 0.00000 0.00074
Se16 -0.00379 0.00000 -0.00070
Se17 -0.00033 0.00000 0.00267
Se18 0.00238 0.00000 0.00285
Se19 0.00145 0.00000 0.00184
Se20 -0.00375 0.00000 -0.00721
Se21 0.00953 0.00000 0.01805
Se22 -0.00052 0.00000 -0.00194
Se23 -0.00047 0.00000 0.00022
Se24 0.00221 0.00000 0.00128
Se25 -0.00269 0.00000 0.00112
Se26 0.00038 0.00000 0.00146
Se27 -0.00129 0.00000 0.00199
Zr1 -0.00166 0.00000 -0.00008
Zr2 -0.00054 0.00000 0.00308
Zr3 0.00074 0.00000 -0.00288
Zr4 0.00215 0.00000 -0.00117
Zr5 0.00707 0.00000 -0.00321
Zr6 -0.00004 0.00000 -0.00168

O2 moved by -0.01490 0.00176 -0.00001
O1 -0.00401 -0.00001 -0.00115
O2 0.80518 -0.00413 -0.05426
O3 0.00062 0.00000 -0.00042
Si1 0.00260 0.00000 0.00244
Si2 -0.36036 0.00194 -0.04148
Si3 0.00093 0.00000 0.00014
Si4 -0.36205 0.00120 0.09436
Si5 -0.00189 0.00000 0.00133
Si6 0.00974 0.00000 -0.00426
Si7 -0.00108 0.00000 0.00181
Si8 0.00306 0.00000 -0.00024
Si9 -0.00042 0.00000 -0.00304
Se1 0.00013 0.00000 -0.00075
Se2 -0.03154 0.00095 -0.00645
Se3 -0.00602 -0.00066 -0.02487
Se4 -0.00194 0.00003 0.00050
Se5 -0.00062 0.00000 0.00036
Se6 0.00108 0.00000 -0.00084
Se7 0.00422 0.00001 -0.00284
Se8 0.00429 -0.00007 0.00267
Se9 0.00073 -0.00001 0.00153
Se10 0.00180 -0.00051 0.02026
Se11 -0.00081 0.00000 -0.00013
Se12 0.00019 0.00000 -0.00128
Se13 0.00016 0.00000 -0.00026
Se14 -0.00386 0.00000 0.00117
Se15 -0.00309 -0.00001 0.00027
Se16 -0.00782 0.00006 -0.00427
Se17 -0.00091 0.00001 0.00062
Se18 -0.02904 0.00102 0.01685
Se19 0.00186 0.00000 -0.00034
Se20 -0.00159 0.00000 0.00067
Se21 -0.00189 0.00000 -0.00016
Se22 -0.00034 0.00000 -0.00136
Se23 -0.00038 0.00000 0.00050
Se24 0.00230 0.00000 0.00109
Se25 -0.00116 0.00000 -0.00030
Se26 0.00093 0.00000 0.00029
Se27 -0.00024 0.00000 0.00068
Zr1 -0.02652 0.00017 0.00058
Zr2 -0.00371 0.00000 -0.00063
Zr3 0.00026 0.00001 0.00202
Zr4 0.01087 -0.00001 -0.00095
Zr5 0.00135 0.00000 0.00006
Zr6 -0.00102 0.00000 0.00010

O2 moved by 0.01490 -0.00176 0.00001
O1 0.00145 0.00000 0.00085
O2 -0.80934 0.00408 0.03200
O3 0.00000 0.00000 0.00150
Si1 -0.00016 -0.00001 -0.00135
Si2 0.39707 -0.00118 0.05157
Si3 0.00149 0.00000 0.00036
Si4 0.33025 -0.00191 -0.08044
Si5 0.00175 0.00000 -0.00163
Si6 -0.00919 0.00000 0.00203
Si7 -0.00010 0.00000 -0.00026
Si8 -0.00054 0.00000 -0.00086
Si9 -0.00080 0.00000 0.00152
Se1 0.00101 0.00000 0.00143
Se2 0.02817 -0.00102 0.00719
Se3 0.00091 0.00070 0.02247
Se4 0.00575 -0.00003 -0.00246
Se5 -0.00221 0.00000 -0.00108
Se6 0.00106 0.00000 -0.00187
Se7 -0.00597 -0.00002 0.00456
Se8 -0.00224 0.00007 -0.00327
Se9 0.00010 0.00001 0.00264
Se10 -0.00093 0.00048 -0.02087
Se11 -0.00194 0.00000 0.00069
Se12 -0.00113 0.00000 -0.00129
Se13 -0.00026 0.00000 -0.00092
Se14 0.00401 0.00000 -0.00150
Se15 0.00608 0.00001 -0.00112
Se16 0.00118 -0.00006 0.00043
Se17 0.00134 -0.00001 0.00206
Se18 0.03294 -0.00095 -0.01128
Se19 0.00175 0.00000 0.00145
Se20 -0.00085 0.00000 0.00075
Se21 -0.00101 0.00000 -0.00051
Se22 -0.00045 0.00000 -0.00113
Se23 -0.00011 0.00000 -0.00137
Se24 0.00236 0.00000 -0.00048
Se25 -0.00087 0.00000 -0.00042
Se26 0.00112 0.00000 0.00034
Se27 -0.00063 0.00000 0.00140
Zr1 0.02667 -0.00017 -0.00171
Zr2 0.00257 0.00000 0.00106
Zr3 0.00010 -0.00001 -0.00347
Zr4 -0.00908 0.00001 0.00306
Zr5 -0.00021 0.00000 -0.00113
Zr6 -0.00111 0.00000 0.00109

O2 moved by 0.00036 0.00000 -0.01500
O1 -0.00148 0.00000 -0.00059
O2 -0.06044 0.00000 0.12100
O3 -0.00042 0.00000 -0.00113
Si1 0.00121 0.00000 0.00146
Si2 -0.06358 0.00000 -0.04963
Si3 0.00143 0.00000 0.00190
Si4 0.11843 0.00000 -0.07429
Si5 0.00023 0.00000 0.00129
Si6 -0.00081 0.00000 -0.00117
Si7 -0.00065 0.00000 0.00245
Si8 0.00081 0.00000 0.00034
Si9 -0.00071 0.00000 0.00109
Se1 0.00049 0.00000 -0.00039
Se2 0.01167 0.00000 0.00999
Se3 -0.01821 0.00000 -0.00943
Se4 0.00297 0.00000 -0.00093
Se5 -0.00166 0.00000 -0.00138
Se6 0.00097 0.00000 -0.00267
Se7 -0.00116 0.00000 0.00019
Se8 0.00011 0.00000 -0.00257
Se9 0.00075 0.00000 0.00173
Se10 0.01359 0.00000 -0.00897
Se11 -0.00150 0.00000 0.00005
Se12 -0.00040 0.00000 -0.00145
Se13 -0.00010 0.00000 -0.00135
Se14 -0.00005 0.00000 -0.00018
Se15 0.00200 0.00000 -0.00034
Se16 -0.00277 0.00000 -0.00247
Se17 0.00029 0.00000 0.00078
Se18 -0.00557 0.00000 0.01105
Se19 0.00192 0.00000 -0.00043
Se20 -0.00115 0.00000 0.00044
Se21 -0.00110 0.00000 -0.00092
Se22 -0.00056 0.00000 -0.00189
Se23 -0.00014 0.00000 -0.00134
Se24 0.00238 0.00000 -0.00066
Se25 -0.00081 0.00000 -0.00118
Se26 0.00117 0.00000 -0.00054
Se27 -0.00037 0.00000 0.00045
Zr1 0.00257 0.00000 0.00304
Zr2 0.00010 0.00000 0.00315
Zr3 0.00041 0.00000 0.00043
Zr4 0.00096 0.00000 0.00189
Zr5 0.00039 0.00000 0.00077
Zr6 -0.00119 0.00000 0.00240

O2 moved by -0.00036 0.00000 0.01500
O1 -0.00107 0.00000 0.00030
O2 0.06544 0.00000 -0.12038
O3 0.00102 0.00000 0.00222
Si1 0.00123 0.00000 -0.00039
Si2 0.06118 0.00000 0.05039
Si3 0.00098 0.00000 -0.00142
Si4 -0.12024 0.00000 0.07429
Si5 -0.00034 0.00000 -0.00160
Si6 0.00138 0.00000 -0.00105
Si7 -0.00051 0.00000 -0.00091
Si8 0.00171 0.00000 -0.00146
Si9 -0.00051 0.00000 -0.00263
Se1 0.00065 0.00000 0.00108
Se2 -0.01584 0.00000 -0.00915
Se3 0.01359 0.00000 0.00713
Se4 0.00085 0.00000 -0.00102
Se5 -0.00115 0.00000 0.00067
Se6 0.00116 0.00000 -0.00003
Se7 -0.00059 0.00000 0.00149
Se8 0.00198 0.00000 0.00201
Se9 0.00007 0.00000 0.00244
Se10 -0.01326 0.00000 0.00869
Se11 -0.00127 0.00000 0.00051
Se12 -0.00056 0.00000 -0.00111
Se13 0.00000 0.00000 0.00016
Se14 0.00017 0.00000 -0.00015
Se15 0.00101 0.00000 -0.00052
Se16 -0.00390 0.00000 -0.00137
Se17 0.00012 0.00000 0.00192
Se18 0.01042 0.00000 -0.00548
Se19 0.00168 0.00000 0.00156
Se20 -0.00129 0.00000 0.00098
Se21 -0.00180 0.00000 0.00027
Se22 -0.00022 0.00000 -0.00060
Se23 -0.00035 0.00000 0.00048
Se24 0.00228 0.00000 0.00128
Se25 -0.00122 0.00000 0.00047
Se26 0.00088 0.00000 0.00118
Se27 -0.00051 0.00000 0.00163
Zr1 -0.00251 0.00000 -0.00428
Zr2 -0.00127 0.00000 -0.00276
Zr3 -0.00001 0.00000 -0.00191
Zr4 0.00080 0.00000 0.00016
Zr5 0.00076 0.00000 -0.00185
Zr6 -0.00094 0.00000 -0.00124

O3 moved by -0.01490 0.00176 -0.00001
O1 -0.00246 -0.00001 -0.00130
O2 0.00080 0.00000 -0.00161
O3 0.46345 -0.00415 0.33601
Si1 0.00212 0.00000 0.00115
Si2 -0.00040 0.00000 0.00224
Si3 -0.00150 -0.00001 -0.00399
Si4 -0.00005 0.00000 0.00157
Si5 -0.12171 0.00189 -0.12643
Si6 0.00039 0.00000 -0.00116
Si7 -0.30263 0.00137 -0.16810
Si8 0.00052 0.00001 0.00152
Si9 0.00273 0.00000 -0.00296
Se1 0.00007 0.00000 0.00001
Se2 -0.00190 0.00000 0.00005
Se3 -0.00229 0.00000 -0.00162
Se4 0.00175 0.00000 -0.00075
Se5 -0.00056 0.00001 0.00145
Se6 0.00231 0.00000 -0.00050
Se7 -0.00062 0.00000 0.00089
Se8 0.00111 0.00000 -0.00038
Se9 0.00032 0.00000 0.00188
Se10 0.00025 0.00000 -0.00052
Se11 -0.01130 0.00093 -0.02867
Se12 0.01387 -0.00052 -0.00179
Se13 -0.00131 0.00000 0.00059
Se14 -0.00017 0.00000 -0.00029
Se15 0.00201 0.00000 -0.00038
Se16 -0.00126 -0.00008 -0.00140
Se17 0.00066 0.00001 0.00563
Se18 0.00230 0.00000 0.00262
Se19 -0.02166 -0.00064 0.01052
Se20 -0.00107 0.00000 0.00033
Se21 -0.00178 0.00002 -0.00071
Se22 0.00144 0.00006 -0.00050
Se23 -0.00195 -0.00001 0.00079
Se24 -0.00008 0.00001 0.00131
Se25 -0.00207 0.00000 0.00078
Se26 -0.00016 0.00000 0.00171
Se27 -0.01133 0.00094 -0.00780
Zr1 -0.00016 0.00000 -0.00018
Zr2 -0.00177 0.00000 -0.00007
Zr3 -0.01081 0.00017 -0.01585
Zr4 -0.00032 -0.00001 -0.00058
Zr5 0.00342 0.00000 -0.00119
Zr6 0.00180 0.00001 -0.00231

O3 moved by 0.01490 -0.00176 0.00001
O1 -0.00011 0.00000 0.00100
O2 0.00017 0.00000 -0.00019
O3 -0.44080 0.00446 -0.32590
Si1 0.00032 0.00000 -0.00007
Si2 -0.00031 0.00000 0.00009
Si3 0.00390 0.00001 0.00445
Si4 0.00058 0.00000 -0.00007
Si5 0.12316 -0.00153 0.13357
Si6 0.00016 0.00000 -0.00105
Si7 0.27858 -0.00200 0.15321
Si8 0.00200 -0.00001 -0.00261
Si9 -0.00394 0.00000 0.00142
Se1 0.00107 0.00000 0.00067
Se2 -0.00221 0.00000 0.00078
Se3 -0.00265 0.00000 -0.00098
Se4 0.00208 0.00000 -0.00120
Se5 -0.00225 -0.00001 -0.00216
Se6 -0.00018 0.00000 -0.00220
Se7 -0.00116 0.00000 0.00080
Se8 0.00097 0.00000 -0.00019
Se9 0.00050 0.00000 0.00229
Se10 0.00041 0.00000 -0.00017
Se11 0.00877 -0.00098 0.02956
Se12 -0.01474 0.00052 -0.00107
Se13 0.00120 0.00000 -0.00177
Se14 0.00031 0.00000 -0.00005
Se15 0.00103 0.00000 -0.00049
Se16 -0.00535 0.00008 -0.00246
Se17 -0.00026 -0.00001 -0.00291
Se18 0.00243 0.00000 0.00300
Se19 0.02452 0.00059 -0.00907
Se20 -0.00138 0.00000 0.00109
Se21 -0.00112 -0.00002 0.00005
Se22 -0.00222 -0.00007 -0.00196
Se23 0.00146 0.00001 -0.00165
Se24 0.00469 -0.00001 -0.00066
Se25 0.00005 0.00000 -0.00147
Se26 0.00220 0.00000 -0.00107
Se27 0.01037 -0.00090 0.00960
Zr1 0.00028 0.00000 -0.00103
Zr2 0.00061 0.00000 0.00048
Zr3 0.01095 -0.00016 0.01419
Zr4 0.00203 0.00001 0.00264
Zr5 -0.00225 0.00000 0.00010
Zr6 -0.00392 0.00000 0.00347

O3 moved by 0.00036 0.00000 -0.01500
O1 -0.00355 0.00000 -0.00220
O2 -0.00048 0.00000 -0.00257
O3 0.31775 0.00000 0.43861
Si1 0.00301 0.00000 0.00200
Si2 0.00015 0.00000 0.00383
Si3 -0.00020 0.00000 0.00279
Si4 0.00150 0.00000 0.00432
Si5 -0.14420 0.00000 -0.27551
Si6 -0.00107 0.00000 0.00018
Si7 -0.13355 0.00000 -0.12454
Si8 0.00071 0.00000 0.00247
Si9 0.00095 0.00000 -0.00335
Se1 -0.00033 0.00000 -0.00019
Se2 -0.00194 0.00000 -0.00062
Se3 -0.00207 0.00000 -0.00279
Se4 0.00243 0.00000 -0.00134
Se5 -0.00082 0.00000 -0.00120
Se6 0.00195 0.00000 -0.00209
Se7 -0.00059 0.00000 -0.00117
Se8 0.00133 0.00000 -0.00229
Se9 0.00005 0.00000 0.00161
Se10 -0.00077 0.00000 -0.00245
Se11 -0.00957 0.00000 -0.01045
Se12 0.00702 0.00000 -0.02289
Se13 -0.00073 0.00000 0.00093
Se14 0.00108 0.00000 -0.00147
Se15 0.00296 0.00000 -0.00130
Se16 0.00113 0.00000 -0.00318
Se17 0.00176 0.00000 0.00407
Se18 0.00197 0.00000 0.00180
Se19 0.00328 0.00000 0.01385
Se20 -0.00113 0.00000 0.00021
Se21 -0.00201 0.00000 -0.00077
Se22 0.00016 0.00000 -0.00370
Se23 -0.00093 0.00000 0.00089
Se24 0.00094 0.00000 0.00239
Se25 -0.00259 0.00000 0.00119
Se26 -0.00003 0.00000 0.00228
Se27 -0.02946 0.00000 -0.00859
Zr1 0.00010 0.00000 0.00283
Zr2 -0.00133 0.00000 0.00368
Zr3 -0.01543 0.00000 -0.01089
Zr4 -0.00293 0.00000 0.00215
Zr5 0.00476 0.00000 -0.00181
Zr6 0.00070 0.00000 -0.00470

O3 moved by -0.00036 0.00000 0.01500
O1 0.00100 0.00000 0.00192
O2 0.00147 0.00000 0.00079
O3 -0.32591 0.00000 -0.45924
Si1 -0.00058 0.00000 -0.00093
Si2 -0.00087 0.00000 -0.00153
Si3 0.00262 0.00000 -0.00230
Si4 -0.00099 0.00000 -0.00285
Si5 0.15995 0.00000 0.29761
Si6 0.00163 0.00000 -0.00241
Si7 0.12521 0.00000 0.12466
Si8 0.00182 0.00000 -0.00359
Si9 -0.00220 0.00000 0.00184
Se1 0.00148 0.00000 0.00088
Se2 -0.00217 0.00000 0.00146
Se3 -0.00288 0.00000 0.00020
Se4 0.00140 0.00000 -0.00061
Se5 -0.00200 0.00000 0.00049
Se6 0.00017 0.00000 -0.00060
Se7 -0.00119 0.00000 0.00288
Se8 0.00075 0.00000 0.00173
Se9 0.00078 0.00000 0.00256
Se10 0.00144 0.00000 0.00178
Se11 0.00708 0.00000 0.01107
Se12 -0.00828 0.00000 0.02107
Se13 0.00063 0.00000 -0.00214
Se14 -0.00096 0.00000 0.00114
Se15 0.00005 0.00000 0.00044
Se16 -0.00781 0.00000 -0.00069
Se17 -0.00137 0.00000 -0.00144
Se18 0.00276 0.00000 0.00383
Se19 0.00063 0.00000 -0.01283
Se20 -0.00131 0.00000 0.00121
Se21 -0.00087 0.00000 0.00013
Se22 -0.00094 0.00000 0.00123
Se23 0.00045 0.00000 -0.00176
Se24 0.00373 0.00000 -0.00177
Se25 0.00057 0.00000 -0.00191
Se26 0.00207 0.00000 -0.00164
Se27 0.02823 0.00000 0.01047
Zr1 0.00001 0.00000 -0.00407
Zr2 0.00018 0.00000 -0.00330
Zr3 0.01598 0.00000 0.00967
Zr4 0.00470 0.00000 -0.00007
Zr5 -0.00362 0.00000 0.00073
Zr6 -0.00284 0.00000 0.00588

Si1 moved by -0.01490 0.00176 -0.00001
O1 -0.35351 0.00194 0.01700
O2 0.00187 0.00001 -0.00086
O3 0.00120 0.00000 0.00234
Si1 0.51359 -0.01940 0.04245
Si2 -0.00077 -0.00001 0.00052
Si3 -0.00038 0.00000 -0.00034
Si4 -0.00036 0.00000 0.00137
Si5 -0.00032 0.00000 -0.00128
Si6 0.00274 0.00001 -0.00155
Si7 -0.00001 0.00000 -0.00156
Si8 -0.06737 0.00012 -0.04077
Si9 -0.00101 -0.00001 -0.00103
Se1 -0.04388 0.00115 0.03489
Se2 -0.00199 0.00000 0.00043
Se3 -0.00263 -0.00003 -0.00180
Se4 0.00071 -0.00004 -0.00190
Se5 -0.00081 0.00000 -0.00042
Se6 0.00199 0.00000 -0.00106
Se7 0.00021 -0.00005 0.00088
Se8 0.00391 0.00000 -0.00131
Se9 -0.06707 0.01566 -0.07225
Se10 0.00060 0.00000 -0.00025
Se11 -0.00137 0.00000 0.00049
Se12 -0.00070 0.00000 -0.00110
Se13 0.00005 0.00001 -0.00051
Se14 -0.00102 0.00000 -0.00003
Se15 0.00042 -0.00001 0.00051
Se16 -0.00351 0.00000 -0.00157
Se17 -0.00024 0.00000 0.00187
Se18 0.00245 0.00000 0.00270
Se19 0.00146 0.00000 0.00145
Se20 0.00721 0.00023 0.00778
Se21 -0.00624 -0.00004 0.01645
Se22 0.00022 0.00000 -0.00102
Se23 0.00007 0.00000 -0.00103
Se24 0.00250 0.00001 0.00034
Se25 -0.00413 -0.00009 -0.00220
Se26 0.00150 0.00023 -0.00047
Se27 -0.00116 0.00000 0.00171
Zr1 -0.00268 0.00002 0.00003
Zr2 -0.00404 -0.00001 0.00056
Zr3 0.00049 0.00000 -0.00153
Zr4 0.00192 0.00000 0.00070
Zr5 0.02123 0.00022 -0.00037
Zr6 -0.00113 0.00008 0.00175

Si1 moved by 0.01490 -0.00176 0.00001
O1 0.38946 -0.00129 -0.01863
O2 -0.00090 0.00000 -0.00092
O3 -0.00059 0.00000 -0.00126
Si1 -0.55229 0.01773 -0.03969
Si2 0.00005 0.00002 0.00178
Si3 0.00279 0.00000 0.00085
Si4 0.00088 0.00000 0.00009
Si5 0.00020 0.00000 0.00098
Si6 -0.00219 -0.00001 -0.00067
Si7 -0.00116 0.00000 0.00312
Si8 0.07092 -0.00007 0.03980
Si9 -0.00020 0.00000 -0.00051
Se1 0.04546 -0.00119 -0.03363
Se2 -0.00212 0.00000 0.00042
Se3 -0.00231 0.00003 -0.00078
Se4 0.00311 0.00004 -0.00002
Se5 -0.00201 0.00000 -0.00030
Se6 0.00014 0.00000 -0.00166
Se7 -0.00196 0.00004 0.00086
Se8 -0.00183 0.00000 0.00074
Se9 0.06920 -0.01466 0.07547
Se10 0.00008 0.00000 -0.00041
Se11 -0.00139 0.00000 0.00006
Se12 -0.00025 0.00000 -0.00147
Se13 -0.00015 -0.00001 -0.00069
Se14 0.00115 0.00000 -0.00030
Se15 0.00261 0.00001 -0.00139
Se16 -0.00317 0.00000 -0.00229
Se17 0.00066 0.00000 0.00082
Se18 0.00228 0.00000 0.00294
Se19 0.00214 0.00000 -0.00033
Se20 -0.00959 -0.00022 -0.00639
Se21 0.00330 0.00004 -0.01714
Se22 -0.00100 0.00000 -0.00147
Se23 -0.00057 0.00001 0.00019
Se24 0.00216 -0.00001 0.00029
Se25 0.00214 0.00009 0.00150
Se26 0.00054 -0.00023 0.00115
Se27 0.00028 0.00000 0.00036
Zr1 0.00279 -0.00002 -0.00132
Zr2 0.00287 0.00002 -0.00014
Zr3 -0.00011 0.00000 0.00007
Zr4 -0.00018 0.00000 0.00136
Zr5 -0.02025 -0.00023 -0.00082
Zr6 -0.00101 -0.00008 -0.00059

Si1 moved by 0.00036 0.00000 -0.01500
O1 -0.00006 0.00000 -0.04090
O2 0.00237 0.00000 0.00007
O3 0.00090 0.00000 0.00199
Si1 0.03396 0.00000 0.29964
Si2 -0.00035 0.00000 -0.00139
Si3 0.00204 0.00000 0.00207
Si4 -0.00085 0.00000 0.00018
Si5 0.00084 0.00000 -0.00164
Si6 0.00447 0.00000 -0.00554
Si7 -0.00052 0.00000 -0.00059
Si8 0.00151 0.00000 0.01309
Si9 0.00023 0.00000 -0.00357
Se1 0.04300 0.00000 -0.11603
Se2 -0.00213 0.00000 0.00085
Se3 -0.00304 0.00000 -0.00118
Se4 -0.00016 0.00000 -0.00035
Se5 -0.00148 0.00000 -0.00153
Se6 0.00006 0.00000 -0.00307
Se7 0.00179 0.00000 -0.00037
Se8 0.00192 0.00000 -0.00281
Se9 -0.06614 0.00000 -0.12570
Se10 0.00102 0.00000 -0.00014
Se11 -0.00168 0.00000 0.00040
Se12 -0.00142 0.00000 -0.00054
Se13 -0.00044 0.00000 0.00080
Se14 -0.00137 0.00000 0.00172
Se15 -0.00032 0.00000 0.00196
Se16 -0.00409 0.00000 0.00024
Se17 -0.00067 0.00000 0.00354
Se18 0.00241 0.00000 0.00291
Se19 0.00141 0.00000 0.00199
Se20 -0.00244 0.00000 -0.00297
Se21 0.00274 0.00000 -0.00711
Se22 -0.00080 0.00000 -0.00257
Se23 -0.00097 0.00000 0.00181
Se24 0.00196 0.00000 0.00255
Se25 -0.00018 0.00000 0.00392
Se26 -0.00018 0.00000 0.00328
Se27 -0.00085 0.00000 0.00165
Zr1 -0.00361 0.00000 -0.00017
Zr2 -0.00068 0.00000 0.00699
Zr3 0.00117 0.00000 -0.00405
Zr4 0.00341 0.00000 -0.00276
Zr5 -0.01339 0.00000 -0.02135
Zr6 0.00063 0.00000 -0.00532

Si1 moved by -0.00036 0.00000 0.01500
O1 -0.00580 0.00000 0.04090
O2 -0.00138 0.00000 -0.00187
O3 -0.00028 0.00000 -0.00089
Si1 -0.02246 0.00000 -0.30679
Si2 -0.00038 0.00000 0.00372
Si3 0.00036 0.00000 -0.00158
Si4 0.00137 0.00000 0.00132
Si5 -0.00096 0.00000 0.00132
Si6 -0.00385 0.00000 0.00327
Si7 -0.00064 0.00000 0.00212
Si8 0.00090 0.00000 -0.01445
Si9 -0.00145 0.00000 0.00203
Se1 -0.04548 0.00000 0.12506
Se2 -0.00197 0.00000 -0.00002
Se3 -0.00190 0.00000 -0.00142
Se4 0.00396 0.00000 -0.00155
Se5 -0.00132 0.00000 0.00083
Se6 0.00209 0.00000 0.00037
Se7 -0.00352 0.00000 0.00208
Se8 0.00019 0.00000 0.00225
Se9 0.06477 0.00000 0.12929
Se10 -0.00034 0.00000 -0.00056
Se11 -0.00108 0.00000 0.00016
Se12 0.00045 0.00000 -0.00203
Se13 0.00035 0.00000 -0.00199
Se14 0.00148 0.00000 -0.00205
Se15 0.00333 0.00000 -0.00281
Se16 -0.00260 0.00000 -0.00409
Se17 0.00108 0.00000 -0.00083
Se18 0.00232 0.00000 0.00272
Se19 0.00219 0.00000 -0.00086
Se20 0.00008 0.00000 0.00444
Se21 -0.00568 0.00000 0.00654
Se22 0.00002 0.00000 0.00009
Se23 0.00048 0.00000 -0.00266
Se24 0.00270 0.00000 -0.00191
Se25 -0.00185 0.00000 -0.00464
Se26 0.00222 0.00000 -0.00260
Se27 -0.00003 0.00000 0.00043
Zr1 0.00374 0.00000 -0.00105
Zr2 -0.00050 0.00000 -0.00662
Zr3 -0.00078 0.00000 0.00257
Zr4 -0.00164 0.00000 0.00480
Zr5 0.01458 0.00000 0.02049
Zr6 -0.00277 0.00000 0.00647

Si2 moved by -0.01490 0.00176 -0.00001
O1 -0.00090 0.00000 -0.00011
O2 -0.39698 0.00122 -0.07622
O3 0.00026 0.00000 0.00106
Si1 0.00081 -0.00002 0.00054
Si2 0.57533 -0.01762 -0.00208
Si3 0.00166 0.00000 0.00071
Si4 -0.07403 0.00007 0.02467
Si5 0.00079 0.00000 -0.00096
Si6 -0.00712 0.00001 0.00341
Si7 -0.00055 0.00000 0.00043
Si8 0.00065 0.00000 -0.00030
Si9 -0.00069 0.00000 0.00163
Se1 0.00064 0.00000 0.00020
Se2 -0.09692 0.01453 0.08038
Se3 -0.03201 0.00202 -0.02001
Se4 0.00492 -0.00008 -0.00390
Se5 -0.00240 -0.00001 -0.00067
Se6 0.00109 0.00001 -0.00197
Se7 -0.00409 -0.00013 0.00497
Se8 -0.00175 -0.00002 -0.00217
Se9 0.00068 0.00003 0.00199
Se10 0.00044 0.00001 -0.01505
Se11 -0.00151 0.00000 0.00053
Se12 -0.00059 0.00000 -0.00138
Se13 -0.00046 -0.00001 -0.00105
Se14 0.00302 -0.00001 -0.00179
Se15 0.00331 0.00001 -0.00092
Se16 -0.00086 0.00001 -0.00130
Se17 0.00113 0.00000 0.00137
Se18 0.01143 0.00021 -0.00211
Se19 0.00194 0.00000 0.00086
Se20 -0.00109 0.00000 0.00066
Se21 -0.00115 0.00000 -0.00067
Se22 -0.00050 0.00000 -0.00121
Se23 -0.00007 0.00000 -0.00161
Se24 0.00233 0.00000 -0.00070
Se25 -0.00082 0.00000 -0.00086
Se26 0.00123 0.00000 -0.00015
Se27 -0.00049 0.00000 0.00113
Zr1 0.01759 -0.00023 0.00840
Zr2 0.00217 -0.00002 0.00128
Zr3 -0.00045 0.00000 -0.00175
Zr4 -0.00503 0.00000 0.00297
Zr5 0.00020 0.00000 -0.00006
Zr6 -0.00117 0.00000 0.00180

Si2 moved by 0.01490 -0.00176 0.00001
O1 -0.00165 -0.00001 -0.00018
O2 0.36041 -0.00190 0.06628
O3 0.00035 0.00000 0.00004
Si1 0.00163 0.00001 0.00054
Si2 -0.53652 0.01958 0.01528
Si3 0.00076 0.00000 -0.00023
Si4 0.07354 -0.00012 -0.02326
Si5 -0.00089 0.00000 0.00064
Si6 0.00774 -0.00001 -0.00572
Si7 -0.00061 0.00000 0.00111
Si8 0.00187 0.00000 -0.00081
Si9 -0.00054 -0.00001 -0.00315
Se1 0.00050 0.00000 0.00047
Se2 0.09225 -0.01577 -0.08143
Se3 0.02660 -0.00202 0.01676
Se4 -0.00117 0.00008 0.00198
Se5 -0.00042 0.00001 -0.00004
Se6 0.00105 -0.00001 -0.00074
Se7 0.00232 0.00013 -0.00325
Se8 0.00380 0.00002 0.00159
Se9 0.00014 -0.00003 0.00218
Se10 0.00026 0.00000 0.01433
Se11 -0.00126 0.00000 0.00003
Se12 -0.00037 0.00000 -0.00118
Se13 0.00036 0.00001 -0.00014
Se14 -0.00290 0.00000 0.00148
Se15 -0.00032 -0.00001 0.00007
Se16 -0.00582 -0.00001 -0.00253
Se17 -0.00072 0.00000 0.00134
Se18 -0.00675 -0.00022 0.00769
Se19 0.00166 0.00000 0.00027
Se20 -0.00136 0.00000 0.00076
Se21 -0.00175 0.00000 0.00000
Se22 -0.00028 0.00000 -0.00127
Se23 -0.00042 0.00000 0.00074
Se24 0.00233 0.00000 0.00132
Se25 -0.00120 0.00000 0.00014
Se26 0.00082 0.00000 0.00079
Se27 -0.00039 0.00000 0.00096
Zr1 -0.01733 0.00023 -0.00966
Zr2 -0.00331 0.00002 -0.00088
Zr3 0.00084 0.00000 0.00026
Zr4 0.00681 0.00000 -0.00093
Zr5 0.00094 0.00000 -0.00102
Zr6 -0.00097 0.00000 -0.00061

Si2 moved by 0.00036 0.00000 -0.01500
O1 0.00050 0.00000 0.00111
O2 -0.03590 0.00000 -0.04965
O3 0.00139 0.00000 0.00324
Si1 0.00060 0.00000 -0.00203
Si2 -0.02562 0.00000 0.29391
Si3 0.00119 0.00000 -0.00255
Si4 -0.01226 0.00000 0.01851
Si5 -0.00052 0.00000 -0.00242
Si6 0.00479 0.00000 -0.00131
Si7 -0.00028 0.00000 -0.00202
Si8 0.00115 0.00000 -0.00234
Si9 -0.00043 0.00000 -0.00480
Se1 0.00092 0.00000 0.00226
Se2 0.07426 0.00000 -0.10861
Se3 -0.02384 0.00000 -0.12434
Se4 -0.00224 0.00000 -0.00116
Se5 -0.00175 0.00000 0.00104
Se6 0.00133 0.00000 0.00039
Se7 0.00074 0.00000 0.00178
Se8 -0.00196 0.00000 0.00281
Se9 -0.00054 0.00000 0.00291
Se10 -0.00287 0.00000 -0.01015
Se11 -0.00127 0.00000 0.00066
Se12 -0.00077 0.00000 -0.00082
Se13 0.00011 0.00000 0.00094
Se14 -0.00027 0.00000 -0.00010
Se15 0.00021 0.00000 -0.00074
Se16 -0.00425 0.00000 -0.00053
Se17 -0.00020 0.00000 0.00253
Se18 0.00547 0.00000 -0.00145
Se19 0.00148 0.00000 0.00225
Se20 -0.00119 0.00000 0.00135
Se21 -0.00185 0.00000 0.00071
Se22 -0.00022 0.00000 0.00015
Se23 -0.00047 0.00000 0.00157
Se24 0.00224 0.00000 0.00237
Se25 -0.00138 0.00000 0.00134
Se26 0.00066 0.00000 0.00208
Se27 -0.00059 0.00000 0.00204
Zr1 0.02093 0.00000 -0.01629
Zr2 -0.00001 0.00000 -0.00471
Zr3 0.00040 0.00000 -0.00298
Zr4 0.00251 0.00000 -0.00043
Zr5 0.00062 0.00000 -0.00337
Zr6 -0.00083 0.00000 -0.00310

Si2 moved by -0.00036 0.00000 0.01500
O1 -0.00307 0.00000 -0.00140
O2 0.03909 0.00000 0.04917
O3 -0.00077 0.00000 -0.00214
Si1 0.00184 0.00000 0.00311
Si2 0.01949 0.00000 -0.30320
Si3 0.00123 0.00000 0.00302
Si4 0.01296 0.00000 -0.01720
Si5 0.00038 0.00000 0.00212
Si6 -0.00424 0.00000 -0.00092
Si7 -0.00089 0.00000 0.00357
Si8 0.00138 0.00000 0.00123
Si9 -0.00080 0.00000 0.00325
Se1 0.00022 0.00000 -0.00158
Se2 -0.07658 0.00000 0.10981
Se3 0.02045 0.00000 0.13142
Se4 0.00603 0.00000 -0.00080
Se5 -0.00107 0.00000 -0.00175
Se6 0.00081 0.00000 -0.00309
Se7 -0.00263 0.00000 0.00006
Se8 0.00406 0.00000 -0.00340
Se9 0.00136 0.00000 0.00126
Se10 0.00357 0.00000 0.00958
Se11 -0.00148 0.00000 -0.00010
Se12 -0.00017 0.00000 -0.00175
Se13 -0.00021 0.00000 -0.00211
Se14 0.00038 0.00000 -0.00023
Se15 0.00279 0.00000 -0.00013
Se16 -0.00243 0.00000 -0.00335
Se17 0.00062 0.00000 0.00015
Se18 -0.00085 0.00000 0.00711
Se19 0.00212 0.00000 -0.00113
Se20 -0.00126 0.00000 0.00008
Se21 -0.00105 0.00000 -0.00137
Se22 -0.00057 0.00000 -0.00263
Se23 -0.00001 0.00000 -0.00242
Se24 0.00242 0.00000 -0.00174
Se25 -0.00064 0.00000 -0.00204
Se26 0.00138 0.00000 -0.00144
Se27 -0.00028 0.00000 0.00004
Zr1 -0.02094 0.00000 0.01526
Zr2 -0.00112 0.00000 0.00512
Zr3 -0.00003 0.00000 0.00153
Zr4 -0.00075 0.00000 0.00250
Zr5 0.00053 0.00000 0.00229
Zr6 -0.00130 0.00000 0.00427

Si3 moved by -0.01490 0.00176 -0.00001
O1 0.00148 0.00000 -0.00027
O2 0.00021 0.00000 -0.00068
O3 -0.00241 -0.00001 -0.00093
Si1 -0.00036 0.00000 0.00132
Si2 0.00009 0.00000 0.00115
Si3 0.20092 -0.01705 0.01653
Si4 -0.00002 -0.00001 0.00082
Si5 0.00183 0.00000 -0.00043
Si6 0.00019 0.00000 -0.00111
Si7 0.00122 0.00000 0.00459
Si8 -0.00150 -0.00001 0.00081
Si9 -0.00047 -0.00002 -0.00086
Se1 0.00064 0.00001 0.00004
Se2 -0.00212 0.00000 0.00033
Se3 -0.00270 0.00002 -0.00137
Se4 0.00196 0.00000 -0.00099
Se5 -0.08806 0.00140 0.06077
Se6 -0.11908 0.00146 -0.04751
Se7 -0.00437 0.00012 -0.00106
Se8 -0.00312 0.00013 0.00187
Se9 0.00063 0.00000 0.00191
Se10 -0.00004 -0.00004 -0.00120
Se11 -0.00205 0.00003 0.00096
Se12 -0.00105 0.00000 -0.00124
Se13 -0.00009 -0.00001 -0.00061
Se14 0.00014 0.00000 -0.00016
Se15 0.00152 0.00000 -0.00047
Se16 -0.00341 0.00000 -0.00205
Se17 0.00030 0.00000 0.00101
Se18 0.00245 0.00001 0.00276
Se19 0.00183 0.00000 -0.00087
Se20 0.00007 0.00004 -0.00004
Se21 -0.00036 0.00000 -0.00115
Se22 -0.02714 0.01367 -0.02247
Se23 -0.00030 0.00001 -0.00002
Se24 0.00171 0.00000 -0.00019
Se25 -0.00023 0.00000 -0.00086
Se26 0.00146 -0.00002 0.00053
Se27 -0.00179 0.00001 0.00015
Zr1 0.00318 0.00013 -0.00019
Zr2 0.04004 0.00013 -0.00952
Zr3 0.00065 0.00000 0.00016
Zr4 0.00091 0.00000 0.00112
Zr5 -0.00170 0.00000 0.00082
Zr6 -0.00106 0.00002 -0.00139

Si3 moved by 0.01490 -0.00176 0.00001
O1 -0.00407 -0.00001 0.00000
O2 0.00077 0.00000 -0.00111
O3 0.00300 0.00002 0.00199
Si1 0.00281 0.00000 -0.00027
Si2 -0.00081 0.00000 0.00118
Si3 -0.19409 0.01728 -0.00707
Si4 0.00054 0.00001 0.00069
Si5 -0.00193 0.00000 0.00014
Si6 0.00036 0.00000 -0.00111
Si7 -0.00239 0.00000 -0.00299
Si8 0.00407 0.00001 -0.00197
Si9 -0.00075 0.00002 -0.00066
Se1 0.00051 -0.00001 0.00066
Se2 -0.00198 0.00000 0.00050
Se3 -0.00224 -0.00002 -0.00124
Se4 0.00187 0.00000 -0.00096
Se5 0.08726 -0.00130 -0.06507
Se6 0.11533 -0.00157 0.04039
Se7 0.00255 -0.00013 0.00279
Se8 0.00522 -0.00013 -0.00238
Se9 0.00019 0.00000 0.00228
Se10 0.00070 0.00004 0.00050
Se11 -0.00072 -0.00003 -0.00040
Se12 0.00009 0.00000 -0.00133
Se13 -0.00001 0.00001 -0.00059
Se14 -0.00002 0.00000 -0.00018
Se15 0.00151 0.00000 -0.00040
Se16 -0.00327 0.00000 -0.00182
Se17 0.00012 0.00000 0.00167
Se18 0.00228 -0.00001 0.00287
Se19 0.00178 0.00000 0.00198
Se20 -0.00254 -0.00004 0.00148
Se21 -0.00255 0.00000 0.00051
Se22 0.02573 -0.01389 0.01857
Se23 -0.00019 0.00000 -0.00085
Se24 0.00294 0.00000 0.00081
Se25 -0.00181 0.00000 0.00017
Se26 0.00055 0.00002 0.00011
Se27 0.00091 -0.00001 0.00190
Zr1 -0.00306 -0.00012 -0.00102
Zr2 -0.04106 -0.00012 0.01029
Zr3 -0.00027 0.00000 -0.00161
Zr4 0.00084 0.00000 0.00095
Zr5 0.00288 0.00000 -0.00197
Zr6 -0.00105 -0.00002 0.00261

Si3 moved by 0.00036 0.00000 -0.01500
O1 -0.00052 0.00000 -0.00122
O2 0.00038 0.00000 0.00076
O3 -0.00388 0.00000 0.00302
Si1 0.00065 0.00000 0.00234
Si2 0.00011 0.00000 -0.00163
Si3 0.00621 0.00000 0.34041
Si4 -0.00021 0.00000 -0.00277
Si5 0.00237 0.00000 -0.00542
Si6 0.00090 0.00000 -0.00239
Si7 0.00573 0.00000 0.00033
Si8 -0.00074 0.00000 0.00259
Si9 -0.00280 0.00000 -0.00317
Se1 0.00024 0.00000 -0.00150
Se2 -0.00241 0.00000 0.00153
Se3 -0.00309 0.00000 0.00029
Se4 0.00164 0.00000 -0.00039
Se5 0.07832 0.00000 -0.10128
Se6 -0.05686 0.00000 -0.04798
Se7 -0.00263 0.00000 0.00178
Se8 0.00472 0.00000 0.00129
Se9 0.00046 0.00000 0.00103
Se10 0.00121 0.00000 0.00174
Se11 -0.00223 0.00000 0.00041
Se12 -0.00225 0.00000 -0.00040
Se13 0.00072 0.00000 0.00037
Se14 -0.00034 0.00000 0.00056
Se15 0.00112 0.00000 0.00034
Se16 -0.00358 0.00000 -0.00059
Se17 -0.00034 0.00000 0.00253
Se18 0.00253 0.00000 0.00384
Se19 0.00110 0.00000 0.00094
Se20 -0.00039 0.00000 -0.00045
Se21 -0.00013 0.00000 -0.00251
Se22 -0.01832 0.00000 -0.16533
Se23 0.00137 0.00000 -0.00083
Se24 0.00328 0.00000 0.00057
Se25 0.00027 0.00000 -0.00268
Se26 0.00444 0.00000 -0.00224
Se27 -0.00268 0.00000 0.00216
Zr1 0.00047 0.00000 -0.00525
Zr2 -0.00988 0.00000 -0.02522
Zr3 0.00175 0.00000 -0.00251
Zr4 0.00141 0.00000 -0.00075
Zr5 -0.00117 0.00000 0.00533
Zr6 -0.00696 0.00000 0.00237

Si3 moved by -0.00036 0.00000 0.01500
O1 -0.00205 0.00000 0.00092
O2 0.00059 0.00000 -0.00254
O3 0.00449 0.00000 -0.00194
Si1 0.00179 0.00000 -0.00125
Si2 -0.00082 0.00000 0.00392
Si3 -0.00733 0.00000 -0.33777
Si4 0.00073 0.00000 0.00423
Si5 -0.00248 0.00000 0.00512
Si6 -0.00034 0.00000 0.00016
Si7 -0.00690 0.00000 0.00122
Si8 0.00327 0.00000 -0.00369
Si9 0.00158 0.00000 0.00162
Se1 0.00089 0.00000 0.00218
Se2 -0.00170 0.00000 -0.00068
Se3 -0.00186 0.00000 -0.00286
Se4 0.00219 0.00000 -0.00156
Se5 -0.07626 0.00000 0.09589
Se6 0.05685 0.00000 0.04452
Se7 0.00085 0.00000 -0.00006
Se8 -0.00268 0.00000 -0.00178
Se9 0.00036 0.00000 0.00313
Se10 -0.00054 0.00000 -0.00239
Se11 -0.00053 0.00000 0.00013
Se12 0.00128 0.00000 -0.00216
Se13 -0.00082 0.00000 -0.00154
Se14 0.00046 0.00000 -0.00089
Se15 0.00190 0.00000 -0.00120
Se16 -0.00309 0.00000 -0.00326
Se17 0.00075 0.00000 0.00017
Se18 0.00220 0.00000 0.00179
Se19 0.00250 0.00000 0.00018
Se20 -0.00206 0.00000 0.00187
Se21 -0.00276 0.00000 0.00184
Se22 0.01856 0.00000 0.16636
Se23 -0.00185 0.00000 -0.00003
Se24 0.00136 0.00000 0.00003
Se25 -0.00228 0.00000 0.00195
Se26 -0.00241 0.00000 0.00285
Se27 0.00182 0.00000 -0.00009
Zr1 -0.00033 0.00000 0.00398
Zr2 0.00859 0.00000 0.02539
Zr3 -0.00137 0.00000 0.00103
Zr4 0.00035 0.00000 0.00280
Zr5 0.00231 0.00000 -0.00638
Zr6 0.00477 0.00000 -0.00119

Si4 moved by -0.01490 0.00176 -0.00001
O1 0.00012 -0.00001 0.00043
O2 -0.32956 0.00188 0.10315
O3 -0.00001 0.00000 0.00178
Si1 0.00060 0.00000 -0.00058
Si2 -0.07362 0.00011 -0.01328
Si3 0.00093 -0.00001 -0.00024
Si4 0.52557 -0.01987 -0.02313
Si5 0.00207 0.00000 -0.00177
Si6 -0.00599 -0.00001 0.00130
Si7 -0.00016 0.00000 -0.00049
Si8 0.00055 0.00000 -0.00090
Si9 -0.00071 0.00000 0.00049
Se1 0.00080 0.00000 0.00104
Se2 0.00719 0.00024 0.00297
Se3 -0.00145 -0.00004 0.01339
Se4 0.00440 0.00000 -0.00209
Se5 -0.00131 0.00000 -0.00054
Se6 0.00113 0.00001 -0.00094
Se7 -0.00399 -0.00009 0.00063
Se8 0.00149 0.00026 -0.00036
Se9 0.00008 0.00000 0.00237
Se10 -0.02990 0.00106 0.00725
Se11 -0.00206 0.00000 0.00067
Se12 -0.00135 0.00000 -0.00097
Se13 -0.00025 0.00000 -0.00078
Se14 0.00228 0.00000 -0.00098
Se15 0.00436 0.00000 -0.00072
Se16 -0.00252 -0.00010 -0.00310
Se17 0.00068 -0.00001 0.00215
Se18 -0.10907 0.01625 -0.07635
Se19 0.00177 0.00000 0.00156
Se20 -0.00100 0.00000 0.00070
Se21 -0.00135 0.00000 -0.00027
Se22 -0.00028 0.00001 -0.00109
Se23 -0.00016 0.00000 -0.00092
Se24 0.00236 0.00000 0.00001
Se25 -0.00097 0.00000 -0.00025
Se26 0.00109 0.00000 0.00050
Se27 -0.00061 0.00000 0.00149
Zr1 0.01441 0.00023 -0.01001
Zr2 -0.00022 0.00009 0.00002
Zr3 -0.00014 -0.00003 -0.00302
Zr4 -0.00435 0.00002 0.00142
Zr5 0.00021 0.00000 -0.00110
Zr6 -0.00107 0.00000 0.00055

Si4 moved by 0.01490 -0.00176 0.00001
O1 -0.00269 0.00000 -0.00073
O2 0.36278 -0.00124 -0.11765
O3 0.00062 0.00000 -0.00069
Si1 0.00184 0.00000 0.00166
Si2 0.07388 -0.00007 0.01528
Si3 0.00149 0.00001 0.00072
Si4 -0.55823 0.01781 0.04085
Si5 -0.00219 0.00000 0.00146
Si6 0.00652 0.00001 -0.00354
Si7 -0.00100 0.00000 0.00204
Si8 0.00197 0.00000 -0.00021
Si9 -0.00051 0.00000 -0.00203
Se1 0.00034 0.00000 -0.00036
Se2 -0.01125 -0.00023 -0.00215
Se3 -0.00352 0.00005 -0.01601
Se4 -0.00058 0.00000 0.00014
Se5 -0.00151 0.00000 -0.00016
Se6 0.00101 -0.00001 -0.00176
Se7 0.00225 0.00009 0.00108
Se8 0.00058 -0.00026 -0.00020
Se9 0.00075 0.00000 0.00179
Se10 0.03083 -0.00105 -0.00887
Se11 -0.00070 0.00000 -0.00011
Se12 0.00039 0.00000 -0.00159
Se13 0.00015 0.00000 -0.00041
Se14 -0.00213 0.00000 0.00066
Se15 -0.00135 0.00000 -0.00013
Se16 -0.00413 0.00011 -0.00074
Se17 -0.00026 0.00002 0.00054
Se18 0.11359 -0.01489 0.07976
Se19 0.00183 0.00000 -0.00044
Se20 -0.00145 0.00000 0.00072
Se21 -0.00155 0.00000 -0.00040
Se22 -0.00051 -0.00001 -0.00139
Se23 -0.00033 0.00000 0.00007
Se24 0.00230 0.00000 0.00061
Se25 -0.00105 0.00000 -0.00047
Se26 0.00096 0.00000 0.00014
Se27 -0.00027 0.00000 0.00059
Zr1 -0.01444 -0.00024 0.00876
Zr2 -0.00093 -0.00009 0.00037
Zr3 0.00053 0.00003 0.00154
Zr4 0.00609 -0.00002 0.00060
Zr5 0.00093 0.00000 0.00002
Zr6 -0.00106 0.00000 0.00062

Si4 moved by 0.00036 0.00000 -0.01500
O1 -0.00260 0.00000 0.00006
O2 0.09766 0.00000 -0.07513
O3 0.00114 0.00000 0.00413
Si1 0.00188 0.00000 0.00001
Si2 0.02550 0.00000 0.01991
Si3 0.00128 0.00000 -0.00324
Si4 -0.04523 0.00000 0.30400
Si5 0.00086 0.00000 -0.00372
Si6 -0.00192 0.00000 -0.00003
Si7 0.00010 0.00000 -0.00300
Si8 0.00312 0.00000 -0.00205
Si9 -0.00059 0.00000 -0.00323
Se1 0.00046 0.00000 0.00090
Se2 -0.00668 0.00000 -0.00398
Se3 -0.00047 0.00000 -0.01425
Se4 0.00283 0.00000 -0.00172
Se5 -0.00142 0.00000 0.00236
Se6 0.00116 0.00000 0.00112
Se7 0.00223 0.00000 0.00444
Se8 0.00108 0.00000 0.00277
Se9 0.00020 0.00000 0.00242
Se10 0.01744 0.00000 -0.13534
Se11 -0.00171 0.00000 0.00105
Se12 -0.00113 0.00000 -0.00085
Se13 -0.00008 0.00000 0.00058
Se14 0.00180 0.00000 -0.00030
Se15 0.00216 0.00000 -0.00052
Se16 -0.00410 0.00000 -0.00028
Se17 0.00033 0.00000 0.00299
Se18 -0.06435 0.00000 -0.08218
Se19 0.00141 0.00000 0.00303
Se20 -0.00153 0.00000 0.00123
Se21 -0.00226 0.00000 0.00078
Se22 -0.00017 0.00000 0.00023
Se23 -0.00030 0.00000 0.00080
Se24 0.00229 0.00000 0.00178
Se25 -0.00134 0.00000 0.00094
Se26 0.00091 0.00000 0.00165
Se27 -0.00069 0.00000 0.00240
Zr1 -0.02474 0.00000 -0.01319
Zr2 -0.00091 0.00000 -0.00618
Zr3 0.00003 0.00000 -0.00439
Zr4 -0.00384 0.00000 -0.00106
Zr5 0.00116 0.00000 -0.00251
Zr6 -0.00098 0.00000 -0.00240

Si4 moved by -0.00036 0.00000 0.01500
O1 0.00005 0.00000 -0.00035
O2 -0.09469 0.00000 0.07455
O3 -0.00052 0.00000 -0.00302
Si1 0.00055 0.00000 0.00106
Si2 -0.02629 0.00000 -0.01765
Si3 0.00113 0.00000 0.00373
Si4 0.04549 0.00000 -0.31547
Si5 -0.00098 0.00000 0.00340
Si6 0.00247 0.00000 -0.00219
Si7 -0.00128 0.00000 0.00454
Si8 -0.00060 0.00000 0.00094
Si9 -0.00063 0.00000 0.00169
Se1 0.00069 0.00000 -0.00022
Se2 0.00267 0.00000 0.00480
Se3 -0.00451 0.00000 0.01177
Se4 0.00099 0.00000 -0.00023
Se5 -0.00139 0.00000 -0.00305
Se6 0.00098 0.00000 -0.00381
Se7 -0.00401 0.00000 -0.00276
Se8 0.00102 0.00000 -0.00327
Se9 0.00063 0.00000 0.00175
Se10 -0.01760 0.00000 0.14518
Se11 -0.00104 0.00000 -0.00049
Se12 0.00018 0.00000 -0.00170
Se13 -0.00002 0.00000 -0.00177
Se14 -0.00165 0.00000 -0.00003
Se15 0.00088 0.00000 -0.00035
Se16 -0.00255 0.00000 -0.00360
Se17 0.00010 0.00000 -0.00030
Se18 0.06804 0.00000 0.08877
Se19 0.00219 0.00000 -0.00190
Se20 -0.00091 0.00000 0.00019
Se21 -0.00064 0.00000 -0.00145
Se22 -0.00062 0.00000 -0.00271
Se23 -0.00019 0.00000 -0.00165
Se24 0.00237 0.00000 -0.00116
Se25 -0.00068 0.00000 -0.00166
Se26 0.00113 0.00000 -0.00101
Se27 -0.00018 0.00000 -0.00032
Zr1 0.02493 0.00000 0.01213
Zr2 -0.00027 0.00000 0.00656
Zr3 0.00032 0.00000 0.00293
Zr4 0.00561 0.00000 0.00316
Zr5 -0.00002 0.00000 0.00142
Zr6 -0.00116 0.00000 0.00358

Si5 moved by -0.01490 0.00176 -0.00001
O1 -0.00091 0.00000 -0.00019
O2 -0.00134 0.00000 -0.00065
O3 -0.12256 0.00155 -0.15692
Si1 0.00096 0.00000 0.00142
Si2 0.00048 0.00000 0.00074
Si3 0.00308 0.00000 0.00268
Si4 0.00239 0.00000 0.00171
Si5 0.40233 -0.01730 0.12025
Si6 -0.00109 -0.00001 -0.00011
Si7 -0.02881 0.00007 -0.02479
Si8 0.00164 0.00000 -0.00077
Si9 -0.00414 0.00000 -0.00067
Se1 0.00064 0.00000 -0.00018
Se2 -0.00238 0.00000 0.00051
Se3 -0.00264 0.00000 -0.00148
Se4 0.00259 0.00001 -0.00149
Se5 -0.00185 0.00000 -0.00249
Se6 -0.00009 0.00000 -0.00276
Se7 -0.00113 0.00000 -0.00015
Se8 0.00111 0.00000 -0.00112
Se9 0.00029 0.00000 0.00173
Se10 -0.00046 0.00000 -0.00150
Se11 -0.17437 0.01407 -0.00637
Se12 -0.07042 0.00090 0.05899
Se13 0.00105 0.00001 -0.00122
Se14 0.00132 0.00001 -0.00105
Se15 0.00234 -0.00001 -0.00125
Se16 -0.00226 0.00027 -0.00270
Se17 0.00155 -0.00010 -0.00025
Se18 0.00198 0.00000 0.00256
Se19 0.00493 -0.00005 -0.00040
Se20 -0.00123 0.00000 0.00065
Se21 -0.00118 0.00000 -0.00061
Se22 -0.00192 0.00002 -0.00008
Se23 0.00163 0.00000 -0.00102
Se24 0.00386 -0.00005 0.00034
Se25 0.00017 0.00000 -0.00135
Se26 0.00191 0.00000 -0.00127
Se27 0.00197 0.00023 0.00339
Zr1 0.00076 0.00000 0.00074
Zr2 0.00035 0.00000 0.00217
Zr3 -0.01442 0.00028 0.00683
Zr4 -0.00123 0.00012 0.00344
Zr5 -0.00114 0.00000 0.00060
Zr6 -0.00377 0.00000 0.00411

Si5 moved by 0.01490 -0.00176 0.00001
O1 -0.00166 0.00000 -0.00010
O2 0.00231 0.00000 -0.00114
O3 0.12225 -0.00187 0.15121
Si1 0.00148 0.00000 -0.00035
Si2 -0.00119 0.00000 0.00159
Si3 -0.00068 0.00000 -0.00222
Si4 -0.00186 0.00000 -0.00021
Si5 -0.40337 0.01948 -0.11724
Si6 0.00165 0.00000 -0.00211
Si7 0.02776 -0.00010 0.02589
Si8 0.00088 0.00000 -0.00033
Si9 0.00293 0.00000 -0.00086
Se1 0.00050 0.00000 0.00087
Se2 -0.00173 0.00000 0.00032
Se3 -0.00229 0.00000 -0.00112
Se4 0.00124 -0.00001 -0.00046
Se5 -0.00097 0.00000 0.00177
Se6 0.00223 0.00000 0.00006
Se7 -0.00065 0.00000 0.00185
Se8 0.00097 0.00000 0.00055
Se9 0.00053 0.00000 0.00244
Se10 0.00113 0.00000 0.00081
Se11 0.17524 -0.01577 0.00755
Se12 0.06789 -0.00102 -0.05834
Se13 -0.00116 -0.00001 0.00003
Se14 -0.00120 -0.00001 0.00072
Se15 0.00068 0.00001 0.00039
Se16 -0.00438 -0.00026 -0.00117
Se17 -0.00115 0.00010 0.00294
Se18 0.00274 0.00000 0.00306
Se19 -0.00138 0.00005 0.00154
Se20 -0.00122 0.00000 0.00077
Se21 -0.00172 0.00000 -0.00005
Se22 0.00113 -0.00002 -0.00234
Se23 -0.00213 0.00000 0.00017
Se24 0.00074 0.00005 0.00030
Se25 -0.00220 0.00000 0.00066
Se26 0.00013 0.00000 0.00192
Se27 -0.00293 -0.00023 -0.00134
Zr1 -0.00064 0.00000 -0.00195
Zr2 -0.00150 0.00000 -0.00175
Zr3 0.01465 -0.00027 -0.00824
Zr4 0.00298 -0.00011 -0.00139
Zr5 0.00229 0.00000 -0.00169
Zr6 0.00166 0.00000 -0.00297

Si5 moved by 0.00036 0.00000 -0.01500
O1 0.00021 0.00000 0.00128
O2 0.00202 0.00000 0.00058
O3 -0.13547 0.00000 -0.29705
Si1 0.00009 0.00000 -0.00099
Si2 -0.00118 0.00000 -0.00113
Si3 0.00087 0.00000 -0.00512
Si4 -0.00141 0.00000 -0.00289
Si5 0.12091 0.00000 0.44865
Si6 0.00152 0.00000 -0.00288
Si7 -0.06560 0.00000 -0.02642
Si8 0.00126 0.00000 -0.00244
Si9 -0.00065 0.00000 0.00097
Se1 0.00118 0.00000 0.00101
Se2 -0.00200 0.00000 0.00137
Se3 -0.00277 0.00000 0.00015
Se4 0.00127 0.00000 -0.00027
Se5 -0.00151 0.00000 0.00177
Se6 0.00084 0.00000 0.00029
Se7 -0.00102 0.00000 0.00317
Se8 0.00076 0.00000 0.00193
Se9 0.00074 0.00000 0.00260
Se10 0.00158 0.00000 0.00199
Se11 -0.01336 0.00000 -0.02374
Se12 0.04947 0.00000 -0.10263
Se13 -0.00028 0.00000 -0.00153
Se14 -0.00105 0.00000 0.00099
Se15 0.00028 0.00000 0.00119
Se16 -0.00412 0.00000 -0.00032
Se17 -0.00483 0.00000 0.00137
Se18 0.00278 0.00000 0.00392
Se19 0.01374 0.00000 -0.01418
Se20 -0.00122 0.00000 0.00105
Se21 -0.00120 0.00000 -0.00005
Se22 0.00103 0.00000 0.00086
Se23 0.00007 0.00000 -0.00134
Se24 0.00360 0.00000 -0.00121
Se25 -0.00044 0.00000 -0.00122
Se26 0.00121 0.00000 -0.00058
Se27 0.00947 0.00000 0.00381
Zr1 -0.00023 0.00000 -0.00425
Zr2 -0.00052 0.00000 -0.00388
Zr3 0.02290 0.00000 0.01410
Zr4 0.00394 0.00000 -0.00214
Zr5 -0.00149 0.00000 -0.00018
Zr6 -0.00136 0.00000 0.00340

Si5 moved by -0.00036 0.00000 0.01500
O1 -0.00276 0.00000 -0.00157
O2 -0.00104 0.00000 -0.00237
O3 0.12025 0.00000 0.27491
Si1 0.00234 0.00000 0.00206
Si2 0.00047 0.00000 0.00344
Si3 0.00153 0.00000 0.00555
Si4 0.00194 0.00000 0.00436
Si5 -0.09828 0.00000 -0.42936
Si6 -0.00095 0.00000 0.00065
Si7 0.06397 0.00000 0.02756
Si8 0.00126 0.00000 0.00133
Si9 -0.00058 0.00000 -0.00250
Se1 -0.00004 0.00000 -0.00032
Se2 -0.00211 0.00000 -0.00053
Se3 -0.00218 0.00000 -0.00274
Se4 0.00256 0.00000 -0.00167
Se5 -0.00131 0.00000 -0.00246
Se6 0.00129 0.00000 -0.00298
Se7 -0.00076 0.00000 -0.00145
Se8 0.00132 0.00000 -0.00248
Se9 0.00009 0.00000 0.00157
Se10 -0.00091 0.00000 -0.00267
Se11 0.00883 0.00000 0.02375
Se12 -0.05512 0.00000 0.10448
Se13 0.00019 0.00000 0.00033
Se14 0.00117 0.00000 -0.00131
Se15 0.00273 0.00000 -0.00204
Se16 -0.00264 0.00000 -0.00349
Se17 0.00523 0.00000 0.00129
Se18 0.00194 0.00000 0.00171
Se19 -0.01011 0.00000 0.01541
Se20 -0.00122 0.00000 0.00037
Se21 -0.00169 0.00000 -0.00061
Se22 -0.00181 0.00000 -0.00331
Se23 -0.00056 0.00000 0.00048
Se24 0.00107 0.00000 0.00182
Se25 -0.00158 0.00000 0.00051
Se26 0.00084 0.00000 0.00121
Se27 -0.01036 0.00000 -0.00180
Zr1 0.00035 0.00000 0.00302
Zr2 -0.00064 0.00000 0.00425
Zr3 -0.02243 0.00000 -0.01547
Zr4 -0.00216 0.00000 0.00420
Zr5 0.00263 0.00000 -0.00090
Zr6 -0.00077 0.00000 -0.00220

Si6 moved by -0.01490 0.00176 -0.00001
O1 -0.00413 0.00000 -0.00194
O2 0.01002 0.00000 -0.00177
O3 0.00043 0.00001 -0.00079
Si1 0.00367 0.00001 0.00472
Si2 -0.00784 0.00001 0.00552
Si3 0.00112 0.00000 0.00086
Si4 -0.00603 -0.00001 -0.00160
Si5 -0.00143 0.00000 0.00104
Si6 0.25245 -0.01843 -0.07290
Si7 -0.00095 0.00000 0.00240
Si8 0.00357 0.00000 0.00062
Si9 -0.00081 -0.00001 -0.00025
Se1 -0.00032 -0.00001 -0.00205
Se2 -0.00060 -0.00006 -0.00261
Se3 -0.00178 0.00002 -0.00254
Se4 -0.08463 0.01497 0.07403
Se5 -0.00135 0.00000 -0.00060
Se6 0.00113 0.00000 -0.00165
Se7 -0.00021 0.00000 0.00043
Se8 0.00143 0.00000 -0.00042
Se9 -0.00077 -0.00005 0.00032
Se10 0.00195 0.00000 0.00112
Se11 -0.00081 0.00001 -0.00003
Se12 -0.00013 -0.00002 -0.00157
Se13 0.00016 0.00002 -0.00118
Se14 -0.14489 0.00155 -0.02387
Se15 -0.02560 0.00149 -0.01398
Se16 -0.00260 0.00008 -0.00456
Se17 -0.00325 0.00013 -0.00051
Se18 0.00386 0.00004 0.00439
Se19 0.00194 0.00001 -0.00042
Se20 -0.00171 0.00000 0.00055
Se21 -0.00173 0.00000 -0.00065
Se22 -0.00041 0.00000 -0.00147
Se23 -0.00018 0.00000 -0.00085
Se24 0.00234 0.00000 -0.00029
Se25 -0.00092 0.00000 -0.00129
Se26 0.00128 0.00000 -0.00065
Se27 -0.00025 0.00000 0.00046
Zr1 -0.00308 0.00000 -0.00035
Zr2 -0.00094 0.00000 0.00082
Zr3 0.00092 0.00007 0.00275
Zr4 0.01110 0.00018 0.03714
Zr5 0.00133 0.00000 0.00154
Zr6 -0.00134 0.00000 0.00209

Si6 moved by 0.01490 -0.00176 0.00001
O1 0.00158 0.00000 0.00166
O2 -0.00892 0.00000 -0.00005
O3 0.00019 0.00000 0.00188
Si1 -0.00125 -0.00001 -0.00366
Si2 0.00702 -0.00001 -0.00309
Si3 0.00129 0.00000 -0.00037
Si4 0.00647 0.00001 0.00307
Si5 0.00131 0.00000 -0.00135
Si6 -0.26333 0.01724 0.06799
Si7 -0.00023 0.00000 -0.00086
Si8 -0.00106 0.00000 -0.00173
Si9 -0.00041 0.00001 -0.00129
Se1 0.00147 0.00001 0.00275
Se2 -0.00344 0.00006 0.00339
Se3 -0.00311 -0.00001 -0.00010
Se4 0.08912 -0.01388 -0.07444
Se5 -0.00147 0.00000 -0.00011
Se6 0.00101 0.00000 -0.00105
Se7 -0.00157 0.00000 0.00126
Se8 0.00066 0.00000 -0.00015
Se9 0.00162 0.00005 0.00384
Se10 -0.00127 0.00000 -0.00179
Se11 -0.00195 -0.00001 0.00059
Se12 -0.00082 0.00002 -0.00099
Se13 -0.00026 -0.00002 -0.00001
Se14 0.15578 -0.00140 0.02413
Se15 0.02889 -0.00150 0.01375
Se16 -0.00408 -0.00008 0.00075
Se17 0.00368 -0.00013 0.00323
Se18 0.00089 -0.00004 0.00125
Se19 0.00166 -0.00001 0.00154
Se20 -0.00073 0.00000 0.00087
Se21 -0.00116 0.00000 -0.00002
Se22 -0.00038 0.00000 -0.00101
Se23 -0.00030 0.00000 0.00000
Se24 0.00232 0.00000 0.00091
Se25 -0.00110 0.00000 0.00058
Se26 0.00077 0.00000 0.00129
Se27 -0.00063 0.00000 0.00162
Zr1 0.00317 0.00000 -0.00084
Zr2 -0.00022 0.00000 -0.00042
Zr3 -0.00054 -0.00007 -0.00423
Zr4 -0.00971 -0.00022 -0.03523
Zr5 -0.00020 0.00000 -0.00263
Zr6 -0.00079 0.00000 -0.00092

Si6 moved by 0.00036 0.00000 -0.01500
O1 0.00026 0.00000 0.00241
O2 -0.00290 0.00000 -0.00101
O3 0.00025 0.00000 0.00188
Si1 0.00072 0.00000 -0.00397
Si2 0.00443 0.00000 0.00096
Si3 0.00121 0.00000 -0.00105
Si4 0.00285 0.00000 0.00193
Si5 0.00099 0.00000 -0.00192
Si6 -0.07522 0.00000 0.28498
Si7 0.00028 0.00000 -0.00097
Si8 0.00005 0.00000 -0.00342
Si9 0.00003 0.00000 -0.00317
Se1 0.00121 0.00000 0.00281
Se2 -0.00547 0.00000 0.00027
Se3 -0.00310 0.00000 -0.00054
Se4 0.07738 0.00000 -0.11001
Se5 -0.00141 0.00000 0.00027
Se6 0.00107 0.00000 -0.00062
Se7 -0.00116 0.00000 0.00155
Se8 0.00074 0.00000 0.00041
Se9 0.00098 0.00000 0.00318
Se10 -0.00097 0.00000 -0.00127
Se11 -0.00195 0.00000 0.00072
Se12 -0.00190 0.00000 -0.00037
Se13 -0.00100 0.00000 0.00058
Se14 -0.00478 0.00000 -0.02205
Se15 -0.02402 0.00000 -0.15558
Se16 -0.00788 0.00000 -0.00558
Se17 -0.00156 0.00000 0.00289
Se18 0.00202 0.00000 0.00270
Se19 0.00133 0.00000 0.00175
Se20 -0.00121 0.00000 0.00154
Se21 -0.00180 0.00000 0.00069
Se22 -0.00033 0.00000 -0.00070
Se23 -0.00040 0.00000 0.00060
Se24 0.00225 0.00000 0.00188
Se25 -0.00139 0.00000 0.00114
Se26 0.00055 0.00000 0.00183
Se27 -0.00078 0.00000 0.00180
Zr1 0.00202 0.00000 -0.00200
Zr2 -0.00043 0.00000 -0.00149
Zr3 0.00335 0.00000 -0.00279
Zr4 0.03573 0.00000 0.00517
Zr5 0.00050 0.00000 -0.00336
Zr6 -0.00052 0.00000 -0.00209

Si6 moved by -0.00036 0.00000 0.01500
O1 -0.00282 0.00000 -0.00272
O2 0.00389 0.00000 -0.00077
O3 0.00037 0.00000 -0.00078
Si1 0.00171 0.00000 0.00507
Si2 -0.00513 0.00000 0.00134
Si3 0.00121 0.00000 0.00153
Si4 -0.00233 0.00000 -0.00046
Si5 -0.00110 0.00000 0.00161
Si6 0.07954 0.00000 -0.27682
Si7 -0.00145 0.00000 0.00251
Si8 0.00249 0.00000 0.00232
Si9 -0.00125 0.00000 0.00163
Se1 -0.00007 0.00000 -0.00213
Se2 0.00138 0.00000 0.00058
Se3 -0.00183 0.00000 -0.00206
Se4 -0.07564 0.00000 0.10817
Se5 -0.00141 0.00000 -0.00097
Se6 0.00107 0.00000 -0.00208
Se7 -0.00062 0.00000 0.00017
Se8 0.00134 0.00000 -0.00097
Se9 -0.00015 0.00000 0.00097
Se10 0.00164 0.00000 0.00059
Se11 -0.00081 0.00000 -0.00016
Se12 0.00094 0.00000 -0.00219
Se13 0.00090 0.00000 -0.00177
Se14 0.00419 0.00000 0.02157
Se15 0.02587 0.00000 0.14406
Se16 0.00116 0.00000 0.00181
Se17 0.00200 0.00000 -0.00020
Se18 0.00271 0.00000 0.00295
Se19 0.00227 0.00000 -0.00062
Se20 -0.00124 0.00000 -0.00013
Se21 -0.00110 0.00000 -0.00136
Se22 -0.00046 0.00000 -0.00178
Se23 -0.00009 0.00000 -0.00146
Se24 0.00240 0.00000 -0.00125
Se25 -0.00063 0.00000 -0.00186
Se26 0.00150 0.00000 -0.00119
Se27 -0.00009 0.00000 0.00028
Zr1 -0.00191 0.00000 0.00075
Zr2 -0.00072 0.00000 0.00187
Zr3 -0.00298 0.00000 0.00129
Zr4 -0.03379 0.00000 -0.00287
Zr5 0.00064 0.00000 0.00228
Zr6 -0.00162 0.00000 0.00327

Si7 moved by -0.01490 0.00176 -0.00001
O1 -0.00180 0.00000 -0.00050
O2 0.00000 0.00000 -0.00097
O3 -0.27850 0.00197 -0.12710
Si1 0.00179 0.00000 0.00060
Si2 -0.00033 0.00000 0.00145
Si3 0.00300 0.00000 0.00653
Si4 0.00067 0.00000 0.00143
Si5 -0.02812 0.00010 -0.06497
Si6 -0.00008 0.00000 -0.00027
Si7 0.42138 -0.01904 0.11720
Si8 0.00127 -0.00002 -0.00037
Si9 -0.00285 0.00001 -0.00056
Se1 0.00040 0.00000 0.00060
Se2 -0.00210 0.00000 0.00024
Se3 -0.00240 0.00000 -0.00173
Se4 0.00236 0.00000 -0.00164
Se5 -0.00201 0.00000 -0.00267
Se6 -0.00012 -0.00004 -0.00193
Se7 -0.00104 0.00000 -0.00007
Se8 0.00123 0.00000 -0.00099
Se9 0.00025 0.00000 0.00209
Se10 0.00005 0.00000 -0.00099
Se11 0.00143 0.00023 0.01031
Se12 -0.01379 0.00001 0.01070
Se13 0.00080 0.00000 -0.00072
Se14 0.00068 0.00000 -0.00031
Se15 0.00104 -0.00001 -0.00138
Se16 -0.00623 -0.00002 -0.00529
Se17 0.00203 -0.00011 -0.00267
Se18 0.00246 0.00000 0.00256
Se19 -0.09375 0.00181 0.05146
Se20 -0.00127 0.00000 0.00076
Se21 -0.00214 -0.00005 -0.00079
Se22 -0.00232 0.00001 -0.00342
Se23 0.00034 0.00004 -0.00064
Se24 0.00393 0.00000 0.00039
Se25 -0.00102 -0.00002 -0.00005
Se26 0.00169 0.00000 0.00003
Se27 -0.02357 0.01532 -0.01236
Zr1 0.00018 0.00000 0.00047
Zr2 0.00024 0.00000 0.00179
Zr3 0.01669 -0.00018 0.02060
Zr4 0.00154 -0.00002 0.00428
Zr5 0.00108 0.00001 -0.00214
Zr6 -0.00309 -0.00001 0.00107

Si7 moved by 0.01490 -0.00176 0.00001
O1 -0.00075 -0.00001 0.00022
O2 0.00098 0.00000 -0.00081
O3 0.30276 -0.00140 0.14453
Si1 0.00064 0.00000 0.00046
Si2 -0.00039 0.00000 0.00085
Si3 -0.00060 0.00000 -0.00612
Si4 -0.00016 0.00000 0.00005
Si5 0.02838 -0.00007 0.06515
Si6 0.00064 0.00000 -0.00196
Si7 -0.44348 0.01836 -0.13827
Si8 0.00126 0.00002 -0.00075
Si9 0.00163 -0.00001 -0.00095
Se1 0.00074 0.00000 0.00010
Se2 -0.00201 0.00000 0.00060
Se3 -0.00255 0.00000 -0.00086
Se4 0.00146 0.00000 -0.00030
Se5 -0.00080 0.00000 0.00198
Se6 0.00226 0.00004 -0.00076
Se7 -0.00074 0.00000 0.00179
Se8 0.00085 0.00000 0.00043
Se9 0.00058 0.00000 0.00209
Se10 0.00062 0.00000 0.00032
Se11 -0.00412 -0.00022 -0.00975
Se12 0.01277 -0.00001 -0.01330
Se13 -0.00090 0.00000 -0.00048
Se14 -0.00056 -0.00001 -0.00002
Se15 0.00199 0.00001 0.00053
Se16 -0.00041 0.00002 0.00140
Se17 -0.00162 0.00011 0.00555
Se18 0.00227 0.00000 0.00308
Se19 0.09374 -0.00191 -0.04623
Se20 -0.00118 0.00000 0.00066
Se21 -0.00076 0.00005 0.00014
Se22 0.00154 -0.00001 0.00099
Se23 -0.00083 -0.00004 -0.00022
Se24 0.00072 0.00000 0.00023
Se25 -0.00100 0.00002 -0.00065
Se26 0.00036 0.00000 0.00061
Se27 0.02332 -0.01514 0.01609
Zr1 -0.00007 0.00000 -0.00171
Zr2 -0.00140 0.00000 -0.00142
Zr3 -0.01640 0.00019 -0.02214
Zr4 0.00016 0.00002 -0.00225
Zr5 0.00006 -0.00001 0.00102
Zr6 0.00095 0.00001 0.00013

Si7 moved by 0.00036 0.00000 -0.01500
O1 0.00169 0.00000 0.00229
O2 0.00154 0.00000 0.00081
O3 -0.15080 0.00000 -0.12425
Si1 -0.00115 0.00000 -0.00087
Si2 -0.00070 0.00000 -0.00166
Si3 0.00500 0.00000 -0.00026
Si4 -0.00102 0.00000 -0.00308
Si5 -0.02465 0.00000 -0.02627
Si6 0.00193 0.00000 -0.00283
Si7 0.11563 0.00000 0.40749
Si8 0.00180 0.00000 -0.00392
Si9 -0.00033 0.00000 0.00048
Se1 0.00165 0.00000 0.00069
Se2 -0.00218 0.00000 0.00152
Se3 -0.00297 0.00000 0.00038
Se4 0.00113 0.00000 -0.00026
Se5 -0.00244 0.00000 -0.00020
Se6 -0.00060 0.00000 -0.00060
Se7 -0.00143 0.00000 0.00313
Se8 0.00074 0.00000 0.00222
Se9 0.00089 0.00000 0.00252
Se10 0.00149 0.00000 0.00198
Se11 0.00094 0.00000 0.00237
Se12 -0.00100 0.00000 0.00170
Se13 -0.00007 0.00000 -0.00184
Se14 -0.00122 0.00000 0.00107
Se15 0.00045 0.00000 0.00055
Se16 -0.00494 0.00000 0.00135
Se17 -0.00149 0.00000 -0.00100
Se18 0.00263 0.00000 0.00395
Se19 0.05751 0.00000 -0.06296
Se20 -0.00130 0.00000 0.00125
Se21 -0.00145 0.00000 -0.00069
Se22 -0.00242 0.00000 -0.00010
Se23 -0.00042 0.00000 -0.00135
Se24 0.00185 0.00000 -0.00212
Se25 0.00173 0.00000 -0.00197
Se26 0.00250 0.00000 -0.00224
Se27 -0.00575 0.00000 -0.17767
Zr1 0.00025 0.00000 -0.00460
Zr2 0.00091 0.00000 -0.00403
Zr3 0.00943 0.00000 -0.01810
Zr4 0.00423 0.00000 -0.00182
Zr5 -0.00509 0.00000 0.00065
Zr6 -0.00251 0.00000 0.00827

Si7 moved by -0.00036 0.00000 0.01500
O1 -0.00424 0.00000 -0.00258
O2 -0.00056 0.00000 -0.00260
O3 0.15799 0.00000 0.12615
Si1 0.00358 0.00000 0.00195
Si2 -0.00002 0.00000 0.00396
Si3 -0.00255 0.00000 0.00076
Si4 0.00154 0.00000 0.00456
Si5 0.02495 0.00000 0.02580
Si6 -0.00137 0.00000 0.00061
Si7 -0.11955 0.00000 -0.40550
Si8 0.00072 0.00000 0.00281
Si9 -0.00091 0.00000 -0.00200
Se1 -0.00050 0.00000 -0.00001
Se2 -0.00193 0.00000 -0.00068
Se3 -0.00197 0.00000 -0.00298
Se4 0.00269 0.00000 -0.00169
Se5 -0.00039 0.00000 -0.00051
Se6 0.00270 0.00000 -0.00207
Se7 -0.00036 0.00000 -0.00142
Se8 0.00134 0.00000 -0.00279
Se9 -0.00006 0.00000 0.00165
Se10 -0.00081 0.00000 -0.00266
Se11 -0.00366 0.00000 -0.00173
Se12 0.00002 0.00000 -0.00421
Se13 -0.00002 0.00000 0.00065
Se14 0.00134 0.00000 -0.00140
Se15 0.00257 0.00000 -0.00142
Se16 -0.00173 0.00000 -0.00521
Se17 0.00190 0.00000 0.00369
Se18 0.00209 0.00000 0.00168
Se19 -0.05744 0.00000 0.06612
Se20 -0.00114 0.00000 0.00017
Se21 -0.00144 0.00000 0.00005
Se22 0.00161 0.00000 -0.00237
Se23 -0.00004 0.00000 0.00048
Se24 0.00281 0.00000 0.00275
Se25 -0.00371 0.00000 0.00129
Se26 -0.00045 0.00000 0.00288
Se27 0.00415 0.00000 0.17625
Zr1 -0.00013 0.00000 0.00338
Zr2 -0.00204 0.00000 0.00442
Zr3 -0.00911 0.00000 0.01678
Zr4 -0.00248 0.00000 0.00389
Zr5 0.00624 0.00000 -0.00174
Zr6 0.00036 0.00000 -0.00710

Si8 moved by -0.01490 0.00176 -0.00001
O1 -0.32503 0.00135 -0.15972
O2 0.00229 0.00000 -0.00130
O3 -0.00043 0.00001 -0.00002
Si1 -0.06835 0.00007 -0.00106
Si2 -0.00097 0.00000 0.00102
Si3 -0.00156 -0.00001 -0.00181
Si4 -0.00045 0.00000 0.00257
Si5 0.00032 0.00000 -0.00015
Si6 0.00260 0.00000 -0.00227
Si7 -0.00058 -0.00002 0.00132
Si8 0.54834 -0.01733 0.07739
Si9 -0.00058 0.00000 -0.00051
Se1 0.00444 0.00000 -0.01109
Se2 -0.00187 0.00000 0.00018
Se3 -0.00184 0.00000 -0.00183
Se4 0.00099 0.00000 -0.00104
Se5 -0.00012 0.00000 -0.00017
Se6 0.00254 0.00000 -0.00048
Se7 0.00100 -0.00001 -0.00005
Se8 0.00322 -0.00005 -0.00102
Se9 0.00861 0.00023 0.00203
Se10 0.00037 0.00000 -0.00076
Se11 -0.00158 0.00000 0.00040
Se12 -0.00062 0.00000 -0.00129
Se13 -0.00011 0.00000 -0.00054
Se14 -0.00068 0.00000 0.00000
Se15 0.00063 0.00000 0.00003
Se16 -0.00350 0.00000 -0.00199
Se17 0.00000 0.00000 0.00129
Se18 0.00246 0.00000 0.00240
Se19 0.00171 0.00000 0.00047
Se20 -0.14086 0.01416 0.06726
Se21 -0.02833 0.00192 0.01220
Se22 0.00070 0.00000 -0.00029
Se23 -0.00075 -0.00001 -0.00090
Se24 0.00259 0.00001 -0.00012
Se25 -0.00508 -0.00014 0.00235
Se26 0.00020 -0.00002 -0.00230
Se27 0.00021 0.00005 0.00042
Zr1 -0.00357 -0.00002 0.00140
Zr2 -0.00585 0.00001 -0.00033
Zr3 0.00033 0.00000 -0.00044
Zr4 0.00158 0.00000 0.00122
Zr5 0.00718 -0.00021 0.01495
Zr6 0.00040 -0.00002 0.00259

Si8 moved by 0.01490 -0.00176 0.00001
O1 0.29722 -0.00197 0.14326
O2 -0.00131 0.00000 -0.00049
O3 0.00104 0.00000 0.00111
Si1 0.07002 -0.00012 0.00164
Si2 0.00025 0.00000 0.00129
Si3 0.00399 0.00001 0.00230
Si4 0.00097 0.00000 -0.00108
Si5 -0.00044 0.00000 -0.00016
Si6 -0.00203 0.00000 0.00005
Si7 -0.00059 0.00002 0.00024
Si8 -0.52178 0.01954 -0.05884
Si9 -0.00065 0.00000 -0.00102
Se1 -0.00329 0.00000 0.01176
Se2 -0.00224 0.00000 0.00066
Se3 -0.00309 0.00000 -0.00076
Se4 0.00284 0.00000 -0.00091
Se5 -0.00271 0.00000 -0.00053
Se6 -0.00043 0.00000 -0.00224
Se7 -0.00278 0.00000 0.00177
Se8 -0.00116 0.00005 0.00046
Se9 -0.00783 -0.00024 0.00212
Se10 0.00030 0.00000 0.00008
Se11 -0.00118 0.00000 0.00016
Se12 -0.00033 0.00000 -0.00127
Se13 0.00001 0.00000 -0.00065
Se14 0.00080 0.00000 -0.00034
Se15 0.00239 0.00000 -0.00089
Se16 -0.00318 0.00000 -0.00188
Se17 0.00042 0.00000 0.00140
Se18 0.00227 0.00000 0.00323
Se19 0.00189 0.00000 0.00064
Se20 0.14019 -0.01569 -0.06816
Se21 0.02564 -0.00196 -0.01350
Se22 -0.00149 0.00000 -0.00219
Se23 0.00026 0.00001 0.00004
Se24 0.00207 -0.00001 0.00074
Se25 0.00310 0.00013 -0.00309
Se26 0.00183 0.00002 0.00292
Se27 -0.00109 -0.00005 0.00164
Zr1 0.00369 0.00002 -0.00264
Zr2 0.00470 -0.00001 0.00071
Zr3 0.00005 0.00000 -0.00102
Zr4 0.00017 0.00000 0.00084
Zr5 -0.00598 0.00022 -0.01599
Zr6 -0.00254 0.00002 -0.00140

Si8 moved by 0.00036 0.00000 -0.01500
O1 -0.12460 0.00000 -0.10948
O2 0.00075 0.00000 0.00002
O3 0.00240 0.00000 0.00363
Si1 -0.03767 0.00000 0.01336
Si2 -0.00009 0.00000 -0.00061
Si3 0.00267 0.00000 0.00347
Si4 -0.00007 0.00000 -0.00080
Si5 -0.00028 0.00000 -0.00204
Si6 0.00140 0.00000 -0.00393
Si7 -0.00039 0.00000 -0.00259
Si8 0.06026 0.00000 0.30938
Si9 0.00019 0.00000 -0.00241
Se1 0.00147 0.00000 -0.01383
Se2 -0.00220 0.00000 0.00089
Se3 -0.00286 0.00000 -0.00051
Se4 0.00129 0.00000 0.00018
Se5 -0.00188 0.00000 -0.00170
Se6 -0.00006 0.00000 -0.00309
Se7 -0.00092 0.00000 0.00057
Se8 -0.00099 0.00000 -0.00051
Se9 0.00685 0.00000 -0.00087
Se10 0.00080 0.00000 0.00013
Se11 -0.00132 0.00000 0.00042
Se12 -0.00098 0.00000 -0.00063
Se13 -0.00047 0.00000 0.00047
Se14 -0.00038 0.00000 0.00135
Se15 0.00090 0.00000 0.00096
Se16 -0.00387 0.00000 -0.00012
Se17 -0.00044 0.00000 0.00325
Se18 0.00234 0.00000 0.00319
Se19 0.00138 0.00000 0.00246
Se20 0.06088 0.00000 -0.06231
Se21 0.00537 0.00000 -0.13081
Se22 -0.00113 0.00000 -0.00294
Se23 -0.00129 0.00000 0.00047
Se24 0.00224 0.00000 0.00148
Se25 -0.00140 0.00000 0.00179
Se26 -0.00344 0.00000 0.00178
Se27 -0.00196 0.00000 0.00211
Zr1 0.00008 0.00000 -0.00159
Zr2 0.00314 0.00000 0.00487
Zr3 0.00088 0.00000 -0.00406
Zr4 0.00224 0.00000 -0.00221
Zr5 0.02943 0.00000 -0.00620
Zr6 0.00168 0.00000 -0.00297

Si8 moved by -0.00036 0.00000 0.01500
O1 0.11635 0.00000 0.10880
O2 0.00022 0.00000 -0.00181
O3 -0.00179 0.00000 -0.00256
Si1 0.04012 0.00000 -0.01230
Si2 -0.00063 0.00000 0.00293
Si3 -0.00025 0.00000 -0.00298
Si4 0.00059 0.00000 0.00229
Si5 0.00017 0.00000 0.00174
Si6 -0.00085 0.00000 0.00170
Si7 -0.00078 0.00000 0.00415
Si8 -0.05001 0.00000 -0.32164
Si9 -0.00141 0.00000 0.00087
Se1 -0.00030 0.00000 0.01461
Se2 -0.00191 0.00000 -0.00006
Se3 -0.00209 0.00000 -0.00209
Se4 0.00254 0.00000 -0.00212
Se5 -0.00094 0.00000 0.00100
Se6 0.00218 0.00000 0.00038
Se7 -0.00087 0.00000 0.00113
Se8 0.00307 0.00000 -0.00006
Se9 -0.00611 0.00000 0.00500
Se10 -0.00013 0.00000 -0.00082
Se11 -0.00145 0.00000 0.00014
Se12 0.00001 0.00000 -0.00194
Se13 0.00037 0.00000 -0.00166
Se14 0.00050 0.00000 -0.00167
Se15 0.00212 0.00000 -0.00182
Se16 -0.00282 0.00000 -0.00373
Se17 0.00086 0.00000 -0.00055
Se18 0.00238 0.00000 0.00244
Se19 0.00222 0.00000 -0.00134
Se20 -0.06336 0.00000 0.06505
Se21 -0.00997 0.00000 0.14007
Se22 0.00035 0.00000 0.00046
Se23 0.00079 0.00000 -0.00133
Se24 0.00242 0.00000 -0.00085
Se25 -0.00081 0.00000 -0.00236
Se26 0.00552 0.00000 -0.00118
Se27 0.00109 0.00000 -0.00004
Zr1 0.00005 0.00000 0.00037
Zr2 -0.00432 0.00000 -0.00448
Zr3 -0.00050 0.00000 0.00259
Zr4 -0.00048 0.00000 0.00425
Zr5 -0.02840 0.00000 0.00525
Zr6 -0.00377 0.00000 0.00418

Si9 moved by -0.01490 0.00176 -0.00001
O1 -0.00131 0.00000 -0.00039
O2 0.00068 0.00000 -0.00100
O3 0.00366 0.00000 0.00221
Si1 0.00081 -0.00001 0.00136
Si2 -0.00043 0.00001 0.00134
Si3 0.00134 -0.00002 -0.00191
Si4 0.00016 0.00000 0.00077
Si5 -0.00361 0.00000 -0.00028
Si6 0.00008 -0.00001 -0.00048
Si7 -0.00283 0.00001 0.00099
Si8 0.00130 0.00000 0.00024
Si9 0.19826 -0.01738 -0.02483
Se1 0.00041 -0.00002 -0.00102
Se2 -0.00223 -0.00001 0.00047
Se3 -0.00244 0.00000 -0.00131
Se4 0.00192 0.00000 -0.00104
Se5 -0.00140 0.00000 0.00012
Se6 0.00128 0.00002 -0.00042
Se7 -0.00089 0.00000 0.00104
Se8 0.00104 0.00000 -0.00006
Se9 0.00046 0.00001 0.00173
Se10 0.00035 0.00000 -0.00028
Se11 -0.00122 0.00002 0.00027
Se12 0.00158 0.00000 -0.00152
Se13 -0.02725 0.01403 0.02186
Se14 -0.00042 0.00000 -0.00035
Se15 0.00154 -0.00002 -0.00087
Se16 -0.00313 0.00000 -0.00146
Se17 0.00079 0.00001 0.00170
Se18 0.00236 0.00000 0.00281
Se19 0.00160 0.00003 0.00030
Se20 -0.00109 0.00000 0.00036
Se21 -0.00133 0.00002 -0.00085
Se22 -0.00063 0.00009 -0.00029
Se23 -0.12094 0.00143 0.04994
Se24 -0.08084 0.00137 -0.05633
Se25 -0.00313 0.00014 -0.00327
Se26 -0.00408 0.00008 0.00052
Se27 -0.00011 0.00000 0.00096
Zr1 0.00008 0.00000 -0.00067
Zr2 -0.00061 0.00000 -0.00052
Zr3 -0.00247 -0.00001 -0.00166
Zr4 0.00171 0.00001 -0.00032
Zr5 0.00269 0.00008 0.00196
Zr6 0.03832 0.00016 0.01020

Si9 moved by 0.01490 -0.00176 0.00001
O1 -0.00125 -0.00001 0.00010
O2 0.00029 0.00000 -0.00080
O3 -0.00301 0.00001 -0.00108
Si1 0.00163 0.00000 -0.00028
Si2 -0.00029 -0.00001 0.00098
Si3 0.00107 0.00002 0.00243
Si4 0.00036 0.00000 0.00073
Si5 0.00346 0.00000 -0.00005
Si6 0.00047 0.00001 -0.00173
Si7 0.00165 -0.00001 0.00053
Si8 0.00123 0.00000 -0.00135
Si9 -0.20352 0.01709 0.03246
Se1 0.00072 0.00002 0.00169
Se2 -0.00187 0.00001 0.00036
Se3 -0.00250 0.00000 -0.00129
Se4 0.00191 0.00000 -0.00091
Se5 -0.00142 0.00000 -0.00083
Se6 0.00085 -0.00002 -0.00230
Se7 -0.00089 0.00000 0.00065
Se8 0.00105 0.00000 -0.00051
Se9 0.00037 -0.00001 0.00244
Se10 0.00032 0.00000 -0.00041
Se11 -0.00153 -0.00002 0.00028
Se12 -0.00253 0.00000 -0.00105
Se13 0.02782 -0.01378 -0.02443
Se14 0.00055 0.00000 0.00001
Se15 0.00149 0.00002 0.00000
Se16 -0.00355 0.00000 -0.00241
Se17 -0.00039 -0.00001 0.00099
Se18 0.00237 0.00000 0.00282
Se19 0.00201 -0.00003 0.00084
Se20 -0.00136 0.00000 0.00106
Se21 -0.00157 -0.00001 0.00018
Se22 -0.00014 -0.00008 -0.00222
Se23 0.12616 -0.00130 -0.05540
Se24 0.08335 -0.00146 0.05340
Se25 0.00106 -0.00014 0.00256
Se26 0.00613 -0.00008 0.00020
Se27 -0.00076 0.00000 0.00113
Zr1 0.00004 0.00000 -0.00054
Zr2 -0.00055 0.00000 0.00093
Zr3 0.00287 0.00001 0.00015
Zr4 0.00004 0.00000 0.00240
Zr5 -0.00154 -0.00008 -0.00304
Zr6 -0.04060 -0.00016 -0.00871

Si9 moved by 0.00036 0.00000 -0.01500
O1 -0.00112 0.00000 0.00115
O2 -0.00182 0.00000 0.00092
O3 -0.00198 0.00000 -0.00215
Si1 0.00097 0.00000 -0.00230
Si2 0.00206 0.00000 -0.00282
Si3 0.00110 0.00000 -0.00209
Si4 0.00154 0.00000 -0.00169
Si5 0.00011 0.00000 0.00159
Si6 0.00081 0.00000 -0.00351
Si7 -0.00033 0.00000 0.00202
Si8 0.00153 0.00000 -0.00222
Si9 -0.03362 0.00000 0.33791
Se1 0.00091 0.00000 0.00184
Se2 -0.00297 0.00000 0.00148
Se3 -0.00364 0.00000 0.00105
Se4 0.00186 0.00000 -0.00045
Se5 -0.00129 0.00000 0.00084
Se6 0.00162 0.00000 0.00005
Se7 -0.00121 0.00000 0.00284
Se8 0.00063 0.00000 0.00134
Se9 0.00062 0.00000 0.00316
Se10 0.00067 0.00000 0.00090
Se11 -0.00130 0.00000 0.00175
Se12 0.00083 0.00000 -0.00224
Se13 0.02361 0.00000 -0.16898
Se14 0.00140 0.00000 0.00059
Se15 0.00081 0.00000 -0.00024
Se16 -0.00254 0.00000 -0.00297
Se17 0.00188 0.00000 -0.00100
Se18 0.00224 0.00000 0.00350
Se19 0.00181 0.00000 -0.00092
Se20 -0.00146 0.00000 0.00131
Se21 -0.00197 0.00000 0.00038
Se22 -0.00092 0.00000 -0.00022
Se23 0.06941 0.00000 -0.06128
Se24 -0.06808 0.00000 -0.08421
Se25 -0.00358 0.00000 -0.00115
Se26 0.00271 0.00000 0.00240
Se27 -0.00024 0.00000 0.00034
Zr1 0.00099 0.00000 -0.00381
Zr2 -0.00036 0.00000 -0.00254
Zr3 -0.00110 0.00000 0.00434
Zr4 -0.00152 0.00000 0.00234
Zr5 0.00221 0.00000 -0.00355
Zr6 0.00871 0.00000 -0.02364

Si9 moved by -0.00036 0.00000 0.01500
O1 -0.00144 0.00000 -0.00143
O2 0.00279 0.00000 -0.00270
O3 0.00258 0.00000 0.00323
Si1 0.00147 0.00000 0.00335
Si2 -0.00277 0.00000 0.00512
Si3 0.00131 0.00000 0.00259
Si4 -0.00101 0.00000 0.00317
Si5 -0.00024 0.00000 -0.00189
Si6 -0.00025 0.00000 0.00129
Si7 -0.00083 0.00000 -0.00047
Si8 0.00101 0.00000 0.00109
Si9 0.03428 0.00000 -0.33775
Se1 0.00023 0.00000 -0.00113
Se2 -0.00114 0.00000 -0.00065
Se3 -0.00130 0.00000 -0.00363
Se4 0.00196 0.00000 -0.00150
Se5 -0.00153 0.00000 -0.00155
Se6 0.00051 0.00000 -0.00276
Se7 -0.00057 0.00000 -0.00113
Se8 0.00146 0.00000 -0.00190
Se9 0.00021 0.00000 0.00102
Se10 0.00000 0.00000 -0.00158
Se11 -0.00142 0.00000 -0.00118
Se12 -0.00178 0.00000 -0.00033
Se13 -0.02466 0.00000 0.17132
Se14 -0.00127 0.00000 -0.00092
Se15 0.00220 0.00000 -0.00065
Se16 -0.00414 0.00000 -0.00089
Se17 -0.00151 0.00000 0.00367
Se18 0.00249 0.00000 0.00214
Se19 0.00178 0.00000 0.00204
Se20 -0.00098 0.00000 0.00012
Se21 -0.00094 0.00000 -0.00102
Se22 0.00014 0.00000 -0.00227
Se23 -0.06684 0.00000 0.05917
Se24 0.06870 0.00000 0.08108
Se25 0.00155 0.00000 0.00045
Se26 -0.00072 0.00000 -0.00172
Se27 -0.00064 0.00000 0.00174
Zr1 -0.00087 0.00000 0.00258
Zr2 -0.00080 0.00000 0.00294
Zr3 0.00148 0.00000 -0.00580
Zr4 0.00328 0.00000 -0.00028
Zr5 -0.00104 0.00000 0.00243
Zr6 -0.01071 0.00000 0.02461

Se1 moved by -0.01490 0.00176 -0.00001
O1 -0.00964 -0.00052 0.01290
O2 0.00005 0.00000 -0.00098
O3 -0.00020 0.00000 -0.00037
Si1 -0.04384 0.00119 0.04291
Si2 -0.00028 0.00000 0.00150
Si3 0.00127 0.00001 -0.00007
Si4 0.00049 0.00000 0.00063
Si5 0.00001 0.00000 0.00045
Si6 -0.00061 -0.00001 -0.00050
Si7 -0.00075 0.00000 0.00183
Si8 0.00515 0.00000 0.00040
Si9 -0.00078 -0.00002 -0.00044
Se1 0.11674 -0.00398 -0.01953
Se2 -0.00207 0.00000 0.00041
Se3 -0.00247 0.00001 -0.00124
Se4 0.00236 0.00002 -0.00095
Se5 -0.00266 0.00007 0.00024
Se6 0.00073 0.00000 -0.00125
Se7 -0.00112 0.00000 0.00106
Se8 0.00063 0.00001 0.00013
Se9 0.00509 0.00063 -0.00648
Se10 0.00024 0.00000 -0.00031
Se11 -0.00136 0.00000 0.00018
Se12 -0.00033 0.00000 -0.00142
Se13 0.00009 0.00000 -0.00090
Se14 0.00043 0.00000 -0.00044
Se15 0.00192 0.00000 -0.00090
Se16 -0.00319 0.00000 -0.00228
Se17 0.00044 0.00001 0.00093
Se18 0.00235 0.00000 0.00285
Se19 0.00205 0.00000 0.00020
Se20 -0.00150 -0.00004 0.00054
Se21 -0.01588 0.00007 -0.00569
Se22 -0.00037 0.00000 -0.00111
Se23 0.00010 -0.00005 0.00012
Se24 0.00236 -0.00001 0.00050
Se25 0.00054 0.00218 -0.00530
Se26 0.00138 0.00016 0.00847
Se27 -0.00006 0.00000 0.00078
Zr1 0.00081 0.00000 -0.00102
Zr2 -0.00007 -0.00001 -0.00048
Zr3 0.00001 -0.00001 -0.00005
Zr4 0.00036 0.00000 0.00159
Zr5 -0.05496 0.00009 -0.02798
Zr6 -0.00344 0.00019 0.00111

Se1 moved by 0.01490 -0.00176 0.00001
O1 0.00719 0.00053 -0.01341
O2 0.00094 0.00000 -0.00080
O3 0.00081 0.00000 0.00146
Si1 0.04552 -0.00115 -0.04255
Si2 -0.00043 0.00000 0.00080
Si3 0.00114 -0.00001 0.00057
Si4 0.00003 0.00000 0.00084
Si5 -0.00013 0.00000 -0.00077
Si6 0.00118 0.00001 -0.00173
Si7 -0.00041 0.00000 -0.00029
Si8 -0.00255 0.00000 -0.00151
Si9 -0.00046 0.00002 -0.00111
Se1 -0.11569 0.00422 0.01958
Se2 -0.00204 0.00000 0.00044
Se3 -0.00247 -0.00001 -0.00135
Se4 0.00147 -0.00002 -0.00099
Se5 -0.00020 -0.00006 -0.00094
Se6 0.00141 0.00000 -0.00146
Se7 -0.00067 0.00000 0.00065
Se8 0.00145 0.00000 -0.00069
Se9 -0.00417 -0.00063 0.01071
Se10 0.00044 0.00000 -0.00037
Se11 -0.00140 0.00000 0.00038
Se12 -0.00064 0.00000 -0.00114
Se13 -0.00018 0.00000 -0.00029
Se14 -0.00031 0.00000 0.00011
Se15 0.00111 0.00000 0.00004
Se16 -0.00349 0.00000 -0.00157
Se17 -0.00002 -0.00001 0.00177
Se18 0.00238 0.00000 0.00279
Se19 0.00155 0.00000 0.00092
Se20 -0.00095 0.00004 0.00088
Se21 0.01347 -0.00005 0.00521
Se22 -0.00042 0.00000 -0.00138
Se23 -0.00057 0.00005 -0.00095
Se24 0.00231 0.00001 0.00015
Se25 -0.00254 -0.00224 0.00454
Se26 0.00072 -0.00017 -0.00764
Se27 -0.00082 0.00001 0.00130
Zr1 -0.00070 0.00000 -0.00021
Zr2 -0.00109 0.00001 0.00089
Zr3 0.00037 0.00001 -0.00142
Zr4 0.00140 0.00000 0.00045
Zr5 0.05624 -0.00035 0.02806
Zr6 0.00123 -0.00019 0.00003

Se1 moved by 0.00036 0.00000 -0.01500
O1 0.02139 0.00000 0.00103
O2 -0.00060 0.00000 -0.00166
O3 -0.00001 0.00000 0.00002
Si1 0.03873 0.00000 -0.12434
Si2 -0.00050 0.00000 0.00308
Si3 0.00089 0.00000 -0.00161
Si4 0.00096 0.00000 0.00132
Si5 -0.00060 0.00000 0.00049
Si6 -0.00213 0.00000 0.00131
Si7 -0.00033 0.00000 0.00111
Si8 -0.01039 0.00000 -0.01516
Si9 -0.00197 0.00000 0.00070
Se1 -0.02459 0.00000 0.20081
Se2 -0.00195 0.00000 0.00007
Se3 -0.00239 0.00000 -0.00176
Se4 0.00310 0.00000 -0.00138
Se5 -0.00082 0.00000 0.00077
Se6 0.00123 0.00000 -0.00036
Se7 -0.00171 0.00000 0.00125
Se8 0.00071 0.00000 0.00090
Se9 0.00403 0.00000 -0.01508
Se10 -0.00016 0.00000 -0.00062
Se11 -0.00124 0.00000 0.00028
Se12 0.00002 0.00000 -0.00173
Se13 0.00048 0.00000 -0.00148
Se14 0.00098 0.00000 -0.00129
Se15 0.00265 0.00000 -0.00192
Se16 -0.00293 0.00000 -0.00328
Se17 0.00073 0.00000 0.00003
Se18 0.00232 0.00000 0.00268
Se19 0.00199 0.00000 -0.00017
Se20 -0.00008 0.00000 0.00369
Se21 -0.00693 0.00000 0.00671
Se22 -0.00027 0.00000 -0.00031
Se23 0.00130 0.00000 -0.00273
Se24 0.00267 0.00000 -0.00111
Se25 -0.00044 0.00000 -0.01157
Se26 0.00989 0.00000 -0.01598
Se27 -0.00031 0.00000 0.00079
Zr1 0.00191 0.00000 -0.00108
Zr2 -0.00040 0.00000 -0.00284
Zr3 -0.00037 0.00000 0.00132
Zr4 -0.00064 0.00000 0.00334
Zr5 -0.03083 0.00000 -0.02682
Zr6 -0.00340 0.00000 0.00257

Se1 moved by -0.00036 0.00000 0.01500
O1 -0.02348 0.00000 -0.00137
O2 0.00157 0.00000 -0.00014
O3 0.00063 0.00000 0.00106
Si1 -0.03272 0.00000 0.11717
Si2 -0.00022 0.00000 -0.00074
Si3 0.00152 0.00000 0.00207
Si4 -0.00043 0.00000 0.00016
Si5 0.00047 0.00000 -0.00079
Si6 0.00267 0.00000 -0.00350
Si7 -0.00084 0.00000 0.00044
Si8 0.01277 0.00000 0.01387
Si9 0.00075 0.00000 -0.00220
Se1 0.02083 0.00000 -0.19223
Se2 -0.00216 0.00000 0.00076
Se3 -0.00254 0.00000 -0.00084
Se4 0.00073 0.00000 -0.00055
Se5 -0.00199 0.00000 -0.00147
Se6 0.00091 0.00000 -0.00233
Se7 -0.00008 0.00000 0.00047
Se8 0.00137 0.00000 -0.00144
Se9 -0.00320 0.00000 0.01860
Se10 0.00083 0.00000 -0.00006
Se11 -0.00152 0.00000 0.00028
Se12 -0.00097 0.00000 -0.00084
Se13 -0.00058 0.00000 0.00028
Se14 -0.00084 0.00000 0.00094
Se15 0.00039 0.00000 0.00103
Se16 -0.00374 0.00000 -0.00060
Se17 -0.00031 0.00000 0.00264
Se18 0.00240 0.00000 0.00295
Se19 0.00161 0.00000 0.00129
Se20 -0.00234 0.00000 -0.00224
Se21 0.00392 0.00000 -0.00740
Se22 -0.00051 0.00000 -0.00216
Se23 -0.00179 0.00000 0.00184
Se24 0.00200 0.00000 0.00169
Se25 -0.00154 0.00000 0.01103
Se26 -0.00805 0.00000 0.01682
Se27 -0.00056 0.00000 0.00129
Zr1 -0.00177 0.00000 -0.00017
Zr2 -0.00076 0.00000 0.00317
Zr3 0.00074 0.00000 -0.00277
Zr4 0.00237 0.00000 -0.00125
Zr5 0.03316 0.00000 0.02643
Zr6 0.00131 0.00000 -0.00119

Se2 moved by -0.01490 0.00176 -0.00001
O1 -0.00135 0.00000 -0.00013
O2 -0.02966 0.00104 0.01214
O3 0.00046 0.00000 0.00066
Si1 0.00128 0.00000 0.00046
Si2 -0.09471 0.01574 0.07462
Si3 0.00114 0.00000 -0.00011
Si4 0.00947 0.00024 -0.00369
Si5 -0.00039 0.00000 -0.00011
Si6 0.00171 -0.00006 -0.00444
Si7 -0.00063 0.00000 0.00065
Si8 0.00145 0.00000 -0.00069
Si9 -0.00079 -0.00001 -0.00166
Se1 0.00056 0.00000 0.00044
Se2 0.11743 -0.01831 -0.08203
Se3 0.00091 0.00121 -0.00079
Se4 -0.00153 0.00033 -0.00130
Se5 -0.00134 -0.00001 -0.00016
Se6 0.00113 0.00000 -0.00109
Se7 -0.00116 -0.00005 0.00129
Se8 0.00128 -0.00003 0.00009
Se9 0.00032 0.00000 0.00219
Se10 0.00037 -0.00004 0.00132
Se11 -0.00129 0.00000 0.00025
Se12 -0.00038 0.00000 -0.00126
Se13 0.00035 0.00004 -0.00045
Se14 -0.00037 0.00002 0.00070
Se15 -0.00118 -0.00005 0.00109
Se16 -0.00382 0.00000 -0.00193
Se17 0.00012 0.00000 0.00131
Se18 0.00065 0.00005 0.00339
Se19 0.00179 0.00000 0.00058
Se20 -0.00126 0.00000 0.00077
Se21 -0.00154 0.00000 -0.00019
Se22 -0.00036 0.00000 -0.00109
Se23 -0.00032 0.00001 0.00009
Se24 0.00234 0.00000 0.00065
Se25 -0.00107 0.00000 -0.00013
Se26 0.00096 0.00000 0.00054
Se27 -0.00042 0.00000 0.00108
Zr1 -0.00070 -0.00011 -0.00182
Zr2 -0.00068 -0.00001 -0.00035
Zr3 0.00016 0.00000 -0.00058
Zr4 0.00148 0.00000 0.00047
Zr5 0.00067 0.00000 -0.00081
Zr6 -0.00109 0.00000 0.00002

Se2 moved by 0.01490 -0.00176 0.00001
O1 -0.00121 0.00000 -0.00016
O2 0.03009 -0.00093 -0.01377
O3 0.00015 0.00000 0.00043
Si1 0.00115 0.00000 0.00062
Si2 0.09444 -0.01455 -0.07050
Si3 0.00128 0.00000 0.00060
Si4 -0.00897 -0.00023 0.00516
Si5 0.00027 0.00000 -0.00020
Si6 -0.00114 0.00006 0.00229
Si7 -0.00054 0.00000 0.00090
Si8 0.00107 0.00000 -0.00042
Si9 -0.00043 0.00001 0.00016
Se1 0.00058 0.00000 0.00024
Se2 -0.12166 0.01700 0.08092
Se3 -0.00575 -0.00119 -0.00182
Se4 0.00543 -0.00035 -0.00063
Se5 -0.00147 0.00001 -0.00056
Se6 0.00101 0.00000 -0.00162
Se7 -0.00060 0.00005 0.00038
Se8 0.00082 0.00003 -0.00066
Se9 0.00050 0.00000 0.00197
Se10 0.00031 0.00004 -0.00199
Se11 -0.00147 0.00000 0.00031
Se12 -0.00058 0.00000 -0.00130
Se13 -0.00045 -0.00004 -0.00074
Se14 0.00050 -0.00003 -0.00105
Se15 0.00427 0.00006 -0.00200
Se16 -0.00286 0.00000 -0.00194
Se17 0.00029 0.00000 0.00138
Se18 0.00407 -0.00005 0.00224
Se19 0.00181 0.00000 0.00054
Se20 -0.00118 0.00000 0.00065
Se21 -0.00135 0.00000 -0.00047
Se22 -0.00043 0.00000 -0.00140
Se23 -0.00017 0.00000 -0.00096
Se24 0.00232 0.00000 -0.00005
Se25 -0.00095 0.00000 -0.00060
Se26 0.00108 0.00000 0.00009
Se27 -0.00046 0.00000 0.00100
Zr1 0.00077 0.00011 0.00060
Zr2 -0.00048 0.00001 0.00077
Zr3 0.00021 0.00000 -0.00089
Zr4 0.00028 0.00000 0.00159
Zr5 0.00047 0.00000 -0.00026
Zr6 -0.00104 0.00000 0.00118

Se2 moved by 0.00036 0.00000 -0.01500
O1 -0.00142 0.00000 -0.00034
O2 -0.00554 0.00000 0.00815
O3 -0.00006 0.00000 -0.00051
Si1 0.00122 0.00000 0.00098
Si2 0.08252 0.00000 -0.10809
Si3 0.00112 0.00000 0.00136
Si4 0.00256 0.00000 -0.00346
Si5 0.00004 0.00000 0.00080
Si6 -0.00275 0.00000 -0.00130
Si7 -0.00076 0.00000 0.00187
Si8 0.00102 0.00000 -0.00008
Si9 -0.00055 0.00000 0.00032
Se1 0.00056 0.00000 -0.00001
Se2 -0.08615 0.00000 0.11507
Se3 0.00801 0.00000 -0.01213
Se4 0.00185 0.00000 -0.00168
Se5 -0.00103 0.00000 -0.00103
Se6 0.00092 0.00000 -0.00206
Se7 0.00118 0.00000 -0.00246
Se8 0.00202 0.00000 -0.00101
Se9 0.00072 0.00000 0.00191
Se10 0.00107 0.00000 0.00206
Se11 -0.00134 0.00000 0.00017
Se12 -0.00026 0.00000 -0.00151
Se13 -0.00027 0.00000 -0.00092
Se14 0.00030 0.00000 -0.00029
Se15 0.00389 0.00000 -0.00088
Se16 -0.00260 0.00000 -0.00255
Se17 0.00045 0.00000 0.00076
Se18 0.00221 0.00000 0.00395
Se19 0.00196 0.00000 -0.00013
Se20 -0.00119 0.00000 0.00051
Se21 -0.00129 0.00000 -0.00065
Se22 -0.00045 0.00000 -0.00183
Se23 -0.00019 0.00000 -0.00100
Se24 0.00234 0.00000 -0.00022
Se25 -0.00092 0.00000 -0.00081
Se26 0.00107 0.00000 -0.00017
Se27 -0.00037 0.00000 0.00063
Zr1 -0.00717 0.00000 0.00074
Zr2 -0.00168 0.00000 0.00189
Zr3 0.00000 0.00000 0.00025
Zr4 -0.00048 0.00000 0.00182
Zr5 0.00049 0.00000 0.00020
Zr6 -0.00106 0.00000 0.00170

Se2 moved by -0.00036 0.00000 0.01500
O1 -0.00114 0.00000 0.00005
O2 0.00676 0.00000 -0.01003
O3 0.00067 0.00000 0.00160
Si1 0.00122 0.00000 0.00010
Si2 -0.08513 0.00000 0.10994
Si3 0.00129 0.00000 -0.00087
Si4 -0.00215 0.00000 0.00498
Si5 -0.00016 0.00000 -0.00110
Si6 0.00335 0.00000 -0.00101
Si7 -0.00041 0.00000 -0.00033
Si8 0.00151 0.00000 -0.00102
Si9 -0.00067 0.00000 -0.00186
Se1 0.00058 0.00000 0.00069
Se2 0.08386 0.00000 -0.11406
Se3 -0.01310 0.00000 0.00993
Se4 0.00195 0.00000 -0.00025
Se5 -0.00178 0.00000 0.00031
Se6 0.00121 0.00000 -0.00064
Se7 -0.00295 0.00000 0.00415
Se8 0.00006 0.00000 0.00045
Se9 0.00011 0.00000 0.00226
Se10 -0.00039 0.00000 -0.00276
Se11 -0.00142 0.00000 0.00038
Se12 -0.00070 0.00000 -0.00106
Se13 0.00018 0.00000 -0.00028
Se14 -0.00019 0.00000 -0.00002
Se15 -0.00084 0.00000 0.00003
Se16 -0.00407 0.00000 -0.00131
Se17 -0.00003 0.00000 0.00193
Se18 0.00253 0.00000 0.00167
Se19 0.00164 0.00000 0.00125
Se20 -0.00125 0.00000 0.00091
Se21 -0.00161 0.00000 -0.00002
Se22 -0.00034 0.00000 -0.00065
Se23 -0.00030 0.00000 0.00014
Se24 0.00232 0.00000 0.00084
Se25 -0.00111 0.00000 0.00010
Se26 0.00098 0.00000 0.00081
Se27 -0.00050 0.00000 0.00145
Zr1 0.00731 0.00000 -0.00193
Zr2 0.00052 0.00000 -0.00149
Zr3 0.00038 0.00000 -0.00171
Zr4 0.00221 0.00000 0.00023
Zr5 0.00065 0.00000 -0.00128
Zr6 -0.00107 0.00000 -0.00051

Se3 moved by -0.01490 0.00176 -0.00001
O1 -0.00194 0.00000 -0.00011
O2 -0.00298 -0.00070 -0.01687
O3 0.00049 0.00000 0.00096
Si1 0.00107 -0.00003 -0.00003
Si2 -0.02937 0.00202 -0.02130
Si3 0.00097 0.00002 -0.00038
Si4 0.00123 -0.00005 0.00276
Si5 -0.00023 0.00000 -0.00045
Si6 0.00096 0.00001 -0.00173
Si7 -0.00051 0.00000 0.00027
Si8 0.00189 0.00000 -0.00092
Si9 -0.00058 0.00000 -0.00194
Se1 0.00057 0.00001 0.00042
Se2 0.00123 0.00120 0.01097
Se3 0.10364 -0.00811 -0.00530
Se4 -0.00189 -0.00008 0.00118
Se5 -0.00084 0.00000 -0.00017
Se6 0.00102 0.00000 -0.00091
Se7 0.00453 -0.00008 0.00601
Se8 -0.00005 -0.00026 0.00175
Se9 -0.00039 0.00011 0.00157
Se10 -0.01580 0.00007 0.00074
Se11 -0.00137 0.00000 0.00032
Se12 -0.00054 0.00000 -0.00118
Se13 0.00006 0.00001 -0.00024
Se14 -0.00111 -0.00001 0.00043
Se15 0.00111 -0.00001 -0.00032
Se16 -0.00384 0.00000 -0.00172
Se17 -0.00003 0.00000 0.00160
Se18 0.00223 -0.00006 0.00232
Se19 0.00170 0.00000 0.00085
Se20 -0.00129 0.00000 0.00085
Se21 -0.00170 0.00000 -0.00001
Se22 -0.00029 0.00000 -0.00104
Se23 -0.00032 0.00000 0.00015
Se24 0.00232 0.00000 0.00087
Se25 -0.00113 0.00000 0.00004
Se26 0.00093 0.00000 0.00068
Se27 -0.00046 0.00000 0.00123
Zr1 -0.05969 0.00590 0.02307
Zr2 -0.00191 0.00003 -0.00217
Zr3 0.00038 0.00000 -0.00102
Zr4 0.00206 0.00001 0.00013
Zr5 0.00085 0.00000 -0.00103
Zr6 -0.00100 0.00000 -0.00029

Se3 moved by 0.01490 -0.00176 0.00001
O1 -0.00062 -0.00001 -0.00018
O2 0.00397 0.00067 0.01490
O3 0.00013 0.00000 0.00015
Si1 0.00138 0.00003 0.00111
Si2 0.02923 -0.00202 0.02428
Si3 0.00143 -0.00002 0.00085
Si4 -0.00086 0.00004 -0.00128
Si5 0.00012 0.00000 0.00014
Si6 -0.00036 -0.00002 -0.00051
Si7 -0.00066 0.00000 0.00126
Si8 0.00064 0.00000 -0.00020
Si9 -0.00064 0.00000 0.00039
Se1 0.00057 -0.00001 0.00027
Se2 -0.00541 -0.00120 -0.01013
Se3 -0.10765 0.00772 0.00071
Se4 0.00584 0.00009 -0.00318
Se5 -0.00198 0.00000 -0.00055
Se6 0.00113 0.00000 -0.00178
Se7 -0.00639 0.00009 -0.00417
Se8 0.00213 0.00026 -0.00239
Se9 0.00122 -0.00011 0.00262
Se10 0.01603 -0.00007 -0.00136
Se11 -0.00139 0.00000 0.00025
Se12 -0.00042 0.00000 -0.00138
Se13 -0.00016 -0.00001 -0.00094
Se14 0.00124 0.00001 -0.00077
Se15 0.00190 0.00001 -0.00054
Se16 -0.00284 0.00000 -0.00213
Se17 0.00045 0.00000 0.00110
Se18 0.00251 0.00006 0.00330
Se19 0.00190 0.00000 0.00028
Se20 -0.00116 0.00000 0.00057
Se21 -0.00120 0.00000 -0.00065
Se22 -0.00048 0.00000 -0.00143
Se23 -0.00017 0.00000 -0.00100
Se24 0.00234 0.00000 -0.00024
Se25 -0.00089 0.00000 -0.00075
Se26 0.00112 0.00000 -0.00004
Se27 -0.00042 0.00000 0.00086
Zr1 0.05875 -0.00548 -0.02283
Zr2 0.00080 -0.00002 0.00255
Zr3 0.00001 0.00000 -0.00046
Zr4 -0.00031 0.00000 0.00192
Zr5 0.00029 0.00000 -0.00005
Zr6 -0.00113 0.00000 0.00145

Se3 moved by 0.00036 0.00000 -0.01500
O1 -0.00118 0.00000 -0.00033
O2 -0.02370 0.00000 -0.00950
O3 -0.00002 0.00000 -0.00099
Si1 0.00071 0.00000 0.00067
Si2 -0.01864 0.00000 -0.13141
Si3 0.00114 0.00000 0.00186
Si4 0.01520 0.00000 -0.01213
Si5 -0.00024 0.00000 0.00131
Si6 -0.00100 0.00000 -0.00036
Si7 -0.00103 0.00000 0.00248
Si8 0.00070 0.00000 0.00024
Si9 -0.00063 0.00000 0.00164
Se1 0.00062 0.00000 -0.00013
Se2 -0.00154 0.00000 -0.01118
Se3 -0.00693 0.00000 0.20817
Se4 0.00427 0.00000 -0.00231
Se5 -0.00072 0.00000 -0.00146
Se6 0.00033 0.00000 -0.00265
Se7 0.00352 0.00000 -0.02392
Se8 0.00401 0.00000 -0.00424
Se9 -0.00021 0.00000 0.00091
Se10 0.00211 0.00000 0.00808
Se11 -0.00122 0.00000 -0.00002
Se12 -0.00007 0.00000 -0.00162
Se13 -0.00019 0.00000 -0.00145
Se14 0.00093 0.00000 -0.00068
Se15 0.00227 0.00000 -0.00062
Se16 -0.00279 0.00000 -0.00287
Se17 0.00060 0.00000 0.00044
Se18 0.00059 0.00000 0.00563
Se19 0.00208 0.00000 -0.00053
Se20 -0.00113 0.00000 0.00032
Se21 -0.00116 0.00000 -0.00087
Se22 -0.00051 0.00000 -0.00241
Se23 -0.00018 0.00000 -0.00159
Se24 0.00234 0.00000 -0.00092
Se25 -0.00085 0.00000 -0.00116
Se26 0.00113 0.00000 -0.00054
Se27 -0.00033 0.00000 0.00041
Zr1 0.02382 0.00000 -0.02583
Zr2 -0.00103 0.00000 0.00292
Zr3 -0.00023 0.00000 0.00081
Zr4 -0.00018 0.00000 0.00255
Zr5 0.00036 0.00000 0.00064
Zr6 -0.00105 0.00000 0.00263

Se3 moved by -0.00036 0.00000 0.01500
O1 -0.00137 0.00000 0.00003
O2 0.02377 0.00000 0.00743
O3 0.00062 0.00000 0.00204
Si1 0.00173 0.00000 0.00043
Si2 0.01678 0.00000 0.12414
Si3 0.00127 0.00000 -0.00132
Si4 -0.01435 0.00000 0.01327
Si5 0.00011 0.00000 -0.00158
Si6 0.00150 0.00000 -0.00184
Si7 -0.00015 0.00000 -0.00089
Si8 0.00181 0.00000 -0.00133
Si9 -0.00060 0.00000 -0.00310
Se1 0.00052 0.00000 0.00080
Se2 -0.00243 0.00000 0.01137
Se3 0.00451 0.00000 -0.20083
Se4 -0.00040 0.00000 0.00034
Se5 -0.00208 0.00000 0.00071
Se6 0.00181 0.00000 -0.00009
Se7 -0.00527 0.00000 0.02613
Se8 -0.00183 0.00000 0.00366
Se9 0.00107 0.00000 0.00327
Se10 -0.00125 0.00000 -0.00868
Se11 -0.00154 0.00000 0.00058
Se12 -0.00088 0.00000 -0.00096
Se13 0.00008 0.00000 0.00024
Se14 -0.00079 0.00000 0.00034
Se15 0.00077 0.00000 -0.00024
Se16 -0.00388 0.00000 -0.00101
Se17 -0.00017 0.00000 0.00223
Se18 0.00409 0.00000 0.00006
Se19 0.00153 0.00000 0.00162
Se20 -0.00131 0.00000 0.00108
Se21 -0.00173 0.00000 0.00019
Se22 -0.00027 0.00000 -0.00010
Se23 -0.00031 0.00000 0.00069
Se24 0.00232 0.00000 0.00150
Se25 -0.00117 0.00000 0.00042
Se26 0.00092 0.00000 0.00116
Se27 -0.00054 0.00000 0.00166
Zr1 -0.02485 0.00000 0.02473
Zr2 -0.00024 0.00000 -0.00236
Zr3 0.00060 0.00000 -0.00224
Zr4 0.00190 0.00000 -0.00047
Zr5 0.00077 0.00000 -0.00168
Zr6 -0.00108 0.00000 -0.00139

Se4 moved by -0.01490 0.00176 -0.00001
O1 -0.00018 0.00000 0.00073
O2 -0.00337 0.00003 0.00008
O3 0.00014 0.00000 0.00106
Si1 -0.00002 -0.00004 -0.00155
Si2 0.00269 -0.00009 -0.00293
Si3 0.00125 0.00000 -0.00003
Si4 0.00275 0.00000 0.00171
Si5 0.00062 0.00001 -0.00079
Si6 -0.08687 0.01389 0.07192
Si7 -0.00013 0.00000 0.00000
Si8 0.00033 0.00000 -0.00120
Si9 -0.00061 0.00000 -0.00082
Se1 0.00102 0.00002 0.00155
Se2 -0.00557 0.00035 0.00027
Se3 -0.00638 -0.00009 0.00095
Se4 0.10683 -0.01567 -0.08341
Se5 -0.00141 0.00000 -0.00026
Se6 0.00101 0.00000 -0.00122
Se7 -0.00107 0.00000 0.00092
Se8 0.00098 0.00000 -0.00029
Se9 0.00100 0.00024 0.00391
Se10 -0.00029 0.00000 -0.00087
Se11 -0.00165 0.00000 0.00045
Se12 -0.00087 0.00001 -0.00114
Se13 -0.00010 0.00000 -0.00043
Se14 -0.01044 0.00082 0.01206
Se15 0.00666 0.00030 -0.00085
Se16 -0.00326 -0.00029 0.00008
Se17 0.00021 0.00010 0.00228
Se18 0.00171 0.00002 0.00220
Se19 0.00146 0.00000 0.00124
Se20 -0.00104 0.00000 0.00087
Se21 -0.00137 0.00000 -0.00015
Se22 -0.00038 0.00000 -0.00115
Se23 -0.00028 0.00000 -0.00027
Se24 0.00234 0.00000 0.00051
Se25 -0.00106 0.00000 0.00014
Se26 0.00089 0.00000 0.00077
Se27 -0.00060 0.00000 0.00138
Zr1 0.00062 0.00000 -0.00030
Zr2 -0.00047 0.00000 -0.00006
Zr3 0.00057 0.00001 -0.00216
Zr4 -0.00495 0.00036 -0.00351
Zr5 0.00022 0.00000 -0.00160
Zr6 -0.00093 0.00000 -0.00010

Se4 moved by 0.01490 -0.00176 0.00001
O1 -0.00233 0.00000 -0.00102
O2 0.00432 -0.00003 -0.00184
O3 0.00048 0.00000 0.00005
Si1 0.00238 0.00004 0.00260
Si2 -0.00340 0.00008 0.00515
Si3 0.00117 0.00000 0.00051
Si4 -0.00222 0.00000 -0.00023
Si5 -0.00073 -0.00001 0.00046
Si6 0.08689 -0.01495 -0.07573
Si7 -0.00103 0.00000 0.00153
Si8 0.00218 0.00000 0.00009
Si9 -0.00061 0.00000 -0.00072
Se1 0.00014 -0.00002 -0.00083
Se2 0.00139 -0.00033 0.00054
Se3 0.00134 0.00008 -0.00350
Se4 -0.10259 0.01677 0.08314
Se5 -0.00141 0.00000 -0.00045
Se6 0.00112 0.00000 -0.00148
Se7 -0.00071 0.00000 0.00078
Se8 0.00111 0.00000 -0.00028
Se9 -0.00012 -0.00024 0.00027
Se10 0.00096 0.00000 0.00019
Se11 -0.00111 0.00000 0.00011
Se12 -0.00010 -0.00001 -0.00141
Se13 0.00000 0.00000 -0.00076
Se14 0.01094 -0.00087 -0.01259
Se15 -0.00375 -0.00029 0.00003
Se16 -0.00343 0.00031 -0.00391
Se17 0.00018 -0.00010 0.00042
Se18 0.00302 -0.00002 0.00343
Se19 0.00213 0.00000 -0.00011
Se20 -0.00139 0.00000 0.00055
Se21 -0.00153 0.00000 -0.00052
Se22 -0.00040 0.00000 -0.00133
Se23 -0.00021 0.00000 -0.00058
Se24 0.00232 0.00000 0.00012
Se25 -0.00096 0.00000 -0.00084
Se26 0.00115 0.00000 -0.00011
Se27 -0.00028 0.00000 0.00070
Zr1 -0.00052 0.00000 -0.00090
Zr2 -0.00069 0.00000 0.00045
Zr3 -0.00018 -0.00001 0.00067
Zr4 0.00677 -0.00037 0.00560
Zr5 0.00090 0.00000 0.00049
Zr6 -0.00119 0.00000 0.00126

Se4 moved by 0.00036 0.00000 -0.01500
O1 -0.00085 0.00000 -0.00081
O2 0.00209 0.00000 -0.00086
O3 0.00054 0.00000 0.00018
Si1 0.00032 0.00000 0.00118
Si2 -0.00342 0.00000 0.00105
Si3 0.00119 0.00000 0.00083
Si4 -0.00093 0.00000 -0.00004
Si5 -0.00059 0.00000 0.00054
Si6 0.07824 0.00000 -0.11023
Si7 -0.00127 0.00000 0.00149
Si8 0.00122 0.00000 0.00060
Si9 -0.00068 0.00000 -0.00025
Se1 0.00058 0.00000 -0.00010
Se2 -0.00231 0.00000 -0.00031
Se3 -0.00019 0.00000 -0.00263
Se4 -0.08558 0.00000 0.12168
Se5 -0.00137 0.00000 -0.00068
Se6 0.00106 0.00000 -0.00173
Se7 -0.00089 0.00000 0.00026
Se8 0.00124 0.00000 -0.00074
Se9 0.00164 0.00000 -0.00007
Se10 0.00103 0.00000 0.00004
Se11 -0.00114 0.00000 0.00009
Se12 0.00025 0.00000 -0.00151
Se13 0.00017 0.00000 -0.00090
Se14 0.00130 0.00000 0.00498
Se15 0.01214 0.00000 -0.00938
Se16 -0.00283 0.00000 -0.00102
Se17 0.00269 0.00000 0.00027
Se18 0.00257 0.00000 0.00303
Se19 0.00229 0.00000 -0.00014
Se20 -0.00109 0.00000 0.00041
Se21 -0.00122 0.00000 -0.00071
Se22 -0.00042 0.00000 -0.00151
Se23 -0.00023 0.00000 -0.00065
Se24 0.00232 0.00000 -0.00006
Se25 -0.00090 0.00000 -0.00081
Se26 0.00113 0.00000 -0.00005
Se27 -0.00024 0.00000 0.00067
Zr1 -0.00073 0.00000 0.00057
Zr2 -0.00069 0.00000 0.00117
Zr3 -0.00175 0.00000 -0.00030
Zr4 -0.00394 0.00000 -0.00511
Zr5 0.00041 0.00000 0.00022
Zr6 -0.00118 0.00000 0.00135

Se4 moved by -0.00036 0.00000 0.01500
O1 -0.00173 0.00000 0.00052
O2 -0.00108 0.00000 -0.00096
O3 0.00007 0.00000 0.00093
Si1 0.00215 0.00000 -0.00007
Si2 0.00266 0.00000 0.00136
Si3 0.00123 0.00000 -0.00036
Si4 0.00144 0.00000 0.00155
Si5 0.00047 0.00000 -0.00086
Si6 -0.07561 0.00000 0.10793
Si7 0.00010 0.00000 0.00005
Si8 0.00131 0.00000 -0.00173
Si9 -0.00055 0.00000 -0.00129
Se1 0.00056 0.00000 0.00078
Se2 -0.00179 0.00000 0.00112
Se3 -0.00477 0.00000 0.00003
Se4 0.08735 0.00000 -0.12336
Se5 -0.00145 0.00000 -0.00002
Se6 0.00108 0.00000 -0.00097
Se7 -0.00089 0.00000 0.00146
Se8 0.00084 0.00000 0.00018
Se9 -0.00086 0.00000 0.00428
Se10 -0.00037 0.00000 -0.00073
Se11 -0.00163 0.00000 0.00047
Se12 -0.00121 0.00000 -0.00105
Se13 -0.00026 0.00000 -0.00029
Se14 -0.00121 0.00000 -0.00520
Se15 -0.00895 0.00000 0.00816
Se16 -0.00386 0.00000 -0.00280
Se17 -0.00227 0.00000 0.00242
Se18 0.00216 0.00000 0.00259
Se19 0.00131 0.00000 0.00127
Se20 -0.00136 0.00000 0.00102
Se21 -0.00169 0.00000 0.00005
Se22 -0.00036 0.00000 -0.00097
Se23 -0.00026 0.00000 -0.00020
Se24 0.00234 0.00000 0.00068
Se25 -0.00113 0.00000 0.00010
Se26 0.00092 0.00000 0.00069
Se27 -0.00064 0.00000 0.00142
Zr1 0.00085 0.00000 -0.00182
Zr2 -0.00046 0.00000 -0.00079
Zr3 0.00212 0.00000 -0.00119
Zr4 0.00563 0.00000 0.00708
Zr5 0.00074 0.00000 -0.00130
Zr6 -0.00095 0.00000 -0.00017

Se5 moved by -0.01490 0.00176 -0.00001
O1 -0.00247 -0.00001 -0.00018
O2 0.00128 0.00000 -0.00113
O3 0.00117 0.00001 0.00115
Si1 0.00181 0.00000 0.00047
Si2 -0.00134 -0.00001 0.00080
Si3 -0.08740 0.00129 0.07665
Si4 0.00036 0.00000 0.00073
Si5 -0.00052 0.00000 -0.00025
Si6 0.00034 0.00000 -0.00111
Si7 -0.00120 0.00000 -0.00026
Si8 0.00255 0.00000 -0.00099
Si9 -0.00059 0.00000 -0.00065
Se1 -0.00064 0.00006 0.00089
Se2 -0.00199 -0.00001 0.00079
Se3 -0.00190 0.00000 -0.00062
Se4 0.00191 0.00000 -0.00093
Se5 0.19250 -0.00386 -0.06257
Se6 -0.02880 -0.00057 0.00232
Se7 0.00568 0.00015 0.00844
Se8 0.00052 0.00227 -0.00930
Se9 0.00056 0.00000 0.00193
Se10 0.00113 -0.00011 0.00041
Se11 -0.00126 -0.00002 0.00032
Se12 -0.00033 0.00000 -0.00127
Se13 -0.00007 0.00000 -0.00060
Se14 -0.00001 0.00000 -0.00017
Se15 0.00150 0.00000 -0.00043
Se16 -0.00332 0.00000 -0.00184
Se17 0.00014 0.00000 0.00152
Se18 0.00228 0.00002 0.00282
Se19 0.00175 0.00000 0.00116
Se20 -0.00165 -0.00001 0.00094
Se21 -0.00209 0.00000 0.00013
Se22 0.00559 0.00030 -0.00230
Se23 -0.00032 0.00000 -0.00051
Se24 0.00249 0.00000 0.00045
Se25 -0.00135 0.00000 0.00029
Se26 -0.00134 -0.00003 -0.00186
Se27 0.00005 0.00000 0.00098
Zr1 -0.00481 0.00031 -0.00024
Zr2 -0.08206 0.00023 -0.01460
Zr3 0.00010 0.00000 -0.00118
Zr4 0.00088 0.00000 0.00095
Zr5 0.00187 -0.00001 -0.00193
Zr6 -0.00098 -0.00002 0.00076

Se5 moved by 0.01490 -0.00176 0.00001
O1 -0.00007 0.00000 -0.00012
O2 -0.00031 0.00000 -0.00066
O3 -0.00053 0.00000 -0.00007
Si1 0.00062 0.00000 0.00061
Si2 0.00064 0.00001 0.00152
Si3 0.08794 -0.00142 -0.07249
Si4 0.00016 0.00000 0.00076
Si5 0.00037 0.00000 -0.00003
Si6 0.00022 0.00000 -0.00111
Si7 0.00000 0.00000 0.00181
Si8 -0.00004 0.00000 -0.00011
Si9 -0.00061 0.00000 -0.00089
Se1 0.00183 -0.00007 -0.00022
Se2 -0.00212 0.00001 0.00004
Se3 -0.00304 0.00000 -0.00199
Se4 0.00192 0.00000 -0.00102
Se5 -0.19057 0.00360 0.05945
Se6 0.03000 0.00053 -0.00484
Se7 -0.00759 -0.00016 -0.00660
Se8 0.00148 -0.00222 0.00874
Se9 0.00027 0.00000 0.00224
Se10 -0.00047 0.00011 -0.00109
Se11 -0.00149 0.00002 0.00022
Se12 -0.00061 0.00000 -0.00130
Se13 -0.00003 0.00000 -0.00059
Se14 0.00013 0.00000 -0.00017
Se15 0.00153 0.00000 -0.00044
Se16 -0.00336 0.00000 -0.00203
Se17 0.00028 0.00000 0.00116
Se18 0.00245 -0.00002 0.00281
Se19 0.00185 0.00000 -0.00004
Se20 -0.00079 0.00001 0.00048
Se21 -0.00080 0.00000 -0.00080
Se22 -0.00628 -0.00029 -0.00033
Se23 -0.00018 0.00000 -0.00034
Se24 0.00216 0.00000 0.00017
Se25 -0.00068 0.00000 -0.00100
Se26 0.00341 0.00003 0.00255
Se27 -0.00092 0.00000 0.00108
Zr1 0.00500 -0.00032 -0.00100
Zr2 0.07893 0.00015 0.01353
Zr3 0.00027 0.00000 -0.00028
Zr4 0.00087 0.00000 0.00111
Zr5 -0.00074 0.00001 0.00084
Zr6 -0.00111 0.00002 0.00041

Se5 moved by 0.00036 0.00000 -0.01500
O1 -0.00114 0.00000 0.00047
O2 0.00121 0.00000 -0.00189
O3 0.00209 0.00000 -0.00027
Si1 0.00115 0.00000 -0.00063
Si2 -0.00065 0.00000 0.00253
Si3 0.06442 0.00000 -0.09625
Si4 0.00006 0.00000 0.00343
Si5 -0.00218 0.00000 0.00190
Si6 0.00004 0.00000 -0.00050
Si7 -0.00289 0.00000 0.00090
Si8 0.00142 0.00000 -0.00188
Si9 -0.00014 0.00000 0.00043
Se1 0.00119 0.00000 0.00146
Se2 -0.00185 0.00000 -0.00025
Se3 -0.00230 0.00000 -0.00237
Se4 0.00201 0.00000 -0.00130
Se5 -0.06502 0.00000 0.14344
Se6 0.00944 0.00000 0.00676
Se7 0.00245 0.00000 -0.01818
Se8 -0.00201 0.00000 -0.00964
Se9 0.00040 0.00000 0.00265
Se10 0.00006 0.00000 -0.00313
Se11 -0.00040 0.00000 -0.00084
Se12 0.00067 0.00000 -0.00172
Se13 -0.00024 0.00000 -0.00095
Se14 0.00028 0.00000 -0.00053
Se15 0.00169 0.00000 -0.00083
Se16 -0.00329 0.00000 -0.00278
Se17 0.00054 0.00000 0.00055
Se18 0.00226 0.00000 0.00190
Se19 0.00219 0.00000 0.00013
Se20 -0.00093 0.00000 0.00113
Se21 -0.00174 0.00000 0.00036
Se22 0.00961 0.00000 -0.01009
Se23 -0.00067 0.00000 -0.00064
Se24 0.00230 0.00000 -0.00004
Se25 -0.00140 0.00000 0.00052
Se26 -0.00235 0.00000 -0.00195
Se27 -0.00004 0.00000 0.00102
Zr1 -0.00148 0.00000 -0.00006
Zr2 -0.01552 0.00000 -0.01301
Zr3 -0.00072 0.00000 0.00047
Zr4 0.00068 0.00000 0.00206
Zr5 0.00110 0.00000 -0.00269
Zr6 -0.00029 0.00000 0.00032

Se5 moved by -0.00036 0.00000 0.01500
O1 -0.00144 0.00000 -0.00078
O2 -0.00022 0.00000 0.00011
O3 -0.00151 0.00000 0.00137
Si1 0.00129 0.00000 0.00173
Si2 -0.00007 0.00000 -0.00026
Si3 -0.06671 0.00000 0.10148
Si4 0.00045 0.00000 -0.00198
Si5 0.00209 0.00000 -0.00224
Si6 0.00053 0.00000 -0.00173
Si7 0.00176 0.00000 0.00065
Si8 0.00111 0.00000 0.00079
Si9 -0.00109 0.00000 -0.00198
Se1 -0.00006 0.00000 -0.00079
Se2 -0.00226 0.00000 0.00110
Se3 -0.00266 0.00000 -0.00018
Se4 0.00181 0.00000 -0.00064
Se5 0.06738 0.00000 -0.14876
Se6 -0.00727 0.00000 -0.00961
Se7 -0.00412 0.00000 0.01957
Se8 0.00404 0.00000 0.00902
Se9 0.00042 0.00000 0.00150
Se10 0.00062 0.00000 0.00247
Se11 -0.00237 0.00000 0.00140
Se12 -0.00165 0.00000 -0.00084
Se13 0.00014 0.00000 -0.00024
Se14 -0.00016 0.00000 0.00021
Se15 0.00133 0.00000 -0.00003
Se16 -0.00339 0.00000 -0.00107
Se17 -0.00013 0.00000 0.00215
Se18 0.00247 0.00000 0.00374
Se19 0.00141 0.00000 0.00100
Se20 -0.00152 0.00000 0.00028
Se21 -0.00115 0.00000 -0.00103
Se22 -0.01066 0.00000 0.00799
Se23 0.00018 0.00000 -0.00022
Se24 0.00235 0.00000 0.00066
Se25 -0.00062 0.00000 -0.00125
Se26 0.00450 0.00000 0.00264
Se27 -0.00084 0.00000 0.00106
Zr1 0.00150 0.00000 -0.00136
Zr2 0.01410 0.00000 0.01352
Zr3 0.00112 0.00000 -0.00195
Zr4 0.00108 0.00000 -0.00001
Zr5 0.00005 0.00000 0.00165
Zr6 -0.00185 0.00000 0.00087

Se6 moved by -0.01490 0.00176 -0.00001
O1 -0.00300 -0.00001 0.00015
O2 0.00050 0.00000 -0.00099
O3 0.00157 0.00000 0.00148
Si1 0.00216 0.00000 -0.00044
Si2 -0.00034 0.00001 0.00141
Si3 -0.11316 0.00159 -0.05689
Si4 0.00032 0.00001 0.00082
Si5 -0.00123 0.00000 -0.00041
Si6 0.00034 0.00000 -0.00111
Si7 -0.00179 -0.00004 -0.00092
Si8 0.00277 0.00000 -0.00165
Si9 -0.00039 0.00001 -0.00021
Se1 0.00023 0.00000 0.00049
Se2 -0.00200 0.00000 0.00028
Se3 -0.00253 0.00000 -0.00203
Se4 0.00186 0.00000 -0.00098
Se5 -0.03037 -0.00053 0.00713
Se6 0.19633 -0.00618 0.02160
Se7 -0.00037 -0.00029 0.00077
Se8 0.00947 0.00005 -0.00110
Se9 0.00029 -0.00001 0.00225
Se10 0.00044 -0.00001 -0.00033
Se11 -0.00094 -0.00001 0.00008
Se12 -0.00010 0.00000 -0.00131
Se13 -0.00012 0.00000 -0.00080
Se14 -0.00001 0.00000 -0.00017
Se15 0.00151 0.00000 -0.00038
Se16 -0.00333 0.00000 -0.00186
Se17 0.00009 0.00000 0.00160
Se18 0.00232 0.00000 0.00277
Se19 0.00168 0.00003 0.00170
Se20 -0.00243 0.00001 0.00081
Se21 -0.00217 0.00000 0.00009
Se22 -0.00025 0.00073 -0.00482
Se23 -0.00043 0.00000 -0.00063
Se24 0.00218 0.00001 -0.00011
Se25 -0.00126 0.00000 -0.00029
Se26 0.00106 0.00001 0.00050
Se27 -0.00020 0.00020 0.00295
Zr1 -0.00133 -0.00002 -0.00123
Zr2 -0.05929 0.00443 0.03170
Zr3 -0.00005 0.00000 -0.00135
Zr4 0.00092 0.00000 0.00094
Zr5 0.00167 0.00001 -0.00043
Zr6 -0.00064 -0.00001 0.00095

Se6 moved by 0.01490 -0.00176 0.00001
O1 0.00039 0.00000 -0.00045
O2 0.00048 0.00000 -0.00079
O3 -0.00092 0.00000 -0.00035
Si1 0.00030 0.00000 0.00153
Si2 -0.00038 -0.00001 0.00089
Si3 0.12122 -0.00144 0.06185
Si4 0.00019 -0.00001 0.00064
Si5 0.00109 0.00000 0.00009
Si6 0.00022 0.00000 -0.00111
Si7 0.00059 0.00004 0.00241
Si8 -0.00020 0.00000 0.00051
Si9 -0.00082 -0.00002 -0.00132
Se1 0.00091 0.00000 0.00019
Se2 -0.00211 0.00000 0.00056
Se3 -0.00241 0.00000 -0.00055
Se4 0.00197 0.00000 -0.00096
Se5 0.02843 0.00056 -0.00807
Se6 -0.20105 0.00635 -0.02767
Se7 -0.00147 0.00028 0.00105
Se8 -0.00743 -0.00007 0.00067
Se9 0.00053 0.00000 0.00192
Se10 0.00023 0.00001 -0.00031
Se11 -0.00182 0.00001 0.00048
Se12 -0.00085 0.00000 -0.00125
Se13 0.00002 0.00000 -0.00040
Se14 0.00012 0.00000 -0.00017
Se15 0.00152 0.00000 -0.00048
Se16 -0.00335 0.00000 -0.00198
Se17 0.00033 0.00000 0.00111
Se18 0.00242 0.00000 0.00287
Se19 0.00191 -0.00003 -0.00054
Se20 -0.00006 -0.00001 0.00061
Se21 -0.00075 0.00000 -0.00074
Se22 -0.00059 -0.00074 0.00233
Se23 -0.00006 0.00000 -0.00023
Se24 0.00247 -0.00001 0.00073
Se25 -0.00078 0.00000 -0.00041
Se26 0.00097 -0.00001 0.00014
Se27 -0.00065 -0.00019 -0.00083
Zr1 0.00144 0.00002 -0.00003
Zr2 0.05868 -0.00475 -0.03243
Zr3 0.00043 0.00000 -0.00015
Zr4 0.00083 0.00000 0.00111
Zr5 -0.00050 0.00000 -0.00067
Zr6 -0.00147 0.00001 0.00022

Se6 moved by 0.00036 0.00000 -0.01500
O1 -0.00178 0.00000 0.00066
O2 0.00101 0.00000 -0.00219
O3 0.00113 0.00000 -0.00021
Si1 0.00150 0.00000 -0.00114
Si2 -0.00098 0.00000 0.00286
Si3 -0.03912 0.00000 -0.04518
Si4 0.00067 0.00000 0.00321
Si5 -0.00145 0.00000 0.00145
Si6 -0.00002 0.00000 -0.00039
Si7 -0.00115 0.00000 0.00154
Si8 0.00213 0.00000 -0.00225
Si9 0.00033 0.00000 0.00064
Se1 0.00068 0.00000 0.00132
Se2 -0.00178 0.00000 -0.00028
Se3 -0.00204 0.00000 -0.00254
Se4 0.00205 0.00000 -0.00135
Se5 0.00282 0.00000 0.00774
Se6 0.01922 0.00000 0.10723
Se7 0.00315 0.00000 -0.00188
Se8 0.00351 0.00000 -0.01977
Se9 0.00030 0.00000 0.00279
Se10 0.00009 0.00000 -0.00189
Se11 -0.00075 0.00000 -0.00011
Se12 0.00036 0.00000 -0.00163
Se13 -0.00037 0.00000 -0.00109
Se14 0.00031 0.00000 -0.00058
Se15 0.00170 0.00000 -0.00090
Se16 -0.00331 0.00000 -0.00285
Se17 0.00058 0.00000 0.00038
Se18 0.00215 0.00000 0.00200
Se19 0.00215 0.00000 -0.00059
Se20 -0.00209 0.00000 0.00061
Se21 -0.00219 0.00000 0.00066
Se22 -0.01540 0.00000 -0.00653
Se23 -0.00102 0.00000 -0.00036
Se24 0.00163 0.00000 -0.00044
Se25 -0.00158 0.00000 0.00059
Se26 0.00016 0.00000 0.00153
Se27 0.00092 0.00000 -0.00203
Zr1 -0.00271 0.00000 0.00202
Zr2 0.02638 0.00000 -0.04101
Zr3 -0.00044 0.00000 0.00086
Zr4 0.00067 0.00000 0.00219
Zr5 0.00141 0.00000 -0.00261
Zr6 0.00117 0.00000 -0.00046

Se6 moved by -0.00036 0.00000 0.01500
O1 -0.00080 0.00000 -0.00095
O2 -0.00003 0.00000 0.00041
O3 -0.00053 0.00000 0.00129
Si1 0.00094 0.00000 0.00223
Si2 0.00026 0.00000 -0.00057
Si3 0.04355 0.00000 0.04657
Si4 -0.00015 0.00000 -0.00175
Si5 0.00134 0.00000 -0.00176
Si6 0.00058 0.00000 -0.00184
Si7 -0.00003 0.00000 0.00001
Si8 0.00043 0.00000 0.00113
Si9 -0.00156 0.00000 -0.00219
Se1 0.00046 0.00000 -0.00064
Se2 -0.00232 0.00000 0.00112
Se3 -0.00291 0.00000 -0.00004
Se4 0.00178 0.00000 -0.00060
Se5 -0.00580 0.00000 -0.00843
Se6 -0.02051 0.00000 -0.10979
Se7 -0.00496 0.00000 0.00358
Se8 -0.00148 0.00000 0.01882
Se9 0.00052 0.00000 0.00138
Se10 0.00058 0.00000 0.00122
Se11 -0.00201 0.00000 0.00067
Se12 -0.00132 0.00000 -0.00093
Se13 0.00028 0.00000 -0.00010
Se14 -0.00019 0.00000 0.00025
Se15 0.00132 0.00000 0.00004
Se16 -0.00337 0.00000 -0.00100
Se17 -0.00017 0.00000 0.00231
Se18 0.00258 0.00000 0.00364
Se19 0.00145 0.00000 0.00172
Se20 -0.00040 0.00000 0.00079
Se21 -0.00071 0.00000 -0.00133
Se22 0.01497 0.00000 0.00424
Se23 0.00054 0.00000 -0.00050
Se24 0.00302 0.00000 0.00106
Se25 -0.00044 0.00000 -0.00131
Se26 0.00189 0.00000 -0.00090
Se27 -0.00185 0.00000 0.00418
Zr1 0.00286 0.00000 -0.00331
Zr2 -0.02613 0.00000 0.04056
Zr3 0.00082 0.00000 -0.00234
Zr4 0.00108 0.00000 -0.00014
Zr5 -0.00026 0.00000 0.00154
Zr6 -0.00333 0.00000 0.00165

Se7 moved by -0.01490 0.00176 -0.00001
O1 -0.00436 0.00002 -0.00136
O2 0.00554 0.00002 -0.00107
O3 0.00058 0.00000 0.00085
Si1 0.00231 -0.00004 0.00319
Si2 -0.00358 -0.00013 0.00275
Si3 -0.00227 0.00012 -0.00157
Si4 -0.00283 -0.00009 0.00375
Si5 -0.00030 0.00000 -0.00029
Si6 0.00095 0.00000 -0.00136
Si7 -0.00074 0.00000 0.00024
Si8 0.00315 -0.00001 -0.00054
Si9 -0.00061 0.00000 -0.00108
Se1 0.00035 0.00000 -0.00046
Se2 -0.00233 -0.00005 0.00245
Se3 0.00299 -0.00008 0.00324
Se4 0.00174 0.00000 -0.00098
Se5 0.00530 0.00016 0.00295
Se6 0.00159 -0.00029 0.00267
Se7 0.09472 -0.00778 0.00820
Se8 -0.01653 0.00061 0.00193
Se9 -0.00299 0.00018 0.00099
Se10 -0.00046 0.00229 -0.00301
Se11 -0.00131 0.00000 0.00025
Se12 -0.00044 0.00000 -0.00126
Se13 -0.00001 0.00000 -0.00052
Se14 -0.00013 0.00000 -0.00009
Se15 0.00123 0.00000 -0.00034
Se16 -0.00354 0.00001 -0.00181
Se17 0.00011 0.00000 0.00147
Se18 0.00274 -0.00009 0.00189
Se19 0.00176 0.00000 0.00083
Se20 -0.00129 0.00002 0.00091
Se21 -0.00192 0.00000 -0.00015
Se22 0.00083 0.00015 -0.00213
Se23 -0.00024 0.00000 -0.00030
Se24 0.00235 0.00000 0.00043
Se25 -0.00109 0.00000 -0.00041
Se26 0.00108 0.00000 0.00034
Se27 -0.00034 0.00000 0.00123
Zr1 -0.03660 0.00310 -0.04283
Zr2 -0.04695 0.00191 0.02072
Zr3 0.00022 0.00000 -0.00091
Zr4 0.00129 -0.00001 0.00082
Zr5 0.00111 0.00000 -0.00007
Zr6 -0.00105 0.00000 0.00048

Se7 moved by 0.01490 -0.00176 0.00001
O1 0.00183 -0.00003 0.00108
O2 -0.00465 -0.00001 -0.00074
O3 0.00003 0.00000 0.00024
Si1 0.00015 0.00005 -0.00213
Si2 0.00283 0.00014 -0.00045
Si3 0.00464 -0.00013 0.00205
Si4 0.00342 0.00009 -0.00230
Si5 0.00018 0.00000 -0.00002
Si6 -0.00040 0.00000 -0.00085
Si7 -0.00043 0.00000 0.00131
Si8 -0.00064 0.00000 -0.00058
Si9 -0.00061 0.00000 -0.00045
Se1 0.00080 0.00000 0.00116
Se2 -0.00176 0.00005 -0.00164
Se3 -0.00793 0.00009 -0.00572
Se4 0.00209 0.00000 -0.00098
Se5 -0.00798 -0.00014 -0.00387
Se6 0.00050 0.00028 -0.00540
Se7 -0.09510 0.00726 -0.00763
Se8 0.01826 -0.00051 -0.00256
Se9 0.00391 -0.00019 0.00317
Se10 0.00123 -0.00238 0.00239
Se11 -0.00145 0.00000 0.00030
Se12 -0.00051 0.00000 -0.00130
Se13 -0.00008 0.00000 -0.00067
Se14 0.00026 0.00000 -0.00025
Se15 0.00180 0.00000 -0.00052
Se16 -0.00314 -0.00001 -0.00205
Se17 0.00031 0.00000 0.00122
Se18 0.00198 0.00009 0.00376
Se19 0.00185 0.00000 0.00030
Se20 -0.00114 -0.00002 0.00051
Se21 -0.00098 0.00000 -0.00051
Se22 -0.00161 -0.00015 -0.00035
Se23 -0.00025 0.00000 -0.00056
Se24 0.00231 0.00000 0.00019
Se25 -0.00094 0.00000 -0.00030
Se26 0.00097 0.00000 0.00031
Se27 -0.00054 0.00000 0.00085
Zr1 0.03706 -0.00254 0.04110
Zr2 0.04416 -0.00196 -0.01847
Zr3 0.00016 0.00000 -0.00055
Zr4 0.00046 0.00001 0.00125
Zr5 0.00003 0.00000 -0.00102
Zr6 -0.00108 0.00000 0.00070

Se7 moved by 0.00036 0.00000 -0.01500
O1 0.00006 0.00000 0.00057
O2 -0.00338 0.00000 -0.00161
O3 0.00034 0.00000 -0.00149
Si1 0.00121 0.00000 -0.00072
Si2 0.00391 0.00000 0.00199
Si3 -0.00068 0.00000 0.00121
Si4 0.00010 0.00000 0.00426
Si5 -0.00107 0.00000 0.00213
Si6 -0.00015 0.00000 -0.00043
Si7 -0.00151 0.00000 0.00304
Si8 0.00031 0.00000 -0.00085
Si9 -0.00042 0.00000 0.00123
Se1 0.00078 0.00000 0.00076
Se2 -0.00158 0.00000 -0.00296
Se3 0.00263 0.00000 -0.02667
Se4 0.00199 0.00000 -0.00157
Se5 0.00598 0.00000 -0.01894
Se6 0.00093 0.00000 -0.00416
Se7 0.00614 0.00000 0.16188
Se8 0.00386 0.00000 0.00888
Se9 0.00041 0.00000 0.00266
Se10 -0.00801 0.00000 -0.00966
Se11 -0.00087 0.00000 -0.00033
Se12 0.00038 0.00000 -0.00180
Se13 -0.00017 0.00000 -0.00134
Se14 0.00045 0.00000 -0.00060
Se15 0.00177 0.00000 -0.00082
Se16 -0.00340 0.00000 -0.00320
Se17 0.00061 0.00000 0.00002
Se18 0.00246 0.00000 0.00170
Se19 0.00221 0.00000 -0.00096
Se20 -0.00110 0.00000 0.00067
Se21 -0.00138 0.00000 -0.00048
Se22 0.00045 0.00000 -0.00379
Se23 -0.00040 0.00000 -0.00124
Se24 0.00226 0.00000 -0.00070
Se25 -0.00107 0.00000 -0.00070
Se26 0.00092 0.00000 -0.00002
Se27 -0.00030 0.00000 0.00015
Zr1 -0.03008 0.00000 -0.09459
Zr2 0.01527 0.00000 -0.01750
Zr3 -0.00045 0.00000 0.00167
Zr4 0.00078 0.00000 0.00252
Zr5 0.00041 0.00000 -0.00030
Zr6 -0.00060 0.00000 0.00210

Se7 moved by -0.00036 0.00000 0.01500
O1 -0.00266 0.00000 -0.00089
O2 0.00431 0.00000 -0.00015
O3 0.00026 0.00000 0.00257
Si1 0.00124 0.00000 0.00185
Si2 -0.00452 0.00000 0.00015
Si3 0.00303 0.00000 -0.00062
Si4 0.00040 0.00000 -0.00278
Si5 0.00095 0.00000 -0.00244
Si6 0.00071 0.00000 -0.00181
Si7 0.00035 0.00000 -0.00149
Si8 0.00223 0.00000 -0.00025
Si9 -0.00081 0.00000 -0.00276
Se1 0.00036 0.00000 -0.00008
Se2 -0.00252 0.00000 0.00374
Se3 -0.00740 0.00000 0.02335
Se4 0.00184 0.00000 -0.00038
Se5 -0.00889 0.00000 0.01862
Se6 0.00123 0.00000 0.00151
Se7 -0.00495 0.00000 -0.15800
Se8 -0.00174 0.00000 -0.00951
Se9 0.00039 0.00000 0.00148
Se10 0.00862 0.00000 0.00884
Se11 -0.00189 0.00000 0.00089
Se12 -0.00133 0.00000 -0.00077
Se13 0.00007 0.00000 0.00015
Se14 -0.00033 0.00000 0.00027
Se15 0.00126 0.00000 -0.00004
Se16 -0.00328 0.00000 -0.00066
Se17 -0.00019 0.00000 0.00267
Se18 0.00227 0.00000 0.00392
Se19 0.00139 0.00000 0.00208
Se20 -0.00136 0.00000 0.00074
Se21 -0.00152 0.00000 -0.00019
Se22 -0.00124 0.00000 0.00134
Se23 -0.00009 0.00000 0.00038
Se24 0.00240 0.00000 0.00131
Se25 -0.00095 0.00000 -0.00003
Se26 0.00113 0.00000 0.00065
Se27 -0.00057 0.00000 0.00193
Zr1 0.02839 0.00000 0.09106
Zr2 -0.01760 0.00000 0.01860
Zr3 0.00083 0.00000 -0.00313
Zr4 0.00098 0.00000 -0.00047
Zr5 0.00074 0.00000 -0.00076
Zr6 -0.00154 0.00000 -0.00090

Se8 moved by -0.01490 0.00176 -0.00001
O1 -0.00672 0.00003 -0.00083
O2 0.00377 -0.00007 -0.00175
O3 0.00038 0.00000 0.00084
Si1 0.00411 0.00000 0.00147
Si2 -0.00314 -0.00002 -0.00189
Si3 -0.00298 0.00013 0.00383
Si4 0.00073 0.00026 0.00078
Si5 0.00001 0.00000 -0.00043
Si6 0.00067 0.00000 -0.00140
Si7 -0.00039 0.00000 0.00048
Si8 0.00346 -0.00006 -0.00254
Si9 -0.00062 0.00000 -0.00118
Se1 0.00016 0.00001 0.00000
Se2 -0.00182 -0.00003 0.00140
Se3 -0.00356 -0.00025 0.00160
Se4 0.00185 0.00000 -0.00078
Se5 -0.00193 0.00228 -0.00341
Se6 0.00956 0.00005 0.00125
Se7 -0.01811 0.00051 0.00327
Se8 0.09037 -0.00785 0.01757
Se9 0.00010 0.00003 0.00147
Se10 0.00430 0.00014 0.00346
Se11 -0.00141 0.00000 0.00031
Se12 -0.00057 0.00000 -0.00120
Se13 -0.00004 0.00000 -0.00041
Se14 -0.00016 0.00000 -0.00002
Se15 0.00134 0.00000 -0.00035
Se16 -0.00340 0.00000 -0.00177
Se17 0.00013 0.00000 0.00151
Se18 0.00198 0.00013 0.00264
Se19 0.00175 0.00000 0.00070
Se20 -0.00418 0.00026 0.00292
Se21 -0.00261 0.00001 0.00085
Se22 0.00128 -0.00033 -0.00110
Se23 -0.00030 0.00000 -0.00027
Se24 0.00239 0.00000 0.00056
Se25 -0.00144 0.00000 0.00010
Se26 0.00077 0.00000 0.00034
Se27 -0.00054 0.00000 0.00106
Zr1 -0.03798 0.00186 0.01627
Zr2 -0.03961 0.00291 -0.04451
Zr3 0.00028 0.00000 -0.00102
Zr4 0.00107 0.00000 0.00078
Zr5 0.00202 0.00000 -0.00091
Zr6 -0.00095 0.00000 0.00036

Se8 moved by 0.01490 -0.00176 0.00001
O1 0.00407 -0.00004 0.00053
O2 -0.00277 0.00007 -0.00005
O3 0.00024 0.00000 0.00026
Si1 -0.00163 0.00000 -0.00038
Si2 0.00241 0.00002 0.00421
Si3 0.00536 -0.00013 -0.00332
Si4 -0.00017 -0.00025 0.00069
Si5 -0.00013 0.00000 0.00012
Si6 -0.00011 0.00000 -0.00082
Si7 -0.00077 0.00000 0.00106
Si8 -0.00092 0.00005 0.00140
Si9 -0.00060 0.00000 -0.00036
Se1 0.00098 -0.00001 0.00068
Se2 -0.00228 0.00003 -0.00055
Se3 -0.00137 0.00027 -0.00414
Se4 0.00198 0.00000 -0.00117
Se5 -0.00097 -0.00220 0.00263
Se6 -0.00735 -0.00006 -0.00409
Se7 0.01668 -0.00061 -0.00147
Se8 -0.08947 0.00839 -0.01714
Se9 0.00071 -0.00003 0.00270
Se10 -0.00372 -0.00016 -0.00394
Se11 -0.00135 0.00000 0.00025
Se12 -0.00039 0.00000 -0.00136
Se13 -0.00006 0.00000 -0.00078
Se14 0.00029 0.00000 -0.00031
Se15 0.00168 0.00000 -0.00052
Se16 -0.00327 0.00000 -0.00208
Se17 0.00028 0.00000 0.00119
Se18 0.00275 -0.00012 0.00300
Se19 0.00185 0.00000 0.00043
Se20 0.00164 -0.00025 -0.00145
Se21 -0.00031 -0.00001 -0.00149
Se22 -0.00204 0.00033 -0.00137
Se23 -0.00019 0.00000 -0.00058
Se24 0.00227 0.00000 0.00007
Se25 -0.00059 0.00000 -0.00080
Se26 0.00127 0.00000 0.00030
Se27 -0.00034 0.00000 0.00102
Zr1 0.03955 -0.00181 -0.01924
Zr2 0.03804 -0.00348 0.04545
Zr3 0.00010 0.00000 -0.00046
Zr4 0.00068 0.00000 0.00128
Zr5 -0.00085 0.00001 -0.00018
Zr6 -0.00118 0.00000 0.00082

Se8 moved by 0.00036 0.00000 -0.01500
O1 0.00052 0.00000 0.00095
O2 0.00340 0.00000 -0.00310
O3 0.00021 0.00000 -0.00147
Si1 0.00011 0.00000 -0.00203
Si2 -0.00219 0.00000 0.00430
Si3 0.00344 0.00000 0.00178
Si4 0.00017 0.00000 0.00370
Si5 -0.00090 0.00000 0.00204
Si6 0.00013 0.00000 -0.00042
Si7 -0.00130 0.00000 0.00327
Si8 0.00045 0.00000 -0.00073
Si9 -0.00039 0.00000 0.00087
Se1 0.00099 0.00000 0.00153
Se2 -0.00168 0.00000 -0.00033
Se3 -0.00035 0.00000 -0.00531
Se4 0.00191 0.00000 -0.00144
Se5 -0.01041 0.00000 -0.00974
Se6 -0.00002 0.00000 -0.02045
Se7 0.00176 0.00000 0.01008
Se8 0.01466 0.00000 0.15326
Se9 0.00053 0.00000 0.00290
Se10 0.00348 0.00000 -0.02171
Se11 -0.00097 0.00000 -0.00020
Se12 0.00032 0.00000 -0.00176
Se13 -0.00014 0.00000 -0.00121
Se14 0.00033 0.00000 -0.00056
Se15 0.00164 0.00000 -0.00089
Se16 -0.00360 0.00000 -0.00323
Se17 0.00057 0.00000 0.00000
Se18 0.00159 0.00000 0.00055
Se19 0.00219 0.00000 -0.00104
Se20 0.00087 0.00000 -0.00002
Se21 -0.00169 0.00000 0.00001
Se22 -0.00188 0.00000 -0.00171
Se23 -0.00050 0.00000 -0.00107
Se24 0.00228 0.00000 -0.00047
Se25 -0.00131 0.00000 -0.00015
Se26 0.00034 0.00000 -0.00009
Se27 -0.00037 0.00000 0.00001
Zr1 0.01462 0.00000 -0.01791
Zr2 -0.02976 0.00000 -0.09280
Zr3 -0.00038 0.00000 0.00171
Zr4 0.00103 0.00000 0.00236
Zr5 0.00081 0.00000 -0.00137
Zr6 -0.00052 0.00000 0.00189

Se8 moved by -0.00036 0.00000 0.01500
O1 -0.00301 0.00000 -0.00124
O2 -0.00242 0.00000 0.00130
O3 0.00040 0.00000 0.00256
Si1 0.00230 0.00000 0.00312
Si2 0.00147 0.00000 -0.00197
Si3 -0.00103 0.00000 -0.00122
Si4 0.00036 0.00000 -0.00233
Si5 0.00078 0.00000 -0.00235
Si6 0.00043 0.00000 -0.00181
Si7 0.00014 0.00000 -0.00172
Si8 0.00204 0.00000 -0.00034
Si9 -0.00084 0.00000 -0.00240
Se1 0.00015 0.00000 -0.00085
Se2 -0.00243 0.00000 0.00116
Se3 -0.00458 0.00000 0.00263
Se4 0.00192 0.00000 -0.00051
Se5 0.00770 0.00000 0.00920
Se6 0.00214 0.00000 0.01831
Se7 -0.00358 0.00000 -0.00830
Se8 -0.01571 0.00000 -0.15551
Se9 0.00030 0.00000 0.00126
Se10 -0.00269 0.00000 0.02056
Se11 -0.00180 0.00000 0.00076
Se12 -0.00128 0.00000 -0.00081
Se13 0.00005 0.00000 0.00001
Se14 -0.00021 0.00000 0.00023
Se15 0.00138 0.00000 0.00003
Se16 -0.00308 0.00000 -0.00063
Se17 -0.00016 0.00000 0.00269
Se18 0.00312 0.00000 0.00505
Se19 0.00141 0.00000 0.00216
Se20 -0.00331 0.00000 0.00140
Se21 -0.00119 0.00000 -0.00069
Se22 0.00112 0.00000 -0.00080
Se23 0.00001 0.00000 0.00021
Se24 0.00238 0.00000 0.00109
Se25 -0.00070 0.00000 -0.00057
Se26 0.00171 0.00000 0.00073
Se27 -0.00051 0.00000 0.00207
Zr1 -0.01337 0.00000 0.01606
Zr2 0.03039 0.00000 0.09535
Zr3 0.00076 0.00000 -0.00318
Zr4 0.00072 0.00000 -0.00031
Zr5 0.00031 0.00000 0.00031
Zr6 -0.00162 0.00000 -0.00070

Se9 moved by -0.01490 0.00176 -0.00001
O1 -0.02901 0.00098 -0.01896
O2 0.00080 -0.00001 -0.00055
O3 0.00022 0.00000 0.00018
Si1 -0.06751 0.01468 -0.06575
Si2 -0.00009 0.00003 0.00023
Si3 0.00143 0.00000 0.00030
Si4 -0.00007 0.00000 0.00052
Si5 -0.00018 0.00000 0.00017
Si6 -0.00091 -0.00005 -0.00058
Si7 -0.00075 0.00000 0.00124
Si8 0.00948 0.00023 0.00607
Si9 -0.00057 0.00001 -0.00056
Se1 0.00516 0.00063 0.00399
Se2 -0.00215 0.00000 0.00072
Se3 -0.00329 0.00012 -0.00197
Se4 0.00246 0.00024 0.00029
Se5 -0.00126 0.00000 -0.00036
Se6 0.00095 -0.00001 -0.00146
Se7 -0.00439 0.00019 0.00078
Se8 0.00074 0.00003 -0.00017
Se9 0.09143 -0.01728 0.07934
Se10 0.00060 -0.00001 -0.00023
Se11 -0.00132 0.00000 0.00021
Se12 -0.00031 0.00000 -0.00139
Se13 -0.00004 0.00001 -0.00070
Se14 0.00057 0.00001 -0.00048
Se15 0.00207 0.00004 -0.00104
Se16 -0.00315 0.00000 -0.00219
Se17 0.00045 0.00000 0.00102
Se18 0.00242 0.00000 0.00290
Se19 0.00192 0.00000 0.00029
Se20 -0.00272 0.00005 -0.00033
Se21 -0.00085 -0.00005 -0.00244
Se22 -0.00047 0.00000 -0.00128
Se23 -0.00029 0.00001 -0.00051
Se24 0.00231 0.00000 0.00010
Se25 -0.00062 -0.00007 -0.00023
Se26 0.00092 0.00010 -0.00012
Se27 -0.00031 0.00000 0.00087
Zr1 -0.00132 -0.00005 -0.00026
Zr2 -0.00033 0.00004 0.00025
Zr3 -0.00002 0.00000 -0.00034
Zr4 0.00015 -0.00001 0.00152
Zr5 -0.00117 0.00014 0.00000
Zr6 -0.00096 0.00002 0.00089

Se9 moved by 0.01490 -0.00176 0.00001
O1 0.02694 -0.00109 0.01891
O2 0.00017 0.00001 -0.00124
O3 0.00040 0.00000 0.00091
Si1 0.06877 -0.01564 0.06777
Si2 -0.00063 -0.00003 0.00210
Si3 0.00099 0.00000 0.00018
Si4 0.00060 0.00000 0.00096
Si5 0.00006 0.00000 -0.00047
Si6 0.00148 0.00005 -0.00164
Si7 -0.00042 0.00000 0.00030
Si8 -0.00695 -0.00024 -0.00719
Si9 -0.00066 -0.00001 -0.00097
Se1 -0.00409 -0.00063 -0.00338
Se2 -0.00196 0.00000 0.00012
Se3 -0.00168 -0.00011 -0.00066
Se4 0.00133 -0.00024 -0.00222
Se5 -0.00155 0.00000 -0.00034
Se6 0.00119 0.00000 -0.00124
Se7 0.00251 -0.00018 0.00094
Se8 0.00135 -0.00003 -0.00039
Se9 -0.08970 0.01834 -0.07627
Se10 0.00008 0.00001 -0.00044
Se11 -0.00145 0.00000 0.00035
Se12 -0.00065 0.00000 -0.00117
Se13 -0.00006 -0.00001 -0.00050
Se14 -0.00044 -0.00001 0.00014
Se15 0.00096 -0.00004 0.00017
Se16 -0.00353 0.00000 -0.00167
Se17 -0.00003 0.00000 0.00166
Se18 0.00231 0.00000 0.00273
Se19 0.00168 0.00000 0.00083
Se20 0.00029 -0.00006 0.00175
Se21 -0.00205 0.00006 0.00178
Se22 -0.00031 0.00000 -0.00121
Se23 -0.00020 -0.00001 -0.00036
Se24 0.00235 0.00000 0.00051
Se25 -0.00141 0.00008 -0.00049
Se26 0.00113 -0.00010 0.00074
Se27 -0.00057 0.00000 0.00121
Zr1 0.00139 0.00004 -0.00100
Zr2 -0.00084 -0.00004 0.00014
Zr3 0.00040 0.00000 -0.00113
Zr4 0.00160 0.00001 0.00054
Zr5 0.00236 -0.00014 -0.00106
Zr6 -0.00116 -0.00002 0.00030

Se9 moved by 0.00036 0.00000 -0.01500
O1 -0.00101 0.00000 0.00618
O2 -0.00009 0.00000 -0.00128
O3 0.00010 0.00000 0.00007
Si1 -0.07024 0.00000 -0.12689
Si2 -0.00047 0.00000 0.00201
Si3 0.00102 0.00000 -0.00081
Si4 0.00057 0.00000 0.00108
Si5 -0.00042 0.00000 0.00035
Si6 -0.00146 0.00000 -0.00007
Si7 -0.00058 0.00000 0.00120
Si8 0.00107 0.00000 -0.00362
Si9 -0.00097 0.00000 0.00029
Se1 -0.00816 0.00000 -0.01658
Se2 -0.00194 0.00000 0.00023
Se3 -0.00299 0.00000 -0.00249
Se4 0.00375 0.00000 -0.00316
Se5 -0.00157 0.00000 0.00022
Se6 0.00124 0.00000 -0.00064
Se7 -0.00190 0.00000 0.00144
Se8 0.00043 0.00000 0.00053
Se9 0.07531 0.00000 0.14258
Se10 0.00011 0.00000 -0.00058
Se11 -0.00127 0.00000 0.00026
Se12 -0.00011 0.00000 -0.00157
Se13 0.00011 0.00000 -0.00111
Se14 0.00056 0.00000 -0.00069
Se15 0.00238 0.00000 -0.00161
Se16 -0.00306 0.00000 -0.00274
Se17 0.00055 0.00000 0.00052
Se18 0.00235 0.00000 0.00274
Se19 0.00194 0.00000 0.00004
Se20 -0.00155 0.00000 0.00165
Se21 -0.00254 0.00000 0.00137
Se22 -0.00028 0.00000 -0.00064
Se23 0.00008 0.00000 -0.00147
Se24 0.00248 0.00000 -0.00069
Se25 -0.00129 0.00000 -0.00199
Se26 0.00159 0.00000 -0.00248
Se27 -0.00028 0.00000 0.00084
Zr1 0.00191 0.00000 0.00037
Zr2 -0.00017 0.00000 -0.00225
Zr3 -0.00019 0.00000 0.00052
Zr4 -0.00024 0.00000 0.00240
Zr5 0.00660 0.00000 0.00328
Zr6 -0.00138 0.00000 0.00321

Se9 moved by -0.00036 0.00000 0.01500
O1 -0.00176 0.00000 -0.00663
O2 0.00104 0.00000 -0.00052
O3 0.00051 0.00000 0.00101
Si1 0.07497 0.00000 0.12845
Si2 -0.00026 0.00000 0.00032
Si3 0.00140 0.00000 0.00130
Si4 -0.00003 0.00000 0.00039
Si5 0.00030 0.00000 -0.00065
Si6 0.00202 0.00000 -0.00217
Si7 -0.00058 0.00000 0.00035
Si8 0.00156 0.00000 0.00257
Si9 -0.00025 0.00000 -0.00182
Se1 0.00934 0.00000 0.01769
Se2 -0.00217 0.00000 0.00060
Se3 -0.00198 0.00000 -0.00014
Se4 0.00011 0.00000 0.00116
Se5 -0.00125 0.00000 -0.00093
Se6 0.00090 0.00000 -0.00206
Se7 0.00013 0.00000 0.00030
Se8 0.00165 0.00000 -0.00108
Se9 -0.07672 0.00000 -0.13912
Se10 0.00056 0.00000 -0.00010
Se11 -0.00150 0.00000 0.00030
Se12 -0.00084 0.00000 -0.00100
Se13 -0.00020 0.00000 -0.00009
Se14 -0.00044 0.00000 0.00036
Se15 0.00066 0.00000 0.00073
Se16 -0.00362 0.00000 -0.00112
Se17 -0.00013 0.00000 0.00217
Se18 0.00238 0.00000 0.00290
Se19 0.00166 0.00000 0.00108
Se20 -0.00091 0.00000 -0.00024
Se21 -0.00037 0.00000 -0.00206
Se22 -0.00050 0.00000 -0.00185
Se23 -0.00056 0.00000 0.00061
Se24 0.00218 0.00000 0.00131
Se25 -0.00074 0.00000 0.00126
Se26 0.00046 0.00000 0.00312
Se27 -0.00060 0.00000 0.00124
Zr1 -0.00173 0.00000 -0.00163
Zr2 -0.00098 0.00000 0.00263
Zr3 0.00056 0.00000 -0.00197
Zr4 0.00198 0.00000 -0.00033
Zr5 -0.00550 0.00000 -0.00430
Zr6 -0.00076 0.00000 -0.00203

Se10 moved by -0.01490 0.00176 -0.00001
O1 -0.00171 -0.00001 -0.00048
O2 0.00178 -0.00049 0.01244
O3 0.00023 0.00000 -0.00055
Si1 0.00148 0.00000 0.00122
Si2 -0.00019 0.00001 -0.00202
Si3 0.00083 -0.00004 0.00110
Si4 -0.03043 0.00106 0.01769
Si5 -0.00085 0.00000 0.00105
Si6 0.00189 0.00000 -0.00237
Si7 -0.00087 0.00000 0.00190
Si8 0.00130 0.00000 -0.00009
Si9 -0.00059 0.00000 -0.00044
Se1 0.00047 0.00000 -0.00015
Se2 -0.00203 -0.00004 0.00114
Se3 -0.01811 0.00007 -0.00002
Se4 0.00129 0.00000 -0.00030
Se5 -0.00060 -0.00011 -0.00061
Se6 0.00118 -0.00001 -0.00157
Se7 -0.00170 0.00230 -0.00741
Se8 0.00509 0.00015 0.00290
Se9 0.00067 -0.00001 0.00187
Se10 0.11313 -0.00399 0.00383
Se11 -0.00112 0.00000 0.00001
Se12 -0.00002 0.00000 -0.00152
Se13 -0.00001 0.00000 -0.00083
Se14 -0.00064 0.00000 0.00054
Se15 0.00071 0.00000 -0.00008
Se16 -0.00459 0.00005 -0.00226
Se17 0.00004 0.00001 0.00079
Se18 0.00542 0.00059 -0.01108
Se19 0.00188 0.00000 -0.00020
Se20 -0.00117 0.00000 0.00044
Se21 -0.00135 0.00000 -0.00060
Se22 -0.00032 0.00002 -0.00181
Se23 -0.00024 0.00000 -0.00064
Se24 0.00233 0.00000 0.00001
Se25 -0.00094 0.00000 -0.00075
Se26 0.00106 0.00000 -0.00007
Se27 -0.00033 0.00000 0.00064
Zr1 -0.07233 0.00010 -0.01624
Zr2 -0.00319 0.00034 0.00191
Zr3 0.00019 0.00001 0.00078
Zr4 0.00285 0.00000 0.00028
Zr5 0.00062 0.00000 0.00021
Zr6 -0.00109 0.00000 0.00136

Se10 moved by 0.01490 -0.00176 0.00001
O1 -0.00085 0.00000 0.00018
O2 -0.00096 0.00051 -0.01428
O3 0.00039 0.00000 0.00166
Si1 0.00096 0.00000 -0.00014
Si2 -0.00035 0.00000 0.00439
Si3 0.00157 0.00004 -0.00063
Si4 0.03032 -0.00105 -0.01540
Si5 0.00074 0.00000 -0.00138
Si6 -0.00134 0.00000 0.00015
Si7 -0.00030 0.00000 -0.00038
Si8 0.00123 0.00000 -0.00102
Si9 -0.00063 0.00000 -0.00111
Se1 0.00067 0.00000 0.00084
Se2 -0.00209 0.00004 -0.00031
Se3 0.01372 -0.00007 -0.00261
Se4 0.00254 0.00000 -0.00166
Se5 -0.00219 0.00011 -0.00008
Se6 0.00097 0.00001 -0.00109
Se7 -0.00002 -0.00237 0.00916
Se8 -0.00292 -0.00016 -0.00338
Se9 0.00015 0.00001 0.00230
Se10 -0.11410 0.00439 -0.00684
Se11 -0.00165 0.00000 0.00055
Se12 -0.00095 0.00000 -0.00104
Se13 -0.00009 0.00000 -0.00036
Se14 0.00077 0.00000 -0.00088
Se15 0.00232 0.00000 -0.00078
Se16 -0.00206 -0.00005 -0.00157
Se17 0.00038 -0.00001 0.00192
Se18 -0.00058 -0.00059 0.01667
Se19 0.00172 0.00000 0.00134
Se20 -0.00127 0.00000 0.00099
Se21 -0.00155 0.00000 -0.00006
Se22 -0.00046 -0.00002 -0.00067
Se23 -0.00025 0.00000 -0.00021
Se24 0.00233 0.00000 0.00062
Se25 -0.00108 0.00000 0.00004
Se26 0.00099 0.00000 0.00072
Se27 -0.00055 0.00000 0.00145
Zr1 0.07396 -0.00046 0.01646
Zr2 0.00194 -0.00034 -0.00156
Zr3 0.00019 -0.00001 -0.00228
Zr4 -0.00112 0.00000 0.00178
Zr5 0.00052 0.00000 -0.00130
Zr6 -0.00104 0.00000 -0.00020

Se10 moved by 0.00036 0.00000 -0.01500
O1 -0.00114 0.00000 -0.00021
O2 0.02147 0.00000 -0.00974
O3 0.00013 0.00000 -0.00157
Si1 0.00129 0.00000 0.00073
Si2 -0.01528 0.00000 -0.00909
Si3 0.00037 0.00000 0.00229
Si4 0.00965 0.00000 -0.14487
Si5 -0.00122 0.00000 0.00214
Si6 0.00172 0.00000 -0.00199
Si7 -0.00124 0.00000 0.00307
Si8 0.00082 0.00000 -0.00009
Si9 -0.00055 0.00000 0.00048
Se1 0.00061 0.00000 0.00008
Se2 -0.00037 0.00000 0.00287
Se3 -0.00111 0.00000 0.00712
Se4 0.00139 0.00000 -0.00061
Se5 -0.00068 0.00000 -0.00315
Se6 0.00106 0.00000 -0.00292
Se7 -0.00355 0.00000 -0.00823
Se8 0.00461 0.00000 -0.02122
Se9 0.00052 0.00000 0.00185
Se10 0.00214 0.00000 0.21165
Se11 -0.00093 0.00000 -0.00025
Se12 0.00034 0.00000 -0.00173
Se13 -0.00003 0.00000 -0.00120
Se14 -0.00057 0.00000 0.00019
Se15 0.00085 0.00000 -0.00026
Se16 -0.00506 0.00000 -0.00336
Se17 0.00018 0.00000 0.00009
Se18 0.00182 0.00000 -0.01014
Se19 0.00208 0.00000 -0.00098
Se20 -0.00125 0.00000 0.00055
Se21 -0.00128 0.00000 -0.00073
Se22 -0.00030 0.00000 -0.00221
Se23 -0.00028 0.00000 -0.00105
Se24 0.00233 0.00000 -0.00048
Se25 -0.00093 0.00000 -0.00097
Se26 0.00099 0.00000 -0.00037
Se27 -0.00025 0.00000 0.00019
Zr1 -0.01923 0.00000 -0.01311
Zr2 -0.00173 0.00000 0.00160
Zr3 -0.00013 0.00000 0.00209
Zr4 0.00322 0.00000 0.00088
Zr5 0.00052 0.00000 0.00044
Zr6 -0.00100 0.00000 0.00222

Se10 moved by -0.00036 0.00000 0.01500
O1 -0.00139 0.00000 -0.00009
O2 -0.01988 0.00000 0.00756
O3 0.00048 0.00000 0.00262
Si1 0.00113 0.00000 0.00034
Si2 0.01429 0.00000 0.01119
Si3 0.00206 0.00000 -0.00176
Si4 -0.00831 0.00000 0.13606
Si5 0.00108 0.00000 -0.00241
Si6 -0.00113 0.00000 -0.00025
Si7 0.00006 0.00000 -0.00148
Si8 0.00168 0.00000 -0.00100
Si9 -0.00067 0.00000 -0.00199
Se1 0.00054 0.00000 0.00060
Se2 -0.00369 0.00000 -0.00200
Se3 -0.00396 0.00000 -0.00962
Se4 0.00243 0.00000 -0.00133
Se5 -0.00215 0.00000 0.00241
Se6 0.00108 0.00000 0.00018
Se7 0.00183 0.00000 0.01000
Se8 -0.00268 0.00000 0.02101
Se9 0.00031 0.00000 0.00232
Se10 -0.00270 0.00000 -0.20159
Se11 -0.00183 0.00000 0.00080
Se12 -0.00129 0.00000 -0.00084
Se13 -0.00007 0.00000 0.00000
Se14 0.00068 0.00000 -0.00051
Se15 0.00217 0.00000 -0.00060
Se16 -0.00163 0.00000 -0.00051
Se17 0.00024 0.00000 0.00258
Se18 0.00271 0.00000 0.01523
Se19 0.00153 0.00000 0.00208
Se20 -0.00119 0.00000 0.00086
Se21 -0.00161 0.00000 0.00006
Se22 -0.00049 0.00000 -0.00028
Se23 -0.00021 0.00000 0.00018
Se24 0.00233 0.00000 0.00108
Se25 -0.00109 0.00000 0.00024
Se26 0.00106 0.00000 0.00100
Se27 -0.00062 0.00000 0.00187
Zr1 0.01966 0.00000 0.01183
Zr2 0.00068 0.00000 -0.00097
Zr3 0.00051 0.00000 -0.00352
Zr4 -0.00143 0.00000 0.00118
Zr5 0.00061 0.00000 -0.00150
Zr6 -0.00113 0.00000 -0.00102

Se11 moved by -0.01490 0.00176 -0.00001
O1 -0.00128 0.00000 -0.00009
O2 0.00105 0.00000 -0.00100
O3 -0.00976 0.00100 -0.00803
Si1 0.00123 0.00000 0.00024
Si2 -0.00048 0.00000 0.00126
Si3 0.00054 0.00003 -0.00063
Si4 -0.00041 0.00000 0.00040
Si5 -0.17657 0.01574 -0.01575
Si6 0.00085 0.00001 -0.00166
Si7 0.00216 0.00023 0.00309
Si8 0.00107 0.00000 -0.00049
Si9 -0.00045 0.00002 -0.00070
Se1 0.00059 0.00000 0.00048
Se2 -0.00196 0.00000 0.00046
Se3 -0.00246 0.00000 -0.00114
Se4 0.00165 0.00000 -0.00074
Se5 -0.00129 -0.00002 0.00063
Se6 0.00150 -0.00001 -0.00072
Se7 -0.00083 0.00000 0.00136
Se8 0.00101 0.00000 0.00013
Se9 0.00048 0.00000 0.00220
Se10 0.00060 0.00000 0.00011
Se11 0.19708 -0.01809 0.01597
Se12 -0.01396 0.00066 0.00085
Se13 -0.00024 -0.00002 -0.00055
Se14 -0.00053 0.00000 0.00036
Se15 0.00100 0.00001 0.00011
Se16 -0.00522 0.00013 -0.00034
Se17 -0.00064 -0.00009 0.00175
Se18 0.00237 0.00000 0.00287
Se19 0.00189 -0.00006 0.00002
Se20 -0.00119 0.00000 0.00071
Se21 -0.00149 0.00000 -0.00032
Se22 0.00029 -0.00009 -0.00144
Se23 -0.00067 -0.00001 -0.00048
Se24 -0.00084 0.00028 0.00200
Se25 -0.00128 0.00000 -0.00019
Se26 0.00093 0.00001 0.00058
Se27 -0.00085 0.00006 0.00012
Zr1 -0.00012 0.00000 -0.00126
Zr2 -0.00097 0.00000 -0.00087
Zr3 0.00473 0.00018 0.00140
Zr4 0.00228 0.00002 0.00009
Zr5 0.00095 0.00000 -0.00078
Zr6 -0.00076 0.00000 -0.00001

Se11 moved by 0.01490 -0.00176 0.00001
O1 -0.00127 0.00000 -0.00020
O2 -0.00008 0.00000 -0.00079
O3 0.01035 -0.00091 0.00901
Si1 0.00121 0.00000 0.00084
Si2 -0.00023 0.00000 0.00105
Si3 0.00187 -0.00003 0.00110
Si4 0.00094 0.00000 0.00109
Si5 0.17303 -0.01410 0.01474
Si6 -0.00029 -0.00001 -0.00055
Si7 -0.00340 -0.00022 -0.00161
Si8 0.00146 0.00000 -0.00062
Si9 -0.00076 -0.00002 -0.00083
Se1 0.00055 0.00000 0.00020
Se2 -0.00215 0.00000 0.00038
Se3 -0.00248 0.00000 -0.00146
Se4 0.00219 0.00000 -0.00121
Se5 -0.00152 0.00002 -0.00134
Se6 0.00063 0.00001 -0.00199
Se7 -0.00096 0.00000 0.00035
Se8 0.00107 0.00000 -0.00069
Se9 0.00035 0.00000 0.00197
Se10 0.00007 0.00000 -0.00080
Se11 -0.19625 0.01631 -0.01476
Se12 0.01282 -0.00062 -0.00322
Se13 0.00015 0.00002 -0.00065
Se14 0.00066 0.00000 -0.00070
Se15 0.00202 -0.00001 -0.00098
Se16 -0.00146 -0.00013 -0.00353
Se17 0.00106 0.00008 0.00093
Se18 0.00235 0.00000 0.00276
Se19 0.00173 0.00006 0.00110
Se20 -0.00125 0.00000 0.00071
Se21 -0.00140 0.00000 -0.00034
Se22 -0.00107 0.00009 -0.00100
Se23 0.00019 0.00001 -0.00038
Se24 0.00557 -0.00030 -0.00142
Se25 -0.00074 0.00000 -0.00053
Se26 0.00111 -0.00001 0.00006
Se27 -0.00002 -0.00006 0.00196
Zr1 0.00024 0.00000 0.00004
Zr2 -0.00018 0.00000 0.00127
Zr3 -0.00439 -0.00016 -0.00282
Zr4 -0.00054 -0.00001 0.00198
Zr5 0.00019 0.00000 -0.00029
Zr6 -0.00135 0.00000 0.00119

Se11 moved by 0.00036 0.00000 -0.01500
O1 -0.00158 0.00000 -0.00032
O2 0.00006 0.00000 -0.00114
O3 -0.02883 0.00000 -0.01074
Si1 0.00143 0.00000 0.00067
Si2 -0.00010 0.00000 0.00154
Si3 0.00191 0.00000 0.00040
Si4 0.00067 0.00000 0.00153
Si5 -0.00203 0.00000 -0.02350
Si6 -0.00005 0.00000 -0.00066
Si7 0.00942 0.00000 0.00300
Si8 0.00138 0.00000 -0.00042
Si9 -0.00064 0.00000 0.00070
Se1 0.00047 0.00000 0.00034
Se2 -0.00209 0.00000 0.00031
Se3 -0.00244 0.00000 -0.00160
Se4 0.00209 0.00000 -0.00117
Se5 -0.00136 0.00000 -0.00150
Se6 0.00085 0.00000 -0.00176
Se7 -0.00092 0.00000 0.00023
Se8 0.00107 0.00000 -0.00077
Se9 0.00034 0.00000 0.00206
Se10 0.00005 0.00000 -0.00088
Se11 0.00866 0.00000 0.03782
Se12 0.01483 0.00000 -0.00011
Se13 0.00022 0.00000 -0.00117
Se14 0.00038 0.00000 -0.00048
Se15 0.00181 0.00000 -0.00084
Se16 -0.00278 0.00000 -0.00284
Se17 0.00138 0.00000 0.00111
Se18 0.00229 0.00000 0.00264
Se19 0.00002 0.00000 0.00293
Se20 -0.00127 0.00000 0.00072
Se21 -0.00156 0.00000 -0.00028
Se22 -0.00103 0.00000 -0.00476
Se23 -0.00059 0.00000 -0.00062
Se24 0.00329 0.00000 -0.00012
Se25 -0.00122 0.00000 -0.00009
Se26 0.00103 0.00000 0.00067
Se27 -0.00205 0.00000 0.00066
Zr1 0.00017 0.00000 0.00022
Zr2 -0.00017 0.00000 0.00147
Zr3 -0.00344 0.00000 -0.00373
Zr4 0.00007 0.00000 0.00186
Zr5 0.00100 0.00000 -0.00089
Zr6 -0.00078 0.00000 -0.00047

Se11 moved by -0.00036 0.00000 0.01500
O1 -0.00098 0.00000 0.00002
O2 0.00091 0.00000 -0.00066
O3 0.02928 0.00000 0.01178
Si1 0.00100 0.00000 0.00041
Si2 -0.00061 0.00000 0.00078
Si3 0.00051 0.00000 0.00004
Si4 -0.00015 0.00000 -0.00004
Si5 0.00348 0.00000 0.02359
Si6 0.00060 0.00000 -0.00155
Si7 -0.01064 0.00000 -0.00148
Si8 0.00114 0.00000 -0.00069
Si9 -0.00062 0.00000 -0.00223
Se1 0.00067 0.00000 0.00034
Se2 -0.00202 0.00000 0.00052
Se3 -0.00250 0.00000 -0.00100
Se4 0.00174 0.00000 -0.00078
Se5 -0.00145 0.00000 0.00078
Se6 0.00128 0.00000 -0.00094
Se7 -0.00087 0.00000 0.00148
Se8 0.00101 0.00000 0.00021
Se9 0.00048 0.00000 0.00211
Se10 0.00061 0.00000 0.00020
Se11 -0.01270 0.00000 -0.03738
Se12 -0.01586 0.00000 -0.00243
Se13 -0.00031 0.00000 -0.00002
Se14 -0.00025 0.00000 0.00014
Se15 0.00122 0.00000 -0.00002
Se16 -0.00387 0.00000 -0.00102
Se17 -0.00096 0.00000 0.00158
Se18 0.00244 0.00000 0.00298
Se19 0.00359 0.00000 -0.00181
Se20 -0.00118 0.00000 0.00070
Se21 -0.00134 0.00000 -0.00039
Se22 0.00025 0.00000 0.00214
Se23 0.00009 0.00000 -0.00023
Se24 0.00140 0.00000 0.00072
Se25 -0.00080 0.00000 -0.00063
Se26 0.00102 0.00000 -0.00004
Se27 0.00117 0.00000 0.00142
Zr1 -0.00006 0.00000 -0.00144
Zr2 -0.00098 0.00000 -0.00106
Zr3 0.00377 0.00000 0.00225
Zr4 0.00167 0.00000 0.00020
Zr5 0.00014 0.00000 -0.00019
Zr6 -0.00137 0.00000 0.00166

Se12 moved by -0.01490 0.00176 -0.00001
O1 -0.00105 0.00000 0.00032
O2 0.00114 0.00000 -0.00080
O3 0.01459 -0.00051 0.00854
Si1 0.00099 0.00000 -0.00040
Si2 -0.00046 0.00000 0.00085
Si3 0.00064 0.00000 -0.00153
Si4 -0.00060 0.00000 0.00008
Si5 -0.06832 0.00101 0.04841
Si6 0.00063 -0.00002 -0.00251
Si7 -0.01391 0.00001 -0.00007
Si8 0.00112 0.00000 -0.00105
Si9 0.00144 0.00000 0.00058
Se1 0.00072 0.00000 0.00084
Se2 -0.00196 0.00000 0.00064
Se3 -0.00253 0.00000 -0.00089
Se4 0.00153 0.00001 -0.00026
Se5 -0.00127 0.00000 0.00080
Se6 0.00145 0.00000 -0.00051
Se7 -0.00086 0.00000 0.00170
Se8 0.00095 0.00000 0.00051
Se9 0.00059 0.00000 0.00245
Se10 0.00080 0.00000 0.00047
Se11 -0.01460 0.00063 0.01504
Se12 0.16266 -0.00444 -0.04954
Se13 -0.00067 0.00000 -0.00090
Se14 -0.00063 -0.00001 0.00057
Se15 0.00122 -0.00007 0.00144
Se16 -0.00740 0.00032 0.01132
Se17 -0.00905 0.00216 0.00924
Se18 0.00255 -0.00001 0.00296
Se19 -0.00246 0.00006 -0.01221
Se20 -0.00125 0.00000 0.00087
Se21 -0.00151 0.00000 -0.00008
Se22 0.00013 0.00000 -0.00123
Se23 -0.00125 0.00000 -0.00057
Se24 0.00028 0.00003 0.00067
Se25 -0.00159 0.00000 -0.00008
Se26 0.00067 0.00000 0.00114
Se27 0.00162 -0.00004 0.00062
Zr1 -0.00015 0.00000 -0.00190
Zr2 -0.00086 0.00000 -0.00141
Zr3 -0.06471 0.00060 -0.03037
Zr4 -0.00012 0.00029 -0.00163
Zr5 0.00087 0.00000 -0.00110
Zr6 0.00061 -0.00001 -0.00104

Se12 moved by 0.01490 -0.00176 0.00001
O1 -0.00150 0.00000 -0.00062
O2 -0.00017 0.00000 -0.00099
O3 -0.01400 0.00052 -0.00730
Si1 0.00144 0.00000 0.00147
Si2 -0.00024 0.00000 0.00146
Si3 0.00178 0.00000 0.00201
Si4 0.00113 0.00000 0.00142
Si5 0.06996 -0.00091 -0.05194
Si6 -0.00007 0.00002 0.00029
Si7 0.01263 -0.00001 0.00157
Si8 0.00141 0.00000 -0.00006
Si9 -0.00266 0.00000 -0.00211
Se1 0.00042 0.00000 -0.00015
Se2 -0.00215 0.00000 0.00020
Se3 -0.00241 0.00000 -0.00170
Se4 0.00230 -0.00001 -0.00169
Se5 -0.00155 0.00000 -0.00151
Se6 0.00069 0.00000 -0.00220
Se7 -0.00093 0.00000 0.00000
Se8 0.00114 0.00000 -0.00107
Se9 0.00024 0.00000 0.00172
Se10 -0.00013 0.00000 -0.00116
Se11 0.01221 -0.00065 -0.01480
Se12 -0.16239 0.00387 0.05122
Se13 0.00057 0.00000 -0.00030
Se14 0.00075 0.00001 -0.00090
Se15 0.00181 0.00007 -0.00231
Se16 0.00074 -0.00031 -0.01507
Se17 0.00923 -0.00210 -0.00646
Se18 0.00217 0.00001 0.00266
Se19 0.00598 -0.00007 0.01311
Se20 -0.00120 0.00000 0.00056
Se21 -0.00139 0.00000 -0.00059
Se22 -0.00091 0.00000 -0.00123
Se23 0.00076 0.00000 -0.00029
Se24 0.00435 -0.00003 -0.00004
Se25 -0.00043 0.00000 -0.00063
Se26 0.00137 0.00000 -0.00050
Se27 -0.00249 0.00004 0.00146
Zr1 0.00026 0.00000 0.00068
Zr2 -0.00030 0.00000 0.00181
Zr3 0.06223 -0.00020 0.02806
Zr4 0.00181 -0.00026 0.00372
Zr5 0.00026 0.00001 0.00002
Zr6 -0.00273 0.00001 0.00221

Se12 moved by 0.00036 0.00000 -0.01500
O1 -0.00156 0.00000 -0.00062
O2 0.00046 0.00000 -0.00107
O3 -0.00040 0.00000 -0.02204
Si1 0.00141 0.00000 0.00132
Si2 -0.00045 0.00000 0.00163
Si3 0.00127 0.00000 0.00118
Si4 0.00060 0.00000 0.00120
Si5 0.06316 0.00000 -0.10556
Si6 -0.00003 0.00000 -0.00017
Si7 0.01197 0.00000 0.00403
Si8 0.00125 0.00000 0.00012
Si9 -0.00090 0.00000 -0.00177
Se1 0.00043 0.00000 -0.00012
Se2 -0.00204 0.00000 0.00019
Se3 -0.00237 0.00000 -0.00164
Se4 0.00206 0.00000 -0.00123
Se5 -0.00139 0.00000 -0.00083
Se6 0.00103 0.00000 -0.00173
Se7 -0.00087 0.00000 0.00031
Se8 0.00113 0.00000 -0.00078
Se9 0.00030 0.00000 0.00179
Se10 0.00008 0.00000 -0.00082
Se11 0.00105 0.00000 0.00108
Se12 -0.05779 0.00000 0.16493
Se13 0.00014 0.00000 -0.00022
Se14 0.00065 0.00000 -0.00099
Se15 0.00266 0.00000 -0.00188
Se16 0.01001 0.00000 -0.01674
Se17 0.00264 0.00000 0.00101
Se18 0.00217 0.00000 0.00216
Se19 -0.01118 0.00000 -0.00326
Se20 -0.00118 0.00000 0.00054
Se21 -0.00135 0.00000 -0.00055
Se22 -0.00058 0.00000 -0.00155
Se23 -0.00005 0.00000 -0.00007
Se24 0.00262 0.00000 0.00046
Se25 -0.00105 0.00000 -0.00057
Se26 0.00100 0.00000 0.00029
Se27 -0.00228 0.00000 0.00118
Zr1 0.00009 0.00000 0.00027
Zr2 -0.00058 0.00000 0.00114
Zr3 -0.02242 0.00000 -0.02102
Zr4 0.00078 0.00000 0.00005
Zr5 0.00072 0.00000 -0.00007
Zr6 -0.00120 0.00000 0.00045

Se12 moved by -0.00036 0.00000 0.01500
O1 -0.00100 0.00000 0.00032
O2 0.00049 0.00000 -0.00072
O3 0.00097 0.00000 0.02232
Si1 0.00103 0.00000 -0.00023
Si2 -0.00025 0.00000 0.00069
Si3 0.00116 0.00000 -0.00067
Si4 -0.00006 0.00000 0.00031
Si5 -0.05852 0.00000 0.10114
Si6 0.00058 0.00000 -0.00204
Si7 -0.01283 0.00000 -0.00250
Si8 0.00127 0.00000 -0.00122
Si9 -0.00033 0.00000 0.00022
Se1 0.00071 0.00000 0.00080
Se2 -0.00208 0.00000 0.00065
Se3 -0.00257 0.00000 -0.00096
Se4 0.00177 0.00000 -0.00073
Se5 -0.00143 0.00000 0.00010
Se6 0.00110 0.00000 -0.00098
Se7 -0.00091 0.00000 0.00138
Se8 0.00096 0.00000 0.00020
Se9 0.00053 0.00000 0.00238
Se10 0.00058 0.00000 0.00012
Se11 -0.00370 0.00000 -0.00062
Se12 0.05185 0.00000 -0.16346
Se13 -0.00023 0.00000 -0.00097
Se14 -0.00053 0.00000 0.00064
Se15 0.00035 0.00000 0.00102
Se16 -0.01699 0.00000 0.01315
Se17 -0.00213 0.00000 0.00160
Se18 0.00256 0.00000 0.00350
Se19 0.01449 0.00000 0.00438
Se20 -0.00127 0.00000 0.00088
Se21 -0.00154 0.00000 -0.00011
Se22 -0.00021 0.00000 -0.00094
Se23 -0.00043 0.00000 -0.00078
Se24 0.00204 0.00000 0.00017
Se25 -0.00096 0.00000 -0.00014
Se26 0.00105 0.00000 0.00035
Se27 0.00135 0.00000 0.00090
Zr1 0.00003 0.00000 -0.00148
Zr2 -0.00057 0.00000 -0.00072
Zr3 0.02328 0.00000 0.02020
Zr4 0.00088 0.00000 0.00213
Zr5 0.00042 0.00000 -0.00101
Zr6 -0.00094 0.00000 0.00073

Se13 moved by -0.01490 0.00176 -0.00001
O1 -0.00120 -0.00001 0.00001
O2 0.00069 0.00000 -0.00093
O3 -0.00095 0.00000 -0.00016
Si1 0.00131 0.00001 0.00015
Si2 -0.00076 -0.00001 0.00130
Si3 0.00117 -0.00001 0.00100
Si4 0.00006 0.00000 0.00070
Si5 0.00104 0.00001 -0.00036
Si6 0.00049 0.00002 -0.00204
Si7 0.00027 0.00000 0.00077
Si8 0.00121 0.00000 -0.00098
Si9 -0.02848 0.01379 0.02300
Se1 0.00070 0.00000 0.00087
Se2 -0.00165 0.00004 0.00020
Se3 -0.00236 0.00001 -0.00142
Se4 0.00186 0.00000 -0.00077
Se5 -0.00143 0.00000 -0.00054
Se6 0.00100 0.00000 -0.00167
Se7 -0.00086 0.00000 0.00074
Se8 0.00105 0.00000 -0.00037
Se9 0.00042 0.00001 0.00224
Se10 0.00038 0.00000 -0.00032
Se11 -0.00158 -0.00002 0.00054
Se12 -0.00110 0.00000 -0.00112
Se13 0.03102 -0.01524 -0.02607
Se14 0.00047 0.00000 0.00009
Se15 0.00137 0.00008 -0.00054
Se16 -0.00312 0.00000 -0.00235
Se17 -0.00195 -0.00002 0.00121
Se18 0.00242 0.00000 0.00283
Se19 0.00186 0.00000 0.00065
Se20 -0.00128 0.00000 0.00088
Se21 -0.00152 0.00000 -0.00002
Se22 -0.00033 0.00003 -0.00164
Se23 0.00173 0.00030 0.01336
Se24 0.00768 0.00078 -0.01089
Se25 -0.00012 0.00010 0.00160
Se26 0.00278 -0.00029 -0.00034
Se27 -0.00055 0.00000 0.00102
Zr1 -0.00008 0.00000 -0.00056
Zr2 -0.00057 0.00000 0.00047
Zr3 0.00081 -0.00001 -0.00054
Zr4 -0.00004 -0.00002 0.00218
Zr5 -0.00053 0.00003 -0.00158
Zr6 -0.01135 0.00043 -0.00059

Se13 moved by 0.01490 -0.00176 0.00001
O1 -0.00136 0.00000 -0.00030
O2 0.00026 0.00000 -0.00085
O3 0.00156 0.00001 0.00125
Si1 0.00112 -0.00001 0.00092
Si2 0.00006 0.00001 0.00100
Si3 0.00125 0.00001 -0.00053
Si4 0.00047 0.00000 0.00077
Si5 -0.00117 -0.00001 0.00005
Si6 0.00007 -0.00002 -0.00017
Si7 -0.00143 0.00000 0.00078
Si8 0.00132 0.00000 -0.00014
Si9 0.02659 -0.01403 -0.02332
Se1 0.00044 0.00000 -0.00019
Se2 -0.00246 -0.00004 0.00063
Se3 -0.00259 -0.00001 -0.00116
Se4 0.00197 0.00000 -0.00119
Se5 -0.00139 0.00000 -0.00016
Se6 0.00114 0.00000 -0.00102
Se7 -0.00093 0.00000 0.00098
Se8 0.00103 0.00000 -0.00018
Se9 0.00040 -0.00001 0.00193
Se10 0.00029 0.00000 -0.00036
Se11 -0.00119 0.00002 0.00002
Se12 0.00014 0.00000 -0.00145
Se13 -0.03059 0.01549 0.02384
Se14 -0.00035 0.00000 -0.00043
Se15 0.00166 -0.00008 -0.00032
Se16 -0.00356 0.00000 -0.00151
Se17 0.00245 0.00002 0.00149
Se18 0.00231 0.00000 0.00280
Se19 0.00174 0.00000 0.00048
Se20 -0.00116 0.00000 0.00054
Se21 -0.00138 0.00000 -0.00064
Se22 -0.00045 -0.00003 -0.00084
Se23 -0.00217 -0.00031 -0.01438
Se24 -0.00301 -0.00076 0.01147
Se25 -0.00190 -0.00010 -0.00230
Se26 -0.00074 0.00030 0.00099
Se27 -0.00033 0.00000 0.00106
Zr1 0.00020 0.00000 -0.00068
Zr2 -0.00058 0.00000 -0.00009
Zr3 -0.00042 0.00001 -0.00092
Zr4 0.00180 0.00002 -0.00013
Zr5 0.00167 -0.00003 0.00048
Zr6 0.00923 -0.00044 0.00177

Se13 moved by 0.00036 0.00000 -0.01500
O1 -0.00150 0.00000 -0.00078
O2 0.00081 0.00000 -0.00163
O3 0.00152 0.00000 0.00212
Si1 0.00131 0.00000 0.00193
Si2 -0.00080 0.00000 0.00265
Si3 0.00120 0.00000 0.00118
Si4 0.00008 0.00000 0.00190
Si5 -0.00072 0.00000 -0.00109
Si6 -0.00031 0.00000 0.00006
Si7 -0.00073 0.00000 -0.00047
Si8 0.00132 0.00000 0.00051
Si9 0.02397 0.00000 -0.17262
Se1 0.00026 0.00000 -0.00054
Se2 -0.00192 0.00000 0.00011
Se3 -0.00212 0.00000 -0.00212
Se4 0.00208 0.00000 -0.00128
Se5 -0.00141 0.00000 -0.00070
Se6 0.00087 0.00000 -0.00184
Se7 -0.00082 0.00000 0.00012
Se8 0.00123 0.00000 -0.00088
Se9 0.00032 0.00000 0.00157
Se10 0.00010 0.00000 -0.00094
Se11 -0.00133 0.00000 -0.00030
Se12 -0.00076 0.00000 -0.00092
Se13 -0.02655 0.00000 0.19082
Se14 -0.00048 0.00000 -0.00068
Se15 0.00181 0.00000 -0.00125
Se16 -0.00359 0.00000 -0.00174
Se17 -0.00044 0.00000 0.00218
Se18 0.00236 0.00000 0.00249
Se19 0.00164 0.00000 0.00143
Se20 -0.00107 0.00000 0.00029
Se21 -0.00114 0.00000 -0.00115
Se22 -0.00029 0.00000 -0.00199
Se23 0.00227 0.00000 -0.00609
Se24 0.00176 0.00000 -0.00960
Se25 -0.00090 0.00000 -0.00227
Se26 0.00175 0.00000 -0.00018
Se27 -0.00057 0.00000 0.00153
Zr1 -0.00011 0.00000 0.00067
Zr2 -0.00071 0.00000 0.00112
Zr3 0.00072 0.00000 -0.00262
Zr4 0.00174 0.00000 0.00091
Zr5 0.00057 0.00000 0.00129
Zr6 -0.00142 0.00000 -0.00122

Se13 moved by -0.00036 0.00000 0.01500
O1 -0.00106 0.00000 0.00051
O2 0.00016 0.00000 -0.00014
O3 -0.00091 0.00000 -0.00104
Si1 0.00113 0.00000 -0.00089
Si2 0.00009 0.00000 -0.00037
Si3 0.00122 0.00000 -0.00069
Si4 0.00045 0.00000 -0.00044
Si5 0.00059 0.00000 0.00079
Si6 0.00088 0.00000 -0.00230
Si7 -0.00044 0.00000 0.00202
Si8 0.00121 0.00000 -0.00164
Si9 -0.02426 0.00000 0.16769
Se1 0.00088 0.00000 0.00125
Se2 -0.00220 0.00000 0.00074
Se3 -0.00283 0.00000 -0.00046
Se4 0.00175 0.00000 -0.00067
Se5 -0.00141 0.00000 -0.00001
Se6 0.00127 0.00000 -0.00086
Se7 -0.00097 0.00000 0.00160
Se8 0.00086 0.00000 0.00033
Se9 0.00052 0.00000 0.00261
Se10 0.00058 0.00000 0.00027
Se11 -0.00144 0.00000 0.00086
Se12 -0.00019 0.00000 -0.00165
Se13 0.02552 0.00000 -0.18834
Se14 0.00062 0.00000 0.00035
Se15 0.00122 0.00000 0.00041
Se16 -0.00308 0.00000 -0.00213
Se17 0.00084 0.00000 0.00050
Se18 0.00238 0.00000 0.00315
Se19 0.00197 0.00000 -0.00032
Se20 -0.00138 0.00000 0.00113
Se21 -0.00177 0.00000 0.00050
Se22 -0.00049 0.00000 -0.00049
Se23 -0.00259 0.00000 0.00515
Se24 0.00275 0.00000 0.00996
Se25 -0.00113 0.00000 0.00157
Se26 0.00026 0.00000 0.00088
Se27 -0.00031 0.00000 0.00055
Zr1 0.00023 0.00000 -0.00192
Zr2 -0.00044 0.00000 -0.00074
Zr3 -0.00034 0.00000 0.00117
Zr4 -0.00001 0.00000 0.00117
Zr5 0.00060 0.00000 -0.00240
Zr6 -0.00070 0.00000 0.00234

Se14 moved by -0.01490 0.00176 -0.00001
O1 -0.00009 0.00000 0.00050
O2 -0.00344 0.00000 -0.00110
O3 0.00007 0.00000 0.00156
Si1 0.00013 0.00000 -0.00091
Si2 0.00260 0.00000 0.00091
Si3 0.00129 0.00000 -0.00016
Si4 0.00247 0.00000 0.00251
Si5 0.00120 0.00001 -0.00123
Si6 -0.15542 0.00138 -0.00947
Si7 0.00003 0.00001 -0.00049
Si8 0.00053 0.00000 -0.00102
Si9 -0.00110 0.00000 0.00055
Se1 0.00094 0.00000 0.00126
Se2 -0.00249 0.00003 0.00065
Se3 -0.00364 -0.00001 -0.00047
Se4 -0.00890 0.00086 0.00005
Se5 -0.00148 0.00000 -0.00014
Se6 0.00100 0.00000 -0.00111
Se7 -0.00109 0.00000 0.00124
Se8 0.00082 0.00000 -0.00002
Se9 0.00092 0.00001 0.00259
Se10 -0.00037 0.00000 -0.00098
Se11 -0.00198 0.00000 0.00058
Se12 -0.00118 -0.00001 -0.00071
Se13 0.00036 0.00000 -0.00114
Se14 0.20654 -0.00608 0.03295
Se15 -0.00980 -0.00057 -0.02109
Se16 -0.00401 -0.00004 0.01375
Se17 0.00096 -0.00028 0.00375
Se18 0.00056 0.00002 0.00218
Se19 0.00098 0.00001 0.00179
Se20 -0.00107 0.00000 0.00082
Se21 -0.00135 0.00000 -0.00022
Se22 -0.00036 0.00000 -0.00112
Se23 -0.00024 0.00000 -0.00063
Se24 0.00239 0.00000 -0.00008
Se25 -0.00098 0.00000 -0.00011
Se26 0.00107 0.00000 0.00057
Se27 -0.00067 0.00000 0.00159
Zr1 0.00152 0.00000 -0.00135
Zr2 -0.00037 0.00000 -0.00044
Zr3 -0.00114 -0.00002 -0.00311
Zr4 -0.02419 0.00472 -0.02177
Zr5 0.00015 0.00000 -0.00131
Zr6 -0.00116 0.00000 0.00037

Se14 moved by 0.01490 -0.00176 0.00001
O1 -0.00246 0.00000 -0.00078
O2 0.00443 0.00000 -0.00069
O3 0.00055 0.00001 -0.00046
Si1 0.00230 0.00000 0.00197
Si2 -0.00332 0.00001 0.00141
Si3 0.00113 0.00000 0.00064
Si4 -0.00194 0.00000 -0.00103
Si5 -0.00131 -0.00001 0.00091
Si6 0.14528 -0.00157 0.00670
Si7 -0.00120 -0.00001 0.00202
Si8 0.00200 0.00000 -0.00011
Si9 -0.00013 0.00000 -0.00208
Se1 0.00021 0.00000 -0.00056
Se2 -0.00162 -0.00002 0.00019
Se3 -0.00129 0.00001 -0.00213
Se4 0.01246 -0.00084 -0.00194
Se5 -0.00134 0.00000 -0.00057
Se6 0.00114 0.00000 -0.00159
Se7 -0.00070 0.00000 0.00047
Se8 0.00127 0.00000 -0.00054
Se9 -0.00008 -0.00001 0.00158
Se10 0.00104 0.00000 0.00029
Se11 -0.00079 0.00000 -0.00002
Se12 0.00020 0.00001 -0.00184
Se13 -0.00046 0.00000 -0.00006
Se14 -0.19544 0.00622 -0.03273
Se15 0.01259 0.00054 0.01979
Se16 -0.00279 0.00006 -0.01768
Se17 -0.00053 0.00028 -0.00095
Se18 0.00423 -0.00002 0.00346
Se19 0.00263 -0.00001 -0.00066
Se20 -0.00139 0.00000 0.00061
Se21 -0.00155 0.00000 -0.00044
Se22 -0.00042 0.00000 -0.00137
Se23 -0.00025 0.00000 -0.00022
Se24 0.00227 0.00000 0.00070
Se25 -0.00105 0.00000 -0.00060
Se26 0.00098 0.00000 0.00008
Se27 -0.00021 0.00000 0.00049
Zr1 -0.00141 0.00000 0.00012
Zr2 -0.00079 0.00000 0.00083
Zr3 0.00155 0.00002 0.00158
Zr4 0.02618 -0.00468 0.02422
Zr5 0.00100 0.00000 0.00022
Zr6 -0.00097 0.00000 0.00080

Se14 moved by 0.00036 0.00000 -0.01500
O1 -0.00176 0.00000 -0.00123
O2 0.00196 0.00000 -0.00087
O3 0.00019 0.00000 -0.00078
Si1 0.00138 0.00000 0.00245
Si2 -0.00209 0.00000 0.00119
Si3 0.00122 0.00000 0.00097
Si4 -0.00065 0.00000 0.00051
Si5 -0.00097 0.00000 0.00099
Si6 -0.01982 0.00000 -0.02304
Si7 -0.00074 0.00000 0.00203
Si8 0.00145 0.00000 0.00096
Si9 -0.00078 0.00000 -0.00005
Se1 0.00029 0.00000 -0.00080
Se2 -0.00116 0.00000 0.00030
Se3 -0.00183 0.00000 -0.00181
Se4 0.01451 0.00000 0.00435
Se5 -0.00141 0.00000 -0.00072
Se6 0.00107 0.00000 -0.00177
Se7 -0.00081 0.00000 0.00042
Se8 0.00120 0.00000 -0.00067
Se9 0.00009 0.00000 0.00154
Se10 0.00108 0.00000 0.00005
Se11 -0.00083 0.00000 -0.00002
Se12 0.00027 0.00000 -0.00208
Se13 0.00020 0.00000 -0.00109
Se14 0.02809 0.00000 0.11405
Se15 -0.01597 0.00000 -0.00845
Se16 0.00843 0.00000 -0.01479
Se17 -0.00037 0.00000 -0.00202
Se18 0.00304 0.00000 0.00234
Se19 0.00192 0.00000 -0.00013
Se20 -0.00111 0.00000 0.00037
Se21 -0.00119 0.00000 -0.00088
Se22 -0.00045 0.00000 -0.00153
Se23 -0.00017 0.00000 -0.00077
Se24 0.00237 0.00000 -0.00030
Se25 -0.00082 0.00000 -0.00108
Se26 0.00122 0.00000 -0.00038
Se27 -0.00030 0.00000 0.00060
Zr1 -0.00080 0.00000 0.00026
Zr2 -0.00062 0.00000 0.00118
Zr3 0.00014 0.00000 0.00183
Zr4 -0.01471 0.00000 -0.07380
Zr5 0.00055 0.00000 0.00084
Zr6 -0.00131 0.00000 0.00183

Se14 moved by -0.00036 0.00000 0.01500
O1 -0.00080 0.00000 0.00095
O2 -0.00092 0.00000 -0.00091
O3 0.00042 0.00000 0.00188
Si1 0.00106 0.00000 -0.00139
Si2 0.00134 0.00000 0.00112
Si3 0.00120 0.00000 -0.00050
Si4 0.00111 0.00000 0.00091
Si5 0.00087 0.00000 -0.00132
Si6 0.02119 0.00000 0.02134
Si7 -0.00041 0.00000 -0.00050
Si8 0.00107 0.00000 -0.00209
Si9 -0.00044 0.00000 -0.00149
Se1 0.00086 0.00000 0.00149
Se2 -0.00295 0.00000 0.00054
Se3 -0.00310 0.00000 -0.00078
Se4 -0.01081 0.00000 -0.00637
Se5 -0.00141 0.00000 0.00002
Se6 0.00107 0.00000 -0.00093
Se7 -0.00098 0.00000 0.00130
Se8 0.00089 0.00000 0.00012
Se9 0.00074 0.00000 0.00263
Se10 -0.00039 0.00000 -0.00072
Se11 -0.00194 0.00000 0.00058
Se12 -0.00124 0.00000 -0.00047
Se13 -0.00030 0.00000 -0.00010
Se14 -0.02812 0.00000 -0.11157
Se15 0.01880 0.00000 0.00747
Se16 -0.01474 0.00000 0.01082
Se17 0.00081 0.00000 0.00474
Se18 0.00175 0.00000 0.00333
Se19 0.00167 0.00000 0.00128
Se20 -0.00134 0.00000 0.00105
Se21 -0.00172 0.00000 0.00022
Se22 -0.00034 0.00000 -0.00095
Se23 -0.00032 0.00000 -0.00008
Se24 0.00229 0.00000 0.00092
Se25 -0.00121 0.00000 0.00038
Se26 0.00082 0.00000 0.00103
Se27 -0.00058 0.00000 0.00149
Zr1 0.00090 0.00000 -0.00151
Zr2 -0.00053 0.00000 -0.00081
Zr3 0.00024 0.00000 -0.00336
Zr4 0.01573 0.00000 0.07283
Zr5 0.00060 0.00000 -0.00193
Zr6 -0.00083 0.00000 -0.00067

Se15 moved by -0.01490 0.00176 -0.00001
O1 -0.00010 0.00000 0.00066
O2 -0.00411 -0.00001 -0.00051
O3 0.00079 0.00000 0.00200
Si1 0.00013 -0.00001 -0.00130
Si2 0.00145 0.00001 -0.00008
Si3 0.00121 0.00000 -0.00015
Si4 0.00312 0.00000 0.00144
Si5 0.00078 -0.00001 -0.00135
Si6 -0.02713 0.00151 -0.02701
Si7 -0.00106 -0.00001 -0.00029
Si8 0.00039 0.00000 -0.00118
Si9 -0.00059 -0.00002 -0.00145
Se1 0.00097 0.00000 0.00147
Se2 -0.00483 -0.00006 0.00273
Se3 -0.00286 -0.00001 -0.00056
Se4 0.00713 0.00030 0.00962
Se5 -0.00143 0.00000 -0.00018
Se6 0.00106 0.00000 -0.00116
Se7 -0.00118 0.00000 0.00110
Se8 0.00087 0.00000 -0.00016
Se9 0.00096 0.00004 0.00295
Se10 -0.00047 0.00000 -0.00101
Se11 -0.00189 0.00001 0.00056
Se12 -0.00078 -0.00007 -0.00014
Se13 -0.00020 0.00008 -0.00032
Se14 -0.01103 -0.00055 -0.01753
Se15 0.11960 -0.00359 0.04511
Se16 -0.01309 0.00225 0.00649
Se17 0.00316 0.00011 0.00831
Se18 0.00214 -0.00002 0.00276
Se19 0.00215 -0.00001 0.00106
Se20 -0.00105 0.00000 0.00084
Se21 -0.00138 0.00000 -0.00013
Se22 -0.00036 0.00000 -0.00111
Se23 -0.00028 0.00000 -0.00011
Se24 0.00223 0.00001 0.00050
Se25 -0.00108 0.00000 0.00013
Se26 0.00089 0.00000 0.00083
Se27 -0.00040 0.00000 0.00124
Zr1 0.00147 -0.00001 -0.00094
Zr2 -0.00043 0.00000 -0.00021
Zr3 -0.00267 0.00021 -0.00443
Zr4 -0.07144 -0.00018 -0.02668
Zr5 0.00028 0.00000 -0.00157
Zr6 -0.00095 0.00000 -0.00021

Se15 moved by 0.01490 -0.00176 0.00001
O1 -0.00246 0.00000 -0.00096
O2 0.00506 0.00001 -0.00127
O3 -0.00018 0.00000 -0.00091
Si1 0.00232 0.00001 0.00238
Si2 -0.00219 -0.00001 0.00239
Si3 0.00120 0.00000 0.00063
Si4 -0.00259 0.00000 0.00004
Si5 -0.00089 0.00001 0.00104
Si6 0.02734 -0.00148 0.02408
Si7 -0.00010 0.00001 0.00184
Si8 0.00214 0.00000 0.00007
Si9 -0.00064 0.00002 -0.00007
Se1 0.00016 -0.00001 -0.00080
Se2 0.00062 0.00005 -0.00184
Se3 -0.00207 0.00001 -0.00203
Se4 -0.00326 -0.00029 -0.01157
Se5 -0.00139 0.00000 -0.00053
Se6 0.00107 0.00000 -0.00154
Se7 -0.00061 0.00000 0.00061
Se8 0.00121 0.00000 -0.00040
Se9 -0.00014 -0.00004 0.00121
Se10 0.00114 0.00000 0.00034
Se11 -0.00087 -0.00001 0.00000
Se12 -0.00018 0.00007 -0.00242
Se13 0.00010 -0.00008 -0.00089
Se14 0.01137 0.00057 0.01756
Se15 -0.11955 0.00402 -0.04618
Se16 0.00669 -0.00230 -0.01043
Se17 -0.00281 -0.00010 -0.00557
Se18 0.00258 0.00002 0.00286
Se19 0.00144 0.00001 0.00007
Se20 -0.00139 0.00000 0.00058
Se21 -0.00152 0.00000 -0.00053
Se22 -0.00043 0.00000 -0.00138
Se23 -0.00021 0.00000 -0.00076
Se24 0.00243 -0.00001 0.00011
Se25 -0.00094 0.00000 -0.00084
Se26 0.00116 0.00000 -0.00020
Se27 -0.00048 0.00001 0.00084
Zr1 -0.00136 0.00000 -0.00028
Zr2 -0.00072 0.00000 0.00061
Zr3 0.00310 -0.00022 0.00296
Zr4 0.07618 -0.00025 0.02929
Zr5 0.00086 0.00000 0.00049
Zr6 -0.00118 0.00000 0.00139

Se15 moved by 0.00036 0.00000 -0.01500
O1 -0.00229 0.00000 -0.00136
O2 0.00128 0.00000 -0.00079
O3 0.00036 0.00000 -0.00035
Si1 0.00219 0.00000 0.00298
Si2 -0.00089 0.00000 0.00086
Si3 0.00117 0.00000 0.00101
Si4 -0.00009 0.00000 0.00063
Si5 -0.00090 0.00000 0.00146
Si6 -0.01241 0.00000 -0.14533
Si7 -0.00153 0.00000 0.00174
Si8 0.00174 0.00000 0.00085
Si9 -0.00106 0.00000 -0.00056
Se1 0.00009 0.00000 -0.00116
Se2 -0.00044 0.00000 -0.00005
Se3 -0.00235 0.00000 -0.00150
Se4 0.00133 0.00000 -0.00986
Se5 -0.00141 0.00000 -0.00076
Se6 0.00112 0.00000 -0.00182
Se7 -0.00079 0.00000 0.00046
Se8 0.00113 0.00000 -0.00074
Se9 -0.00020 0.00000 0.00088
Se10 0.00070 0.00000 -0.00015
Se11 -0.00082 0.00000 -0.00012
Se12 0.00141 0.00000 -0.00271
Se13 -0.00016 0.00000 -0.00145
Se14 -0.02000 0.00000 -0.00813
Se15 0.04387 0.00000 0.19811
Se16 0.00001 0.00000 -0.00268
Se17 0.01101 0.00000 -0.01078
Se18 0.00205 0.00000 0.00250
Se19 0.00280 0.00000 -0.00049
Se20 -0.00118 0.00000 0.00035
Se21 -0.00127 0.00000 -0.00085
Se22 -0.00043 0.00000 -0.00153
Se23 -0.00003 0.00000 -0.00061
Se24 0.00240 0.00000 -0.00033
Se25 -0.00085 0.00000 -0.00113
Se26 0.00123 0.00000 -0.00043
Se27 -0.00007 0.00000 0.00041
Zr1 -0.00048 0.00000 0.00020
Zr2 -0.00062 0.00000 0.00128
Zr3 -0.00172 0.00000 -0.00098
Zr4 -0.02328 0.00000 -0.01991
Zr5 0.00078 0.00000 0.00104
Zr6 -0.00139 0.00000 0.00181

Se15 moved by -0.00036 0.00000 0.01500
O1 -0.00025 0.00000 0.00108
O2 -0.00034 0.00000 -0.00099
O3 0.00026 0.00000 0.00146
Si1 0.00023 0.00000 -0.00193
Si2 0.00019 0.00000 0.00143
Si3 0.00125 0.00000 -0.00054
Si4 0.00064 0.00000 0.00085
Si5 0.00080 0.00000 -0.00179
Si6 0.01396 0.00000 0.15374
Si7 0.00037 0.00000 -0.00022
Si8 0.00077 0.00000 -0.00197
Si9 -0.00018 0.00000 -0.00098
Se1 0.00106 0.00000 0.00186
Se2 -0.00369 0.00000 0.00090
Se3 -0.00260 0.00000 -0.00109
Se4 0.00246 0.00000 0.00822
Se5 -0.00141 0.00000 0.00005
Se6 0.00102 0.00000 -0.00087
Se7 -0.00099 0.00000 0.00125
Se8 0.00095 0.00000 0.00018
Se9 0.00104 0.00000 0.00329
Se10 -0.00004 0.00000 -0.00053
Se11 -0.00194 0.00000 0.00069
Se12 -0.00237 0.00000 0.00016
Se13 0.00005 0.00000 0.00024
Se14 0.02059 0.00000 0.00793
Se15 -0.04191 0.00000 -0.20954
Se16 -0.00678 0.00000 -0.00107
Se17 -0.01042 0.00000 0.01330
Se18 0.00268 0.00000 0.00314
Se19 0.00080 0.00000 0.00164
Se20 -0.00126 0.00000 0.00107
Se21 -0.00163 0.00000 0.00019
Se22 -0.00035 0.00000 -0.00095
Se23 -0.00045 0.00000 -0.00024
Se24 0.00226 0.00000 0.00095
Se25 -0.00118 0.00000 0.00042
Se26 0.00081 0.00000 0.00108
Se27 -0.00081 0.00000 0.00167
Zr1 0.00060 0.00000 -0.00143
Zr2 -0.00053 0.00000 -0.00090
Zr3 0.00215 0.00000 -0.00060
Zr4 0.02460 0.00000 0.02163
Zr5 0.00036 0.00000 -0.00214
Zr6 -0.00075 0.00000 -0.00065

Se16 moved by -0.01490 0.00176 -0.00001
O1 -0.00100 0.00000 0.00032
O2 -0.00400 0.00006 -0.00044
O3 0.00233 -0.00008 0.00501
Si1 0.00105 0.00000 -0.00021
Si2 0.00212 0.00001 0.00031
Si3 0.00114 0.00000 -0.00001
Si4 0.00107 -0.00011 0.00001
Si5 0.00100 0.00026 -0.00090
Si6 0.00101 0.00007 -0.00560
Si7 -0.00347 -0.00002 -0.00089
Si8 0.00110 0.00000 -0.00109
Si9 -0.00040 0.00000 0.00003
Se1 0.00072 0.00000 0.00075
Se2 -0.00253 0.00000 0.00114
Se3 -0.00297 0.00000 -0.00077
Se4 0.00200 -0.00029 -0.00046
Se5 -0.00139 0.00000 -0.00030
Se6 0.00107 0.00000 -0.00132
Se7 -0.00109 0.00000 0.00080
Se8 0.00098 0.00001 -0.00053
Se9 0.00060 0.00000 0.00237
Se10 -0.00092 0.00005 -0.00206
Se11 -0.00325 0.00013 0.00078
Se12 -0.00461 0.00032 0.01200
Se13 0.00017 0.00000 -0.00084
Se14 -0.00052 -0.00005 0.01133
Se15 -0.00842 0.00224 0.00274
Se16 0.13368 -0.00981 -0.03890
Se17 -0.00560 0.00079 -0.01288
Se18 -0.00074 0.00059 -0.00056
Se19 0.00174 -0.00029 0.00081
Se20 -0.00127 0.00000 0.00084
Se21 -0.00150 0.00000 -0.00021
Se22 -0.00030 0.00000 -0.00127
Se23 -0.00049 0.00001 -0.00073
Se24 0.00207 0.00000 0.00009
Se25 -0.00105 0.00000 -0.00024
Se26 0.00100 0.00000 0.00037
Se27 0.00001 -0.00003 0.00108
Zr1 0.00157 -0.00001 -0.00041
Zr2 -0.00055 0.00000 0.00018
Zr3 -0.01264 0.00167 -0.01892
Zr4 -0.09733 0.00449 0.04883
Zr5 0.00046 0.00000 -0.00087
Zr6 -0.00087 0.00001 0.00065

Se16 moved by 0.01490 -0.00176 0.00001
O1 -0.00156 0.00000 -0.00060
O2 0.00501 -0.00006 -0.00135
O3 -0.00174 0.00009 -0.00396
Si1 0.00139 0.00000 0.00127
Si2 -0.00284 -0.00001 0.00200
Si3 0.00128 0.00000 0.00048
Si4 -0.00054 0.00011 0.00151
Si5 -0.00111 -0.00027 0.00051
Si6 -0.00047 -0.00009 0.00335
Si7 0.00236 0.00002 0.00243
Si8 0.00142 0.00000 -0.00004
Si9 -0.00083 0.00000 -0.00157
Se1 0.00043 0.00000 -0.00005
Se2 -0.00157 0.00000 -0.00030
Se3 -0.00197 0.00000 -0.00183
Se4 0.00183 0.00030 -0.00150
Se5 -0.00143 0.00000 -0.00040
Se6 0.00106 0.00000 -0.00138
Se7 -0.00069 -0.00001 0.00093
Se8 0.00110 0.00000 -0.00002
Se9 0.00023 0.00000 0.00181
Se10 0.00161 -0.00005 0.00141
Se11 0.00051 -0.00014 -0.00021
Se12 0.00353 -0.00031 -0.01460
Se13 -0.00026 0.00000 -0.00035
Se14 0.00070 0.00005 -0.01162
Se15 0.01135 -0.00231 -0.00353
Se16 -0.13789 0.00882 0.03298
Se17 0.00583 -0.00068 0.01555
Se18 0.00550 -0.00061 0.00629
Se19 0.00183 0.00028 0.00041
Se20 -0.00118 0.00000 0.00058
Se21 -0.00140 0.00000 -0.00045
Se22 -0.00049 0.00000 -0.00121
Se23 0.00000 0.00000 -0.00013
Se24 0.00259 0.00000 0.00054
Se25 -0.00098 0.00000 -0.00047
Se26 0.00105 0.00000 0.00028
Se27 -0.00090 0.00003 0.00102
Zr1 -0.00147 0.00001 -0.00084
Zr2 -0.00061 0.00000 0.00019
Zr3 0.01344 -0.00174 0.01739
Zr4 0.09647 -0.00341 -0.04480
Zr5 0.00068 0.00000 -0.00023
Zr6 -0.00126 -0.00001 0.00051

Se16 moved by 0.00036 0.00000 -0.01500
O1 -0.00188 0.00000 -0.00140
O2 -0.00178 0.00000 -0.00152
O3 0.00080 0.00000 -0.00078
Si1 0.00158 0.00000 0.00273
Si2 0.00021 0.00000 0.00260
Si3 0.00110 0.00000 0.00159
Si4 -0.00092 0.00000 0.00240
Si5 -0.00083 0.00000 0.00139
Si6 -0.00241 0.00000 -0.00469
Si7 -0.00392 0.00000 0.00403
Si8 0.00121 0.00000 0.00127
Si9 -0.00014 0.00000 -0.00182
Se1 0.00021 0.00000 -0.00102
Se2 -0.00204 0.00000 -0.00022
Se3 -0.00225 0.00000 -0.00224
Se4 0.00391 0.00000 -0.00006
Se5 -0.00131 0.00000 -0.00121
Se6 0.00113 0.00000 -0.00228
Se7 -0.00077 0.00000 -0.00041
Se8 0.00120 0.00000 -0.00158
Se9 0.00015 0.00000 0.00126
Se10 0.00001 0.00000 -0.00175
Se11 0.00028 0.00000 -0.00060
Se12 0.01306 0.00000 -0.01635
Se13 -0.00048 0.00000 -0.00041
Se14 0.01570 0.00000 -0.01269
Se15 0.01027 0.00000 -0.00111
Se16 -0.04218 0.00000 0.13373
Se17 -0.01306 0.00000 -0.00231
Se18 -0.00177 0.00000 -0.00274
Se19 0.00373 0.00000 -0.00498
Se20 -0.00107 0.00000 0.00020
Se21 -0.00109 0.00000 -0.00101
Se22 -0.00047 0.00000 -0.00176
Se23 -0.00016 0.00000 -0.00016
Se24 0.00229 0.00000 0.00037
Se25 -0.00087 0.00000 -0.00111
Se26 0.00104 0.00000 -0.00034
Se27 0.00034 0.00000 -0.00004
Zr1 0.00011 0.00000 0.00170
Zr2 -0.00068 0.00000 0.00245
Zr3 -0.01532 0.00000 -0.05405
Zr4 0.03736 0.00000 -0.03782
Zr5 0.00075 0.00000 0.00118
Zr6 -0.00104 0.00000 0.00157

Se16 moved by -0.00036 0.00000 0.01500
O1 -0.00068 0.00000 0.00111
O2 0.00273 0.00000 -0.00027
O3 -0.00017 0.00000 0.00190
Si1 0.00085 0.00000 -0.00165
Si2 -0.00090 0.00000 -0.00029
Si3 0.00132 0.00000 -0.00109
Si4 0.00150 0.00000 -0.00090
Si5 0.00076 0.00000 -0.00177
Si6 0.00296 0.00000 0.00261
Si7 0.00268 0.00000 -0.00245
Si8 0.00131 0.00000 -0.00237
Si9 -0.00108 0.00000 0.00028
Se1 0.00093 0.00000 0.00170
Se2 -0.00207 0.00000 0.00106
Se3 -0.00270 0.00000 -0.00036
Se4 -0.00010 0.00000 -0.00192
Se5 -0.00151 0.00000 0.00050
Se6 0.00101 0.00000 -0.00043
Se7 -0.00102 0.00000 0.00211
Se8 0.00088 0.00000 0.00100
Se9 0.00068 0.00000 0.00291
Se10 0.00064 0.00000 0.00104
Se11 -0.00302 0.00000 0.00116
Se12 -0.01373 0.00000 0.01355
Se13 0.00038 0.00000 -0.00078
Se14 -0.01599 0.00000 0.01272
Se15 -0.00724 0.00000 0.00025
Se16 0.03692 0.00000 -0.13327
Se17 0.01330 0.00000 0.00491
Se18 0.00660 0.00000 0.00843
Se19 -0.00010 0.00000 0.00599
Se20 -0.00137 0.00000 0.00122
Se21 -0.00181 0.00000 0.00034
Se22 -0.00031 0.00000 -0.00073
Se23 -0.00033 0.00000 -0.00069
Se24 0.00237 0.00000 0.00025
Se25 -0.00115 0.00000 0.00040
Se26 0.00101 0.00000 0.00098
Se27 -0.00120 0.00000 0.00211
Zr1 0.00002 0.00000 -0.00291
Zr2 -0.00048 0.00000 -0.00204
Zr3 0.01469 0.00000 0.04880
Zr4 -0.03591 0.00000 0.03928
Zr5 0.00040 0.00000 -0.00226
Zr6 -0.00109 0.00000 -0.00040

Se17 moved by -0.01490 0.00176 -0.00001
O1 -0.00069 0.00000 0.00040
O2 -0.00064 0.00001 -0.00084
O3 0.00077 0.00001 0.00211
Si1 0.00077 0.00000 -0.00033
Si2 0.00057 0.00000 0.00078
Si3 0.00130 0.00000 -0.00029
Si4 0.00074 -0.00001 0.00088
Si5 0.00129 -0.00010 -0.00510
Si6 -0.00321 0.00013 -0.00294
Si7 0.00125 -0.00011 -0.00086
Si8 0.00105 0.00000 -0.00120
Si9 -0.00003 0.00001 0.00092
Se1 0.00080 0.00001 0.00086
Se2 -0.00214 0.00000 0.00065
Se3 -0.00271 0.00000 -0.00093
Se4 0.00192 0.00010 0.00150
Se5 -0.00148 0.00000 -0.00003
Se6 0.00095 0.00000 -0.00099
Se7 -0.00099 0.00000 0.00125
Se8 0.00097 0.00000 0.00008
Se9 0.00065 0.00000 0.00243
Se10 0.00016 0.00001 -0.00038
Se11 -0.00222 -0.00010 0.00141
Se12 -0.00957 0.00218 0.00082
Se13 -0.00230 -0.00002 -0.00128
Se14 0.00084 -0.00028 -0.00077
Se15 0.00455 0.00010 0.01027
Se16 -0.00897 0.00068 -0.01515
Se17 0.12488 -0.00668 -0.02693
Se18 0.00263 0.00004 0.00293
Se19 -0.00102 0.00001 0.01434
Se20 -0.00121 0.00000 0.00084
Se21 -0.00148 0.00000 -0.00020
Se22 -0.00032 0.00000 -0.00113
Se23 -0.00113 0.00009 -0.00252
Se24 0.00207 0.00000 0.00017
Se25 -0.00078 0.00001 -0.00010
Se26 0.00120 0.00000 -0.00012
Se27 -0.00087 -0.00005 0.00159
Zr1 0.00050 0.00001 -0.00124
Zr2 -0.00051 0.00000 -0.00061
Zr3 -0.09108 0.00219 0.03694
Zr4 -0.01564 0.00178 -0.01773
Zr5 0.00004 -0.00001 -0.00099
Zr6 -0.00094 0.00000 0.00153

Se17 moved by 0.01490 -0.00176 0.00001
O1 -0.00187 0.00000 -0.00069
O2 0.00161 -0.00001 -0.00095
O3 -0.00015 -0.00001 -0.00103
Si1 0.00167 0.00000 0.00142
Si2 -0.00128 0.00000 0.00154
Si3 0.00111 0.00000 0.00078
Si4 -0.00021 0.00001 0.00062
Si5 -0.00142 0.00009 0.00482
Si6 0.00373 -0.00013 0.00076
Si7 -0.00240 0.00011 0.00242
Si8 0.00147 0.00000 0.00010
Si9 -0.00121 -0.00001 -0.00247
Se1 0.00034 -0.00001 -0.00018
Se2 -0.00197 0.00000 0.00018
Se3 -0.00223 0.00000 -0.00167
Se4 0.00190 -0.00010 -0.00342
Se5 -0.00134 0.00000 -0.00068
Se6 0.00119 0.00000 -0.00172
Se7 -0.00079 0.00000 0.00046
Se8 0.00112 0.00000 -0.00065
Se9 0.00017 0.00000 0.00174
Se10 0.00051 -0.00001 -0.00031
Se11 -0.00052 0.00008 -0.00086
Se12 0.00870 -0.00208 -0.00347
Se13 0.00210 0.00002 0.00009
Se14 -0.00066 0.00028 0.00037
Se15 -0.00141 -0.00011 -0.01115
Se16 0.00246 -0.00078 0.01132
Se17 -0.12703 0.00761 0.03140
Se18 0.00210 -0.00004 0.00270
Se19 0.00453 -0.00001 -0.01331
Se20 -0.00124 0.00000 0.00058
Se21 -0.00141 0.00000 -0.00046
Se22 -0.00047 0.00000 -0.00136
Se23 0.00064 -0.00008 0.00165
Se24 0.00259 0.00000 0.00046
Se25 -0.00124 -0.00001 -0.00062
Se26 0.00084 0.00000 0.00075
Se27 -0.00001 0.00006 0.00048
Zr1 -0.00038 -0.00001 0.00002
Zr2 -0.00064 0.00000 0.00102
Zr3 0.09423 -0.00316 -0.04015
Zr4 0.01696 -0.00171 0.01993
Zr5 0.00110 0.00002 -0.00008
Zr6 -0.00120 0.00000 -0.00035

Se17 moved by 0.00036 0.00000 -0.01500
O1 -0.00204 0.00000 -0.00150
O2 -0.00020 0.00000 -0.00148
O3 0.00463 0.00000 0.00341
Si1 0.00176 0.00000 0.00275
Si2 -0.00037 0.00000 0.00236
Si3 0.00087 0.00000 0.00143
Si4 0.00106 0.00000 0.00241
Si5 -0.00169 0.00000 -0.00007
Si6 -0.00149 0.00000 0.00047
Si7 -0.00475 0.00000 -0.00172
Si8 0.00121 0.00000 0.00136
Si9 -0.00028 0.00000 -0.00313
Se1 0.00014 0.00000 -0.00098
Se2 -0.00209 0.00000 -0.00017
Se3 -0.00221 0.00000 -0.00220
Se4 0.00285 0.00000 -0.00209
Se5 -0.00123 0.00000 -0.00115
Se6 0.00132 0.00000 -0.00232
Se7 -0.00076 0.00000 -0.00048
Se8 0.00121 0.00000 -0.00163
Se9 0.00009 0.00000 0.00125
Se10 -0.00023 0.00000 -0.00160
Se11 -0.00095 0.00000 0.00003
Se12 0.00764 0.00000 -0.00144
Se13 -0.00013 0.00000 0.00025
Se14 0.00240 0.00000 -0.00342
Se15 0.00833 0.00000 -0.01249
Se16 -0.01742 0.00000 -0.00552
Se17 -0.03302 0.00000 0.11415
Se18 0.00258 0.00000 0.00250
Se19 0.01511 0.00000 -0.01427
Se20 -0.00107 0.00000 0.00020
Se21 -0.00115 0.00000 -0.00094
Se22 -0.00038 0.00000 -0.00176
Se23 -0.00131 0.00000 -0.00226
Se24 0.00205 0.00000 0.00083
Se25 -0.00096 0.00000 -0.00074
Se26 0.00101 0.00000 -0.00031
Se27 0.00151 0.00000 -0.00201
Zr1 0.00007 0.00000 0.00174
Zr2 -0.00078 0.00000 0.00263
Zr3 0.02956 0.00000 -0.03746
Zr4 -0.01080 0.00000 -0.03678
Zr5 0.00095 0.00000 0.00094
Zr6 -0.00104 0.00000 0.00122

Se17 moved by -0.00036 0.00000 0.01500
O1 -0.00053 0.00000 0.00121
O2 0.00119 0.00000 -0.00031
O3 -0.00394 0.00000 -0.00223
Si1 0.00068 0.00000 -0.00169
Si2 -0.00035 0.00000 -0.00004
Si3 0.00154 0.00000 -0.00095
Si4 -0.00054 0.00000 -0.00092
Si5 0.00158 0.00000 -0.00032
Si6 0.00211 0.00000 -0.00262
Si7 0.00360 0.00000 0.00310
Si8 0.00132 0.00000 -0.00247
Si9 -0.00097 0.00000 0.00161
Se1 0.00100 0.00000 0.00167
Se2 -0.00202 0.00000 0.00101
Se3 -0.00273 0.00000 -0.00040
Se4 0.00097 0.00000 0.00014
Se5 -0.00159 0.00000 0.00045
Se6 0.00082 0.00000 -0.00038
Se7 -0.00102 0.00000 0.00219
Se8 0.00088 0.00000 0.00107
Se9 0.00074 0.00000 0.00293
Se10 0.00090 0.00000 0.00092
Se11 -0.00182 0.00000 0.00054
Se12 -0.00862 0.00000 -0.00112
Se13 0.00004 0.00000 -0.00145
Se14 -0.00231 0.00000 0.00319
Se15 -0.00553 0.00000 0.01178
Se16 0.01092 0.00000 0.00174
Se17 0.03195 0.00000 -0.11480
Se18 0.00215 0.00000 0.00312
Se19 -0.01116 0.00000 0.01500
Se20 -0.00137 0.00000 0.00123
Se21 -0.00175 0.00000 0.00028
Se22 -0.00040 0.00000 -0.00072
Se23 0.00080 0.00000 0.00138
Se24 0.00262 0.00000 -0.00021
Se25 -0.00107 0.00000 0.00004
Se26 0.00103 0.00000 0.00097
Se27 -0.00235 0.00000 0.00404
Zr1 0.00004 0.00000 -0.00296
Zr2 -0.00038 0.00000 -0.00224
Zr3 -0.02897 0.00000 0.03641
Zr4 0.01344 0.00000 0.04199
Zr5 0.00020 0.00000 -0.00205
Zr6 -0.00110 0.00000 -0.00008

Se18 moved by -0.01490 0.00176 -0.00001
O1 -0.00143 0.00000 -0.00016
O2 -0.03022 0.00093 -0.00956
O3 0.00024 0.00000 0.00015
Si1 0.00130 0.00000 0.00058
Si2 0.00875 0.00021 0.00450
Si3 0.00129 0.00001 0.00041
Si4 -0.11099 0.01492 -0.06664
Si5 -0.00045 0.00000 0.00026
Si6 0.00177 0.00004 -0.00142
Si7 -0.00050 0.00000 0.00104
Si8 0.00135 0.00000 -0.00058
Si9 -0.00062 0.00000 -0.00089
Se1 0.00056 0.00000 0.00030
Se2 -0.00376 0.00005 0.00022
Se3 -0.00262 -0.00006 -0.00303
Se4 0.00125 0.00002 -0.00079
Se5 -0.00149 0.00002 -0.00047
Se6 0.00102 0.00000 -0.00157
Se7 -0.00051 -0.00009 0.00095
Se8 0.00065 0.00012 -0.00106
Se9 0.00047 0.00000 0.00208
Se10 0.00326 0.00058 -0.00073
Se11 -0.00137 0.00000 0.00020
Se12 -0.00028 -0.00001 -0.00147
Se13 0.00001 0.00000 -0.00060
Se14 -0.00180 0.00002 0.00045
Se15 0.00129 -0.00002 -0.00075
Se16 -0.00648 0.00061 -0.00619
Se17 0.00048 0.00004 0.00156
Se18 0.14009 -0.01752 0.08063
Se19 0.00173 -0.00001 0.00050
Se20 -0.00128 0.00000 0.00070
Se21 -0.00148 0.00000 -0.00032
Se22 -0.00043 0.00000 -0.00129
Se23 -0.00025 0.00000 -0.00036
Se24 0.00234 0.00000 0.00033
Se25 -0.00103 0.00000 -0.00035
Se26 0.00100 0.00000 0.00030
Se27 -0.00045 0.00000 0.00097
Zr1 -0.00040 0.00016 0.00010
Zr2 -0.00028 0.00000 0.00049
Zr3 0.00061 0.00006 -0.00149
Zr4 -0.00092 -0.00008 0.00291
Zr5 0.00063 0.00000 -0.00051
Zr6 -0.00106 0.00000 0.00061

Se18 moved by 0.01490 -0.00176 0.00001
O1 -0.00113 0.00000 -0.00013
O2 0.03172 -0.00105 0.00780
O3 0.00038 0.00000 0.00093
Si1 0.00114 0.00000 0.00049
Si2 -0.00942 -0.00023 -0.00220
Si3 0.00113 -0.00001 0.00008
Si4 0.11168 -0.01621 0.07039
Si5 0.00031 0.00000 -0.00056
Si6 -0.00120 -0.00004 -0.00081
Si7 -0.00068 0.00000 0.00050
Si8 0.00117 0.00000 -0.00054
Si9 -0.00060 0.00000 -0.00064
Se1 0.00059 0.00000 0.00038
Se2 -0.00034 -0.00005 0.00061
Se3 -0.00233 0.00006 0.00044
Se4 0.00256 -0.00002 -0.00116
Se5 -0.00133 -0.00002 -0.00025
Se6 0.00112 0.00000 -0.00114
Se7 -0.00127 0.00009 0.00075
Se8 0.00143 -0.00012 0.00048
Se9 0.00036 0.00000 0.00210
Se10 -0.00271 -0.00060 0.00003
Se11 -0.00139 0.00000 0.00035
Se12 -0.00066 0.00001 -0.00110
Se13 -0.00010 0.00000 -0.00059
Se14 0.00186 -0.00002 -0.00076
Se15 0.00174 0.00002 -0.00011
Se16 -0.00024 -0.00058 0.00228
Se17 -0.00005 -0.00004 0.00113
Se18 -0.13586 0.01894 -0.07724
Se19 0.00187 0.00001 0.00062
Se20 -0.00116 0.00000 0.00072
Se21 -0.00142 0.00000 -0.00034
Se22 -0.00035 0.00000 -0.00120
Se23 -0.00024 0.00000 -0.00050
Se24 0.00232 0.00000 0.00029
Se25 -0.00100 0.00000 -0.00036
Se26 0.00105 0.00000 0.00034
Se27 -0.00042 0.00000 0.00111
Zr1 0.00055 -0.00017 -0.00131
Zr2 -0.00087 0.00000 -0.00009
Zr3 -0.00024 -0.00006 0.00002
Zr4 0.00260 0.00008 -0.00081
Zr5 0.00051 0.00000 -0.00057
Zr6 -0.00107 0.00000 0.00057

Se18 moved by 0.00036 0.00000 -0.01500
O1 -0.00098 0.00000 -0.00017
O2 0.01527 0.00000 0.00790
O3 0.00012 0.00000 -0.00046
Si1 0.00109 0.00000 0.00063
Si2 -0.00546 0.00000 -0.00331
Si3 0.00115 0.00000 0.00126
Si4 -0.07492 0.00000 -0.08553
Si5 -0.00030 0.00000 0.00094
Si6 0.00183 0.00000 -0.00119
Si7 -0.00085 0.00000 0.00190
Si8 0.00084 0.00000 -0.00019
Si9 -0.00062 0.00000 -0.00009
Se1 0.00060 0.00000 0.00020
Se2 -0.00144 0.00000 0.00158
Se3 -0.00297 0.00000 0.00151
Se4 0.00131 0.00000 -0.00077
Se5 -0.00140 0.00000 -0.00127
Se6 0.00102 0.00000 -0.00217
Se7 -0.00184 0.00000 -0.00028
Se8 0.00087 0.00000 -0.00252
Se9 0.00049 0.00000 0.00201
Se10 -0.01360 0.00000 -0.01316
Se11 -0.00133 0.00000 0.00011
Se12 -0.00033 0.00000 -0.00196
Se13 -0.00004 0.00000 -0.00093
Se14 -0.00053 0.00000 -0.00069
Se15 0.00147 0.00000 -0.00074
Se16 -0.00676 0.00000 -0.00756
Se17 0.00031 0.00000 0.00103
Se18 0.07777 0.00000 0.09954
Se19 0.00195 0.00000 -0.00015
Se20 -0.00119 0.00000 0.00056
Se21 -0.00128 0.00000 -0.00060
Se22 -0.00045 0.00000 -0.00167
Se23 -0.00023 0.00000 -0.00075
Se24 0.00233 0.00000 -0.00009
Se25 -0.00094 0.00000 -0.00069
Se26 0.00103 0.00000 -0.00004
Se27 -0.00036 0.00000 0.00062
Zr1 0.00674 0.00000 -0.00001
Zr2 -0.00015 0.00000 0.00224
Zr3 0.00023 0.00000 -0.00026
Zr4 0.00215 0.00000 0.00385
Zr5 0.00046 0.00000 -0.00002
Zr6 -0.00106 0.00000 0.00142

Se18 moved by -0.00036 0.00000 0.01500
O1 -0.00157 0.00000 -0.00012
O2 -0.01453 0.00000 -0.00973
O3 0.00050 0.00000 0.00155
Si1 0.00134 0.00000 0.00045
Si2 0.00484 0.00000 0.00565
Si3 0.00127 0.00000 -0.00077
Si4 0.07669 0.00000 0.08589
Si5 0.00019 0.00000 -0.00124
Si6 -0.00127 0.00000 -0.00103
Si7 -0.00033 0.00000 -0.00035
Si8 0.00168 0.00000 -0.00091
Si9 -0.00060 0.00000 -0.00145
Se1 0.00054 0.00000 0.00048
Se2 -0.00268 0.00000 -0.00074
Se3 -0.00198 0.00000 -0.00412
Se4 0.00252 0.00000 -0.00117
Se5 -0.00142 0.00000 0.00056
Se6 0.00112 0.00000 -0.00053
Se7 0.00006 0.00000 0.00198
Se8 0.00121 0.00000 0.00195
Se9 0.00033 0.00000 0.00216
Se10 0.01446 0.00000 0.01285
Se11 -0.00143 0.00000 0.00045
Se12 -0.00063 0.00000 -0.00063
Se13 -0.00006 0.00000 -0.00027
Se14 0.00066 0.00000 0.00035
Se15 0.00156 0.00000 -0.00011
Se16 -0.00002 0.00000 0.00357
Se17 0.00010 0.00000 0.00166
Se18 -0.07430 0.00000 -0.09302
Se19 0.00166 0.00000 0.00127
Se20 -0.00125 0.00000 0.00086
Se21 -0.00162 0.00000 -0.00006
Se22 -0.00033 0.00000 -0.00082
Se23 -0.00026 0.00000 -0.00011
Se24 0.00232 0.00000 0.00071
Se25 -0.00108 0.00000 -0.00002
Se26 0.00102 0.00000 0.00068
Se27 -0.00052 0.00000 0.00145
Zr1 -0.00664 0.00000 -0.00116
Zr2 -0.00100 0.00000 -0.00184
Zr3 0.00013 0.00000 -0.00120
Zr4 -0.00029 0.00000 -0.00180
Zr5 0.00068 0.00000 -0.00106
Zr6 -0.00107 0.00000 -0.00024

Se19 moved by -0.01490 0.00176 -0.00001
O1 -0.00089 -0.00001 0.00021
O2 0.00054 0.00000 -0.00078
O3 -0.02238 -0.00060 0.00131
Si1 0.00088 0.00000 0.00014
Si2 -0.00021 0.00000 0.00085
Si3 0.00123 0.00000 -0.00045
Si4 0.00023 0.00000 0.00036
Si5 0.00312 -0.00005 0.01164
Si6 0.00041 0.00001 -0.00157
Si7 -0.09267 0.00192 0.05351
Si8 0.00117 0.00000 -0.00097
Si9 -0.00083 0.00003 -0.00076
Se1 0.00082 0.00000 0.00054
Se2 -0.00206 0.00000 0.00058
Se3 -0.00257 0.00000 -0.00103
Se4 0.00158 0.00000 -0.00050
Se5 -0.00146 0.00000 0.00003
Se6 0.00095 0.00003 -0.00100
Se7 -0.00094 0.00000 0.00125
Se8 0.00099 0.00000 0.00010
Se9 0.00053 0.00000 0.00223
Se10 0.00041 0.00000 -0.00007
Se11 -0.00130 -0.00006 -0.00147
Se12 -0.00470 0.00007 -0.01402
Se13 0.00002 0.00000 -0.00075
Se14 -0.00077 0.00000 -0.00006
Se15 0.00187 -0.00001 0.00057
Se16 -0.00338 -0.00029 -0.00008
Se17 -0.00252 0.00000 0.01442
Se18 0.00229 -0.00001 0.00295
Se19 0.14613 -0.00831 -0.04405
Se20 -0.00122 0.00000 0.00081
Se21 -0.00125 0.00001 -0.00027
Se22 -0.00019 0.00000 -0.00103
Se23 -0.00447 0.00018 0.00002
Se24 0.00176 0.00000 -0.00002
Se25 -0.00219 -0.00004 -0.00246
Se26 0.00123 0.00001 0.00030
Se27 0.00171 0.00117 0.00295
Zr1 0.00014 0.00000 -0.00124
Zr2 -0.00056 0.00000 -0.00060
Zr3 -0.01992 0.00595 -0.02219
Zr4 -0.00021 0.00003 0.00032
Zr5 -0.00006 -0.00002 -0.00070
Zr6 -0.00127 -0.00003 0.00102

Se19 moved by 0.01490 -0.00176 0.00001
O1 -0.00168 0.00000 -0.00051
O2 0.00043 0.00000 -0.00102
O3 0.02378 0.00063 -0.00024
Si1 0.00156 0.00000 0.00094
Si2 -0.00050 0.00000 0.00147
Si3 0.00118 0.00000 0.00094
Si4 0.00029 0.00000 0.00114
Si5 -0.00317 0.00005 -0.01219
Si6 0.00014 -0.00001 -0.00065
Si7 0.09483 -0.00179 -0.05609
Si8 0.00135 0.00000 -0.00013
Si9 -0.00042 -0.00003 -0.00078
Se1 0.00032 0.00000 0.00015
Se2 -0.00204 0.00000 0.00026
Se3 -0.00237 0.00000 -0.00157
Se4 0.00225 0.00000 -0.00145
Se5 -0.00136 0.00000 -0.00074
Se6 0.00118 -0.00003 -0.00170
Se7 -0.00085 0.00000 0.00045
Se8 0.00110 0.00000 -0.00067
Se9 0.00030 0.00000 0.00194
Se10 0.00025 0.00000 -0.00062
Se11 -0.00146 0.00006 0.00207
Se12 0.00373 -0.00006 0.01169
Se13 -0.00011 0.00000 -0.00043
Se14 0.00089 -0.00001 -0.00028
Se15 0.00116 0.00001 -0.00143
Se16 -0.00329 0.00028 -0.00388
Se17 0.00303 -0.00002 -0.01151
Se18 0.00244 0.00001 0.00268
Se19 -0.14605 0.00821 0.04972
Se20 -0.00122 0.00000 0.00061
Se21 -0.00165 -0.00001 -0.00039
Se22 -0.00059 0.00000 -0.00145
Se23 0.00384 -0.00017 -0.00087
Se24 0.00289 0.00000 0.00065
Se25 0.00014 0.00003 0.00172
Se26 0.00082 -0.00001 0.00036
Se27 -0.00254 -0.00117 -0.00094
Zr1 -0.00002 0.00000 0.00003
Zr2 -0.00060 0.00000 0.00100
Zr3 0.01979 -0.00599 0.02025
Zr4 0.00189 -0.00003 0.00177
Zr5 0.00121 0.00002 -0.00039
Zr6 -0.00087 0.00003 0.00012

Se19 moved by 0.00036 0.00000 -0.01500
O1 -0.00258 0.00000 -0.00147
O2 -0.00042 0.00000 -0.00192
O3 0.01078 0.00000 0.01422
Si1 0.00213 0.00000 0.00200
Si2 -0.00006 0.00000 0.00287
Si3 -0.00024 0.00000 0.00061
Si4 0.00127 0.00000 0.00325
Si5 -0.00109 0.00000 -0.01532
Si6 -0.00072 0.00000 0.00008
Si7 0.05257 0.00000 -0.06504
Si8 0.00118 0.00000 0.00136
Si9 -0.00088 0.00000 -0.00226
Se1 0.00020 0.00000 -0.00040
Se2 -0.00203 0.00000 -0.00028
Se3 -0.00218 0.00000 -0.00238
Se4 0.00260 0.00000 -0.00168
Se5 -0.00080 0.00000 -0.00079
Se6 0.00220 0.00000 -0.00249
Se7 -0.00062 0.00000 -0.00068
Se8 0.00118 0.00000 -0.00190
Se9 0.00013 0.00000 0.00156
Se10 -0.00044 0.00000 -0.00190
Se11 -0.00193 0.00000 0.00269
Se12 -0.01305 0.00000 -0.00508
Se13 0.00003 0.00000 0.00029
Se14 0.00132 0.00000 -0.00085
Se15 0.00200 0.00000 -0.00153
Se16 -0.00315 0.00000 -0.00747
Se17 0.01400 0.00000 -0.01315
Se18 0.00230 0.00000 0.00209
Se19 -0.05133 0.00000 0.16867
Se20 -0.00120 0.00000 0.00038
Se21 -0.00135 0.00000 -0.00062
Se22 0.00004 0.00000 -0.00167
Se23 0.00064 0.00000 0.00088
Se24 0.00249 0.00000 0.00147
Se25 -0.00441 0.00000 -0.00353
Se26 0.00042 0.00000 0.00156
Se27 0.01205 0.00000 -0.01088
Zr1 0.00005 0.00000 0.00205
Zr2 -0.00124 0.00000 0.00312
Zr3 -0.02029 0.00000 -0.06631
Zr4 -0.00147 0.00000 0.00384
Zr5 0.00219 0.00000 -0.00053
Zr6 -0.00030 0.00000 -0.00282

Se19 moved by -0.00036 0.00000 0.01500
O1 0.00001 0.00000 0.00116
O2 0.00139 0.00000 0.00012
O3 -0.01003 0.00000 -0.01290
Si1 0.00032 0.00000 -0.00091
Si2 -0.00065 0.00000 -0.00054
Si3 0.00263 0.00000 -0.00012
Si4 -0.00074 0.00000 -0.00174
Si5 0.00098 0.00000 0.01490
Si6 0.00127 0.00000 -0.00227
Si7 -0.05039 0.00000 0.06433
Si8 0.00135 0.00000 -0.00245
Si9 -0.00035 0.00000 0.00072
Se1 0.00094 0.00000 0.00108
Se2 -0.00208 0.00000 0.00111
Se3 -0.00276 0.00000 -0.00023
Se4 0.00123 0.00000 -0.00028
Se5 -0.00201 0.00000 0.00007
Se6 -0.00006 0.00000 -0.00021
Se7 -0.00116 0.00000 0.00237
Se8 0.00090 0.00000 0.00131
Se9 0.00069 0.00000 0.00261
Se10 0.00110 0.00000 0.00120
Se11 -0.00084 0.00000 -0.00211
Se12 0.01222 0.00000 0.00255
Se13 -0.00013 0.00000 -0.00148
Se14 -0.00119 0.00000 0.00050
Se15 0.00102 0.00000 0.00063
Se16 -0.00356 0.00000 0.00358
Se17 -0.01400 0.00000 0.01608
Se18 0.00242 0.00000 0.00353
Se19 0.05037 0.00000 -0.16828
Se20 -0.00124 0.00000 0.00104
Se21 -0.00154 0.00000 -0.00004
Se22 -0.00082 0.00000 -0.00081
Se23 -0.00109 0.00000 -0.00173
Se24 0.00218 0.00000 -0.00083
Se25 0.00229 0.00000 0.00275
Se26 0.00162 0.00000 -0.00090
Se27 -0.01257 0.00000 0.01249
Zr1 0.00006 0.00000 -0.00324
Zr2 0.00008 0.00000 -0.00268
Zr3 0.02172 0.00000 0.06795
Zr4 0.00326 0.00000 -0.00168
Zr5 -0.00103 0.00000 -0.00057
Zr6 -0.00183 0.00000 0.00396

Se20 moved by -0.01490 0.00176 -0.00001
O1 -0.02829 0.00093 0.00166
O2 0.00012 0.00000 -0.00084
O3 0.00046 0.00000 0.00064
Si1 0.00961 0.00023 -0.00053
Si2 -0.00023 0.00000 0.00120
Si3 0.00250 0.00004 0.00109
Si4 0.00048 0.00000 0.00045
Si5 -0.00006 0.00000 -0.00016
Si6 -0.00021 0.00000 -0.00111
Si7 -0.00063 0.00000 0.00069
Si8 -0.14011 0.01566 0.05887
Si9 -0.00048 0.00000 -0.00100
Se1 0.00029 -0.00004 0.00147
Se2 -0.00209 0.00000 0.00045
Se3 -0.00254 0.00000 -0.00121
Se4 0.00209 0.00000 -0.00084
Se5 -0.00184 -0.00001 -0.00007
Se6 -0.00009 0.00001 -0.00221
Se7 -0.00097 0.00002 0.00098
Se8 -0.00183 0.00025 0.00169
Se9 -0.00110 0.00006 0.00173
Se10 0.00038 0.00000 -0.00037
Se11 -0.00135 0.00000 0.00024
Se12 -0.00050 0.00000 -0.00124
Se13 -0.00011 0.00000 -0.00045
Se14 0.00022 0.00000 -0.00006
Se15 0.00168 0.00000 -0.00039
Se16 -0.00339 0.00000 -0.00178
Se17 0.00022 0.00000 0.00150
Se18 0.00231 0.00000 0.00284
Se19 0.00180 0.00000 0.00058
Se20 0.16221 -0.01816 -0.06430
Se21 -0.00192 0.00125 0.00321
Se22 -0.00090 0.00001 -0.00167
Se23 -0.00039 -0.00001 -0.00023
Se24 0.00229 0.00000 0.00056
Se25 -0.00217 -0.00005 0.00057
Se26 0.00087 -0.00003 0.00076
Se27 -0.00060 0.00001 0.00128
Zr1 0.00034 0.00004 -0.00042
Zr2 0.00131 -0.00006 -0.00166
Zr3 0.00020 0.00000 -0.00097
Zr4 0.00088 0.00000 0.00064
Zr5 0.00211 -0.00011 -0.00154
Zr6 -0.00061 -0.00001 -0.00001

Se20 moved by 0.01490 -0.00176 0.00001
O1 0.02523 -0.00083 -0.00202
O2 0.00086 0.00000 -0.00096
O3 0.00015 0.00000 0.00045
Si1 -0.00720 -0.00022 0.00158
Si2 -0.00049 0.00000 0.00112
Si3 -0.00011 -0.00004 -0.00062
Si4 0.00003 0.00000 0.00105
Si5 -0.00006 0.00000 -0.00015
Si6 0.00077 0.00000 -0.00112
Si7 -0.00054 0.00000 0.00085
Si8 0.14092 -0.01420 -0.05773
Si9 -0.00075 0.00000 -0.00053
Se1 0.00085 0.00004 -0.00077
Se2 -0.00202 0.00000 0.00039
Se3 -0.00240 0.00001 -0.00139
Se4 0.00174 0.00000 -0.00111
Se5 -0.00098 0.00001 -0.00064
Se6 0.00227 -0.00001 -0.00047
Se7 -0.00082 -0.00002 0.00072
Se8 0.00399 -0.00026 -0.00231
Se9 0.00191 -0.00005 0.00244
Se10 0.00029 0.00000 -0.00031
Se11 -0.00141 0.00000 0.00033
Se12 -0.00045 0.00000 -0.00132
Se13 0.00001 0.00000 -0.00074
Se14 -0.00010 0.00000 -0.00028
Se15 0.00134 0.00000 -0.00047
Se16 -0.00329 0.00000 -0.00208
Se17 0.00019 0.00000 0.00119
Se18 0.00242 0.00000 0.00279
Se19 0.00180 0.00000 0.00054
Se20 -0.16253 0.01656 0.06351
Se21 -0.00089 -0.00120 -0.00378
Se22 0.00013 -0.00001 -0.00080
Se23 -0.00009 0.00001 -0.00064
Se24 0.00237 0.00000 0.00006
Se25 0.00018 0.00005 -0.00131
Se26 0.00119 0.00003 -0.00012
Se27 -0.00028 0.00000 0.00080
Zr1 -0.00023 -0.00004 -0.00082
Zr2 -0.00253 0.00006 0.00212
Zr3 0.00018 0.00000 -0.00049
Zr4 0.00087 0.00000 0.00141
Zr5 -0.00101 0.00011 0.00047
Zr6 -0.00155 0.00001 0.00120

Se20 moved by 0.00036 0.00000 -0.01500
O1 -0.02047 0.00000 0.00722
O2 0.00046 0.00000 -0.00117
O3 -0.00008 0.00000 0.00003
Si1 0.00810 0.00000 -0.00297
Si2 -0.00041 0.00000 0.00179
Si3 0.00042 0.00000 -0.00096
Si4 0.00024 0.00000 0.00127
Si5 -0.00012 0.00000 0.00019
Si6 0.00013 0.00000 -0.00028
Si7 -0.00053 0.00000 0.00132
Si8 0.07278 0.00000 -0.06474
Si9 -0.00097 0.00000 -0.00018
Se1 0.00041 0.00000 0.00328
Se2 -0.00199 0.00000 0.00022
Se3 -0.00233 0.00000 -0.00168
Se4 0.00207 0.00000 -0.00128
Se5 -0.00118 0.00000 0.00008
Se6 0.00119 0.00000 -0.00141
Se7 -0.00068 0.00000 0.00082
Se8 0.00333 0.00000 -0.00097
Se9 -0.00059 0.00000 0.00302
Se10 0.00005 0.00000 -0.00050
Se11 -0.00138 0.00000 0.00029
Se12 -0.00032 0.00000 -0.00145
Se13 0.00012 0.00000 -0.00102
Se14 0.00017 0.00000 -0.00051
Se15 0.00164 0.00000 -0.00079
Se16 -0.00321 0.00000 -0.00244
Se17 0.00034 0.00000 0.00083
Se18 0.00236 0.00000 0.00267
Se19 0.00190 0.00000 0.00023
Se20 -0.06944 0.00000 0.06961
Se21 0.01345 0.00000 -0.00781
Se22 -0.00007 0.00000 -0.00064
Se23 0.00030 0.00000 -0.00082
Se24 0.00236 0.00000 -0.00017
Se25 0.00163 0.00000 -0.00282
Se26 0.00226 0.00000 -0.00004
Se27 -0.00017 0.00000 0.00094
Zr1 -0.00018 0.00000 0.00022
Zr2 -0.00275 0.00000 -0.00157
Zr3 0.00003 0.00000 0.00013
Zr4 0.00055 0.00000 0.00197
Zr5 -0.00685 0.00000 -0.00152
Zr6 -0.00258 0.00000 0.00163

Se20 moved by -0.00036 0.00000 0.01500
O1 0.01814 0.00000 -0.00747
O2 0.00052 0.00000 -0.00062
O3 0.00069 0.00000 0.00106
Si1 -0.00577 0.00000 0.00405
Si2 -0.00031 0.00000 0.00053
Si3 0.00202 0.00000 0.00144
Si4 0.00028 0.00000 0.00022
Si5 0.00000 0.00000 -0.00049
Si6 0.00043 0.00000 -0.00194
Si7 -0.00064 0.00000 0.00023
Si8 -0.07040 0.00000 0.06218
Si9 -0.00025 0.00000 -0.00136
Se1 0.00075 0.00000 -0.00260
Se2 -0.00212 0.00000 0.00061
Se3 -0.00261 0.00000 -0.00092
Se4 0.00176 0.00000 -0.00067
Se5 -0.00165 0.00000 -0.00077
Se6 0.00094 0.00000 -0.00128
Se7 -0.00109 0.00000 0.00089
Se8 -0.00120 0.00000 0.00044
Se9 0.00143 0.00000 0.00116
Se10 0.00061 0.00000 -0.00019
Se11 -0.00138 0.00000 0.00027
Se12 -0.00064 0.00000 -0.00111
Se13 -0.00022 0.00000 -0.00018
Se14 -0.00004 0.00000 0.00017
Se15 0.00139 0.00000 -0.00007
Se16 -0.00347 0.00000 -0.00142
Se17 0.00008 0.00000 0.00186
Se18 0.00237 0.00000 0.00296
Se19 0.00170 0.00000 0.00089
Se20 0.06716 0.00000 -0.06704
Se21 -0.01659 0.00000 0.00741
Se22 -0.00072 0.00000 -0.00184
Se23 -0.00079 0.00000 -0.00004
Se24 0.00230 0.00000 0.00080
Se25 -0.00364 0.00000 0.00210
Se26 -0.00022 0.00000 0.00068
Se27 -0.00071 0.00000 0.00114
Zr1 0.00029 0.00000 -0.00142
Zr2 0.00161 0.00000 0.00188
Zr3 0.00035 0.00000 -0.00159
Zr4 0.00120 0.00000 0.00009
Zr5 0.00799 0.00000 0.00047
Zr6 0.00045 0.00000 -0.00045

Se21 moved by -0.01490 0.00176 -0.00001
O1 0.00632 -0.00066 -0.01074
O2 0.00005 0.00000 -0.00056
O3 -0.00002 0.00002 -0.00003
Si1 -0.00359 -0.00004 0.00458
Si2 -0.00006 0.00000 0.00077
Si3 0.00230 0.00000 0.00157
Si4 0.00036 0.00000 -0.00006
Si5 0.00021 0.00000 0.00010
Si6 0.00000 0.00000 -0.00146
Si7 -0.00127 -0.00005 0.00076
Si8 -0.02572 0.00197 0.00659
Si9 -0.00050 0.00001 -0.00128
Se1 -0.01429 0.00006 -0.00545
Se2 -0.00215 0.00000 0.00057
Se3 -0.00272 0.00000 -0.00102
Se4 0.00199 0.00000 -0.00074
Se5 -0.00205 0.00000 -0.00066
Se6 0.00036 0.00000 -0.00210
Se7 -0.00136 0.00000 0.00092
Se8 -0.00011 0.00001 -0.00056
Se9 0.00102 -0.00005 0.00102
Se10 0.00044 0.00000 -0.00017
Se11 -0.00143 0.00000 0.00017
Se12 -0.00054 0.00000 -0.00119
Se13 -0.00012 0.00000 -0.00028
Se14 0.00016 0.00000 0.00010
Se15 0.00158 0.00000 -0.00025
Se16 -0.00339 0.00000 -0.00157
Se17 0.00017 0.00000 0.00165
Se18 0.00233 0.00000 0.00298
Se19 0.00200 0.00001 0.00066
Se20 -0.00175 0.00122 0.01552
Se21 0.11141 -0.00835 -0.03024
Se22 -0.00081 0.00000 -0.00187
Se23 -0.00015 0.00000 0.00006
Se24 0.00227 0.00000 0.00086
Se25 -0.00064 -0.00013 0.01215
Se26 -0.00166 -0.00027 0.00291
Se27 -0.00106 0.00020 -0.00018
Zr1 0.00095 0.00000 -0.00117
Zr2 0.00111 0.00001 0.00162
Zr3 0.00029 0.00000 -0.00125
Zr4 0.00098 0.00000 0.00032
Zr5 -0.06970 0.00600 0.00936
Zr6 -0.00124 0.00003 -0.00238

Se21 moved by 0.01490 -0.00176 0.00001
O1 -0.00884 0.00063 0.01047
O2 0.00093 0.00000 -0.00123
O3 0.00064 -0.00002 0.00112
Si1 0.00592 0.00004 -0.00354
Si2 -0.00066 0.00000 0.00154
Si3 0.00012 0.00000 -0.00109
Si4 0.00016 0.00000 0.00154
Si5 -0.00033 0.00000 -0.00041
Si6 0.00057 0.00000 -0.00076
Si7 0.00011 0.00005 0.00080
Si8 0.02825 -0.00191 -0.00708
Si9 -0.00074 -0.00001 -0.00026
Se1 0.01505 -0.00006 0.00602
Se2 -0.00196 0.00000 0.00026
Se3 -0.00223 0.00000 -0.00158
Se4 0.00183 0.00000 -0.00121
Se5 -0.00077 0.00000 -0.00005
Se6 0.00179 0.00000 -0.00060
Se7 -0.00042 0.00000 0.00079
Se8 0.00218 -0.00001 -0.00001
Se9 -0.00018 0.00005 0.00315
Se10 0.00024 0.00000 -0.00051
Se11 -0.00134 0.00000 0.00039
Se12 -0.00042 0.00000 -0.00138
Se13 0.00003 0.00000 -0.00091
Se14 -0.00004 0.00000 -0.00043
Se15 0.00144 0.00000 -0.00061
Se16 -0.00329 0.00000 -0.00229
Se17 0.00024 0.00000 0.00105
Se18 0.00240 0.00000 0.00265
Se19 0.00161 -0.00001 0.00047
Se20 -0.00071 -0.00123 -0.01428
Se21 -0.11147 0.00781 0.02788
Se22 0.00003 0.00000 -0.00061
Se23 -0.00032 0.00000 -0.00093
Se24 0.00239 0.00000 -0.00023
Se25 -0.00141 0.00013 -0.01262
Se26 0.00372 0.00027 -0.00231
Se27 0.00020 -0.00020 0.00229
Zr1 -0.00084 0.00000 -0.00005
Zr2 -0.00227 0.00000 -0.00122
Zr3 0.00009 0.00000 -0.00022
Zr4 0.00077 0.00000 0.00173
Zr5 0.06842 -0.00548 -0.00927
Zr6 -0.00090 -0.00003 0.00355

Se21 moved by 0.00036 0.00000 -0.01500
O1 -0.02035 0.00000 -0.01871
O2 0.00068 0.00000 -0.00150
O3 -0.00007 0.00000 0.00010
Si1 0.01844 0.00000 -0.00610
Si2 -0.00071 0.00000 0.00221
Si3 0.00033 0.00000 -0.00202
Si4 0.00032 0.00000 0.00189
Si5 -0.00034 0.00000 0.00012
Si6 -0.00003 0.00000 -0.00007
Si7 -0.00103 0.00000 0.00041
Si8 0.01601 0.00000 -0.14069
Si9 -0.00114 0.00000 -0.00005
Se1 -0.00452 0.00000 0.00749
Se2 -0.00191 0.00000 0.00010
Se3 -0.00214 0.00000 -0.00184
Se4 0.00210 0.00000 -0.00136
Se5 -0.00092 0.00000 0.00037
Se6 0.00150 0.00000 -0.00032
Se7 -0.00070 0.00000 0.00071
Se8 0.00226 0.00000 0.00011
Se9 -0.00176 0.00000 0.00380
Se10 0.00006 0.00000 -0.00075
Se11 -0.00137 0.00000 0.00034
Se12 -0.00022 0.00000 -0.00150
Se13 0.00026 0.00000 -0.00143
Se14 0.00017 0.00000 -0.00072
Se15 0.00171 0.00000 -0.00095
Se16 -0.00321 0.00000 -0.00262
Se17 0.00034 0.00000 0.00072
Se18 0.00238 0.00000 0.00254
Se19 0.00185 0.00000 0.00027
Se20 0.00244 0.00000 -0.00740
Se21 -0.03445 0.00000 0.20500
Se22 0.00005 0.00000 -0.00026
Se23 0.00093 0.00000 -0.00114
Se24 0.00192 0.00000 -0.00078
Se25 0.01131 0.00000 -0.02075
Se26 0.00411 0.00000 -0.00213
Se27 -0.00152 0.00000 -0.00118
Zr1 -0.00036 0.00000 0.00033
Zr2 -0.00191 0.00000 -0.00178
Zr3 -0.00004 0.00000 0.00030
Zr4 0.00047 0.00000 0.00228
Zr5 0.01149 0.00000 -0.01499
Zr6 -0.00246 0.00000 0.00198

Se21 moved by -0.00036 0.00000 0.01500
O1 0.01705 0.00000 0.01772
O2 0.00031 0.00000 -0.00030
O3 0.00067 0.00000 0.00098
Si1 -0.01561 0.00000 0.00694
Si2 -0.00001 0.00000 0.00013
Si3 0.00205 0.00000 0.00244
Si4 0.00020 0.00000 -0.00038
Si5 0.00022 0.00000 -0.00041
Si6 0.00059 0.00000 -0.00212
Si7 -0.00012 0.00000 0.00116
Si8 -0.01145 0.00000 0.12990
Si9 -0.00009 0.00000 -0.00145
Se1 0.00576 0.00000 -0.00664
Se2 -0.00220 0.00000 0.00073
Se3 -0.00279 0.00000 -0.00077
Se4 0.00173 0.00000 -0.00060
Se5 -0.00188 0.00000 -0.00106
Se6 0.00064 0.00000 -0.00236
Se7 -0.00108 0.00000 0.00100
Se8 -0.00015 0.00000 -0.00066
Se9 0.00253 0.00000 0.00042
Se10 0.00060 0.00000 0.00006
Se11 -0.00139 0.00000 0.00022
Se12 -0.00074 0.00000 -0.00107
Se13 -0.00036 0.00000 0.00022
Se14 -0.00004 0.00000 0.00038
Se15 0.00132 0.00000 0.00008
Se16 -0.00346 0.00000 -0.00126
Se17 0.00008 0.00000 0.00195
Se18 0.00235 0.00000 0.00308
Se19 0.00175 0.00000 0.00085
Se20 -0.00463 0.00000 0.00838
Se21 0.02981 0.00000 -0.19504
Se22 -0.00082 0.00000 -0.00220
Se23 -0.00141 0.00000 0.00027
Se24 0.00275 0.00000 0.00138
Se25 -0.01352 0.00000 0.02038
Se26 -0.00196 0.00000 0.00276
Se27 0.00070 0.00000 0.00329
Zr1 0.00045 0.00000 -0.00153
Zr2 0.00071 0.00000 0.00211
Zr3 0.00041 0.00000 -0.00173
Zr4 0.00127 0.00000 -0.00019
Zr5 -0.01044 0.00000 0.01363
Zr6 0.00021 0.00000 -0.00067

Se22 moved by -0.01490 0.00176 -0.00001
O1 -0.00229 0.00000 -0.00004
O2 0.00055 0.00000 -0.00106
O3 0.00213 0.00007 0.00111
Si1 0.00183 0.00000 0.00015
Si2 -0.00047 0.00000 0.00132
Si3 -0.02494 0.01389 -0.01821
Si4 0.00037 0.00001 0.00096
Si5 -0.00154 0.00002 0.00125
Si6 0.00027 0.00000 -0.00105
Si7 -0.00254 0.00001 -0.00127
Si8 0.00236 0.00000 -0.00126
Si9 -0.00085 0.00008 -0.00129
Se1 0.00059 0.00000 0.00046
Se2 -0.00202 0.00000 0.00037
Se3 -0.00238 0.00000 -0.00141
Se4 0.00192 0.00000 -0.00101
Se5 0.00451 0.00029 0.00983
Se6 0.00123 0.00075 -0.01653
Se7 0.00033 0.00015 0.00173
Se8 0.00270 -0.00033 -0.00173
Se9 0.00033 0.00000 0.00219
Se10 0.00041 0.00002 -0.00024
Se11 -0.00072 -0.00009 -0.00034
Se12 0.00003 0.00000 -0.00145
Se13 0.00001 0.00003 -0.00050
Se14 0.00009 0.00000 -0.00022
Se15 0.00154 0.00000 -0.00047
Se16 -0.00325 0.00000 -0.00201
Se17 0.00028 0.00000 0.00136
Se18 0.00232 0.00000 0.00275
Se19 0.00200 0.00000 0.00099
Se20 -0.00174 0.00001 0.00102
Se21 -0.00187 0.00000 0.00009
Se22 0.03266 -0.01543 0.02094
Se23 0.00011 -0.00002 -0.00056
Se24 0.00120 0.00008 -0.00133
Se25 -0.00129 0.00001 -0.00026
Se26 -0.00119 0.00009 0.00083
Se27 -0.00211 -0.00007 0.00164
Zr1 -0.00117 0.00001 -0.00043
Zr2 -0.01087 0.00048 0.00205
Zr3 -0.00032 0.00000 -0.00091
Zr4 0.00077 0.00000 0.00114
Zr5 0.00146 0.00003 -0.00125
Zr6 -0.00047 -0.00007 0.00265

Se22 moved by 0.01490 -0.00176 0.00001
O1 -0.00027 -0.00001 -0.00025
O2 0.00043 0.00000 -0.00072
O3 -0.00153 -0.00006 -0.00007
Si1 0.00061 0.00000 0.00093
Si2 -0.00025 0.00000 0.00098
Si3 0.02793 -0.01367 0.01996
Si4 0.00014 -0.00001 0.00051
Si5 0.00151 -0.00002 -0.00150
Si6 0.00030 0.00000 -0.00117
Si7 0.00133 -0.00001 0.00283
Si8 0.00017 0.00000 0.00015
Si9 -0.00036 -0.00009 -0.00024
Se1 0.00055 0.00000 0.00022
Se2 -0.00209 0.00000 0.00047
Se3 -0.00257 0.00000 -0.00118
Se4 0.00191 0.00000 -0.00094
Se5 -0.00734 -0.00030 -0.01057
Se6 0.00086 -0.00072 0.01364
Se7 -0.00210 -0.00015 0.00000
Se8 -0.00062 0.00033 0.00117
Se9 0.00049 0.00000 0.00198
Se10 0.00027 -0.00002 -0.00043
Se11 -0.00209 0.00009 0.00091
Se12 -0.00101 0.00000 -0.00111
Se13 -0.00011 -0.00003 -0.00070
Se14 0.00003 0.00000 -0.00011
Se15 0.00148 0.00000 -0.00039
Se16 -0.00344 0.00000 -0.00185
Se17 0.00013 0.00000 0.00134
Se18 0.00241 0.00000 0.00288
Se19 0.00160 0.00000 0.00013
Se20 -0.00070 -0.00001 0.00040
Se21 -0.00102 0.00000 -0.00075
Se22 -0.03390 0.01521 -0.02454
Se23 -0.00060 0.00002 -0.00029
Se24 0.00346 -0.00009 0.00199
Se25 -0.00073 -0.00001 -0.00045
Se26 0.00330 -0.00010 -0.00021
Se27 0.00116 0.00006 0.00044
Zr1 0.00127 -0.00001 -0.00081
Zr2 0.00968 -0.00048 -0.00165
Zr3 0.00071 0.00000 -0.00056
Zr4 0.00099 0.00000 0.00091
Zr5 -0.00031 -0.00002 0.00018
Zr6 -0.00167 0.00007 -0.00149

Se22 moved by 0.00036 0.00000 -0.01500
O1 -0.00163 0.00000 0.00054
O2 0.00037 0.00000 -0.00153
O3 0.00099 0.00000 -0.00188
Si1 0.00143 0.00000 -0.00077
Si2 -0.00032 0.00000 0.00254
Si3 -0.01917 0.00000 -0.16734
Si4 0.00041 0.00000 0.00221
Si5 0.00107 0.00000 0.00191
Si6 0.00005 0.00000 -0.00058
Si7 -0.00274 0.00000 0.00191
Si8 0.00220 0.00000 -0.00221
Si9 0.00035 0.00000 0.00028
Se1 0.00071 0.00000 0.00126
Se2 -0.00190 0.00000 -0.00016
Se3 -0.00228 0.00000 -0.00244
Se4 0.00200 0.00000 -0.00124
Se5 -0.00246 0.00000 -0.00980
Se6 -0.00262 0.00000 -0.00649
Se7 -0.00182 0.00000 -0.00175
Se8 0.00113 0.00000 -0.00066
Se9 0.00038 0.00000 0.00269
Se10 -0.00024 0.00000 -0.00131
Se11 -0.00160 0.00000 -0.00311
Se12 -0.00048 0.00000 -0.00159
Se13 -0.00045 0.00000 -0.00135
Se14 0.00019 0.00000 -0.00045
Se15 0.00165 0.00000 -0.00072
Se16 -0.00337 0.00000 -0.00244
Se17 0.00033 0.00000 0.00083
Se18 0.00232 0.00000 0.00240
Se19 0.00201 0.00000 0.00013
Se20 -0.00165 0.00000 0.00129
Se21 -0.00207 0.00000 0.00061
Se22 0.02204 0.00000 0.18985
Se23 -0.00083 0.00000 -0.00030
Se24 0.00041 0.00000 -0.00189
Se25 -0.00156 0.00000 0.00054
Se26 -0.00041 0.00000 0.00140
Se27 0.00055 0.00000 0.00048
Zr1 0.00086 0.00000 0.00151
Zr2 0.00147 0.00000 -0.00221
Zr3 0.00006 0.00000 0.00024
Zr4 0.00080 0.00000 0.00174
Zr5 0.00145 0.00000 -0.00284
Zr6 0.00235 0.00000 0.00077

Se22 moved by -0.00036 0.00000 0.01500
O1 -0.00093 0.00000 -0.00083
O2 0.00060 0.00000 -0.00025
O3 -0.00039 0.00000 0.00304
Si1 0.00101 0.00000 0.00186
Si2 -0.00039 0.00000 -0.00024
Si3 0.02060 0.00000 0.16442
Si4 0.00011 0.00000 -0.00074
Si5 -0.00127 0.00000 -0.00226
Si6 0.00051 0.00000 -0.00164
Si7 0.00160 0.00000 -0.00036
Si8 0.00032 0.00000 0.00111
Si9 -0.00159 0.00000 -0.00184
Se1 0.00044 0.00000 -0.00059
Se2 -0.00221 0.00000 0.00100
Se3 -0.00266 0.00000 -0.00015
Se4 0.00183 0.00000 -0.00071
Se5 -0.00021 0.00000 0.00881
Se6 0.00458 0.00000 0.00371
Se7 0.00003 0.00000 0.00346
Se8 0.00094 0.00000 0.00016
Se9 0.00045 0.00000 0.00148
Se10 0.00091 0.00000 0.00065
Se11 -0.00113 0.00000 0.00377
Se12 -0.00045 0.00000 -0.00098
Se13 0.00036 0.00000 0.00018
Se14 -0.00006 0.00000 0.00012
Se15 0.00138 0.00000 -0.00015
Se16 -0.00331 0.00000 -0.00142
Se17 0.00010 0.00000 0.00187
Se18 0.00241 0.00000 0.00324
Se19 0.00159 0.00000 0.00100
Se20 -0.00080 0.00000 0.00013
Se21 -0.00082 0.00000 -0.00128
Se22 -0.02183 0.00000 -0.18877
Se23 0.00036 0.00000 -0.00057
Se24 0.00429 0.00000 0.00256
Se25 -0.00046 0.00000 -0.00126
Se26 0.00244 0.00000 -0.00078
Se27 -0.00142 0.00000 0.00160
Zr1 -0.00072 0.00000 -0.00276
Zr2 -0.00258 0.00000 0.00255
Zr3 0.00030 0.00000 -0.00171
Zr4 0.00095 0.00000 0.00032
Zr5 -0.00032 0.00000 0.00177
Zr6 -0.00455 0.00000 0.00046

Se23 moved by -0.01490 0.00176 -0.00001
O1 -0.00093 -0.00001 0.00009
O2 0.00036 0.00000 -0.00080
O3 -0.00138 -0.00001 -0.00018
Si1 0.00154 -0.00001 -0.00018
Si2 -0.00019 0.00000 0.00094
Si3 0.00115 0.00000 0.00184
Si4 0.00034 0.00000 0.00069
Si5 0.00181 0.00000 0.00020
Si6 0.00034 0.00000 -0.00126
Si7 0.00000 0.00004 0.00061
Si8 0.00077 -0.00001 -0.00159
Si9 -0.12696 0.00129 0.06631
Se1 0.00090 -0.00005 0.00188
Se2 -0.00212 0.00001 0.00047
Se3 -0.00254 0.00000 -0.00124
Se4 0.00187 0.00000 -0.00096
Se5 -0.00148 0.00000 -0.00078
Se6 0.00089 0.00000 -0.00213
Se7 -0.00089 0.00000 0.00070
Se8 0.00099 0.00000 -0.00054
Se9 0.00037 0.00001 0.00240
Se10 0.00034 0.00000 -0.00038
Se11 -0.00180 -0.00001 -0.00007
Se12 -0.00148 0.00000 -0.00112
Se13 0.00195 0.00031 0.00184
Se14 0.00006 0.00000 -0.00009
Se15 0.00148 0.00000 -0.00022
Se16 -0.00359 0.00000 -0.00185
Se17 -0.00066 0.00008 0.00030
Se18 0.00236 0.00000 0.00283
Se19 -0.00228 0.00017 0.00130
Se20 -0.00137 -0.00001 0.00125
Se21 -0.00136 0.00000 0.00083
Se22 -0.00003 -0.00002 -0.00182
Se23 0.22415 -0.00377 -0.03948
Se24 -0.02855 -0.00061 -0.00771
Se25 0.00100 0.00015 0.01204
Se26 0.00312 0.00218 -0.00497
Se27 -0.00033 0.00001 0.00105
Zr1 0.00005 0.00000 -0.00058
Zr2 -0.00046 0.00000 0.00094
Zr3 0.00129 -0.00006 -0.00101
Zr4 0.00088 0.00002 0.00110
Zr5 -0.00333 0.00021 -0.00183
Zr6 -0.06626 0.00010 -0.02882

Se23 moved by 0.01490 -0.00176 0.00001
O1 -0.00165 0.00000 -0.00038
O2 0.00063 0.00000 -0.00099
O3 0.00203 0.00002 0.00127
Si1 0.00090 0.00000 0.00124
Si2 -0.00054 0.00000 0.00138
Si3 0.00126 0.00000 -0.00136
Si4 0.00017 0.00000 0.00079
Si5 -0.00195 0.00000 -0.00052
Si6 0.00022 0.00000 -0.00096
Si7 -0.00117 -0.00004 0.00095
Si8 0.00177 0.00001 0.00049
Si9 0.12016 -0.00144 -0.06306
Se1 0.00023 0.00005 -0.00120
Se2 -0.00198 0.00000 0.00037
Se3 -0.00240 0.00000 -0.00136
Se4 0.00195 0.00000 -0.00099
Se5 -0.00134 0.00000 0.00007
Se6 0.00125 0.00000 -0.00057
Se7 -0.00089 0.00000 0.00101
Se8 0.00109 0.00000 -0.00002
Se9 0.00046 -0.00001 0.00177
Se10 0.00033 0.00000 -0.00030
Se11 -0.00094 0.00001 0.00062
Se12 0.00053 0.00000 -0.00145
Se13 -0.00197 -0.00030 -0.00307
Se14 0.00005 0.00000 -0.00024
Se15 0.00155 0.00000 -0.00064
Se16 -0.00309 0.00000 -0.00201
Se17 0.00110 -0.00009 0.00244
Se18 0.00237 0.00000 0.00281
Se19 0.00603 -0.00018 -0.00021
Se20 -0.00107 0.00001 0.00017
Se21 -0.00154 0.00000 -0.00150
Se22 -0.00074 0.00002 -0.00065
Se23 -0.21752 0.00366 0.03534
Se24 0.03220 0.00057 0.00811
Se25 -0.00314 -0.00016 -0.01276
Se26 -0.00115 -0.00213 0.00571
Se27 -0.00055 0.00000 0.00102
Zr1 0.00006 0.00000 -0.00065
Zr2 -0.00070 0.00000 -0.00055
Zr3 -0.00096 0.00007 -0.00045
Zr4 0.00089 -0.00002 0.00094
Zr5 0.00457 -0.00021 0.00073
Zr6 0.06347 0.00018 0.02866

Se23 moved by 0.00036 0.00000 -0.01500
O1 -0.00047 0.00000 -0.00078
O2 0.00143 0.00000 -0.00178
O3 0.00156 0.00000 0.00191
Si1 0.00060 0.00000 0.00276
Si2 -0.00154 0.00000 0.00311
Si3 0.00163 0.00000 -0.00019
Si4 -0.00024 0.00000 0.00195
Si5 -0.00070 0.00000 -0.00108
Si6 -0.00015 0.00000 -0.00009
Si7 -0.00081 0.00000 -0.00013
Si8 0.00080 0.00000 0.00034
Si9 0.05396 0.00000 -0.06062
Se1 0.00110 0.00000 -0.00196
Se2 -0.00152 0.00000 -0.00014
Se3 -0.00190 0.00000 -0.00242
Se4 0.00207 0.00000 -0.00120
Se5 -0.00150 0.00000 -0.00055
Se6 0.00087 0.00000 -0.00127
Se7 -0.00076 0.00000 0.00006
Se8 0.00120 0.00000 -0.00091
Se9 0.00034 0.00000 0.00104
Se10 0.00012 0.00000 -0.00095
Se11 -0.00142 0.00000 0.00009
Se12 -0.00059 0.00000 -0.00093
Se13 0.01370 0.00000 -0.00584
Se14 -0.00014 0.00000 -0.00052
Se15 0.00184 0.00000 -0.00062
Se16 -0.00364 0.00000 -0.00167
Se17 -0.00184 0.00000 -0.00047
Se18 0.00244 0.00000 0.00250
Se19 0.00234 0.00000 0.00186
Se20 -0.00101 0.00000 0.00032
Se21 -0.00096 0.00000 -0.00104
Se22 -0.00054 0.00000 -0.00110
Se23 -0.04127 0.00000 0.11091
Se24 -0.00099 0.00000 0.00945
Se25 0.00729 0.00000 -0.01359
Se26 0.00160 0.00000 -0.01137
Se27 -0.00061 0.00000 0.00145
Zr1 -0.00027 0.00000 0.00088
Zr2 -0.00058 0.00000 0.00096
Zr3 0.00104 0.00000 -0.00299
Zr4 0.00115 0.00000 0.00108
Zr5 -0.00204 0.00000 0.00013
Zr6 -0.03159 0.00000 -0.02658

Se23 moved by -0.00036 0.00000 0.01500
O1 -0.00208 0.00000 0.00050
O2 -0.00046 0.00000 0.00000
O3 -0.00097 0.00000 -0.00084
Si1 0.00184 0.00000 -0.00171
Si2 0.00084 0.00000 -0.00082
Si3 0.00079 0.00000 0.00067
Si4 0.00076 0.00000 -0.00048
Si5 0.00058 0.00000 0.00078
Si6 0.00071 0.00000 -0.00214
Si7 -0.00036 0.00000 0.00169
Si8 0.00172 0.00000 -0.00149
Si9 -0.05810 0.00000 0.06041
Se1 0.00005 0.00000 0.00266
Se2 -0.00259 0.00000 0.00098
Se3 -0.00305 0.00000 -0.00016
Se4 0.00175 0.00000 -0.00075
Se5 -0.00133 0.00000 -0.00016
Se6 0.00127 0.00000 -0.00143
Se7 -0.00102 0.00000 0.00166
Se8 0.00088 0.00000 0.00035
Se9 0.00049 0.00000 0.00314
Se10 0.00055 0.00000 0.00028
Se11 -0.00134 0.00000 0.00047
Se12 -0.00036 0.00000 -0.00163
Se13 -0.01413 0.00000 0.00485
Se14 0.00027 0.00000 0.00019
Se15 0.00118 0.00000 -0.00025
Se16 -0.00304 0.00000 -0.00219
Se17 0.00231 0.00000 0.00322
Se18 0.00229 0.00000 0.00314
Se19 0.00124 0.00000 -0.00073
Se20 -0.00143 0.00000 0.00111
Se21 -0.00195 0.00000 0.00041
Se22 -0.00025 0.00000 -0.00139
Se23 0.04485 0.00000 -0.11230
Se24 0.00578 0.00000 -0.00885
Se25 -0.00915 0.00000 0.01271
Se26 0.00040 0.00000 0.01183
Se27 -0.00026 0.00000 0.00062
Zr1 0.00039 0.00000 -0.00212
Zr2 -0.00057 0.00000 -0.00057
Zr3 -0.00063 0.00000 0.00155
Zr4 0.00060 0.00000 0.00099
Zr5 0.00313 0.00000 -0.00138
Zr6 0.02838 0.00000 0.02719

Se24 moved by -0.01490 0.00176 -0.00001
O1 -0.00156 -0.00001 -0.00003
O2 0.00047 0.00000 -0.00085
O3 -0.00210 0.00002 -0.00091
Si1 0.00139 0.00001 0.00016
Si2 -0.00036 0.00000 0.00107
Si3 0.00059 0.00000 0.00121
Si4 0.00028 0.00000 0.00071
Si5 0.00150 -0.00005 0.00115
Si6 0.00029 0.00000 -0.00118
Si7 0.00104 0.00000 0.00034
Si8 0.00153 0.00001 -0.00065
Si9 -0.08177 0.00147 -0.06893
Se1 0.00059 -0.00001 0.00069
Se2 -0.00204 0.00000 0.00042
Se3 -0.00248 0.00000 -0.00130
Se4 0.00192 0.00000 -0.00098
Se5 -0.00125 0.00000 -0.00038
Se6 0.00092 0.00001 -0.00207
Se7 -0.00087 0.00000 0.00078
Se8 0.00110 0.00000 -0.00034
Se9 0.00039 0.00000 0.00224
Se10 0.00034 0.00000 -0.00034
Se11 -0.00462 0.00030 0.00116
Se12 -0.00254 0.00003 -0.00104
Se13 0.00526 0.00077 -0.00101
Se14 0.00011 0.00000 -0.00013
Se15 0.00141 0.00001 -0.00037
Se16 -0.00361 0.00000 -0.00197
Se17 -0.00006 0.00000 0.00106
Se18 0.00237 0.00000 0.00282
Se19 0.00123 0.00000 0.00070
Se20 -0.00127 0.00000 0.00074
Se21 -0.00151 0.00000 -0.00074
Se22 -0.00153 0.00008 -0.00324
Se23 -0.03018 -0.00058 -0.00446
Se24 0.18072 -0.00629 0.04533
Se25 -0.00198 -0.00029 0.00018
Se26 0.00634 0.00002 0.00648
Se27 -0.00065 0.00000 0.00112
Zr1 0.00002 0.00000 -0.00061
Zr2 -0.00076 0.00000 0.00048
Zr3 0.00209 0.00000 0.00070
Zr4 0.00089 0.00000 0.00127
Zr5 0.00056 -0.00001 -0.00193
Zr6 -0.07224 0.00449 0.02262

Se24 moved by 0.01490 -0.00176 0.00001
O1 -0.00101 0.00000 -0.00025
O2 0.00052 0.00000 -0.00095
O3 0.00267 -0.00001 0.00197
Si1 0.00105 -0.00001 0.00088
Si2 -0.00037 0.00000 0.00125
Si3 0.00181 0.00000 -0.00067
Si4 0.00023 0.00000 0.00078
Si5 -0.00162 0.00005 -0.00144
Si6 0.00027 0.00000 -0.00103
Si7 -0.00217 0.00000 0.00122
Si8 0.00101 -0.00001 -0.00048
Si9 0.08239 -0.00136 0.07100
Se1 0.00054 0.00001 0.00003
Se2 -0.00206 0.00000 0.00041
Se3 -0.00246 0.00000 -0.00131
Se4 0.00190 0.00000 -0.00097
Se5 -0.00158 0.00000 -0.00034
Se6 0.00121 -0.00001 -0.00068
Se7 -0.00091 0.00000 0.00091
Se8 0.00098 0.00000 -0.00024
Se9 0.00043 0.00000 0.00194
Se10 0.00033 0.00000 -0.00034
Se11 0.00179 -0.00028 -0.00056
Se12 0.00153 -0.00003 -0.00151
Se13 -0.00541 -0.00078 -0.00027
Se14 0.00000 0.00000 -0.00020
Se15 0.00161 -0.00001 -0.00049
Se16 -0.00308 0.00000 -0.00188
Se17 0.00046 0.00000 0.00164
Se18 0.00236 0.00000 0.00281
Se19 0.00236 0.00000 0.00042
Se20 -0.00118 0.00000 0.00069
Se21 -0.00140 0.00000 0.00010
Se22 0.00073 -0.00008 0.00068
Se23 0.03058 0.00061 0.00371
Se24 -0.18010 0.00659 -0.04708
Se25 -0.00011 0.00029 -0.00082
Se26 -0.00446 -0.00004 -0.00580
Se27 -0.00023 0.00000 0.00096
Zr1 0.00008 0.00000 -0.00061
Zr2 -0.00040 0.00000 -0.00005
Zr3 -0.00167 0.00000 -0.00218
Zr4 0.00088 0.00000 0.00078
Zr5 0.00061 0.00001 0.00081
Zr6 0.07188 -0.00492 -0.02282

Se24 moved by 0.00036 0.00000 -0.01500
O1 -0.00080 0.00000 -0.00110
O2 0.00128 0.00000 -0.00184
O3 0.00134 0.00000 0.00267
Si1 0.00124 0.00000 0.00276
Si2 -0.00137 0.00000 0.00318
Si3 0.00070 0.00000 0.00048
Si4 -0.00004 0.00000 0.00220
Si5 -0.00008 0.00000 -0.00170
Si6 -0.00032 0.00000 0.00044
Si7 -0.00054 0.00000 -0.00165
Si8 0.00082 0.00000 0.00060
Si9 -0.05183 0.00000 -0.08113
Se1 0.00075 0.00000 -0.00106
Se2 -0.00170 0.00000 -0.00010
Se3 -0.00192 0.00000 -0.00249
Se4 0.00211 0.00000 -0.00134
Se5 -0.00127 0.00000 -0.00070
Se6 0.00065 0.00000 -0.00210
Se7 -0.00077 0.00000 -0.00014
Se8 0.00129 0.00000 -0.00105
Se9 0.00021 0.00000 0.00108
Se10 0.00003 0.00000 -0.00113
Se11 0.00042 0.00000 -0.00012
Se12 -0.00007 0.00000 -0.00114
Se13 -0.01128 0.00000 -0.01046
Se14 -0.00033 0.00000 -0.00079
Se15 0.00171 0.00000 -0.00107
Se16 -0.00356 0.00000 -0.00188
Se17 0.00007 0.00000 0.00186
Se18 0.00239 0.00000 0.00241
Se19 0.00147 0.00000 0.00170
Se20 -0.00097 0.00000 0.00023
Se21 -0.00091 0.00000 -0.00139
Se22 -0.00205 0.00000 -0.00349
Se23 -0.00754 0.00000 0.00858
Se24 0.04198 0.00000 0.13006
Se25 0.00331 0.00000 -0.00185
Se26 0.01078 0.00000 -0.01655
Se27 -0.00061 0.00000 0.00182
Zr1 -0.00023 0.00000 0.00115
Zr2 -0.00084 0.00000 0.00140
Zr3 0.00039 0.00000 -0.00171
Zr4 0.00166 0.00000 0.00091
Zr5 -0.00258 0.00000 0.00071
Zr6 0.01702 0.00000 -0.02628

Se24 moved by -0.00036 0.00000 0.01500
O1 -0.00175 0.00000 0.00082
O2 -0.00031 0.00000 0.00006
O3 -0.00075 0.00000 -0.00160
Si1 0.00120 0.00000 -0.00171
Si2 0.00066 0.00000 -0.00089
Si3 0.00169 0.00000 0.00001
Si4 0.00057 0.00000 -0.00073
Si5 -0.00004 0.00000 0.00139
Si6 0.00088 0.00000 -0.00267
Si7 -0.00062 0.00000 0.00320
Si8 0.00171 0.00000 -0.00173
Si9 0.05455 0.00000 0.08344
Se1 0.00039 0.00000 0.00175
Se2 -0.00241 0.00000 0.00094
Se3 -0.00303 0.00000 -0.00009
Se4 0.00172 0.00000 -0.00061
Se5 -0.00154 0.00000 -0.00001
Se6 0.00148 0.00000 -0.00062
Se7 -0.00102 0.00000 0.00185
Se8 0.00080 0.00000 0.00049
Se9 0.00062 0.00000 0.00310
Se10 0.00065 0.00000 0.00045
Se11 -0.00318 0.00000 0.00068
Se12 -0.00089 0.00000 -0.00143
Se13 0.01147 0.00000 0.00962
Se14 0.00046 0.00000 0.00046
Se15 0.00131 0.00000 0.00021
Se16 -0.00312 0.00000 -0.00199
Se17 0.00035 0.00000 0.00082
Se18 0.00234 0.00000 0.00322
Se19 0.00212 0.00000 -0.00058
Se20 -0.00148 0.00000 0.00119
Se21 -0.00201 0.00000 0.00073
Se22 0.00122 0.00000 0.00095
Se23 0.00693 0.00000 -0.00953
Se24 -0.04214 0.00000 -0.13311
Se25 -0.00538 0.00000 0.00112
Se26 -0.00859 0.00000 0.01689
Se27 -0.00027 0.00000 0.00025
Zr1 0.00034 0.00000 -0.00238
Zr2 -0.00032 0.00000 -0.00101
Zr3 -0.00001 0.00000 0.00027
Zr4 0.00008 0.00000 0.00115
Zr5 0.00378 0.00000 -0.00186
Zr6 -0.01847 0.00000 0.02749

Se25 moved by -0.01490 0.00176 -0.00001
O1 0.00391 0.00002 0.00164
O2 0.00035 0.00000 -0.00069
O3 -0.00075 0.00001 -0.00105
Si1 -0.00188 -0.00009 0.00128
Si2 -0.00018 0.00000 0.00079
Si3 0.00199 0.00000 0.00153
Si4 0.00030 0.00000 0.00042
Si5 0.00112 0.00000 0.00043
Si6 0.00037 0.00000 -0.00148
Si7 -0.00058 -0.00002 0.00348
Si8 -0.00281 -0.00013 -0.00097
Si9 -0.00273 0.00013 -0.00338
Se1 0.00214 0.00218 0.00097
Se2 -0.00212 0.00000 0.00051
Se3 -0.00259 0.00000 -0.00114
Se4 0.00187 0.00000 -0.00087
Se5 -0.00174 0.00000 -0.00075
Se6 0.00083 0.00000 -0.00193
Se7 -0.00097 0.00000 0.00079
Se8 0.00062 0.00000 -0.00059
Se9 0.00081 -0.00008 0.00183
Se10 0.00041 0.00000 -0.00026
Se11 -0.00165 0.00000 0.00006
Se12 -0.00105 0.00000 -0.00134
Se13 0.00084 0.00010 -0.00046
Se14 0.00009 0.00000 0.00002
Se15 0.00144 0.00000 -0.00027
Se16 -0.00338 0.00000 -0.00179
Se17 0.00044 0.00001 0.00141
Se18 0.00235 0.00000 0.00288
Se19 0.00066 -0.00003 -0.00276
Se20 -0.00239 -0.00005 0.00329
Se21 -0.00108 -0.00012 0.01195
Se22 -0.00067 0.00001 -0.00180
Se23 0.00192 0.00017 0.00776
Se24 0.00136 -0.00030 0.00461
Se25 0.09750 -0.00770 -0.01000
Se26 -0.01603 0.00082 -0.00496
Se27 -0.00167 0.00007 0.00016
Zr1 0.00022 0.00000 -0.00080
Zr2 0.00004 0.00000 0.00117
Zr3 0.00000 -0.00002 -0.00035
Zr4 0.00096 0.00000 0.00074
Zr5 -0.02198 0.00325 -0.02202
Zr6 -0.05629 0.00177 0.01194

Se25 moved by 0.01490 -0.00176 0.00001
O1 -0.00657 -0.00003 -0.00197
O2 0.00064 0.00000 -0.00110
O3 0.00136 0.00000 0.00214
Si1 0.00440 0.00009 -0.00025
Si2 -0.00055 0.00000 0.00152
Si3 0.00042 0.00000 -0.00104
Si4 0.00022 0.00000 0.00107
Si5 -0.00124 0.00000 -0.00075
Si6 0.00019 0.00000 -0.00074
Si7 -0.00056 0.00002 -0.00193
Si8 0.00536 0.00014 -0.00019
Si9 0.00145 -0.00014 0.00181
Se1 -0.00093 -0.00225 -0.00018
Se2 -0.00200 0.00000 0.00033
Se3 -0.00235 0.00000 -0.00146
Se4 0.00196 0.00000 -0.00109
Se5 -0.00107 0.00000 0.00005
Se6 0.00131 0.00000 -0.00078
Se7 -0.00082 0.00000 0.00091
Se8 0.00147 0.00000 0.00003
Se9 0.00001 0.00007 0.00236
Se10 0.00027 0.00000 -0.00042
Se11 -0.00111 0.00001 0.00049
Se12 0.00010 0.00000 -0.00122
Se13 -0.00093 -0.00010 -0.00073
Se14 0.00003 0.00000 -0.00036
Se15 0.00158 0.00000 -0.00059
Se16 -0.00331 0.00000 -0.00206
Se17 -0.00003 -0.00001 0.00128
Se18 0.00238 0.00000 0.00275
Se19 0.00298 0.00004 0.00396
Se20 -0.00004 0.00005 -0.00189
Se21 -0.00185 0.00014 -0.01270
Se22 -0.00011 -0.00001 -0.00069
Se23 -0.00223 -0.00015 -0.00865
Se24 0.00324 0.00028 -0.00398
Se25 -0.09681 0.00745 0.00752
Se26 0.01772 -0.00074 0.00544
Se27 0.00084 -0.00007 0.00192
Zr1 -0.00011 0.00000 -0.00042
Zr2 -0.00120 0.00001 -0.00078
Zr3 0.00039 0.00003 -0.00112
Zr4 0.00080 0.00000 0.00131
Zr5 0.02349 -0.00299 0.02138
Zr6 0.05118 -0.00180 -0.00919

Se25 moved by 0.00036 0.00000 -0.01500
O1 -0.00306 0.00000 -0.00170
O2 0.00055 0.00000 -0.00172
O3 0.00145 0.00000 0.00215
Si1 -0.00060 0.00000 0.00477
Si2 -0.00086 0.00000 0.00285
Si3 0.00067 0.00000 -0.00212
Si4 0.00037 0.00000 0.00206
Si5 -0.00109 0.00000 -0.00105
Si6 -0.00066 0.00000 0.00038
Si7 -0.00027 0.00000 -0.00090
Si8 0.00414 0.00000 0.00155
Si9 -0.00352 0.00000 -0.00153
Se1 -0.00441 0.00000 -0.01119
Se2 -0.00182 0.00000 -0.00004
Se3 -0.00207 0.00000 -0.00208
Se4 0.00241 0.00000 -0.00142
Se5 -0.00075 0.00000 0.00056
Se6 0.00113 0.00000 -0.00038
Se7 -0.00094 0.00000 0.00052
Se8 0.00151 0.00000 -0.00005
Se9 0.00054 0.00000 0.00046
Se10 -0.00006 0.00000 -0.00096
Se11 -0.00120 0.00000 0.00056
Se12 -0.00018 0.00000 -0.00149
Se13 0.00188 0.00000 -0.00246
Se14 0.00031 0.00000 -0.00090
Se15 0.00200 0.00000 -0.00120
Se16 -0.00322 0.00000 -0.00269
Se17 0.00046 0.00000 0.00096
Se18 0.00237 0.00000 0.00248
Se19 -0.00023 0.00000 -0.00250
Se20 -0.00023 0.00000 -0.00181
Se21 0.01120 0.00000 -0.02114
Se22 -0.00029 0.00000 -0.00032
Se23 0.01209 0.00000 -0.01336
Se24 0.00286 0.00000 -0.00126
Se25 -0.01175 0.00000 0.16291
Se26 -0.00376 0.00000 0.00834
Se27 -0.00078 0.00000 0.00135
Zr1 0.00022 0.00000 0.00052
Zr2 -0.00120 0.00000 -0.00107
Zr3 -0.00046 0.00000 -0.00014
Zr4 0.00034 0.00000 0.00243
Zr5 -0.00830 0.00000 -0.11011
Zr6 0.00521 0.00000 -0.00921

Se25 moved by -0.00036 0.00000 0.01500
O1 0.00048 0.00000 0.00142
O2 0.00043 0.00000 -0.00007
O3 -0.00086 0.00000 -0.00109
Si1 0.00299 0.00000 -0.00367
Si2 0.00015 0.00000 -0.00053
Si3 0.00174 0.00000 0.00259
Si4 0.00015 0.00000 -0.00057
Si5 0.00099 0.00000 0.00076
Si6 0.00122 0.00000 -0.00259
Si7 -0.00088 0.00000 0.00247
Si8 -0.00152 0.00000 -0.00276
Si9 0.00224 0.00000 0.00009
Se1 0.00555 0.00000 0.01168
Se2 -0.00229 0.00000 0.00087
Se3 -0.00287 0.00000 -0.00051
Se4 0.00142 0.00000 -0.00053
Se5 -0.00206 0.00000 -0.00126
Se6 0.00100 0.00000 -0.00231
Se7 -0.00084 0.00000 0.00119
Se8 0.00058 0.00000 -0.00051
Se9 0.00029 0.00000 0.00369
Se10 0.00073 0.00000 0.00027
Se11 -0.00156 0.00000 0.00000
Se12 -0.00077 0.00000 -0.00107
Se13 -0.00200 0.00000 0.00130
Se14 -0.00018 0.00000 0.00056
Se15 0.00102 0.00000 0.00033
Se16 -0.00346 0.00000 -0.00118
Se17 -0.00005 0.00000 0.00172
Se18 0.00236 0.00000 0.00315
Se19 0.00392 0.00000 0.00371
Se20 -0.00219 0.00000 0.00319
Se21 -0.01375 0.00000 0.01999
Se22 -0.00049 0.00000 -0.00215
Se23 -0.01280 0.00000 0.01273
Se24 0.00181 0.00000 0.00189
Se25 0.01081 0.00000 -0.15972
Se26 0.00587 0.00000 -0.00775
Se27 -0.00011 0.00000 0.00072
Zr1 -0.00010 0.00000 -0.00175
Zr2 0.00004 0.00000 0.00145
Zr3 0.00085 0.00000 -0.00130
Zr4 0.00141 0.00000 -0.00036
Zr5 0.00843 0.00000 0.10539
Zr6 -0.00768 0.00000 0.01052

Se26 moved by -0.01490 0.00176 -0.00001
O1 0.00071 -0.00007 0.00053
O2 0.00039 0.00000 -0.00075
O3 -0.00087 0.00000 -0.00052
Si1 0.00172 0.00023 -0.00065
Si2 -0.00016 0.00000 0.00081
Si3 0.00165 -0.00002 0.00367
Si4 0.00033 0.00000 0.00064
Si5 0.00083 0.00000 0.00005
Si6 0.00053 0.00000 -0.00157
Si7 0.00008 0.00000 0.00225
Si8 0.00045 -0.00002 -0.00501
Si9 -0.00576 0.00008 0.00083
Se1 0.00084 0.00016 0.00926
Se2 -0.00211 0.00000 0.00046
Se3 -0.00257 0.00000 -0.00120
Se4 0.00179 0.00000 -0.00088
Se5 -0.00382 -0.00003 -0.00386
Se6 0.00112 0.00001 -0.00221
Se7 -0.00084 0.00000 0.00075
Se8 0.00079 0.00000 -0.00097
Se9 0.00030 0.00010 0.00265
Se10 0.00037 0.00000 -0.00038
Se11 -0.00147 0.00001 0.00029
Se12 -0.00083 0.00000 -0.00132
Se13 0.00172 -0.00029 0.00019
Se14 0.00011 0.00000 0.00003
Se15 0.00137 0.00000 -0.00022
Se16 -0.00336 0.00000 -0.00192
Se17 0.00039 0.00000 0.00134
Se18 0.00234 0.00000 0.00282
Se19 0.00200 0.00001 -0.00003
Se20 -0.00138 -0.00003 0.00194
Se21 -0.00412 -0.00026 0.00263
Se22 -0.00266 0.00010 -0.00272
Se23 0.00186 0.00218 0.00015
Se24 0.00779 0.00002 0.01005
Se25 -0.01771 0.00074 -0.00545
Se26 0.08592 -0.00785 0.00258
Se27 -0.00039 0.00001 0.00062
Zr1 -0.00006 0.00000 -0.00056
Zr2 -0.00033 -0.00001 0.00132
Zr3 0.00003 0.00000 -0.00018
Zr4 0.00091 0.00001 0.00089
Zr5 -0.04305 0.00169 0.00905
Zr6 -0.02483 0.00325 -0.02535

Se26 moved by 0.01490 -0.00176 0.00001
O1 -0.00327 0.00006 -0.00082
O2 0.00059 0.00000 -0.00104
O3 0.00148 0.00000 0.00162
Si1 0.00075 -0.00023 0.00170
Si2 -0.00056 0.00000 0.00151
Si3 0.00074 0.00002 -0.00316
Si4 0.00019 0.00000 0.00085
Si5 -0.00094 0.00000 -0.00036
Si6 0.00003 0.00000 -0.00065
Si7 -0.00124 0.00000 -0.00072
Si8 0.00208 0.00002 0.00393
Si9 0.00445 -0.00008 -0.00233
Se1 0.00018 -0.00018 -0.00855
Se2 -0.00199 0.00000 0.00037
Se3 -0.00237 0.00000 -0.00140
Se4 0.00204 0.00000 -0.00107
Se5 0.00094 0.00003 0.00306
Se6 0.00102 -0.00001 -0.00050
Se7 -0.00095 0.00000 0.00096
Se8 0.00129 0.00000 0.00040
Se9 0.00052 -0.00010 0.00153
Se10 0.00030 0.00000 -0.00031
Se11 -0.00129 -0.00001 0.00028
Se12 -0.00013 0.00000 -0.00125
Se13 -0.00179 0.00030 -0.00137
Se14 0.00002 0.00000 -0.00037
Se15 0.00165 0.00000 -0.00064
Se16 -0.00332 0.00000 -0.00194
Se17 0.00003 0.00000 0.00135
Se18 0.00239 0.00000 0.00281
Se19 0.00159 -0.00001 0.00115
Se20 -0.00106 0.00003 -0.00052
Se21 0.00125 0.00028 -0.00327
Se22 0.00182 -0.00010 0.00022
Se23 -0.00240 -0.00212 -0.00113
Se24 -0.00300 -0.00004 -0.00942
Se25 0.01604 -0.00082 0.00491
Se26 -0.08624 0.00813 -0.00012
Se27 -0.00049 -0.00001 0.00146
Zr1 0.00017 0.00000 -0.00066
Zr2 -0.00083 0.00001 -0.00092
Zr3 0.00036 0.00001 -0.00128
Zr4 0.00084 0.00000 0.00117
Zr5 0.04687 -0.00165 -0.01160
Zr6 0.02225 -0.00353 0.02608

Se26 moved by 0.00036 0.00000 -0.01500
O1 0.00268 0.00000 -0.00122
O2 0.00047 0.00000 -0.00176
O3 0.00173 0.00000 0.00256
Si1 0.00041 0.00000 0.00344
Si2 -0.00083 0.00000 0.00291
Si3 0.00139 0.00000 -0.00239
Si4 0.00044 0.00000 0.00208
Si5 -0.00169 0.00000 -0.00109
Si6 -0.00071 0.00000 0.00039
Si7 -0.00089 0.00000 -0.00182
Si8 -0.00136 0.00000 0.00096
Si9 -0.00032 0.00000 0.00128
Se1 0.00880 0.00000 -0.01622
Se2 -0.00183 0.00000 -0.00007
Se3 -0.00211 0.00000 -0.00214
Se4 0.00236 0.00000 -0.00134
Se5 -0.00360 0.00000 -0.00265
Se6 0.00125 0.00000 -0.00010
Se7 -0.00088 0.00000 0.00053
Se8 0.00107 0.00000 -0.00067
Se9 -0.00002 0.00000 -0.00076
Se10 -0.00006 0.00000 -0.00103
Se11 -0.00111 0.00000 0.00064
Se12 0.00036 0.00000 -0.00129
Se13 -0.00076 0.00000 -0.00117
Se14 0.00031 0.00000 -0.00087
Se15 0.00203 0.00000 -0.00118
Se16 -0.00329 0.00000 -0.00259
Se17 -0.00023 0.00000 0.00070
Se18 0.00234 0.00000 0.00245
Se19 0.00176 0.00000 0.00180
Se20 -0.00077 0.00000 0.00033
Se21 0.00125 0.00000 -0.00281
Se22 0.00020 0.00000 -0.00010
Se23 -0.00564 0.00000 -0.01206
Se24 0.00830 0.00000 -0.01628
Se25 -0.00589 0.00000 0.00772
Se26 -0.00051 0.00000 0.15805
Se27 -0.00071 0.00000 0.00174
Zr1 0.00024 0.00000 0.00062
Zr2 -0.00079 0.00000 -0.00033
Zr3 0.00054 0.00000 -0.00102
Zr4 0.00036 0.00000 0.00237
Zr5 0.00608 0.00000 -0.00974
Zr6 -0.01037 0.00000 -0.10786

Se26 moved by -0.00036 0.00000 0.01500
O1 -0.00519 0.00000 0.00093
O2 0.00051 0.00000 -0.00003
O3 -0.00112 0.00000 -0.00148
Si1 0.00206 0.00000 -0.00246
Si2 0.00012 0.00000 -0.00060
Si3 0.00100 0.00000 0.00285
Si4 0.00008 0.00000 -0.00060
Si5 0.00157 0.00000 0.00079
Si6 0.00127 0.00000 -0.00261
Si7 -0.00028 0.00000 0.00339
Si8 0.00386 0.00000 -0.00208
Si9 -0.00088 0.00000 -0.00277
Se1 -0.00743 0.00000 0.01662
Se2 -0.00228 0.00000 0.00091
Se3 -0.00284 0.00000 -0.00045
Se4 0.00147 0.00000 -0.00061
Se5 0.00071 0.00000 0.00189
Se6 0.00089 0.00000 -0.00259
Se7 -0.00091 0.00000 0.00119
Se8 0.00102 0.00000 0.00012
Se9 0.00084 0.00000 0.00489
Se10 0.00074 0.00000 0.00035
Se11 -0.00164 0.00000 -0.00008
Se12 -0.00131 0.00000 -0.00128
Se13 0.00067 0.00000 -0.00005
Se14 -0.00018 0.00000 0.00054
Se15 0.00099 0.00000 0.00032
Se16 -0.00339 0.00000 -0.00127
Se17 0.00065 0.00000 0.00200
Se18 0.00239 0.00000 0.00318
Se19 0.00184 0.00000 -0.00068
Se20 -0.00167 0.00000 0.00109
Se21 -0.00414 0.00000 0.00210
Se22 -0.00096 0.00000 -0.00237
Se23 0.00520 0.00000 0.01143
Se24 -0.00384 0.00000 0.01733
Se25 0.00378 0.00000 -0.00837
Se26 0.00117 0.00000 -0.16107
Se27 -0.00017 0.00000 0.00033
Zr1 -0.00013 0.00000 -0.00186
Zr2 -0.00038 0.00000 0.00070
Zr3 -0.00017 0.00000 -0.00044
Zr4 0.00139 0.00000 -0.00031
Zr5 -0.00457 0.00000 0.00857
Zr6 0.00927 0.00000 0.11257

Se27 moved by -0.01490 0.00176 -0.00001
O1 -0.00053 -0.00002 0.00072
O2 0.00069 0.00000 -0.00082
O3 -0.01048 0.00089 -0.02827
Si1 0.00050 0.00000 0.00011
Si2 -0.00041 0.00000 0.00100
Si3 -0.00013 0.00001 -0.00203
Si4 0.00009 0.00000 0.00048
Si5 0.00238 0.00023 0.00976
Si6 0.00047 0.00000 -0.00145
Si7 -0.02427 0.01514 -0.00559
Si8 0.00192 0.00005 -0.00206
Si9 -0.00029 0.00000 -0.00056
Se1 0.00095 -0.00001 0.00048
Se2 -0.00203 0.00000 0.00048
Se3 -0.00249 0.00000 -0.00119
Se4 0.00175 0.00000 -0.00078
Se5 -0.00092 0.00000 0.00005
Se6 0.00129 0.00020 0.00003
Se7 -0.00079 0.00000 0.00099
Se8 0.00094 0.00000 -0.00021
Se9 0.00054 0.00000 0.00225
Se10 0.00045 0.00000 -0.00015
Se11 -0.00179 0.00006 -0.00133
Se12 0.00158 -0.00004 -0.00304
Se13 -0.00016 0.00000 -0.00073
Se14 -0.00017 0.00000 -0.00003
Se15 0.00155 -0.00001 -0.00007
Se16 -0.00289 -0.00003 -0.00115
Se17 -0.00022 -0.00005 0.00324
Se18 0.00235 0.00000 0.00289
Se19 0.00391 0.00118 0.01288
Se20 -0.00138 0.00001 0.00097
Se21 -0.00209 0.00021 -0.00145
Se22 -0.00199 -0.00006 -0.00031
Se23 -0.00013 0.00001 -0.00060
Se24 0.00212 0.00000 0.00014
Se25 -0.00230 0.00007 -0.00072
Se26 0.00107 0.00001 0.00006
Se27 0.03646 -0.01773 0.01886
Zr1 -0.00005 0.00000 -0.00087
Zr2 -0.00086 0.00001 0.00027
Zr3 -0.00337 -0.00006 -0.00412
Zr4 0.00076 -0.00001 0.00006
Zr5 -0.00114 -0.00005 0.00086
Zr6 -0.00090 0.00002 0.00095

Se27 moved by 0.01490 -0.00176 0.00001
O1 -0.00203 0.00001 -0.00100
O2 0.00029 0.00000 -0.00097
O3 0.01118 -0.00095 0.02958
Si1 0.00193 0.00000 0.00096
Si2 -0.00031 0.00000 0.00131
Si3 0.00258 -0.00001 0.00250
Si4 0.00042 0.00000 0.00100
Si5 -0.00250 -0.00023 -0.01005
Si6 0.00009 0.00000 -0.00077
Si7 0.02263 -0.01531 0.00566
Si8 0.00062 -0.00005 0.00094
Si9 -0.00094 0.00000 -0.00097
Se1 0.00019 0.00000 0.00021
Se2 -0.00208 0.00000 0.00035
Se3 -0.00245 0.00000 -0.00140
Se4 0.00208 0.00000 -0.00117
Se5 -0.00189 0.00000 -0.00076
Se6 0.00084 -0.00020 -0.00273
Se7 -0.00099 0.00000 0.00072
Se8 0.00114 0.00000 -0.00034
Se9 0.00028 0.00000 0.00193
Se10 0.00023 0.00000 -0.00053
Se11 -0.00096 -0.00006 0.00189
Se12 -0.00253 0.00005 0.00047
Se13 0.00006 0.00000 -0.00047
Se14 0.00029 0.00000 -0.00030
Se15 0.00147 0.00000 -0.00080
Se16 -0.00379 0.00003 -0.00270
Se17 0.00064 0.00005 -0.00057
Se18 0.00238 0.00000 0.00274
Se19 -0.00033 -0.00116 -0.01166
Se20 -0.00107 -0.00001 0.00045
Se21 -0.00083 -0.00020 0.00078
Se22 0.00128 0.00007 -0.00218
Se23 -0.00036 0.00000 -0.00026
Se24 0.00254 0.00000 0.00049
Se25 0.00022 -0.00007 0.00001
Se26 0.00097 -0.00001 0.00059
Se27 -0.03696 0.01793 -0.01561
Zr1 0.00016 0.00000 -0.00036
Zr2 -0.00029 0.00000 0.00012
Zr3 0.00376 0.00006 0.00267
Zr4 0.00100 0.00001 0.00200
Zr5 0.00226 0.00005 -0.00196
Zr6 -0.00124 -0.00002 0.00023

Se27 moved by 0.00036 0.00000 -0.01500
O1 -0.00215 0.00000 -0.00115
O2 0.00012 0.00000 -0.00150
O3 -0.00812 0.00000 -0.00849
Si1 0.00192 0.00000 0.00117
Si2 -0.00027 0.00000 0.00217
Si3 0.00035 0.00000 0.00139
Si4 0.00072 0.00000 0.00213
Si5 0.00229 0.00000 0.00250
Si6 -0.00031 0.00000 -0.00035
Si7 -0.01381 0.00000 -0.17475
Si8 0.00062 0.00000 0.00055
Si9 -0.00071 0.00000 -0.00148
Se1 0.00030 0.00000 0.00008
Se2 -0.00201 0.00000 0.00001
Se3 -0.00228 0.00000 -0.00193
Se4 0.00226 0.00000 -0.00135
Se5 -0.00147 0.00000 -0.00038
Se6 0.00299 0.00000 -0.00447
Se7 -0.00070 0.00000 -0.00004
Se8 0.00107 0.00000 -0.00132
Se9 0.00024 0.00000 0.00188
Se10 -0.00007 0.00000 -0.00120
Se11 -0.00230 0.00000 -0.00009
Se12 -0.00095 0.00000 -0.00112
Se13 -0.00006 0.00000 -0.00010
Se14 0.00063 0.00000 -0.00060
Se15 0.00171 0.00000 -0.00107
Se16 -0.00332 0.00000 -0.00303
Se17 0.00079 0.00000 -0.00173
Se18 0.00229 0.00000 0.00240
Se19 0.00362 0.00000 -0.01126
Se20 -0.00098 0.00000 0.00061
Se21 -0.00270 0.00000 -0.00260
Se22 0.00024 0.00000 -0.00180
Se23 -0.00023 0.00000 -0.00001
Se24 0.00242 0.00000 0.00110
Se25 -0.00186 0.00000 -0.00005
Se26 0.00059 0.00000 0.00103
Se27 0.01549 0.00000 0.19746
Zr1 -0.00004 0.00000 0.00091
Zr2 -0.00095 0.00000 0.00168
Zr3 0.00238 0.00000 0.00407
Zr4 0.00053 0.00000 0.00266
Zr5 0.00233 0.00000 -0.00014
Zr6 -0.00061 0.00000 -0.00180

Se27 moved by -0.00036 0.00000 0.01500
O1 -0.00043 0.00000 0.00084
O2 0.00086 0.00000 -0.00030
O3 0.00885 0.00000 0.00960
Si1 0.00053 0.00000 -0.00010
Si2 -0.00044 0.00000 0.00016
Si3 0.00205 0.00000 -0.00093
Si4 -0.00019 0.00000 -0.00063
Si5 -0.00235 0.00000 -0.00275
Si6 0.00087 0.00000 -0.00186
Si7 0.01341 0.00000 0.17959
Si8 0.00188 0.00000 -0.00165
Si9 -0.00051 0.00000 -0.00006
Se1 0.00084 0.00000 0.00061
Se2 -0.00209 0.00000 0.00083
Se3 -0.00266 0.00000 -0.00068
Se4 0.00157 0.00000 -0.00061
Se5 -0.00135 0.00000 -0.00032
Se6 -0.00080 0.00000 0.00171
Se7 -0.00108 0.00000 0.00174
Se8 0.00102 0.00000 0.00074
Se9 0.00059 0.00000 0.00229
Se10 0.00074 0.00000 0.00051
Se11 -0.00046 0.00000 0.00065
Se12 -0.00001 0.00000 -0.00146
Se13 -0.00003 0.00000 -0.00109
Se14 -0.00050 0.00000 0.00026
Se15 0.00132 0.00000 0.00020
Se16 -0.00336 0.00000 -0.00084
Se17 -0.00036 0.00000 0.00439
Se18 0.00244 0.00000 0.00323
Se19 -0.00022 0.00000 0.01261
Se20 -0.00146 0.00000 0.00081
Se21 -0.00025 0.00000 0.00187
Se22 -0.00104 0.00000 -0.00067
Se23 -0.00026 0.00000 -0.00085
Se24 0.00224 0.00000 -0.00047
Se25 -0.00016 0.00000 -0.00065
Se26 0.00145 0.00000 -0.00038
Se27 -0.01710 0.00000 -0.19882
Zr1 0.00015 0.00000 -0.00212
Zr2 -0.00020 0.00000 -0.00128
Zr3 -0.00204 0.00000 -0.00551
Zr4 0.00122 0.00000 -0.00058
Zr5 -0.00114 0.00000 -0.00096
Zr6 -0.00152 0.00000 0.00295

Zr1 moved by -0.01490 0.00176 -0.00001
O1 0.00428 0.00000 0.00168
O2 -0.02623 0.00017 0.00104
O3 0.00008 0.00000 0.00059
Si1 -0.00153 0.00002 -0.00316
Si2 0.01723 -0.00022 0.02248
Si3 0.00431 0.00013 0.00073
Si4 0.01472 0.00023 -0.02370
Si5 0.00065 0.00000 -0.00043
Si6 -0.00286 0.00000 0.00078
Si7 -0.00046 0.00000 0.00096
Si8 -0.00237 -0.00002 -0.00062
Si9 -0.00059 0.00000 0.00016
Se1 0.00132 0.00000 0.00219
Se2 -0.00280 -0.00011 -0.00682
Se3 -0.06084 0.00551 0.02051
Se4 0.00249 0.00000 -0.00176
Se5 -0.00634 0.00032 -0.00200
Se6 -0.00030 -0.00002 -0.00416
Se7 -0.03760 0.00250 -0.02874
Se8 -0.03847 0.00187 0.01325
Se9 -0.00095 -0.00004 0.00383
Se10 -0.07351 0.00036 -0.02219
Se11 -0.00156 0.00000 0.00039
Se12 -0.00069 0.00000 -0.00126
Se13 -0.00019 0.00000 -0.00077
Se14 0.00154 0.00000 -0.00098
Se15 0.00293 -0.00001 -0.00093
Se16 -0.00181 -0.00001 -0.00184
Se17 0.00065 0.00001 0.00138
Se18 0.00187 0.00018 0.00945
Se19 0.00188 0.00000 0.00056
Se20 -0.00094 0.00004 0.00049
Se21 -0.00054 0.00000 -0.00072
Se22 -0.00161 0.00001 -0.00047
Se23 -0.00025 0.00000 -0.00076
Se24 0.00230 0.00000 0.00003
Se25 -0.00084 0.00000 -0.00020
Se26 0.00091 0.00000 0.00050
Se27 -0.00054 0.00000 0.00094
Zr1 0.19192 -0.00988 0.01588
Zr2 0.01823 -0.00106 0.00371
Zr3 0.00001 0.00000 -0.00131
Zr4 -0.00181 0.00001 0.00226
Zr5 -0.00069 0.00000 -0.00161
Zr6 -0.00102 0.00000 0.00067

Zr1 moved by 0.01490 -0.00176 0.00001
O1 -0.00685 -0.00001 -0.00199
O2 0.02698 -0.00017 -0.00273
O3 0.00053 0.00000 0.00050
Si1 0.00394 -0.00002 0.00428
Si2 -0.01767 0.00023 -0.01992
Si3 -0.00192 -0.00013 -0.00021
Si4 -0.01417 -0.00024 0.02498
Si5 -0.00076 0.00000 0.00012
Si6 0.00339 0.00000 -0.00297
Si7 -0.00071 0.00000 0.00059
Si8 0.00488 0.00002 -0.00047
Si9 -0.00063 0.00000 -0.00168
Se1 -0.00018 0.00000 -0.00151
Se2 -0.00134 0.00011 0.00759
Se3 0.05761 -0.00587 -0.02496
Se4 0.00134 0.00000 -0.00021
Se5 0.00347 -0.00031 0.00119
Se6 0.00247 0.00002 0.00144
Se7 0.03608 -0.00313 0.03124
Se8 0.03906 -0.00180 -0.01266
Se9 0.00176 0.00005 0.00028
Se10 0.07276 -0.00019 0.01999
Se11 -0.00120 0.00000 0.00017
Se12 -0.00027 0.00000 -0.00131
Se13 0.00009 0.00000 -0.00042
Se14 -0.00139 0.00000 0.00064
Se15 0.00010 0.00000 0.00007
Se16 -0.00485 0.00001 -0.00201
Se17 -0.00023 -0.00001 0.00132
Se18 0.00283 -0.00015 -0.00383
Se19 0.00172 0.00000 0.00056
Se20 -0.00151 -0.00004 0.00094
Se21 -0.00234 0.00000 0.00004
Se22 0.00083 -0.00001 -0.00199
Se23 -0.00024 0.00000 -0.00011
Se24 0.00236 0.00000 0.00059
Se25 -0.00118 0.00000 -0.00052
Se26 0.00114 0.00000 0.00013
Se27 -0.00033 0.00000 0.00114
Zr1 -0.19106 0.01063 -0.01556
Zr2 -0.01913 0.00101 -0.00340
Zr3 0.00037 0.00001 -0.00016
Zr4 0.00354 -0.00001 -0.00019
Zr5 0.00182 0.00000 0.00054
Zr6 -0.00111 0.00000 0.00052

Zr1 moved by 0.00036 0.00000 -0.01500
O1 -0.00410 0.00000 -0.00078
O2 0.00228 0.00000 0.00273
O3 0.00073 0.00000 0.00398
Si1 0.00196 0.00000 0.00106
Si2 0.00843 0.00000 -0.01484
Si3 0.00154 0.00000 -0.00434
Si4 -0.00963 0.00000 -0.01148
Si5 0.00127 0.00000 -0.00372
Si6 0.00060 0.00000 -0.00251
Si7 0.00051 0.00000 -0.00316
Si8 0.00336 0.00000 -0.00148
Si9 -0.00067 0.00000 -0.00396
Se1 0.00014 0.00000 -0.00016
Se2 -0.00325 0.00000 0.00185
Se3 0.02261 0.00000 -0.02674
Se4 0.00220 0.00000 0.00024
Se5 -0.00088 0.00000 0.00030
Se6 0.00047 0.00000 0.00133
Se7 -0.04118 0.00000 -0.09130
Se8 0.01943 0.00000 -0.01697
Se9 0.00080 0.00000 0.00304
Se10 -0.01452 0.00000 -0.01274
Se11 -0.00202 0.00000 0.00108
Se12 -0.00176 0.00000 -0.00044
Se13 0.00001 0.00000 0.00069
Se14 -0.00071 0.00000 0.00071
Se15 0.00115 0.00000 0.00038
Se16 -0.00316 0.00000 0.00036
Se17 -0.00043 0.00000 0.00366
Se18 0.00308 0.00000 0.00319
Se19 0.00116 0.00000 0.00318
Se20 -0.00102 0.00000 0.00154
Se21 -0.00203 0.00000 0.00059
Se22 -0.00017 0.00000 0.00087
Se23 -0.00021 0.00000 0.00107
Se24 0.00232 0.00000 0.00207
Se25 -0.00121 0.00000 0.00077
Se26 0.00107 0.00000 0.00155
Se27 -0.00069 0.00000 0.00254
Zr1 0.01025 0.00000 0.17843
Zr2 0.00015 0.00000 -0.01127
Zr3 0.00112 0.00000 -0.00492
Zr4 0.00089 0.00000 -0.00176
Zr5 0.00129 0.00000 -0.00200
Zr6 -0.00118 0.00000 -0.00261

Zr1 moved by -0.00036 0.00000 0.01500
O1 0.00160 0.00000 0.00051
O2 -0.00131 0.00000 -0.00456
O3 -0.00012 0.00000 -0.00294
Si1 0.00046 0.00000 -0.00003
Si2 -0.00893 0.00000 0.01729
Si3 0.00084 0.00000 0.00490
Si4 0.00994 0.00000 0.01311
Si5 -0.00141 0.00000 0.00347
Si6 -0.00005 0.00000 0.00031
Si7 -0.00170 0.00000 0.00477
Si8 -0.00088 0.00000 0.00037
Si9 -0.00055 0.00000 0.00247
Se1 0.00101 0.00000 0.00086
Se2 -0.00085 0.00000 -0.00111
Se3 -0.02649 0.00000 0.02383
Se4 0.00162 0.00000 -0.00221
Se5 -0.00187 0.00000 -0.00110
Se6 0.00162 0.00000 -0.00412
Se7 0.04139 0.00000 0.09495
Se8 -0.01820 0.00000 0.01676
Se9 -0.00001 0.00000 0.00111
Se10 0.01483 0.00000 0.01198
Se11 -0.00072 0.00000 -0.00054
Se12 0.00082 0.00000 -0.00213
Se13 -0.00011 0.00000 -0.00190
Se14 0.00085 0.00000 -0.00106
Se15 0.00188 0.00000 -0.00126
Se16 -0.00352 0.00000 -0.00425
Se17 0.00086 0.00000 -0.00100
Se18 0.00165 0.00000 0.00234
Se19 0.00245 0.00000 -0.00209
Se20 -0.00141 0.00000 -0.00013
Se21 -0.00086 0.00000 -0.00126
Se22 -0.00062 0.00000 -0.00337
Se23 -0.00028 0.00000 -0.00195
Se24 0.00233 0.00000 -0.00148
Se25 -0.00082 0.00000 -0.00149
Se26 0.00097 0.00000 -0.00093
Se27 -0.00018 0.00000 -0.00049
Zr1 -0.01186 0.00000 -0.18173
Zr2 -0.00135 0.00000 0.01198
Zr3 -0.00076 0.00000 0.00352
Zr4 0.00086 0.00000 0.00385
Zr5 -0.00016 0.00000 0.00092
Zr6 -0.00095 0.00000 0.00383

Zr2 moved by -0.01490 0.00176 -0.00001
O1 0.00475 0.00000 -0.00005
O2 -0.00265 0.00000 -0.00029
O3 -0.00087 0.00000 -0.00021
Si1 -0.00223 -0.00002 0.00038
Si2 0.00237 -0.00002 0.00175
Si3 0.04153 0.00012 -0.00811
Si4 0.00063 0.00009 0.00041
Si5 0.00086 0.00000 -0.00009
Si6 -0.00008 0.00000 -0.00098
Si7 0.00022 0.00000 0.00222
Si8 -0.00403 0.00001 0.00307
Si9 -0.00064 0.00000 -0.00055
Se1 0.00107 -0.00001 0.00052
Se2 -0.00215 -0.00001 -0.00068
Se3 -0.00384 0.00002 -0.00172
Se4 0.00202 0.00000 -0.00108
Se5 -0.08103 -0.00005 -0.01639
Se6 -0.05849 0.00468 0.02405
Se7 -0.04563 0.00190 0.01544
Se8 -0.03794 0.00351 -0.03156
Se9 0.00066 0.00004 0.00249
Se10 -0.00221 0.00032 -0.00156
Se11 -0.00177 0.00000 0.00067
Se12 -0.00076 0.00000 -0.00129
Se13 -0.00005 0.00000 -0.00073
Se14 0.00027 0.00000 -0.00020
Se15 0.00165 0.00000 -0.00047
Se16 -0.00331 0.00000 -0.00202
Se17 0.00027 0.00000 0.00116
Se18 0.00265 0.00000 0.00325
Se19 0.00182 0.00000 -0.00007
Se20 0.00074 -0.00006 -0.00143
Se21 0.00024 0.00000 -0.00160
Se22 -0.01063 0.00048 0.00053
Se23 -0.00013 0.00000 -0.00044
Se24 0.00215 0.00000 0.00005
Se25 -0.00039 0.00000 -0.00097
Se26 0.00126 -0.00001 0.00010
Se27 -0.00071 0.00001 0.00067
Zr1 0.01859 -0.00100 0.00061
Zr2 0.17742 -0.01002 0.01371
Zr3 0.00040 0.00000 -0.00026
Zr4 0.00074 0.00000 0.00118
Zr5 -0.00151 0.00000 0.00010
Zr6 -0.00129 0.00000 0.00040

Zr2 moved by 0.01490 -0.00176 0.00001
O1 -0.00729 -0.00001 -0.00026
O2 0.00364 0.00000 -0.00151
O3 0.00151 0.00000 0.00134
Si1 0.00467 0.00001 0.00071
Si2 -0.00311 0.00002 0.00053
Si3 -0.03957 -0.00013 0.00834
Si4 -0.00008 -0.00009 0.00104
Si5 -0.00100 0.00000 -0.00024
Si6 0.00065 0.00000 -0.00125
Si7 -0.00141 0.00000 -0.00074
Si8 0.00653 -0.00001 -0.00410
Si9 -0.00058 0.00000 -0.00098
Se1 0.00005 0.00001 0.00015
Se2 -0.00195 0.00001 0.00151
Se3 -0.00112 -0.00002 -0.00087
Se4 0.00180 0.00000 -0.00086
Se5 0.07995 -0.00012 0.01693
Se6 0.05948 -0.00449 -0.02520
Se7 0.04547 -0.00197 -0.01500
Se8 0.03973 -0.00288 0.03020
Se9 0.00016 -0.00004 0.00168
Se10 0.00292 -0.00035 0.00096
Se11 -0.00098 0.00000 -0.00011
Se12 -0.00020 0.00000 -0.00127
Se13 -0.00005 0.00000 -0.00046
Se14 -0.00015 0.00000 -0.00013
Se15 0.00137 0.00000 -0.00039
Se16 -0.00337 0.00000 -0.00183
Se17 0.00014 0.00000 0.00155
Se18 0.00207 0.00000 0.00239
Se19 0.00178 0.00000 0.00123
Se20 -0.00310 0.00006 0.00282
Se21 -0.00314 0.00000 0.00093
Se22 0.00992 -0.00048 -0.00300
Se23 -0.00036 0.00000 -0.00043
Se24 0.00251 0.00000 0.00057
Se25 -0.00163 0.00000 0.00024
Se26 0.00076 0.00001 0.00050
Se27 -0.00015 0.00000 0.00143
Zr1 -0.01878 0.00107 -0.00177
Zr2 -0.17991 0.00939 -0.01390
Zr3 -0.00002 0.00000 -0.00123
Zr4 0.00102 0.00000 0.00087
Zr5 0.00267 0.00000 -0.00116
Zr6 -0.00085 0.00000 0.00081

Zr2 moved by 0.00036 0.00000 -0.01500
O1 -0.00093 0.00000 -0.00302
O2 -0.00030 0.00000 0.00204
O3 0.00007 0.00000 0.00407
Si1 0.00166 0.00000 0.00739
Si2 0.00066 0.00000 -0.00377
Si3 -0.00968 0.00000 -0.02507
Si4 0.00009 0.00000 -0.00568
Si5 0.00189 0.00000 -0.00420
Si6 0.00092 0.00000 -0.00279
Si7 0.00102 0.00000 -0.00349
Si8 0.00087 0.00000 0.00403
Si9 -0.00133 0.00000 -0.00355
Se1 -0.00014 0.00000 -0.00270
Se2 -0.00262 0.00000 0.00213
Se3 -0.00480 0.00000 0.00136
Se4 0.00165 0.00000 0.00001
Se5 -0.01338 0.00000 -0.01348
Se6 0.03406 0.00000 -0.04142
Se7 0.02043 0.00000 -0.01730
Se8 -0.04420 0.00000 -0.09563
Se9 0.00046 0.00000 -0.00038
Se10 0.00213 0.00000 0.00107
Se11 -0.00245 0.00000 0.00151
Se12 -0.00209 0.00000 -0.00039
Se13 0.00023 0.00000 0.00035
Se14 -0.00059 0.00000 0.00082
Se15 0.00109 0.00000 0.00065
Se16 -0.00334 0.00000 0.00033
Se17 -0.00062 0.00000 0.00378
Se18 0.00264 0.00000 0.00486
Se19 0.00099 0.00000 0.00348
Se20 -0.00316 0.00000 -0.00101
Se21 -0.00006 0.00000 -0.00221
Se22 0.00172 0.00000 -0.00356
Se23 0.00050 0.00000 0.00036
Se24 0.00260 0.00000 0.00153
Se25 -0.00004 0.00000 -0.00158
Se26 0.00214 0.00000 -0.00016
Se27 -0.00035 0.00000 0.00254
Zr1 0.00322 0.00000 -0.01233
Zr2 0.00979 0.00000 0.20655
Zr3 0.00144 0.00000 -0.00493
Zr4 0.00131 0.00000 -0.00184
Zr5 -0.00070 0.00000 0.00215
Zr6 -0.00282 0.00000 -0.00051

Zr2 moved by -0.00036 0.00000 0.01500
O1 -0.00166 0.00000 0.00270
O2 0.00126 0.00000 -0.00380
O3 0.00057 0.00000 -0.00293
Si1 0.00080 0.00000 -0.00624
Si2 -0.00140 0.00000 0.00603
Si3 0.01218 0.00000 0.02563
Si4 0.00044 0.00000 0.00706
Si5 -0.00202 0.00000 0.00384
Si6 -0.00035 0.00000 0.00055
Si7 -0.00219 0.00000 0.00496
Si8 0.00168 0.00000 -0.00512
Si9 0.00012 0.00000 0.00198
Se1 0.00126 0.00000 0.00335
Se2 -0.00149 0.00000 -0.00127
Se3 -0.00011 0.00000 -0.00383
Se4 0.00217 0.00000 -0.00195
Se5 0.01101 0.00000 0.01294
Se6 -0.03342 0.00000 0.03980
Se7 -0.02123 0.00000 0.01859
Se8 0.04433 0.00000 0.09322
Se9 0.00035 0.00000 0.00452
Se10 -0.00148 0.00000 -0.00165
Se11 -0.00031 0.00000 -0.00096
Se12 0.00113 0.00000 -0.00217
Se13 -0.00033 0.00000 -0.00153
Se14 0.00070 0.00000 -0.00114
Se15 0.00193 0.00000 -0.00151
Se16 -0.00333 0.00000 -0.00416
Se17 0.00103 0.00000 -0.00106
Se18 0.00208 0.00000 0.00079
Se19 0.00260 0.00000 -0.00231
Se20 0.00073 0.00000 0.00243
Se21 -0.00283 0.00000 0.00155
Se22 -0.00251 0.00000 0.00119
Se23 -0.00099 0.00000 -0.00120
Se24 0.00205 0.00000 -0.00090
Se25 -0.00198 0.00000 0.00086
Se26 -0.00010 0.00000 0.00081
Se27 -0.00051 0.00000 -0.00045
Zr1 -0.00305 0.00000 0.01080
Zr2 -0.00904 0.00000 -0.20512
Zr3 -0.00106 0.00000 0.00341
Zr4 0.00044 0.00000 0.00386
Zr5 0.00184 0.00000 -0.00322
Zr6 0.00069 0.00000 0.00165

Zr3 moved by -0.01490 0.00176 -0.00001
O1 -0.00171 0.00000 -0.00071
O2 0.00058 0.00001 -0.00069
O3 -0.01048 0.00016 -0.01522
Si1 0.00152 0.00000 0.00151
Si2 -0.00100 0.00000 0.00136
Si3 0.00166 0.00000 0.00179
Si4 -0.00007 -0.00003 0.00060
Si5 -0.01451 0.00027 0.02195
Si6 0.00102 0.00007 0.00206
Si7 0.01575 -0.00019 0.01039
Si8 0.00140 0.00000 0.00014
Si9 -0.00329 -0.00001 -0.00211
Se1 0.00039 -0.00001 -0.00021
Se2 -0.00208 0.00000 0.00023
Se3 -0.00228 0.00000 -0.00171
Se4 0.00229 0.00001 -0.00289
Se5 -0.00149 0.00000 -0.00127
Se6 0.00083 0.00000 -0.00199
Se7 -0.00086 0.00000 0.00022
Se8 0.00113 0.00000 -0.00085
Se9 0.00020 0.00000 0.00171
Se10 0.00033 0.00001 -0.00066
Se11 0.00321 0.00015 -0.00320
Se12 -0.06261 0.00025 -0.02517
Se13 0.00057 -0.00001 -0.00005
Se14 -0.00128 -0.00002 -0.00025
Se15 -0.00138 0.00022 -0.00245
Se16 -0.01646 0.00170 -0.01737
Se17 -0.09391 0.00315 0.02892
Se18 0.00278 0.00006 0.00287
Se19 -0.01792 0.00600 -0.02080
Se20 -0.00121 0.00000 0.00056
Se21 -0.00135 0.00000 -0.00055
Se22 -0.00090 0.00000 -0.00137
Se23 0.00091 -0.00007 0.00046
Se24 0.00421 0.00000 0.00056
Se25 -0.00121 -0.00002 -0.00101
Se26 0.00085 0.00000 0.00068
Se27 -0.00397 -0.00006 0.00314
Zr1 -0.00012 -0.00001 0.00032
Zr2 -0.00037 0.00000 0.00145
Zr3 0.19230 -0.01080 0.00638
Zr4 0.00959 -0.00086 0.01381
Zr5 0.00078 0.00002 0.00003
Zr6 -0.00184 0.00002 -0.00060

Zr3 moved by 0.01490 -0.00176 0.00001
O1 -0.00085 0.00000 0.00041
O2 0.00041 -0.00001 -0.00111
O3 0.01129 -0.00016 0.01653
Si1 0.00092 0.00000 -0.00043
Si2 0.00028 0.00000 0.00097
Si3 0.00074 0.00000 -0.00132
Si4 0.00060 0.00003 0.00090
Si5 0.01459 -0.00028 -0.02240
Si6 -0.00045 -0.00007 -0.00426
Si7 -0.01736 0.00019 -0.00878
Si8 0.00112 0.00000 -0.00124
Si9 0.00205 0.00001 0.00058
Se1 0.00075 0.00001 0.00089
Se2 -0.00203 0.00000 0.00060
Se3 -0.00266 0.00000 -0.00090
Se4 0.00154 -0.00001 0.00094
Se5 -0.00132 0.00000 0.00056
Se6 0.00132 0.00000 -0.00072
Se7 -0.00092 0.00000 0.00148
Se8 0.00095 0.00000 0.00028
Se9 0.00063 0.00000 0.00246
Se10 0.00034 -0.00001 -0.00003
Se11 -0.00592 -0.00019 0.00375
Se12 0.06434 -0.00054 0.02332
Se13 -0.00067 0.00001 -0.00114
Se14 0.00141 0.00002 -0.00009
Se15 0.00440 -0.00021 0.00154
Se16 0.00962 -0.00171 0.01313
Se17 0.09138 -0.00220 -0.02475
Se18 0.00194 -0.00006 0.00275
Se19 0.02179 -0.00595 0.02198
Se20 -0.00124 0.00000 0.00086
Se21 -0.00155 0.00000 -0.00011
Se22 0.00012 0.00000 -0.00111
Se23 -0.00134 0.00006 -0.00125
Se24 0.00045 0.00000 0.00008
Se25 -0.00083 0.00003 0.00030
Se26 0.00118 0.00000 -0.00001
Se27 0.00317 0.00006 -0.00109
Zr1 0.00023 0.00000 -0.00153
Zr2 -0.00079 0.00000 -0.00104
Zr3 -0.19195 0.01016 -0.00995
Zr4 -0.00781 0.00087 -0.01163
Zr5 0.00038 -0.00002 -0.00111
Zr6 -0.00026 -0.00002 0.00171

Zr3 moved by 0.00036 0.00000 -0.01500
O1 0.00003 0.00000 0.00202
O2 0.00323 0.00000 0.00033
O3 -0.01455 0.00000 -0.00972
Si1 0.00041 0.00000 -0.00279
Si2 -0.00135 0.00000 -0.00111
Si3 0.00209 0.00000 -0.00153
Si4 -0.00200 0.00000 -0.00294
Si5 0.00785 0.00000 0.01440
Si6 0.00376 0.00000 -0.00310
Si7 0.02045 0.00000 -0.01644
Si8 0.00155 0.00000 -0.00387
Si9 -0.00146 0.00000 0.00430
Se1 0.00126 0.00000 0.00240
Se2 -0.00190 0.00000 0.00140
Se3 -0.00275 0.00000 0.00022
Se4 0.00049 0.00000 -0.00052
Se5 -0.00186 0.00000 0.00086
Se6 0.00047 0.00000 0.00024
Se7 -0.00108 0.00000 0.00325
Se8 0.00076 0.00000 0.00215
Se9 0.00082 0.00000 0.00334
Se10 0.00186 0.00000 0.00248
Se11 0.00066 0.00000 -0.00261
Se12 -0.02840 0.00000 -0.02238
Se13 0.00012 0.00000 -0.00250
Se14 -0.00224 0.00000 0.00233
Se15 -0.00208 0.00000 -0.00071
Se16 -0.02073 0.00000 -0.05175
Se17 0.04098 0.00000 -0.03566
Se18 0.00159 0.00000 0.00326
Se19 -0.01945 0.00000 -0.06833
Se20 -0.00147 0.00000 0.00156
Se21 -0.00196 0.00000 0.00067
Se22 -0.00056 0.00000 -0.00028
Se23 -0.00053 0.00000 -0.00272
Se24 0.00374 0.00000 -0.00064
Se25 -0.00061 0.00000 0.00025
Se26 0.00158 0.00000 0.00003
Se27 -0.00374 0.00000 0.00566
Zr1 -0.00050 0.00000 -0.00484
Zr2 -0.00009 0.00000 -0.00396
Zr3 0.00401 0.00000 0.18881
Zr4 0.01436 0.00000 -0.00025
Zr5 -0.00078 0.00000 -0.00293
Zr6 -0.00195 0.00000 0.00161

Zr3 moved by -0.00036 0.00000 0.01500
O1 -0.00260 0.00000 -0.00234
O2 -0.00229 0.00000 -0.00214
O3 0.01514 0.00000 0.01079
Si1 0.00203 0.00000 0.00392
Si2 0.00064 0.00000 0.00346
Si3 0.00033 0.00000 0.00205
Si4 0.00257 0.00000 0.00448
Si5 -0.00799 0.00000 -0.01446
Si6 -0.00324 0.00000 0.00097
Si7 -0.02181 0.00000 0.01787
Si8 0.00097 0.00000 0.00280
Si9 0.00024 0.00000 -0.00586
Se1 -0.00012 0.00000 -0.00175
Se2 -0.00221 0.00000 -0.00058
Se3 -0.00219 0.00000 -0.00284
Se4 0.00335 0.00000 -0.00144
Se5 -0.00096 0.00000 -0.00159
Se6 0.00167 0.00000 -0.00296
Se7 -0.00071 0.00000 -0.00158
Se8 0.00133 0.00000 -0.00275
Se9 0.00001 0.00000 0.00081
Se10 -0.00122 0.00000 -0.00322
Se11 -0.00338 0.00000 0.00311
Se12 0.02729 0.00000 0.01908
Se13 -0.00023 0.00000 0.00131
Se14 0.00242 0.00000 -0.00275
Se15 0.00522 0.00000 -0.00025
Se16 0.01513 0.00000 0.05124
Se17 -0.04112 0.00000 0.03765
Se18 0.00312 0.00000 0.00236
Se19 0.02221 0.00000 0.06592
Se20 -0.00098 0.00000 -0.00015
Se21 -0.00092 0.00000 -0.00135
Se22 -0.00023 0.00000 -0.00222
Se23 0.00008 0.00000 0.00188
Se24 0.00093 0.00000 0.00127
Se25 -0.00139 0.00000 -0.00096
Se26 0.00047 0.00000 0.00060
Se27 0.00293 0.00000 -0.00366
Zr1 0.00063 0.00000 0.00368
Zr2 -0.00106 0.00000 0.00442
Zr3 -0.00286 0.00000 -0.18850
Zr4 -0.01295 0.00000 0.00221
Zr5 0.00192 0.00000 0.00189
Zr6 -0.00018 0.00000 -0.00043

Zr4 moved by -0.01490 0.00176 -0.00001
O1 -0.00249 0.00000 -0.00144
O2 0.01044 -0.00001 -0.00058
O3 -0.00086 0.00000 -0.00327
Si1 0.00228 0.00000 0.00307
Si2 -0.00627 0.00000 0.00264
Si3 0.00125 0.00000 0.00077
Si4 -0.00496 0.00002 -0.00405
Si5 -0.00216 0.00011 0.00281
Si6 0.01095 0.00020 0.03382
Si7 0.00011 -0.00002 0.00412
Si8 0.00197 0.00000 0.00081
Si9 0.00023 0.00001 -0.00313
Se1 0.00005 0.00000 -0.00117
Se2 -0.00145 0.00000 -0.00091
Se3 -0.00128 0.00000 -0.00231
Se4 -0.00399 0.00037 -0.00590
Se5 -0.00141 0.00000 -0.00056
Se6 0.00111 0.00000 -0.00155
Se7 -0.00047 -0.00001 0.00076
Se8 0.00124 0.00000 -0.00013
Se9 -0.00031 -0.00001 0.00096
Se10 0.00232 0.00000 0.00201
Se11 0.00004 0.00001 -0.00048
Se12 -0.00145 0.00028 -0.00134
Se13 -0.00096 -0.00002 0.00025
Se14 -0.02515 0.00470 -0.01592
Se15 -0.07373 0.00017 -0.02631
Se16 -0.09878 0.00340 0.03131
Se17 -0.01601 0.00176 -0.01098
Se18 0.00059 -0.00007 0.00396
Se19 0.00075 0.00003 -0.00181
Se20 -0.00122 0.00000 0.00039
Se21 -0.00135 0.00000 -0.00072
Se22 -0.00050 0.00000 -0.00132
Se23 -0.00025 0.00002 -0.00016
Se24 0.00233 0.00000 0.00110
Se25 -0.00093 0.00000 -0.00088
Se26 0.00106 0.00001 -0.00019
Se27 -0.00056 -0.00001 0.00069
Zr1 -0.00262 0.00001 -0.00065
Zr2 -0.00072 0.00000 0.00063
Zr3 0.00887 -0.00088 0.01297
Zr4 0.20440 -0.01006 -0.01926
Zr5 0.00089 0.00000 0.00089
Zr6 -0.00100 -0.00001 0.00107

Zr4 moved by 0.01490 -0.00176 0.00001
O1 -0.00009 0.00000 0.00115
O2 -0.00952 0.00001 -0.00123
O3 0.00148 0.00001 0.00436
Si1 0.00018 0.00000 -0.00198
Si2 0.00558 0.00000 -0.00031
Si3 0.00117 0.00000 -0.00028
Si4 0.00547 -0.00002 0.00559
Si5 0.00205 -0.00012 -0.00314
Si6 -0.00985 -0.00020 -0.03574
Si7 -0.00128 0.00002 -0.00257
Si8 0.00057 0.00000 -0.00193
Si9 -0.00145 -0.00001 0.00159
Se1 0.00108 0.00000 0.00184
Se2 -0.00265 0.00000 0.00173
Se3 -0.00365 0.00000 -0.00030
Se4 0.00773 -0.00036 0.00390
Se5 -0.00141 0.00000 -0.00016
Se6 0.00102 0.00000 -0.00115
Se7 -0.00131 0.00001 0.00094
Se8 0.00085 0.00000 -0.00045
Se9 0.00113 0.00001 0.00320
Se10 -0.00165 0.00000 -0.00270
Se11 -0.00279 -0.00002 0.00104
Se12 0.00049 -0.00027 -0.00119
Se13 0.00087 0.00002 -0.00143
Se14 0.02523 -0.00469 0.01564
Se15 0.07388 0.00011 0.02483
Se16 0.09499 -0.00450 -0.03679
Se17 0.01660 -0.00174 0.01392
Se18 0.00410 0.00008 0.00162
Se19 0.00284 -0.00003 0.00294
Se20 -0.00123 0.00000 0.00104
Se21 -0.00156 0.00000 0.00006
Se22 -0.00028 0.00000 -0.00117
Se23 -0.00024 -0.00002 -0.00070
Se24 0.00232 0.00000 -0.00048
Se25 -0.00109 0.00000 0.00017
Se26 0.00099 -0.00001 0.00082
Se27 -0.00032 0.00001 0.00138
Zr1 0.00273 -0.00001 -0.00055
Zr2 -0.00044 0.00000 -0.00022
Zr3 -0.00853 0.00086 -0.01456
Zr4 -0.20317 0.01083 0.02315
Zr5 0.00026 0.00000 -0.00197
Zr6 -0.00113 0.00001 0.00011

Zr4 moved by 0.00036 0.00000 -0.01500
O1 -0.00051 0.00000 0.00212
O2 -0.00177 0.00000 -0.00008
O3 -0.00129 0.00000 0.00172
Si1 0.00087 0.00000 -0.00334
Si2 0.00175 0.00000 -0.00031
Si3 0.00130 0.00000 -0.00156
Si4 0.00080 0.00000 -0.00125
Si5 0.00244 0.00000 -0.00339
Si6 0.03639 0.00000 0.00283
Si7 0.00273 0.00000 -0.00210
Si8 0.00144 0.00000 -0.00384
Si9 -0.00201 0.00000 0.00057
Se1 0.00116 0.00000 0.00271
Se2 -0.00263 0.00000 0.00124
Se3 -0.00340 0.00000 0.00022
Se4 -0.00256 0.00000 -0.00700
Se5 -0.00149 0.00000 0.00069
Se6 0.00098 0.00000 -0.00017
Se7 -0.00112 0.00000 0.00236
Se8 0.00078 0.00000 0.00106
Se9 0.00092 0.00000 0.00350
Se10 -0.00047 0.00000 -0.00056
Se11 -0.00237 0.00000 0.00112
Se12 -0.00320 0.00000 -0.00235
Se13 0.00115 0.00000 -0.00071
Se14 -0.02206 0.00000 -0.07193
Se15 -0.02469 0.00000 -0.02100
Se16 0.04648 0.00000 -0.03976
Se17 -0.01884 0.00000 -0.03959
Se18 0.00425 0.00000 0.00565
Se19 0.00105 0.00000 0.00341
Se20 -0.00162 0.00000 0.00166
Se21 -0.00217 0.00000 0.00091
Se22 -0.00028 0.00000 -0.00052
Se23 -0.00016 0.00000 -0.00038
Se24 0.00257 0.00000 0.00018
Se25 -0.00130 0.00000 0.00106
Se26 0.00088 0.00000 0.00168
Se27 -0.00143 0.00000 0.00265
Zr1 0.00135 0.00000 -0.00341
Zr2 -0.00042 0.00000 -0.00269
Zr3 0.01297 0.00000 -0.00195
Zr4 -0.02589 0.00000 0.17564
Zr5 0.00055 0.00000 -0.00355
Zr6 -0.00117 0.00000 -0.00152

Zr4 moved by -0.00036 0.00000 0.01500
O1 -0.00204 0.00000 -0.00238
O2 0.00275 0.00000 -0.00170
O3 0.00190 0.00000 -0.00061
Si1 0.00157 0.00000 0.00435
Si2 -0.00246 0.00000 0.00259
Si3 0.00112 0.00000 0.00201
Si4 -0.00028 0.00000 0.00271
Si5 -0.00253 0.00000 0.00298
Si6 -0.03596 0.00000 -0.00528
Si7 -0.00381 0.00000 0.00360
Si8 0.00109 0.00000 0.00267
Si9 0.00077 0.00000 -0.00210
Se1 -0.00001 0.00000 -0.00198
Se2 -0.00147 0.00000 -0.00038
Se3 -0.00154 0.00000 -0.00280
Se4 0.00632 0.00000 0.00517
Se5 -0.00133 0.00000 -0.00138
Se6 0.00115 0.00000 -0.00250
Se7 -0.00066 0.00000 -0.00062
Se8 0.00130 0.00000 -0.00160
Se9 -0.00009 0.00000 0.00069
Se10 0.00114 0.00000 -0.00010
Se11 -0.00040 0.00000 -0.00054
Se12 0.00214 0.00000 -0.00014
Se13 -0.00122 0.00000 -0.00047
Se14 0.02291 0.00000 0.07505
Se15 0.02803 0.00000 0.02066
Se16 -0.05249 0.00000 0.03672
Se17 0.01823 0.00000 0.03947
Se18 0.00042 0.00000 -0.00003
Se19 0.00246 0.00000 -0.00219
Se20 -0.00084 0.00000 -0.00023
Se21 -0.00074 0.00000 -0.00155
Se22 -0.00051 0.00000 -0.00195
Se23 -0.00032 0.00000 -0.00047
Se24 0.00208 0.00000 0.00045
Se25 -0.00072 0.00000 -0.00174
Se26 0.00117 0.00000 -0.00101
Se27 0.00053 0.00000 -0.00056
Zr1 -0.00124 0.00000 0.00214
Zr2 -0.00074 0.00000 0.00302
Zr3 -0.01222 0.00000 0.00056
Zr4 0.02691 0.00000 -0.17561
Zr5 0.00059 0.00000 0.00242
Zr6 -0.00096 0.00000 0.00265

Zr5 moved by -0.01490 0.00176 -0.00001
O1 -0.02621 0.00015 -0.00711
O2 0.00128 0.00000 -0.00106
O3 0.00315 0.00000 0.00477
Si1 0.02197 0.00022 -0.01291
Si2 -0.00073 0.00000 0.00119
Si3 -0.00110 0.00000 -0.00154
Si4 -0.00011 0.00000 0.00132
Si5 -0.00178 0.00000 -0.00224
Si6 0.00105 0.00000 -0.00116
Si7 -0.00009 0.00001 -0.00483
Si8 0.00794 -0.00021 0.02845
Si9 0.00148 0.00008 0.00092
Se1 -0.05507 0.00026 -0.03344
Se2 -0.00195 0.00000 0.00035
Se3 -0.00219 0.00000 -0.00149
Se4 0.00157 0.00000 -0.00114
Se5 -0.00009 -0.00001 0.00021
Se6 0.00216 0.00000 -0.00049
Se7 -0.00034 0.00000 0.00071
Se8 0.00248 0.00000 0.00001
Se9 -0.00136 0.00014 0.00804
Se10 0.00038 0.00000 -0.00038
Se11 -0.00100 0.00000 0.00072
Se12 -0.00017 -0.00001 -0.00112
Se13 -0.00115 0.00003 -0.00063
Se14 -0.00037 0.00000 -0.00020
Se15 0.00122 0.00000 -0.00023
Se16 -0.00345 0.00000 -0.00176
Se17 -0.00032 -0.00001 0.00171
Se18 0.00242 0.00000 0.00271
Se19 0.00117 -0.00002 0.00215
Se20 0.00034 -0.00011 -0.00667
Se21 -0.06895 0.00552 0.00815
Se22 0.00050 0.00003 -0.00034
Se23 -0.00421 0.00022 -0.00315
Se24 0.00233 -0.00001 -0.00286
Se25 -0.02368 0.00294 -0.00934
Se26 -0.04519 0.00171 0.00499
Se27 -0.00215 -0.00005 0.00270
Zr1 -0.00120 0.00000 0.00007
Zr2 -0.00268 0.00000 -0.00112
Zr3 0.00040 0.00002 -0.00208
Zr4 0.00119 0.00000 0.00101
Zr5 0.17795 -0.01004 0.01614
Zr6 0.01456 -0.00085 0.01101

Zr5 moved by 0.01490 -0.00176 0.00001
O1 0.02349 -0.00016 0.00686
O2 -0.00029 0.00000 -0.00073
O3 -0.00252 0.00000 -0.00369
Si1 -0.01954 -0.00023 0.01392
Si2 0.00001 0.00000 0.00112
Si3 0.00348 0.00000 0.00202
Si4 0.00062 0.00000 0.00016
Si5 0.00165 0.00000 0.00194
Si6 -0.00049 0.00000 -0.00106
Si7 -0.00111 -0.00001 0.00640
Si8 -0.00519 0.00022 -0.02931
Si9 -0.00274 -0.00008 -0.00241
Se1 0.05611 -0.00017 0.03283
Se2 -0.00215 0.00000 0.00049
Se3 -0.00275 0.00000 -0.00110
Se4 0.00226 0.00000 -0.00081
Se5 -0.00270 0.00001 -0.00090
Se6 -0.00001 0.00000 -0.00220
Se7 -0.00143 0.00000 0.00101
Se8 -0.00039 0.00001 -0.00056
Se9 0.00218 -0.00013 -0.00390
Se10 0.00029 0.00000 -0.00030
Se11 -0.00176 0.00000 -0.00016
Se12 -0.00078 0.00001 -0.00144
Se13 0.00105 -0.00003 -0.00055
Se14 0.00049 0.00000 -0.00013
Se15 0.00180 0.00000 -0.00063
Se16 -0.00323 0.00000 -0.00210
Se17 0.00073 0.00001 0.00098
Se18 0.00231 0.00000 0.00293
Se19 0.00244 0.00002 -0.00101
Se20 -0.00278 0.00011 0.00800
Se21 0.06917 -0.00596 -0.01032
Se22 -0.00127 -0.00002 -0.00214
Se23 0.00370 -0.00020 0.00217
Se24 0.00238 0.00001 0.00345
Se25 0.02181 -0.00329 0.00854
Se26 0.04471 -0.00164 -0.00344
Se27 0.00125 0.00006 -0.00066
Zr1 0.00131 0.00000 -0.00131
Zr2 0.00150 0.00000 0.00149
Zr3 -0.00001 -0.00002 0.00059
Zr4 0.00056 0.00000 0.00105
Zr5 -0.17780 0.01069 -0.01535
Zr6 -0.01635 0.00080 -0.00977

Zr5 moved by 0.00036 0.00000 -0.01500
O1 -0.00850 0.00000 0.00248
O2 0.00107 0.00000 0.00042
O3 -0.00040 0.00000 -0.00082
Si1 0.00087 0.00000 -0.02007
Si2 0.00013 0.00000 -0.00165
Si3 0.00265 0.00000 0.00614
Si4 -0.00030 0.00000 -0.00124
Si5 0.00113 0.00000 0.00027
Si6 0.00235 0.00000 -0.00386
Si7 -0.00218 0.00000 0.00204
Si8 0.01676 0.00000 -0.00647
Si9 0.00184 0.00000 -0.00372
Se1 -0.02682 0.00000 -0.02654
Se2 -0.00233 0.00000 0.00114
Se3 -0.00297 0.00000 -0.00015
Se4 0.00087 0.00000 -0.00024
Se5 -0.00282 0.00000 -0.00256
Se6 0.00117 0.00000 -0.00343
Se7 -0.00042 0.00000 0.00110
Se8 0.00065 0.00000 -0.00114
Se9 0.00098 0.00000 0.00569
Se10 0.00109 0.00000 0.00064
Se11 -0.00163 0.00000 -0.00008
Se12 -0.00105 0.00000 -0.00083
Se13 -0.00106 0.00000 0.00121
Se14 -0.00070 0.00000 0.00119
Se15 0.00048 0.00000 0.00111
Se16 -0.00366 0.00000 -0.00023
Se17 -0.00024 0.00000 0.00281
Se18 0.00240 0.00000 0.00333
Se19 0.00166 0.00000 0.00055
Se20 -0.00226 0.00000 -0.00018
Se21 0.00967 0.00000 -0.01454
Se22 -0.00112 0.00000 -0.00357
Se23 -0.00140 0.00000 0.00034
Se24 0.00093 0.00000 0.00160
Se25 -0.02160 0.00000 -0.10673
Se26 0.01245 0.00000 -0.00875
Se27 0.00100 0.00000 0.00144
Zr1 -0.00099 0.00000 -0.00210
Zr2 0.00010 0.00000 0.00291
Zr3 0.00076 0.00000 -0.00309
Zr4 0.00231 0.00000 -0.00190
Zr5 0.01203 0.00000 0.18563
Zr6 0.00709 0.00000 -0.00814

Zr5 moved by -0.00036 0.00000 0.01500
O1 0.00586 0.00000 -0.00284
O2 -0.00009 0.00000 -0.00223
O3 0.00103 0.00000 0.00195
Si1 0.00140 0.00000 0.02111
Si2 -0.00086 0.00000 0.00399
Si3 -0.00025 0.00000 -0.00572
Si4 0.00082 0.00000 0.00275
Si5 -0.00126 0.00000 -0.00060
Si6 -0.00181 0.00000 0.00167
Si7 0.00103 0.00000 -0.00054
Si8 -0.01408 0.00000 0.00563
Si9 -0.00309 0.00000 0.00221
Se1 0.02687 0.00000 0.02648
Se2 -0.00177 0.00000 -0.00032
Se3 -0.00196 0.00000 -0.00246
Se4 0.00296 0.00000 -0.00172
Se5 0.00003 0.00000 0.00187
Se6 0.00097 0.00000 0.00076
Se7 -0.00135 0.00000 0.00061
Se8 0.00145 0.00000 0.00058
Se9 -0.00016 0.00000 -0.00162
Se10 -0.00043 0.00000 -0.00133
Se11 -0.00112 0.00000 0.00065
Se12 0.00010 0.00000 -0.00173
Se13 0.00096 0.00000 -0.00242
Se14 0.00083 0.00000 -0.00154
Se15 0.00255 0.00000 -0.00200
Se16 -0.00302 0.00000 -0.00365
Se17 0.00065 0.00000 -0.00014
Se18 0.00233 0.00000 0.00229
Se19 0.00193 0.00000 0.00058
Se20 -0.00016 0.00000 0.00151
Se21 -0.01243 0.00000 0.01409
Se22 0.00035 0.00000 0.00112
Se23 0.00099 0.00000 -0.00124
Se24 0.00369 0.00000 -0.00106
Se25 0.02081 0.00000 0.10939
Se26 -0.01049 0.00000 0.00926
Se27 -0.00192 0.00000 0.00063
Zr1 0.00111 0.00000 0.00090
Zr2 -0.00127 0.00000 -0.00255
Zr3 -0.00038 0.00000 0.00164
Zr4 -0.00057 0.00000 0.00399
Zr5 -0.01081 0.00000 -0.18952
Zr6 -0.00943 0.00000 0.00956

Zr6 moved by -0.01490 0.00176 -0.00001
O1 -0.00343 0.00000 -0.00121
O2 0.00053 0.00000 -0.00101
O3 0.00313 0.00001 0.00234
Si1 0.00118 0.00008 0.00219
Si2 -0.00046 0.00000 0.00138
Si3 0.00122 0.00002 -0.00562
Si4 0.00026 0.00000 0.00082
Si5 -0.00273 0.00000 -0.00050
Si6 0.00001 0.00000 -0.00058
Si7 -0.00258 -0.00001 -0.00067
Si8 0.00272 -0.00002 0.00215
Si9 0.03877 0.00016 0.00965
Se1 -0.00174 0.00018 -0.00200
Se2 -0.00209 0.00000 0.00042
Se3 -0.00241 0.00000 -0.00128
Se4 0.00204 0.00000 -0.00109
Se5 -0.00136 -0.00002 0.00042
Se6 0.00148 -0.00001 0.00090
Se7 -0.00088 0.00000 0.00132
Se8 0.00115 0.00000 0.00027
Se9 0.00051 0.00002 0.00179
Se10 0.00031 0.00000 -0.00027
Se11 -0.00110 0.00000 0.00057
Se12 0.00116 -0.00001 -0.00137
Se13 -0.01032 0.00044 -0.00118
Se14 -0.00003 0.00000 -0.00040
Se15 0.00162 0.00000 -0.00074
Se16 -0.00315 0.00001 -0.00190
Se17 0.00033 0.00000 0.00138
Se18 0.00238 0.00000 0.00282
Se19 0.00160 -0.00003 0.00130
Se20 -0.00075 -0.00001 -0.00078
Se21 -0.00164 0.00003 -0.00165
Se22 0.00024 -0.00007 0.00223
Se23 -0.06486 -0.00008 -0.03121
Se24 -0.07092 0.00485 0.01702
Se25 -0.05333 0.00176 0.00426
Se26 -0.02260 0.00356 -0.01008
Se27 -0.00027 0.00002 0.00149
Zr1 0.00010 0.00000 -0.00073
Zr2 -0.00079 0.00000 -0.00155
Zr3 -0.00059 0.00002 -0.00162
Zr4 0.00094 -0.00001 0.00092
Zr5 0.01582 -0.00079 0.00798
Zr6 0.17053 -0.01008 0.00380

Zr6 moved by 0.01490 -0.00176 0.00001
O1 0.00089 -0.00001 0.00092
O2 0.00045 0.00000 -0.00077
O3 -0.00259 0.00000 -0.00131
Si1 0.00130 -0.00008 -0.00117
Si2 -0.00026 0.00000 0.00092
Si3 0.00123 -0.00002 0.00604
Si4 0.00027 0.00000 0.00065
Si5 0.00270 0.00000 0.00022
Si6 0.00056 0.00000 -0.00165
Si7 0.00146 0.00001 0.00226
Si8 -0.00021 0.00002 -0.00332
Si9 -0.04014 -0.00016 -0.01149
Se1 0.00291 -0.00020 0.00278
Se2 -0.00203 0.00000 0.00042
Se3 -0.00254 0.00000 -0.00131
Se4 0.00178 0.00000 -0.00086
Se5 -0.00148 0.00002 -0.00114
Se6 0.00065 0.00001 -0.00358
Se7 -0.00090 0.00000 0.00039
Se8 0.00093 0.00000 -0.00084
Se9 0.00031 -0.00002 0.00239
Se10 0.00036 0.00000 -0.00040
Se11 -0.00168 0.00000 -0.00003
Se12 -0.00218 0.00001 -0.00120
Se13 0.01026 -0.00043 0.00004
Se14 0.00016 0.00000 0.00008
Se15 0.00140 0.00000 -0.00012
Se16 -0.00354 -0.00001 -0.00196
Se17 0.00008 0.00000 0.00131
Se18 0.00236 0.00000 0.00281
Se19 0.00200 0.00003 -0.00021
Se20 -0.00169 0.00001 0.00221
Se21 -0.00129 -0.00003 0.00101
Se22 -0.00096 0.00007 -0.00465
Se23 0.06485 0.00000 0.03152
Se24 0.07319 -0.00456 -0.01474
Se25 0.05412 -0.00182 -0.00597
Se26 0.02450 -0.00321 0.01074
Se27 -0.00061 -0.00002 0.00057
Zr1 0.00001 0.00000 -0.00050
Zr2 -0.00035 0.00000 0.00195
Zr3 0.00099 -0.00001 0.00018
Zr4 0.00081 0.00001 0.00114
Zr5 -0.01509 0.00086 -0.00916
Zr6 -0.17299 0.00955 -0.00416

Zr6 moved by 0.00036 0.00000 -0.01500
O1 -0.00316 0.00000 0.00211
O2 -0.00001 0.00000 0.00092
O3 -0.00268 0.00000 -0.00488
Si1 0.00241 0.00000 -0.00541
Si2 0.00086 0.00000 -0.00251
Si3 -0.00082 0.00000 0.00214
Si4 0.00022 0.00000 -0.00226
Si5 0.00359 0.00000 0.00275
Si6 0.00181 0.00000 -0.00378
Si7 -0.00007 0.00000 0.00853
Si8 0.00323 0.00000 -0.00417
Si9 0.00789 0.00000 -0.02487
Se1 0.00115 0.00000 0.00233
Se2 -0.00263 0.00000 0.00151
Se3 -0.00335 0.00000 0.00069
Se4 0.00122 0.00000 -0.00022
Se5 -0.00123 0.00000 -0.00064
Se6 0.00143 0.00000 -0.00246
Se7 -0.00100 0.00000 0.00234
Se8 0.00081 0.00000 0.00099
Se9 0.00071 0.00000 0.00473
Se10 0.00112 0.00000 0.00130
Se11 -0.00198 0.00000 -0.00082
Se12 -0.00217 0.00000 -0.00146
Se13 -0.00098 0.00000 -0.00235
Se14 -0.00016 0.00000 0.00109
Se15 0.00069 0.00000 0.00079
Se16 -0.00328 0.00000 -0.00093
Se17 0.00114 0.00000 0.00203
Se18 0.00238 0.00000 0.00365
Se19 0.00225 0.00000 -0.00285
Se20 -0.00184 0.00000 0.00178
Se21 -0.00443 0.00000 0.00101
Se22 0.00169 0.00000 -0.00112
Se23 -0.02701 0.00000 -0.02687
Se24 0.02654 0.00000 -0.02636
Se25 0.01098 0.00000 -0.01004
Se26 -0.02484 0.00000 -0.11189
Se27 -0.00008 0.00000 -0.00135
Zr1 0.00013 0.00000 -0.00384
Zr2 -0.00078 0.00000 -0.00084
Zr3 -0.00096 0.00000 0.00028
Zr4 0.00137 0.00000 -0.00106
Zr5 0.01078 0.00000 -0.00947
Zr6 -0.00099 0.00000 0.21148

Zr6 moved by -0.00036 0.00000 0.01500
O1 0.00058 0.00000 -0.00239
O2 0.00100 0.00000 -0.00270
O3 0.00327 0.00000 0.00593
Si1 0.00005 0.00000 0.00640
Si2 -0.00158 0.00000 0.00480
Si3 0.00321 0.00000 -0.00160
Si4 0.00029 0.00000 0.00372
Si5 -0.00367 0.00000 -0.00304
Si6 -0.00124 0.00000 0.00154
Si7 -0.00109 0.00000 -0.00693
Si8 -0.00072 0.00000 0.00303
Si9 -0.00927 0.00000 0.02344
Se1 -0.00005 0.00000 -0.00158
Se2 -0.00147 0.00000 -0.00067
Se3 -0.00159 0.00000 -0.00328
Se4 0.00260 0.00000 -0.00172
Se5 -0.00158 0.00000 -0.00007
Se6 0.00071 0.00000 -0.00026
Se7 -0.00078 0.00000 -0.00063
Se8 0.00128 0.00000 -0.00156
Se9 0.00012 0.00000 -0.00054
Se10 -0.00044 0.00000 -0.00197
Se11 -0.00076 0.00000 0.00136
Se12 0.00118 0.00000 -0.00110
Se13 0.00089 0.00000 0.00123
Se14 0.00027 0.00000 -0.00141
Se15 0.00231 0.00000 -0.00164
Se16 -0.00341 0.00000 -0.00291
Se17 -0.00074 0.00000 0.00068
Se18 0.00235 0.00000 0.00199
Se19 0.00133 0.00000 0.00394
Se20 -0.00060 0.00000 -0.00034
Se21 0.00153 0.00000 -0.00156
Se22 -0.00244 0.00000 -0.00137
Se23 0.02768 0.00000 0.02679
Se24 -0.02273 0.00000 0.02710
Se25 -0.01287 0.00000 0.00942
Se26 0.02563 0.00000 0.10928
Se27 -0.00080 0.00000 0.00341
Zr1 -0.00003 0.00000 0.00259
Zr2 -0.00038 0.00000 0.00124
Zr3 0.00133 0.00000 -0.00175
Zr4 0.00040 0.00000 0.00308
Zr5 -0.00940 0.00000 0.00814
Zr6 -0.00039 0.00000 -0.20807
```

### The modes' shifts

Each relaxed mode's eigenvector was applied to the two cells' dynamical matrices, which gives its frequency in each to first order and keeps the modes paired. The bulk modulus from the two cells is 0.3661/0.02400 = 15.3 GPa. For the highest mode the slope is (1080.50 − 1078.50)/0.3661 = 5.47 cm⁻¹ per GPa, and its Grüneisen parameter, the modulus times the slope over the frequency, is 15.3 × 5.47/1079.5 = 0.08. An error bar is half the difference between the slopes from squeezing and from stretching, so it holds both the noise and the curvature.

| cm⁻¹ | Symmetry | Squeezed | Stretched | Slope (cm⁻¹ per GPa) | Grüneisen parameter | Kinetic energy and motion |
| --- | --- | --- | --- | --- | --- | --- |
| 12.75 | A′ | 13.27 | 12.31 | 2.60 ± 0.11 | 3.11 | Se 79% |
| 19.95 | A′ | 21.10 | 18.89 | 6.04 ± 0.06 | 4.62 | Se 74%, Zr 15% |
| 20.07 | A″ | 21.14 | 19.08 | 5.63 ± 0.04 | 4.28 | Se 71%, Zr 20% |
| 21.06 | A″ | 22.18 | 20.00 | 5.96 ± 0.03 | 4.32 | Se 71%, Zr 21% |
| 24.54 | A′ | 26.06 | 23.13 | 8.00 ± 0.04 | 4.97 | Se 76% |
| 26.54 | A′ | 27.84 | 25.32 | 6.90 ± 0.01 | 3.96 | Se 71%, Zr 20% |
| 29.71 | A′ | 31.21 | 28.27 | 8.04 ± 0.08 | 4.13 | Se 76% |
| 34.14 | A′ | 35.73 | 32.64 | 8.44 ± 0.08 | 3.77 | Se 72%, Zr 18% |
| 37.52 | A′ | 38.74 | 36.40 | 6.37 ± 0.07 | 2.59 | Se 84% |
| 38.03 | A′ | 39.53 | 36.69 | 7.77 ± 0.17 | 3.12 | Se 78% |
| 38.37 | A″ | 38.75 | 38.00 | 2.04 ± 0.09 | 0.81 | Se 70% |
| 39.49 | A′ | 40.98 | 38.11 | 7.84 ± 0.09 | 3.03 | Se 81% |
| 40.83 | A″ | 41.47 | 40.23 | 3.39 ± 0.02 | 1.27 | Se 70% |
| 42.42 | A″ | 43.17 | 41.73 | 3.93 ± 0.01 | 1.41 | Se 70% |
| 44.21 | A′ | 44.86 | 43.58 | 3.50 ± 0.04 | 1.21 | Se 86% |
| 59.55 | A′ | 59.96 | 59.20 | 2.06 ± 0.10 | 0.53 | Se 79%, Zr 16% |
| 61.74 | A′ | 62.53 | 61.06 | 4.03 ± 0.17 | 1.00 | Se 78%, Zr 20% |
| 64.67 | A′ | 65.55 | 63.86 | 4.62 ± 0.05 | 1.09 | Se 78%, Zr 19% |
| 66.15 | A″ | 66.29 | 66.01 | 0.78 ± 0.02 | 0.18 | Se 74% |
| 66.58 | A″ | 66.76 | 66.40 | 0.98 ± 0.04 | 0.23 | Se 74% |
| 66.82 | A′ | 67.28 | 66.40 | 2.42 ± 0.01 | 0.55 | Se 79% |
| 67.40 | A″ | 67.67 | 67.15 | 1.42 ± 0.02 | 0.32 | Se 75% |
| 67.50 | A′ | 68.07 | 66.99 | 2.95 ± 0.06 | 0.67 | Se 75%, Zr 18% |
| 69.38 | A″ | 70.05 | 68.74 | 3.60 ± 0.05 | 0.79 | Se 85% |
| 70.37 | A″ | 71.38 | 69.43 | 5.30 ± 0.04 | 1.15 | Se 80% |
| 71.53 | A′ | 72.73 | 70.41 | 6.32 ± 0.04 | 1.35 | Se 77%, Zr 16% |
| 71.90 | A″ | 72.77 | 71.04 | 4.72 ± 0.10 | 1.00 | Se 81% |
| 77.08 | A″ | 78.02 | 76.17 | 5.03 ± 0.07 | 1.00 | Se 88% |
| 77.81 | A″ | 78.51 | 77.15 | 3.73 ± 0.01 | 0.73 | Se 86% |
| 79.64 | A″ | 81.33 | 77.96 | 9.19 ± 0.31 | 1.76 | Se 89% |
| 90.89 | A″ | 90.96 | 90.82 | 0.38 ± 0.01 | 0.06 | Se 75% |
| 91.17 | A′ | 91.44 | 90.95 | 1.32 ± 0.11 | 0.22 | Se 87% |
| 92.39 | A″ | 92.58 | 92.20 | 1.05 ± 0.01 | 0.17 | Se 73%, Zr 16% |
| 92.78 | A′ | 93.11 | 92.50 | 1.67 ± 0.05 | 0.27 | Se 85% |
| 94.68 | A′ | 95.28 | 94.15 | 3.08 ± 0.07 | 0.50 | Se 88% |
| 94.86 | A″ | 95.27 | 94.48 | 2.16 ± 0.01 | 0.35 | Se 74%, Zr 16% |
| 97.44 | A′ | 97.83 | 97.10 | 2.01 ± 0.05 | 0.31 | Se 79% |
| 99.62 | A′ | 100.04 | 99.23 | 2.20 ± 0.03 | 0.34 | Se 75% |
| 100.78 | A′ | 101.35 | 100.29 | 2.90 ± 0.13 | 0.44 | Se 74% |
| 105.02 | A″ | 105.10 | 104.93 | 0.45 ± 0.02 | 0.07 | Se 74% |
| 105.04 | A″ | 105.28 | 104.82 | 1.23 ± 0.01 | 0.18 | Se 74% |
| 105.80 | A″ | 106.29 | 105.37 | 2.51 ± 0.07 | 0.36 | Se 75% |
| 106.46 | A′ | 106.73 | 106.25 | 1.31 ± 0.09 | 0.19 | Se 69%, Zr 24% |
| 107.18 | A′ | 107.39 | 107.00 | 1.04 ± 0.06 | 0.15 | Se 71%, Zr 21% |
| 110.71 | A′ | 111.52 | 110.01 | 4.14 ± 0.14 | 0.57 | Se 73%, Zr 19% |
| 113.33 | A′ | 113.59 | 113.12 | 1.29 ± 0.08 | 0.17 | Se 84% |
| 114.92 | A′ | 115.42 | 114.48 | 2.56 ± 0.07 | 0.34 | Se 81% |
| 115.50 | A′ | 115.98 | 115.08 | 2.46 ± 0.08 | 0.32 | Se 83% |
| 123.21 | A′ | 123.32 | 123.14 | 0.48 ± 0.07 | 0.06 | Se 78% |
| 124.98 | A″ | 125.41 | 124.57 | 2.28 ± 0.04 | 0.28 | Se 97% |
| 125.19 | A′ | 125.55 | 124.88 | 1.81 ± 0.07 | 0.22 | Se 78% |
| 125.35 | A″ | 125.66 | 125.04 | 1.69 ± 0.05 | 0.21 | Se 97% |
| 125.99 | A′ | 126.30 | 125.70 | 1.65 ± 0.01 | 0.20 | Se 79% |
| 126.28 | A″ | 126.77 | 125.80 | 2.65 ± 0.05 | 0.32 | Se 97% |
| 133.81 | A′ | 133.95 | 133.70 | 0.68 ± 0.03 | 0.08 | Se 85% |
| 135.29 | A′ | 135.64 | 134.97 | 1.82 ± 0.07 | 0.21 | Se 84% |
| 136.27 | A″ | 136.61 | 135.95 | 1.80 ± 0.03 | 0.20 | Se 99% |
| 136.33 | A′ | 136.86 | 135.83 | 2.81 ± 0.01 | 0.31 | Se 85% |
| 136.50 | A″ | 136.89 | 136.13 | 2.07 ± 0.05 | 0.23 | Se 98% |
| 139.30 | A″ | 140.06 | 138.58 | 4.05 ± 0.04 | 0.44 | Se 94% |
| 150.09 | A′ | 150.25 | 149.95 | 0.82 ± 0.03 | 0.08 | Se 80% |
| 150.60 | A′ | 150.86 | 150.35 | 1.38 ± 0.01 | 0.14 | Se 80% |
| 151.91 | A′ | 152.14 | 151.70 | 1.18 ± 0.04 | 0.12 | Se 81% |
| 155.98 | A″ | 156.60 | 155.35 | 3.41 ± 0.10 | 0.33 | Zr 51%, Se 48% |
| 157.37 | A′ | 157.69 | 157.05 | 1.75 ± 0.04 | 0.17 | Se 97% |
| 158.51 | A″ | 159.44 | 157.60 | 5.02 ± 0.09 | 0.48 | Zr 52%, Se 47% |
| 158.60 | A′ | 159.14 | 158.08 | 2.89 ± 0.03 | 0.28 | Se 96% |
| 162.95 | A″ | 164.47 | 161.45 | 8.26 ± 0.24 | 0.77 | Se 50%, Zr 49% |
| 163.81 | A′ | 164.81 | 162.86 | 5.31 ± 0.07 | 0.49 | Se 94% |
| 165.08 | A′ | 165.42 | 164.77 | 1.77 ± 0.01 | 0.16 | Se 91% |
| 165.95 | A′ | 166.42 | 165.50 | 2.52 ± 0.03 | 0.23 | Se 90% |
| 168.68 | A′ | 169.82 | 167.62 | 6.02 ± 0.01 | 0.54 | Se 91% |
| 174.16 | A″ | 174.76 | 173.56 | 3.28 ± 0.11 | 0.29 | Zr 54%, Se 44% |
| 174.78 | A″ | 175.31 | 174.26 | 2.87 ± 0.06 | 0.25 | Zr 54%, Se 44% |
| 177.71 | A″ | 178.85 | 176.58 | 6.21 ± 0.18 | 0.53 | Zr 53%, Se 45% |
| 185.14 | A′ | 185.68 | 184.61 | 2.93 ± 0.05 | 0.24 | Se 95% |
| 185.71 | A′ | 186.31 | 185.14 | 3.20 ± 0.05 | 0.26 | Se 94% |
| 186.72 | A′ | 187.45 | 186.02 | 3.90 ± 0.09 | 0.32 | Se 93% |
| 204.19 | A′ | 204.53 | 203.85 | 1.86 ± 0.04 | 0.14 | Se 88% |
| 204.72 | A′ | 205.12 | 204.33 | 2.14 ± 0.06 | 0.16 | Se 87% |
| 206.06 | A′ | 206.61 | 205.54 | 2.92 ± 0.06 | 0.22 | Se 89% |
| 209.00 | A″ | 208.53 | 209.33 | -2.19 ± 0.30 | -0.16 | O 83%, Se 16%; turns Si₂O groups |
| 210.01 | A″ | 209.64 | 210.27 | -1.73 ± 0.24 | -0.13 | O 83%, Se 16%; turns Si₂O groups |
| 212.66 | A″ | 212.76 | 212.50 | 0.71 ± 0.16 | 0.05 | O 83%, Se 16%; turns Si₂O groups |
| 213.55 | A′ | 213.88 | 213.23 | 1.78 ± 0.05 | 0.13 | Zr 51%, Se 45% |
| 217.01 | A′ | 217.56 | 216.47 | 2.99 ± 0.10 | 0.21 | Zr 54%, Se 43% |
| 218.19 | A′ | 219.04 | 217.34 | 4.64 ± 0.16 | 0.32 | Zr 54%, Se 43% |
| 230.52 | A′ | 230.92 | 230.12 | 2.19 ± 0.08 | 0.14 | Se 67%, Zr 33% |
| 231.91 | A′ | 232.25 | 231.57 | 1.84 ± 0.07 | 0.12 | Se 78%, Zr 22% |
| 233.03 | A′ | 233.38 | 232.68 | 1.91 ± 0.04 | 0.12 | Se 97% |
| 235.48 | A′ | 235.86 | 235.09 | 2.10 ± 0.07 | 0.14 | Se 73%, Zr 26% |
| 235.73 | A′ | 236.25 | 235.21 | 2.84 ± 0.11 | 0.18 | Se 72%, Zr 27% |
| 240.70 | A′ | 241.83 | 239.57 | 6.19 ± 0.21 | 0.39 | Zr 56%, Se 44% |
| 249.21 | A′ | 249.74 | 248.66 | 2.96 ± 0.15 | 0.18 | Zr 57%, Se 43% |
| 249.97 | A′ | 250.63 | 249.30 | 3.64 ± 0.17 | 0.22 | Zr 57%, Se 42% |
| 251.38 | A′ | 252.07 | 250.69 | 3.75 ± 0.13 | 0.23 | Zr 57%, Se 43% |
| 256.66 | A′ | 257.16 | 256.14 | 2.78 ± 0.11 | 0.17 | Zr 52%, Se 47% |
| 259.38 | A′ | 259.95 | 258.80 | 3.14 ± 0.13 | 0.18 | Zr 53%, Se 46% |
| 261.54 | A′ | 262.65 | 260.42 | 6.10 ± 0.27 | 0.36 | Zr 52%, Se 47% |
| 296.04 | A′ | 296.20 | 295.85 | 0.97 ± 0.11 | 0.05 | O 59%, Se 31% |
| 296.68 | A′ | 296.86 | 296.52 | 0.92 ± 0.02 | 0.05 | O 59%, Se 30% |
| 300.20 | A′ | 301.04 | 299.40 | 4.49 ± 0.04 | 0.23 | O 57%, Se 31% |
| 308.49 | A′ | 308.96 | 308.00 | 2.64 ± 0.17 | 0.13 | Si 49%, Se 38% |
| 309.44 | A′ | 309.79 | 309.08 | 1.96 ± 0.08 | 0.10 | Si 49%, Se 37% |
| 312.90 | A′ | 313.92 | 311.87 | 5.60 ± 0.25 | 0.27 | Si 48%, Se 38% |
| 344.38 | A″ | 345.02 | 343.73 | 3.54 ± 0.14 | 0.16 | Si 79%, Se 21%; stretches Si–Se |
| 345.29 | A″ | 345.80 | 344.77 | 2.83 ± 0.10 | 0.13 | Si 79%, Se 21%; stretches Si–Se |
| 352.39 | A″ | 353.89 | 350.90 | 8.17 ± 0.23 | 0.35 | Si 79%, Se 21%; stretches Si–Se |
| 358.02 | A″ | 358.76 | 357.24 | 4.15 ± 0.25 | 0.18 | Si 78%, Se 21%; turns Si₂O groups, stretching Si–Se |
| 358.45 | A″ | 359.28 | 357.63 | 4.53 ± 0.12 | 0.19 | Si 78%, Se 21%; turns Si₂O groups, stretching Si–Se |
| 360.49 | A″ | 361.17 | 359.81 | 3.73 ± 0.16 | 0.16 | Si 78%, Se 21%; turns Si₂O groups, stretching Si–Se |
| 362.04 | A″ | 363.27 | 360.85 | 6.61 ± 0.14 | 0.28 | Si 77%, Se 21%; stretches Si–Se |
| 362.98 | A″ | 363.92 | 362.05 | 5.10 ± 0.16 | 0.21 | Si 78%, Se 21%; stretches Si–Se |
| 365.64 | A″ | 367.63 | 363.70 | 10.72 ± 0.23 | 0.45 | Si 77%, Se 22%; stretches Si–Se |
| 406.39 | A′ | 406.37 | 406.41 | -0.10 ± 0.01 | 0.00 | Si 74%, Se 23%; stretches Si–Se |
| 408.65 | A′ | 408.83 | 408.48 | 0.97 ± 0.03 | 0.04 | Si 74%, Se 23%; stretches Si–Se |
| 409.05 | A′ | 409.35 | 408.74 | 1.65 ± 0.10 | 0.06 | Si 74%, Se 23%; stretches Si–Se |
| 470.94 | A′ | 471.38 | 470.49 | 2.43 ± 0.14 | 0.08 | Si 84%; turns Si₂O groups, stretching Si–Se |
| 472.48 | A′ | 473.04 | 471.88 | 3.17 ± 0.21 | 0.10 | Si 84%; turns Si₂O groups, stretching Si–Se |
| 474.36 | A′ | 475.01 | 473.67 | 3.66 ± 0.21 | 0.12 | Si 84%; turns Si₂O groups, stretching Si–Se |
| 492.44 | A′ | 492.83 | 492.03 | 2.18 ± 0.14 | 0.07 | Si 82%; stretches Si–Se |
| 498.29 | A′ | 498.58 | 497.99 | 1.60 ± 0.11 | 0.05 | Si 82%; stretches Si–Se |
| 504.16 | A′ | 504.50 | 503.79 | 1.93 ± 0.17 | 0.06 | Si 83%; stretches Si–Se |
| 507.49 | A′ | 507.86 | 507.09 | 2.09 ± 0.14 | 0.06 | Si 84%; stretches Si–Se |
| 511.06 | A′ | 511.50 | 510.60 | 2.46 ± 0.17 | 0.07 | Si 84%; stretches Si–Se |
| 511.47 | A′ | 511.85 | 511.07 | 2.13 ± 0.13 | 0.06 | Si 84%; stretches Si–Se |
| 677.07 | A′ | 677.83 | 676.26 | 4.28 ± 0.27 | 0.10 | Si 86%; stretches Si–O symmetrically |
| 678.17 | A′ | 678.84 | 677.43 | 3.86 ± 0.31 | 0.09 | Si 85%; stretches Si–O symmetrically |
| 678.98 | A′ | 680.13 | 677.79 | 6.40 ± 0.29 | 0.14 | Si 86%; stretches Si–O symmetrically |
| 1059.67 | A′ | 1058.45 | 1060.75 | -6.29 ± 0.20 | -0.09 | O 78%, Si 22%; stretches Si–O out of phase |
| 1069.09 | A′ | 1069.46 | 1068.60 | 2.33 ± 0.41 | 0.03 | O 78%, Si 22%; stretches Si–O out of phase |
| 1079.53 | A′ | 1080.50 | 1078.50 | 5.47 ± 0.36 | 0.08 | O 78%, Si 22%; stretches Si–O out of phase |

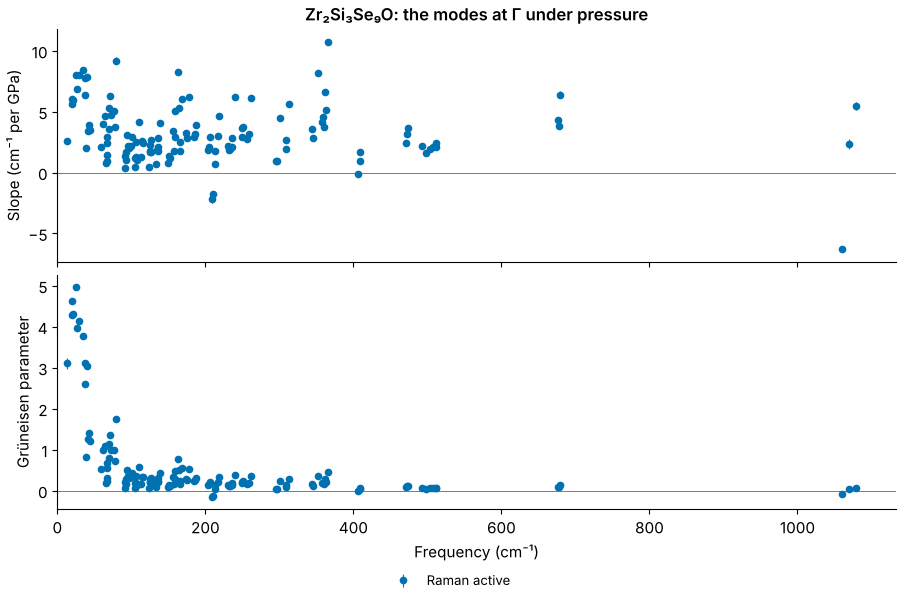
The slope with pressure (top) and the Grüneisen parameter (bottom) of each mode at Γ of polymorph S1 of Zr2Si3Se9O. An error bar is half the difference between the slopes from squeezing and from stretching.

The error bars are numerical, and rounded up. They leave out the functional's own error, which is usually the larger, and all effects of temperature.

```
Our DFT code, r²SCAN+rVV10, the forces in the squeezed cell: 45 atoms (Cm at rest), 10×3×2 k-points, 500 eV, 7 s (median of 181 runs) on one NVIDIA H100 GPU
Our DFT code, r²SCAN+rVV10, the forces in the stretched cell: 45 atoms (Cm at rest), 10×3×2 k-points, 500 eV, 7 s (median of 181 runs) on one NVIDIA H100 GPU
```

## The linear electro-optic effect: polymorph S1 of Zr2Si3Se9O

The modes are from r²SCAN+rVV10, and the response to a field from r²SCAN, in our DFT code.

A field changes the inverse of ε∞ by r times the field, which is the linear electro-optic effect. In a field too fast for the crystal to change its shape, r has two parts. The electrons' is −4d/n⁴ along a principal axis, from the second-harmonic tensor d that was calculated for the second harmonics, in r²SCAN. In pm/V, with the light's pairs xx, yy, zz, yz, xz and xy as rows and the field along x, y and z as columns, it is:

```
-0.195   0.000   0.895
 0.875   0.000  -0.956
 0.710   0.000  -0.002
 0.000  -1.392   0.000
 0.628   0.000   0.831
 0.000   1.613   0.000
```

The ions' part comes from modes that both carry a dipole p and have a Raman tensor R. A field E moves the mode by p·E/ω², which changes ε∞ by 4πR/V times that. The dipoles and tensors are those calculated for the infrared and Raman spectra. The tensors are from the second harmonics' own third-order run. Each mode gives the following to r₆₂, the largest entry of the whole, and to its own largest entry, in pm/V:

| cm⁻¹ | Symmetry | Size of p (e/√amu) | Size of R (Å²/√amu) | To r₆₂ | Its largest |
| --- | --- | --- | --- | --- | --- |
| 12.8 | A′ | 0.0086 | 0.975 | 0.0000 | 0.3076 |
| 19.9 | A′ | 0.0090 | 0.789 | 0.0000 | 0.2105 |
| 20.1 | A″ | 0.0018 | 0.297 | -0.0059 | 0.0059 |
| 21.1 | A″ | 0.0026 | 0.285 | -0.0006 | 0.0059 |
| 24.5 | A′ | 0.0120 | 1.398 | 0.0000 | 0.1711 |
| 26.5 | A′ | 0.0078 | 0.677 | 0.0000 | 0.0579 |
| 29.7 | A′ | 0.0056 | 3.241 | 0.0000 | 0.1216 |
| 34.1 | A′ | 0.0149 | 1.447 | 0.0000 | 0.0939 |
| 37.5 | A′ | 0.0055 | 0.687 | 0.0000 | 0.0134 |
| 38.0 | A′ | 0.0150 | 1.278 | 0.0000 | 0.0768 |
| 38.4 | A″ | 0.0139 | 1.254 | -0.0545 | 0.0545 |
| 39.5 | A′ | 0.0120 | 1.441 | 0.0000 | 0.0467 |
| 40.8 | A″ | 0.0112 | 0.567 | 0.0103 | 0.0125 |
| 42.4 | A″ | 0.0912 | 2.203 | 0.2605 | 0.3086 |
| 44.2 | A′ | 0.0120 | 1.228 | 0.0000 | 0.0714 |
| 59.6 | A′ | 0.0156 | 2.266 | 0.0000 | 0.0406 |
| 61.7 | A′ | 0.0263 | 6.378 | 0.0000 | 0.1260 |
| 64.7 | A′ | 0.0195 | 1.773 | 0.0000 | 0.0287 |
| 66.2 | A″ | 0.2271 | 0.380 | -0.0679 | 0.0679 |
| 66.6 | A″ | 0.0255 | 0.795 | 0.0048 | 0.0153 |
| 66.8 | A′ | 0.0128 | 1.117 | 0.0000 | 0.0118 |
| 67.4 | A″ | 0.1440 | 2.395 | 0.3421 | 0.3421 |
| 67.5 | A′ | 0.0079 | 2.159 | 0.0000 | 0.0122 |
| 69.4 | A″ | 0.0112 | 4.366 | -0.0182 | 0.0310 |
| 70.4 | A″ | 0.1615 | 9.075 | 0.8344 | 0.8344 |
| 71.5 | A′ | 0.0132 | 4.768 | 0.0000 | 0.0428 |
| 71.9 | A″ | 0.0168 | 5.963 | -0.0137 | 0.0709 |
| 77.1 | A″ | 0.0595 | 3.318 | -0.0296 | 0.1215 |
| 77.8 | A″ | 0.5728 | 3.329 | -1.0438 | 1.0438 |
| 79.6 | A″ | 0.3827 | 2.235 | -0.1576 | 0.4464 |
| 90.9 | A″ | 0.0813 | 1.231 | 0.0554 | 0.0554 |
| 91.2 | A′ | 0.1125 | 2.067 | 0.0000 | 0.2570 |
| 92.4 | A″ | 0.0809 | 0.888 | 0.0349 | 0.0349 |
| 92.8 | A′ | 0.0232 | 1.586 | 0.0000 | 0.0187 |
| 94.7 | A′ | 0.0456 | 1.701 | 0.0000 | 0.0404 |
| 94.9 | A″ | 0.1498 | 1.082 | -0.0154 | 0.0658 |
| 97.4 | A′ | 0.0424 | 3.050 | 0.0000 | 0.1046 |
| 99.6 | A′ | 0.0955 | 5.250 | 0.0000 | 0.1552 |
| 100.8 | A′ | 0.0105 | 4.218 | 0.0000 | 0.0215 |
| 105.0 | A″ | 0.2959 | 5.434 | 0.5914 | 0.5914 |
| 105.0 | A″ | 0.5185 | 7.461 | 0.1106 | 1.2419 |
| 105.8 | A″ | 0.3551 | 5.775 | 0.8410 | 0.8410 |
| 106.5 | A′ | 0.0301 | 5.068 | 0.0000 | 0.0515 |
| 107.2 | A′ | 0.0813 | 3.767 | 0.0000 | 0.1257 |
| 110.7 | A′ | 0.0372 | 0.573 | 0.0000 | 0.0142 |
| 113.3 | A′ | 0.0171 | 1.326 | 0.0000 | 0.0124 |
| 114.9 | A′ | 0.1160 | 3.354 | 0.0000 | 0.2122 |
| 115.5 | A′ | 0.0559 | 2.097 | 0.0000 | 0.0910 |
| 123.2 | A′ | 0.1033 | 6.474 | 0.0000 | 0.1293 |
| 125.0 | A″ | 0.0580 | 4.435 | 0.0290 | 0.0505 |
| 125.2 | A′ | 0.0451 | 1.508 | 0.0000 | 0.0180 |
| 125.3 | A″ | 0.0449 | 2.940 | 0.0305 | 0.0305 |
| 126.0 | A′ | 0.0394 | 4.123 | 0.0000 | 0.0366 |
| 126.3 | A″ | 0.0035 | 3.380 | 0.0006 | 0.0026 |
| 133.8 | A′ | 0.0591 | 6.072 | 0.0000 | 0.0529 |
| 135.3 | A′ | 0.0756 | 1.390 | 0.0000 | 0.0269 |
| 136.3 | A″ | 0.0473 | 7.977 | 0.0122 | 0.0707 |
| 136.3 | A′ | 0.0268 | 2.375 | 0.0000 | 0.0122 |
| 136.5 | A″ | 0.0445 | 4.108 | 0.0206 | 0.0285 |
| 139.3 | A″ | 0.2070 | 6.570 | 0.1217 | 0.2160 |
| 150.1 | A′ | 0.1672 | 7.502 | 0.0000 | 0.1444 |
| 150.6 | A′ | 0.0679 | 4.331 | 0.0000 | 0.0438 |
| 151.9 | A′ | 0.0689 | 1.651 | 0.0000 | 0.0189 |
| 156.0 | A″ | 0.3188 | 8.212 | -0.2058 | 0.3224 |
| 157.4 | A′ | 0.0108 | 1.662 | 0.0000 | 0.0070 |
| 158.5 | A″ | 0.3218 | 6.280 | -0.3279 | 0.3279 |
| 158.6 | A′ | 0.0413 | 4.737 | 0.0000 | 0.0747 |
| 162.9 | A″ | 0.1722 | 8.439 | -0.0392 | 0.1888 |
| 163.8 | A′ | 0.0771 | 5.173 | 0.0000 | 0.0625 |
| 165.1 | A′ | 0.0283 | 9.446 | 0.0000 | 0.0345 |
| 165.9 | A′ | 0.0062 | 7.702 | 0.0000 | 0.0074 |
| 168.7 | A′ | 0.0290 | 6.831 | 0.0000 | 0.0454 |
| 174.2 | A″ | 1.1105 | 2.141 | 0.2421 | 0.2421 |
| 174.8 | A″ | 1.0333 | 2.053 | 0.3177 | 0.3177 |
| 177.7 | A″ | 1.0133 | 1.925 | -0.0241 | 0.2247 |
| 185.1 | A′ | 0.0453 | 2.238 | 0.0000 | 0.0166 |
| 185.7 | A′ | 0.2643 | 18.381 | 0.0000 | 0.4311 |
| 186.7 | A′ | 0.1476 | 5.494 | 0.0000 | 0.0532 |
| 204.2 | A′ | 0.3155 | 6.256 | 0.0000 | 0.1996 |
| 204.7 | A′ | 0.2934 | 5.359 | 0.0000 | 0.1095 |
| 206.1 | A′ | 0.1204 | 3.177 | 0.0000 | 0.0462 |
| 209.0 | A″ | 0.3445 | 1.914 | 0.0383 | 0.0507 |
| 210.0 | A″ | 0.3277 | 1.486 | 0.0074 | 0.0403 |
| 212.7 | A″ | 0.3157 | 1.158 | -0.0319 | 0.0319 |
| 213.6 | A′ | 0.1602 | 12.155 | 0.0000 | 0.1333 |
| 217.0 | A′ | 0.0193 | 8.348 | 0.0000 | 0.0102 |
| 218.2 | A′ | 0.0230 | 10.636 | 0.0000 | 0.0153 |
| 230.5 | A′ | 0.5475 | 13.915 | 0.0000 | 0.3803 |
| 231.9 | A′ | 0.1263 | 3.746 | 0.0000 | 0.0217 |
| 233.0 | A′ | 0.1063 | 7.724 | 0.0000 | 0.0834 |
| 235.5 | A′ | 0.1875 | 6.269 | 0.0000 | 0.0778 |
| 235.7 | A′ | 0.3685 | 20.996 | 0.0000 | 0.3413 |
| 240.7 | A′ | 0.3552 | 36.527 | 0.0000 | 0.7144 |
| 249.2 | A′ | 0.2286 | 9.907 | 0.0000 | 0.1067 |
| 250.0 | A′ | 0.0830 | 55.021 | 0.0000 | 0.2328 |
| 251.4 | A′ | 0.1281 | 10.954 | 0.0000 | 0.0575 |
| 256.7 | A′ | 0.6256 | 14.629 | 0.0000 | 0.4385 |
| 259.4 | A′ | 0.2552 | 4.680 | 0.0000 | 0.0496 |
| 261.5 | A′ | 0.3005 | 18.672 | 0.0000 | 0.2429 |
| 296.0 | A′ | 0.0592 | 4.402 | 0.0000 | 0.0197 |
| 296.7 | A′ | 0.0661 | 3.015 | 0.0000 | 0.0143 |
| 300.2 | A′ | 0.0708 | 4.469 | 0.0000 | 0.0144 |
| 308.5 | A′ | 0.0520 | 10.986 | 0.0000 | 0.0201 |
| 309.4 | A′ | 0.0480 | 13.949 | 0.0000 | 0.0169 |
| 312.9 | A′ | 0.0466 | 11.461 | 0.0000 | 0.0160 |
| 344.4 | A″ | 0.3462 | 0.880 | 0.0050 | 0.0076 |
| 345.3 | A″ | 0.7659 | 0.817 | 0.0212 | 0.0212 |
| 352.4 | A″ | 0.6607 | 0.242 | -0.0021 | 0.0040 |
| 358.0 | A″ | 0.4908 | 1.370 | 0.0000 | 0.0189 |
| 358.4 | A″ | 0.2898 | 1.720 | 0.0133 | 0.0133 |
| 360.5 | A″ | 0.3688 | 0.963 | 0.0099 | 0.0099 |
| 362.0 | A″ | 0.9082 | 0.630 | 0.0046 | 0.0159 |
| 363.0 | A″ | 1.0379 | 0.456 | -0.0074 | 0.0126 |
| 365.6 | A″ | 0.8849 | 0.840 | -0.0256 | 0.0256 |
| 406.4 | A′ | 0.2554 | 13.148 | 0.0000 | 0.0618 |
| 408.7 | A′ | 0.2665 | 17.476 | 0.0000 | 0.0861 |
| 409.1 | A′ | 0.2049 | 13.517 | 0.0000 | 0.0449 |
| 470.9 | A′ | 0.1544 | 15.201 | 0.0000 | 0.0296 |
| 472.5 | A′ | 0.2864 | 19.004 | 0.0000 | 0.0762 |
| 474.4 | A′ | 0.4704 | 16.183 | 0.0000 | 0.1016 |
| 492.4 | A′ | 1.6364 | 7.500 | 0.0000 | 0.5052 |
| 498.3 | A′ | 0.1685 | 4.816 | 0.0000 | 0.0146 |
| 504.2 | A′ | 0.5424 | 6.340 | 0.0000 | 0.0430 |
| 507.5 | A′ | 0.0382 | 18.452 | 0.0000 | 0.0084 |
| 511.1 | A′ | 0.1217 | 5.017 | 0.0000 | 0.0153 |
| 511.5 | A′ | 0.2186 | 3.892 | 0.0000 | 0.0103 |
| 677.1 | A′ | 0.1601 | 3.356 | 0.0000 | 0.0043 |
| 678.2 | A′ | 0.2779 | 4.550 | 0.0000 | 0.0094 |
| 679.0 | A′ | 0.1195 | 3.277 | 0.0000 | 0.0028 |
| 1059.7 | A′ | 1.1331 | 17.432 | 0.0000 | 0.0463 |
| 1069.1 | A′ | 1.0917 | 30.676 | 0.0000 | 0.0920 |
| 1079.5 | A′ | 0.9535 | 16.065 | 0.0000 | 0.0398 |

Together with the electrons' part, the tensor at zero strain is:

```
 0.002   0.000   1.529
 0.811   0.000  -0.325
 0.655   0.000  -0.435
 0.000  -2.918   0.000
-0.032   0.000   1.386
 0.000   3.501   0.000
```

So r₆₂ is 1.613 from the electrons plus 1.889 from the ions, or 3.501 pm/V. The estimate for d gives an error of 0.025, an error of 4.48 Å² in each atom's Raman slopes 0.564, the tests of the frequencies 0.056 and the error of ε∞ 0.237, which is 0.615 in quadrature. A slow field also strains the crystal, which adds a part that isn't included. The light's frequency is taken as zero.

The entries depend on the axes, which are the Cartesian ones of the relaxed cell. Over all directions the largest coefficient is 4.62, with the light polarised along (-0.53, 0.71, 0.47) and the field along (0.12, -0.99, -0.11).

The error bars are numerical, and rounded up. They leave out the functional's own error, which is usually the larger, and all effects of temperature.

## Optical properties of Zr2Si3Se9O in polymorph S1

It is one ordered structure, in space group Cm.

#### Set-up

The cell has 45 atoms, and these vectors in Å, which fix the axes x, y and z and all fractional coordinates: a₁ = (0.0000, -3.5829, 0.0000); a₂ = (-15.0274, 1.7915, 0.0205); a₃ = (0.5117, 0.0000, -21.7237). The ground state is that of r²SCAN+rVV10 in VASP, at 600 eV on a 5×1×1 mesh, with 288 valence electrons.

```
       N       E                     dE             d eps       ncg     rms          rms(c)
DAV:   1    -0.675083884682E+03   -0.67508E+03   -0.13037E+01  1448   0.113E+01    0.570E+00
DAV:   2    -0.674647978034E+03    0.43591E+00   -0.92353E-01  1560   0.388E+00    0.353E+00
DAV:   3    -0.674655469139E+03   -0.74911E-02   -0.57085E-01  1584   0.193E+00    0.133E+00
DAV:   4    -0.674652330086E+03    0.31391E-02   -0.67815E-02  1736   0.110E+00    0.354E-01
DAV:   5    -0.674652338208E+03   -0.81219E-05   -0.16467E-02  1600   0.346E-01    0.141E-01
DAV:   6    -0.674652119152E+03    0.21906E-03   -0.22862E-03  1680   0.176E-01    0.699E-02
DAV:   7    -0.674652124199E+03   -0.50469E-05   -0.85071E-04  1688   0.105E-01    0.346E-02
DAV:   8    -0.674652123867E+03    0.33155E-06   -0.13873E-04  1384   0.592E-02    0.149E-02
DAV:   9    -0.674652137585E+03   -0.13718E-04   -0.75959E-05  1304   0.246E-02    0.115E-02
DAV:  10    -0.674652144309E+03   -0.67238E-05   -0.13727E-05   960   0.240E-02
   1 F= -.67465214E+03 E0= -.67465214E+03  d E =-.146781E-29
```

Its density was then held while many empty bands were found on other meshes. ε₂ is the sum of the squared dipoles of all the vertical transitions at each energy, broadened by Gaussians of 0.1 eV, since tetrahedra need too much memory in so large a cell. This treats electrons and holes as independent, so it has no excitons, no local fields and no transitions that need a phonon. These are the optical run's main settings.

```
ENCUT = 600
NBANDS = 468
ISMEAR = 0
SIGMA = 0.1
METAGGA = R2SCAN
LUSE_VDW = True
BPARAM = 11.95
CPARAM = 0.0093
ICHARG = 11
LOPTICS = True
OMEGAMAX = 120
NEDOS = 12001
CSHIFT = 1e-06
```

#### Convergence

Both meshes are moved off Γ by half a step, along each axis that has more than one point. A point that lies right on a light band's edge gives that edge too much weight. Here the edge isn't at Γ, so the mesh whose least direct gap is nearer the true one may overshoot, and the other fall short.

On the 7×1×1 mesh VASP's real part begins with the static tensor:

```
  frequency dependent      REAL DIELECTRIC FUNCTION (independent particle, no local field effects) density-density
     E(ev)        X           Y           Z
    0.000000    6.113834    7.941734    7.628379
```

On the 9×2×2 mesh VASP's real part begins with the static tensor:

```
  frequency dependent      REAL DIELECTRIC FUNCTION (independent particle, no local field effects) density-density
     E(ev)        X           Y           Z
    0.000000    6.106382    8.520103    7.618145
```

| Mesh | Distinct points | Bands | Complete to (eV) | Least direct gap (eV) | ε₁(0) along x | Along y | Along z | Mean |
| --- | --- | --- | --- | --- | --- | --- | --- | --- |
| 7×1×1 | 4 | 480 | 22.18 | 1.163 | 6.112 | 7.938 | 7.625 | 7.225 |
| 9×2×2 | 17 | 480 | 21.9 | 0.962 | 6.105 | 8.515 | 7.616 | 7.412 |

A run is complete up to its top band's lowest level, measured from the valence top. VASP rounds the number of bands up to suit its processors, so two meshes can have unlike numbers. The finer mesh is the one used from here on. As a check, the static limit was also summed directly from the dipoles at the mesh's points, as ε = 1 + (8π e²/V) Σ w r²/ΔE, where r² is the squared dipole as a mean over x, y and z, with e² = 14.400 eV Å, V = 1169.61 Å³ and w each point's weight with its spins. That gives 7.412, against 7.415 from VASP. Up to 19 eV, where both runs are complete, this sum is 7.156 on the coarser mesh and 7.342 on the finer. The table shows how this sum and the oscillator strengths build up with the transitions' energy.

| Up to (eV) | ε₁(0) so far | Electrons' worth of strength |
| --- | --- | --- |
| 1 | 1.003 | 0.00 |
| 2 | 1.548 | 1.06 |
| 3 | 2.280 | 5.08 |
| 4 | 3.014 | 12.92 |
| 5 | 4.145 | 32.48 |
| 6 | 5.094 | 56.73 |
| 7 | 5.742 | 79.66 |
| 8 | 6.172 | 100.06 |
| 10 | 6.760 | 139.89 |
| 12 | 7.074 | 171.42 |
| 14 | 7.223 | 192.45 |
| 16 | 7.294 | 205.81 |
| 18 | 7.330 | 214.67 |
| 20 | 7.351 | 221.03 |
| 22 | 7.364 | 225.87 |
| 24 | 7.372 | 229.37 |
| 26 | 7.376 | 231.28 |
| 28 | 7.377 | 232.18 |
| 30 | 7.382 | 236.04 |
| all | 7.412 | 263.67 |

A complete set of bands would give about the cell's 288 electrons, so 24 are missing, all in transitions above 21.9 eV. One electron's strength at the energy ΔE adds (4π e² ħ²/mV)/ΔE² = 1.18 eV²/ΔE² to the static permittivity. So the permittivity here is too low, by at most 24 × 1.18/21.9² = 0.06, and by less as far as those transitions lie higher.

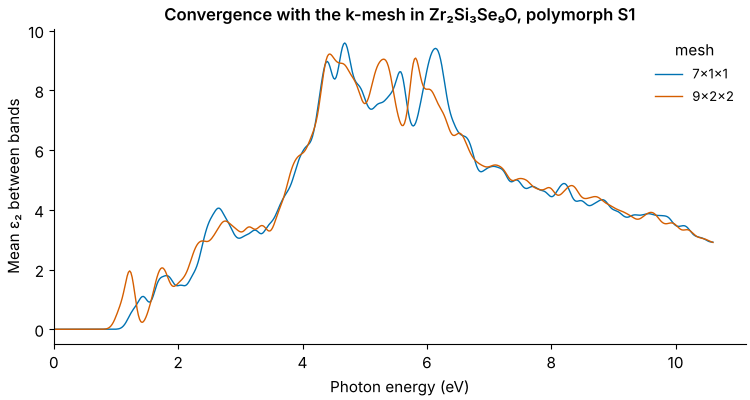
The mean ε₂ of transitions between bands on each k-mesh, as calculated, with no shift and no further smoothing.

#### The gap

The band edges were sought on the finer mesh and in a further run at the held density, at Γ and at the band edges' own points. These are VASP's levels in eV round the gap, where the edges and the least direct gap lie.

```
 k-point     2 :       0.0000    0.5000    0.0000
  band No.  band energies     occupation
    143       2.9307      2.00000
    144       2.9860      2.00000
    145       3.5869      0.00000
    146       3.6574      0.00000
```

So r²SCAN+rVV10 has the valence top at (0, 0.5, 0) and the conduction bottom at (0, 0.5, 0), and its gap is 3.5869 − 2.9860 = 0.601 eV. The least direct gap is 0.601 eV, at (0, 0.5, 0).

A semilocal functional tends to make gaps too narrow, so the levels were calculated again in the hybrid HSE06. A gap needs fewer k-points than a spectrum does. It was run at 500 eV on a 6×2×1 mesh, with the band edges' own points added at no weight where the mesh lacks them. r²SCAN was run first with the same settings and no rVV10, to give the starting orbitals and a gap to compare with.

```
 k-point     5 :       0.0000    0.5000    0.0000
  band No.  band energies     occupation
    143       2.9350      2.00000
    144       2.9880      2.00000
    145       3.6142      0.00000
    146       3.6835      0.00000
```

Its gap is 3.6142 − 2.9880 = 0.626 eV, and its least direct gap among these few points 0.626 eV. The hybrid then took these settings and cycles.

```
ENCUT = 500
NBANDS = 176
GGA = PE
LHFCALC = True
HFSCREEN = 0.20787
PRECFOCK = Fast
```

```
       N       E                     dE             d eps       ncg     rms          rms(c)
DAV:   1    -0.316560563832E+03   -0.31656E+03   -0.12379E+01  2816   0.997E+00    0.329E+00
DAV:   2    -0.316683226851E+03   -0.12266E+00   -0.56448E-01  3744   0.210E+00    0.292E+00
DAV:   3    -0.316683409305E+03   -0.18245E-03   -0.44746E-02  3632   0.567E-01    0.230E+00
DAV:   4    -0.316683742571E+03   -0.33327E-03   -0.19180E-02  3200   0.334E-01    0.179E+00
DAV:   5    -0.316687037220E+03   -0.32946E-02   -0.11268E-02  3456   0.267E-01    0.139E+00
DAV:   6    -0.316690552817E+03   -0.35156E-02   -0.38643E-03  2736   0.160E-01    0.108E+00
DAV:   7    -0.316693954560E+03   -0.34017E-02   -0.20669E-03  1728   0.128E-01    0.835E-01
DAV:   8    -0.316695796722E+03   -0.18422E-02   -0.12502E-03  1840   0.122E-01    0.646E-01
DAV:   9    -0.316696942240E+03   -0.11455E-02   -0.81857E-04  1680   0.108E-01    0.499E-01
DAV:  10    -0.316697629914E+03   -0.68767E-03   -0.49731E-04  1680   0.877E-02    0.385E-01
DAV:  11    -0.316698128045E+03   -0.49813E-03   -0.31417E-04  1680   0.742E-02    0.298E-01
DAV:  12    -0.316698468981E+03   -0.34094E-03   -0.19651E-04  1568   0.588E-02
   1 F= -.31669847E+03 E0= -.31669847E+03  d E =-.274281E-27
```

These are its levels at every point that was run.

```
 k-point     1 :       0.0000    0.0000    0.0000
  band No.  band energies     occupation
    143       2.7144      2.00000
    144       2.7611      2.00000
    145       3.7943      0.00000
    146       3.8462      0.00000
 k-point     2 :       0.1667    0.0000    0.0000
  band No.  band energies     occupation
    143       1.9083      2.00000
    144       1.9749      2.00000
    145       4.5445      0.00000
    146       4.5811      0.00000
 k-point     3 :       0.3333    0.0000    0.0000
  band No.  band energies     occupation
    143       1.7164      2.00000
    144       1.8267      2.00000
    145       4.5397      0.00000
    146       4.5797      0.00000
 k-point     4 :       0.5000    0.0000    0.0000
  band No.  band energies     occupation
    143       1.5183      2.00000
    144       1.6133      2.00000
    145       4.4058      0.00000
    146       4.4229      0.00000
 k-point     5 :       0.0000    0.5000    0.0000
  band No.  band energies     occupation
    143       2.7129      2.00000
    144       2.7627      2.00000
    145       3.7708      0.00000
    146       3.8485      0.00000
 k-point     6 :       0.1667    0.5000    0.0000
  band No.  band energies     occupation
    143       1.8971      2.00000
    144       1.9693      2.00000
    145       4.5331      0.00000
    146       4.5791      0.00000
 k-point     7 :       0.3333    0.5000    0.0000
  band No.  band energies     occupation
    143       1.7296      2.00000
    144       1.8170      2.00000
    145       4.5441      0.00000
    146       4.5807      0.00000
```

The valence top lies at (0, 0.5, 0) and the conduction bottom at (0, 0.5, 0), so the gap is 3.7708 − 2.7627 = 1.008 eV. Among these points the least direct gap is 1.008 eV, at (0, 0.5, 0). At the same settings the hybrid thus changes the gap by +0.382 eV. Those settings, with no rVV10, a lower cutoff and fewer points, take the gap from r²SCAN+rVV10's 0.601 to 0.626 eV, which no error bar here covers. Against the gap of the spectrum's own bands, HSE06's lies 1.0081 − 0.6009 = 0.4072 eV higher. Moving all their empty levels up by that puts their least direct gap at 0.601 + 0.407 = 1.01 eV.

For an error bar both were run again on a 4×1×1 mesh. First r²SCAN, then HSE06:

```
 k-point     4 :       0.0000    0.5000    0.0000
  band No.  band energies     occupation
    143       2.9407      2.00000
    144       2.9978      2.00000
    145       3.6149      0.00000
    146       3.6850      0.00000
```

```
 k-point     4 :       0.0000    0.5000    0.0000
  band No.  band energies     occupation
    143       2.7027      2.00000
    144       2.7561      2.00000
    145       3.7820      0.00000
    146       3.8610      0.00000
```

Here the gaps are 3.6149 − 2.9978 = 0.617 eV and 3.7820 − 2.7561 = 1.026 eV, so the hybrid's change is +0.409 eV. HSE06's gaps on the two meshes differ by |1.0081 − 1.0259| = 0.0178 eV.

Heavy atoms' orbitals make up part of the band edges, so r²SCAN was also run with spinors and spin–orbit coupling, self-consistently on a 3×1×1 mesh with the band edges' own points added. These are the edges without the coupling, and then with it, where each level holds one electron.

```
 k-point     3 :       0.0000    0.5000    0.0000
  band No.  band energies     occupation
    143       2.9430      2.00000
    144       3.0097      2.00000
    145       3.6184      0.00000
    146       3.6896      0.00000
```

```
 k-point     1 :       0.0000    0.0000    0.0000
  band No.  band energies     occupation
    285       2.9615      1.00000
    286       2.9616      1.00000
    287       3.0309      1.00000
    288       3.0310      1.00000
    289       3.6427      0.00000
    290       3.6427      0.00000
    291       3.6907      0.00000
    292       3.6907      0.00000
 k-point     4 :       0.0000    0.5000    0.0000
  band No.  band energies     occupation
    285       2.9617      1.00000
    286       2.9618      1.00000
    287       3.0300      1.00000
    288       3.0300      1.00000
    289       3.6226      0.00000
    290       3.6226      0.00000
    291       3.6932      0.00000
    292       3.6932      0.00000
```

The gap goes from 3.6184 − 3.0097 = 0.609 eV to 3.6226 − 3.0310 = 0.592 eV, a change of -0.017 eV. Added to HSE06's gap, that gives 0.99 eV. The spectrum below leaves the coupling out.

#### Which transitions are allowed

A transition's oscillator strength along an axis is f = ΔE |r|² / (ħ²/2m), with r the dipole between its two states, read from VASP's file WAVEDER. It is added up over degenerate levels, for one spin. ħ²/2m is 3.810 eV Å². Here and below, physical constants are CODATA's. V1 is the highest filled band and C1 the lowest empty one. Here a transition counts as allowed if f reaches 0.05 along some axis, as forbidden if it stays under 0.001, and as weak in between. These are the lowest at the points of the further run, among those from at most the 11 highest filled bands to at most the 7 lowest empty ones, with r²SCAN+rVV10's own energies.

At (-0.056, -0.25, 0.25):

| ΔE (eV) | From | To | r² along x, y, z (Å²) | f along x | f along y | f along z | Kind |
| --- | --- | --- | --- | --- | --- | --- | --- |
| 0.962 | V1 (Se p 86%) | C1 (Zr d 60% and Se p 26%) | 0.0063, 0.0575, 0.0173 | 0.0016 | 0.0145 | 0.0044 | weak |
| 1.011 | V2 (Se p 86%) | C1 (Zr d 60% and Se p 26%) | 0.0410, 0.1007, 0.0044 | 0.0109 | 0.0267 | 0.0012 | weak |
| 1.017 | V1 (Se p 86%) | C2 (Zr d 59% and Se p 27%) | 0.0006, 0.0782, 0.0091 | 0.0002 | 0.0209 | 0.0024 | weak |
| 1.039 | V3 (Se p 87%) | C1 (Zr d 60% and Se p 26%) | 0.0546, 0.0680, 0.0009 | 0.0149 | 0.0185 | 0.0003 | weak |
| 1.066 | V2 (Se p 86%) | C2 (Zr d 59% and Se p 27%) | 0.0151, 0.4605, 0.0004 | 0.0042 | 0.1288 | 0.0001 | allowed |
| 1.092 | V1 (Se p 86%) | C3 (Zr d 59% and Se p 26%) | 0.0122, 0.1788, 0.0370 | 0.0035 | 0.0513 | 0.0106 | allowed |
| 1.095 | V3 (Se p 87%) | C2 (Zr d 59% and Se p 27%) | 0.0403, 0.1836, 0.0050 | 0.0116 | 0.0527 | 0.0014 | allowed |
| 1.141 | V2 (Se p 86%) | C3 (Zr d 59% and Se p 26%) | 0.0024, 0.0599, 0.0293 | 0.0007 | 0.0180 | 0.0088 | weak |
| 1.142 | V1 (Se p 86%) | C4 (Zr d 61% and Se p 24%) | 0.0034, 0.0938, 0.0191 | 0.0010 | 0.0281 | 0.0057 | weak |
| 1.170 | V3 (Se p 87%) | C3 (Zr d 59% and Se p 26%) | 0.0065, 0.3114, 0.0025 | 0.0020 | 0.0956 | 0.0008 | allowed |
| 1.191 | V2 (Se p 86%) | C4 (Zr d 61% and Se p 24%) | 0.0014, 0.1251, 0.0044 | 0.0004 | 0.0391 | 0.0014 | weak |
| 1.199 | V1 (Se p 86%) | C5 (Zr d 59% and Se p 25%) | 0.0001, 1.3053, 0.0084 | 0.0000 | 0.4109 | 0.0027 | allowed |

At (0, 0.5, 0):

| ΔE (eV) | From | To | r² along x, y, z (Å²) | f along x | f along y | f along z | Kind |
| --- | --- | --- | --- | --- | --- | --- | --- |
| 0.601 | V1 (Se p 92%) | C1 (Zr d 60% and Se p 23%) | 0.0000, 0.9956, 0.0000 | 0.0000 | 0.1570 | 0.0000 | allowed |
| 0.656 | V2 (Se p 92%) | C1 (Zr d 60% and Se p 23%) | 0.0000, 1.1135, 0.0000 | 0.0000 | 0.1918 | 0.0000 | allowed |
| 0.671 | V1 (Se p 92%) | C2 (Zr d 61% and Se p 21%) | 0.0000, 2.9016, 0.0000 | 0.0000 | 0.5113 | 0.0000 | allowed |
| 0.687 | V3 (Se p 92%) | C1 (Zr d 60% and Se p 23%) | 0.0000, 0.2675, 0.0000 | 0.0000 | 0.0483 | 0.0000 | weak |
| 0.727 | V2 (Se p 92%) | C2 (Zr d 61% and Se p 21%) | 0.0000, 0.9990, 0.0000 | 0.0000 | 0.1905 | 0.0000 | allowed |
| 0.747 | V1 (Se p 92%) | C3 (Zr d 63% and Se p 20%) | 0.0000, 1.0316, 0.0000 | 0.0000 | 0.2022 | 0.0000 | allowed |
| 0.758 | V3 (Se p 92%) | C2 (Zr d 61% and Se p 21%) | 0.0000, 1.3748, 0.0000 | 0.0000 | 0.2735 | 0.0000 | allowed |
| 0.776 | V1 (Se p 92%) | C4 (Zr d 59% and Se p 23%) | 0.0000, 1.6283, 0.0000 | 0.0000 | 0.3317 | 0.0000 | allowed |
| 0.802 | V2 (Se p 92%) | C3 (Zr d 63% and Se p 20%) | 0.0000, 1.9867, 0.0000 | 0.0000 | 0.4182 | 0.0000 | allowed |
| 0.817 | V1 (Se p 92%) | C5 (Zr d 60% and Se p 18%) | 0.0000, 1.2839, 0.0000 | 0.0000 | 0.2752 | 0.0000 | allowed |
| 0.832 | V2 (Se p 92%) | C4 (Zr d 59% and Se p 23%) | 0.0000, 2.2889, 0.0000 | 0.0000 | 0.4995 | 0.0000 | allowed |
| 0.833 | V3 (Se p 92%) | C3 (Zr d 63% and Se p 20%) | 0.0000, 4.9289, 0.0000 | 0.0000 | 1.0778 | 0.0000 | allowed |

At Γ:

| ΔE (eV) | From | To | r² along x, y, z (Å²) | f along x | f along y | f along z | Kind |
| --- | --- | --- | --- | --- | --- | --- | --- |
| 0.621 | V1 (Se p 93%) | C1 (Zr d 61% and Se p 21%) | 0.0000, 0.6926, 0.0000 | 0.0000 | 0.1129 | 0.0000 | allowed |
| 0.673 | V1 (Se p 93%) | C2 (Zr d 60% and Se p 23%) | 0.0000, 3.9984, 0.0000 | 0.0000 | 0.7062 | 0.0000 | allowed |
| 0.673 | V2 (Se p 92%) | C1 (Zr d 61% and Se p 21%) | 0.0000, 1.8913, 0.0000 | 0.0000 | 0.3343 | 0.0000 | allowed |
| 0.706 | V3 (Se p 93%) | C1 (Zr d 61% and Se p 21%) | 0.0000, 0.5206, 0.0000 | 0.0000 | 0.0964 | 0.0000 | allowed |
| 0.725 | V2 (Se p 92%) | C2 (Zr d 60% and Se p 23%) | 0.0000, 0.0287, 0.0000 | 0.0000 | 0.0055 | 0.0000 | weak |
| 0.734 | V1 (Se p 93%) | C3 (Zr d 61% and Se p 20%) | 0.0000, 3.3937, 0.0000 | 0.0000 | 0.6537 | 0.0000 | allowed |
| 0.757 | V3 (Se p 93%) | C2 (Zr d 60% and Se p 23%) | 0.0000, 3.7476, 0.0000 | 0.0000 | 0.7450 | 0.0000 | allowed |
| 0.765 | V1 (Se p 93%) | C4 (Zr d 60% and Se p 20%) | 0.0000, 0.6124, 0.0000 | 0.0000 | 0.1230 | 0.0000 | allowed |
| 0.786 | V2 (Se p 92%) | C3 (Zr d 61% and Se p 20%) | 0.0000, 1.0448, 0.0000 | 0.0000 | 0.2156 | 0.0000 | allowed |
| 0.818 | V2 (Se p 92%) | C4 (Zr d 60% and Se p 20%) | 0.0000, 3.6525, 0.0000 | 0.0000 | 0.7839 | 0.0000 | allowed |
| 0.818 | V3 (Se p 93%) | C3 (Zr d 61% and Se p 20%) | 0.0000, 1.8044, 0.0000 | 0.0000 | 0.3876 | 0.0000 | allowed |
| 0.830 | V1 (Se p 93%) | C5 (Zr d 59% and Se p 21%) | 0.0000, 0.3015, 0.0000 | 0.0000 | 0.0657 | 0.0000 | allowed |

The lowest transition, at (0, 0.5, 0), goes from Se p 92% to Zr d 60% and Se p 23%. It is allowed, with f = 0.157 along y.

#### The spectrum

These are rows of VASP's imaginary part, every 0.1 eV and then every 0.5, on the 9×2×2 mesh, from just under the gap, before any shift.

```
  frequency dependent IMAGINARY DIELECTRIC FUNCTION (independent particle, no local field effects) density-density
     E(ev)      X         Y         Z
    0.400000    0.000000    0.000000    0.000000
    0.500000    0.000000    0.000000    0.000000
    0.600000    0.000000    0.000000    0.000000
    0.700000    0.000008    0.000062    0.000013
    0.800000    0.001115    0.006900    0.001101
    0.900000    0.029319    0.166508    0.016543
    1.000000    0.148647    1.071343    0.068280
    1.100000    0.161143    2.830437    0.127166
    1.200000    0.061558    5.467300    0.127188
    1.300000    0.025264    3.641491    0.072046
    1.400000    0.037228    0.547533    0.206654
    1.500000    0.163710    0.360201    0.977330
    1.600000    0.449036    1.506691    1.777665
    1.700000    0.831624    3.008827    2.099489
    1.800000    0.787369    2.908671    2.074544
    1.900000    0.517412    2.311700    1.533660
    2.000000    0.487579    2.719716    1.401406
    2.100000    0.746280    2.588378    1.993936
    2.200000    1.525369    2.462897    2.850881
    2.300000    2.149475    2.803367    3.465326
    2.400000    2.201534    2.715485    3.871013
    2.500000    2.206461    2.419646    4.239551
    2.600000    2.535932    2.066648    5.163435
    2.700000    2.658902    2.284039    5.762814
    2.800000    2.530486    2.994078    5.294701
    2.900000    2.326130    3.459359    4.455783
    3.000000    2.299355    3.276884    4.138290
    3.100000    2.552217    2.921344    4.660429
    3.200000    2.605531    2.837857    4.701134
    3.300000    2.456696    3.447556    4.384404
    3.400000    2.694023    3.569788    3.955701
    3.500000    2.890262    3.615120    3.507160
    3.600000    2.989306    4.822872    3.740860
    3.700000    3.019625    5.995155    4.299099
    3.800000    3.287826    7.501919    4.812303
    3.900000    3.488780    8.356098    5.289459
    4.000000    3.658345    8.110691    5.888270
    4.100000    3.939440    8.161761    6.518331
    4.200000    4.323791    8.652967    7.427345
    4.300000    5.302345    9.452483    9.124273
    4.400000    5.966756   11.402023   10.186255
    4.500000    6.085570   11.982196    9.324689
    4.600000    6.185275   12.239000    8.234714
    4.700000    6.404914   12.239313    7.696407
    4.800000    6.611411   10.619028    8.189580
    4.900000    6.406202    9.570834    8.053242
    5.000000    5.757524    9.523468    7.367309
    5.100000    5.781383   10.818074    7.572945
    5.200000    5.884699   13.044306    7.500127
    5.300000    5.575498   14.702014    6.825161
    5.400000    5.517685   13.589357    6.738115
    5.500000    5.568939   10.099963    6.949212
    5.600000    5.495310    7.966670    7.008300
    5.700000    5.702998    9.946500    7.005420
    5.800000    6.011997   13.676143    7.445684
    5.900000    6.275290   10.971571    8.107424
    6.000000    6.374393    9.410139    8.280634
    6.100000    6.604569    8.767414    8.325190
    6.200000    6.838195    6.815659    8.818343
    6.300000    6.603661    5.848211    8.762172
    6.400000    6.274150    5.300032    8.071096
    6.500000    6.186359    5.378570    8.055983
    6.600000    5.988094    5.114351    8.022788
    6.700000    5.493550    4.433820    7.808324
    6.800000    5.125489    4.169686    7.558589
    6.900000    4.967611    4.242462    7.204064
    7.000000    5.105348    4.241801    6.937931
    7.100000    5.383017    4.285174    6.852890
    7.200000    5.345289    4.490155    6.446989
    7.300000    4.837916    4.679294    5.831464
    7.400000    4.723579    4.650212    5.560497
    7.500000    5.033384    4.401514    5.705515
    7.600000    5.020855    4.175602    5.776232
    7.700000    4.948555    3.977447    5.495108
    7.800000    4.995851    3.827522    5.215796
    7.900000    4.959031    4.164437    4.978301
    8.000000    4.886920    4.575281    4.703082
    8.100000    5.022650    4.043440    4.380199
    8.200000    5.461583    3.850791    4.516301
    8.300000    5.631950    4.023168    4.723551
    8.400000    5.259064    4.089741    4.739550
    8.500000    4.806662    4.073474    4.373195
    8.600000    4.855733    4.063012    4.255488
    8.700000    5.155729    3.875960    4.304857
    8.800000    5.191001    3.584157    4.276720
    8.900000    5.114671    3.289150    4.200574
    9.000000    5.035364    3.272124    3.929360
    9.100000    4.932215    3.359213    3.646749
    9.200000    4.902747    3.304606    3.465907
    9.300000    4.851263    3.145307    3.328852
    9.400000    4.687793    3.068718    3.299617
    9.500000    4.901578    3.093534    3.406146
    9.600000    5.125129    3.235610    3.394999
    9.700000    4.919352    3.251081    3.195061
    9.800000    4.588668    3.135176    2.960871
    9.900000    4.299949    3.442251    2.897432
   10.000000    4.161633    3.416441    2.915433
   10.100000    4.146336    2.962559    2.878810
   10.200000    4.254720    2.833840    2.890274
   10.300000    4.123726    2.628234    2.774284
   10.400000    4.008212    2.461181    2.720482
   10.500000    3.824447    2.397655    2.783777
   10.600000    3.696886    2.322529    2.722694
   11.000000    3.161808    2.368878    2.530697
   11.500000    2.813642    2.064646    2.010261
   12.000000    2.519780    1.612137    1.802388
   12.500000    2.230643    1.470120    1.551136
   13.000000    1.873327    1.274825    1.395543
   13.500000    1.454021    1.183089    1.169531
   14.000000    1.139853    0.995827    1.031227
   14.500000    0.958827    0.904210    0.887651
   15.000000    0.831057    0.912922    0.864817
   15.500000    0.659954    0.825569    0.715388
   16.000000    0.591775    0.679652    0.670550
   16.500000    0.524978    0.550241    0.542059
   17.000000    0.480830    0.469199    0.470466
   17.500000    0.422718    0.433108    0.420287
   18.000000    0.376636    0.369567    0.378016
   18.500000    0.329370    0.352515    0.345106
   19.000000    0.294693    0.309311    0.316201
   19.500000    0.274498    0.280455    0.291680
   20.000000    0.252457    0.242337    0.268837
   20.500000    0.234868    0.229019    0.250934
   21.000000    0.221052    0.195439    0.225957
   21.500000    0.208634    0.181429    0.202684
```

Every transition under 30 eV was moved up by the 0.407 eV that brings the gap to HSE06's, with its dipole kept, and ε₁ was found again. That takes the mean static permittivity from 7.41 to 6.85, with principal values from 5.58 to 7.76.

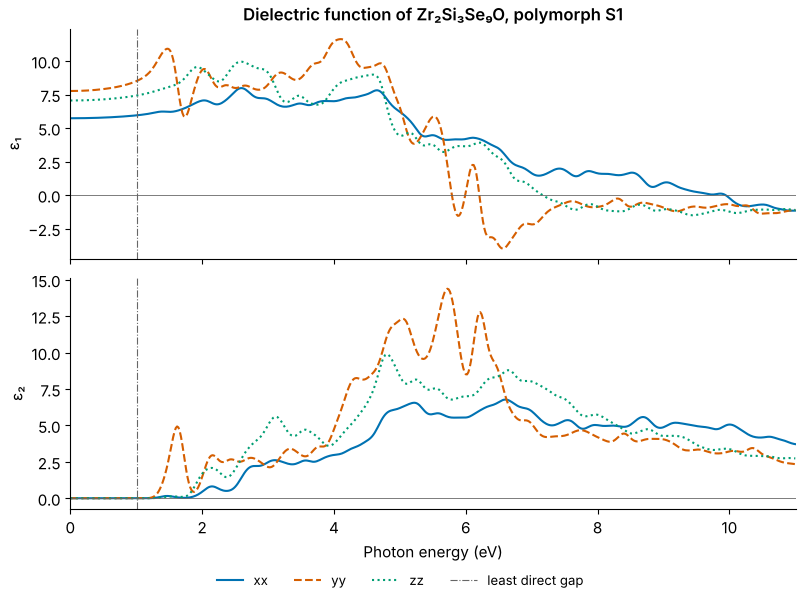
The real (top) and imaginary (bottom) diagonal parts of the dielectric tensor from independent transitions in r²SCAN+rVV10, moved up by 0.41 eV to HSE06's gap, smoothed by 0.05 eV.

The table gives the tensor that results, in the axes above, each value as a mean over 0.02 eV. The complex index is n + ik = √ε, the absorption coefficient is α = 4πk/λ, and the reflectance face on is |(√ε − 1)/(√ε + 1)|². In the table n, k and α are those of the mean of the tensor's diagonal, and R is the mean over its three principal polarisations.

| Energy (eV) | ε₁ xx | ε₁ yy | ε₁ zz | ε₁ xz | ε₂ xx | ε₂ yy | ε₂ zz | ε₂ xz | n | k | α (1/µm) | R (%) |
| --- | --- | --- | --- | --- | --- | --- | --- | --- | --- | --- | --- | --- |
| 0.0 | 5.73 | 7.76 | 7.05 | -0.47 | 0.00 | 0.00 | 0.00 | 0.00 | 2.617 | 0.000 | 0.00 | 19.9 |
| 0.1 | 5.73 | 7.77 | 7.06 | -0.47 | 0.00 | 0.00 | 0.00 | 0.00 | 2.617 | 0.000 | 0.00 | 19.9 |
| 0.2 | 5.74 | 7.78 | 7.07 | -0.47 | 0.00 | 0.00 | 0.00 | 0.00 | 2.619 | 0.000 | 0.00 | 19.9 |
| 0.3 | 5.75 | 7.81 | 7.08 | -0.47 | 0.00 | 0.00 | 0.00 | 0.00 | 2.623 | 0.000 | 0.00 | 19.9 |
| 0.4 | 5.76 | 7.85 | 7.10 | -0.47 | 0.00 | 0.00 | 0.00 | 0.00 | 2.628 | 0.000 | 0.00 | 20.0 |
| 0.5 | 5.78 | 7.90 | 7.14 | -0.48 | 0.00 | 0.00 | 0.00 | 0.00 | 2.634 | 0.000 | 0.00 | 20.1 |
| 0.6 | 5.80 | 7.97 | 7.17 | -0.48 | 0.00 | 0.00 | 0.00 | 0.00 | 2.642 | 0.000 | 0.00 | 20.2 |
| 0.7 | 5.83 | 8.06 | 7.22 | -0.49 | 0.00 | 0.00 | 0.00 | 0.00 | 2.652 | 0.000 | 0.00 | 20.3 |
| 0.8 | 5.86 | 8.16 | 7.27 | -0.50 | 0.00 | 0.00 | 0.00 | 0.00 | 2.664 | 0.000 | 0.00 | 20.5 |
| 0.9 | 5.90 | 8.30 | 7.34 | -0.51 | 0.00 | 0.00 | 0.00 | 0.00 | 2.680 | 0.000 | 0.00 | 20.7 |
| 1.0 | 5.94 | 8.48 | 7.42 | -0.52 | 0.00 | 0.00 | 0.00 | 0.00 | 2.698 | 0.000 | 0.00 | 20.9 |
| 1.1 | 6.00 | 8.73 | 7.51 | -0.53 | 0.00 | 0.00 | 0.00 | 0.00 | 2.723 | 0.000 | 0.00 | 21.2 |
| 1.2 | 6.07 | 9.11 | 7.63 | -0.54 | 0.00 | 0.01 | 0.00 | 0.00 | 2.757 | 0.000 | 0.01 | 21.6 |
| 1.3 | 6.18 | 9.79 | 7.77 | -0.56 | 0.03 | 0.14 | 0.01 | 0.00 | 2.813 | 0.011 | 0.14 | 22.3 |
| 1.4 | 6.25 | 10.70 | 7.93 | -0.57 | 0.14 | 0.99 | 0.06 | -0.01 | 2.880 | 0.069 | 0.97 | 23.1 |
| 1.5 | 6.19 | 11.10 | 8.07 | -0.60 | 0.17 | 2.68 | 0.12 | 0.01 | 2.912 | 0.170 | 2.59 | 23.6 |
| 1.6 | 6.25 | 9.41 | 8.22 | -0.64 | 0.07 | 5.39 | 0.13 | 0.00 | 2.840 | 0.328 | 5.32 | 23.9 |
| 1.7 | 6.40 | 5.45 | 8.51 | -0.69 | 0.03 | 3.88 | 0.07 | 0.00 | 2.618 | 0.253 | 4.37 | 21.5 |
| 1.8 | 6.62 | 6.30 | 9.10 | -0.78 | 0.03 | 0.63 | 0.18 | -0.03 | 2.710 | 0.052 | 0.95 | 21.0 |
| 1.9 | 6.87 | 8.29 | 9.63 | -0.85 | 0.15 | 0.32 | 0.92 | -0.18 | 2.876 | 0.081 | 1.56 | 23.3 |
| 2.0 | 7.08 | 9.53 | 9.42 | -0.76 | 0.43 | 1.38 | 1.75 | -0.28 | 2.953 | 0.201 | 4.07 | 24.4 |
| 2.1 | 7.01 | 9.18 | 8.96 | -0.75 | 0.81 | 2.91 | 2.08 | -0.31 | 2.915 | 0.332 | 7.06 | 24.3 |
| 2.2 | 6.72 | 8.03 | 8.52 | -0.62 | 0.80 | 2.95 | 2.08 | -0.38 | 2.806 | 0.346 | 7.72 | 23.1 |
| 2.3 | 6.84 | 8.09 | 8.45 | -0.59 | 0.53 | 2.35 | 1.57 | -0.24 | 2.804 | 0.264 | 6.16 | 22.8 |
| 2.4 | 7.23 | 8.23 | 9.16 | -0.66 | 0.49 | 2.71 | 1.38 | -0.26 | 2.877 | 0.265 | 6.45 | 23.8 |
| 2.5 | 7.75 | 7.91 | 9.82 | -0.65 | 0.71 | 2.61 | 1.94 | -0.23 | 2.930 | 0.299 | 7.58 | 24.6 |
| 2.6 | 8.06 | 8.14 | 10.00 | -0.76 | 1.45 | 2.46 | 2.79 | -0.21 | 2.979 | 0.375 | 9.88 | 25.3 |
| 2.7 | 7.73 | 8.16 | 9.77 | -0.82 | 2.12 | 2.80 | 3.44 | -0.24 | 2.962 | 0.470 | 12.87 | 25.4 |
| 2.8 | 7.27 | 7.87 | 9.51 | -1.07 | 2.23 | 2.73 | 3.90 | -0.28 | 2.911 | 0.508 | 14.41 | 24.9 |
| 2.9 | 7.23 | 7.84 | 9.42 | -1.21 | 2.20 | 2.45 | 4.22 | -0.79 | 2.902 | 0.509 | 14.97 | 24.8 |
| 3.0 | 7.18 | 8.19 | 9.23 | -0.75 | 2.49 | 2.07 | 5.04 | -1.16 | 2.915 | 0.550 | 16.71 | 25.3 |
| 3.1 | 6.84 | 8.93 | 8.25 | -0.26 | 2.65 | 2.23 | 5.72 | -1.05 | 2.894 | 0.611 | 19.18 | 25.7 |
| 3.2 | 6.60 | 9.21 | 7.06 | -0.05 | 2.53 | 2.93 | 5.34 | -0.59 | 2.833 | 0.635 | 20.60 | 25.2 |
| 3.3 | 6.58 | 8.91 | 6.88 | -0.32 | 2.36 | 3.44 | 4.49 | -0.24 | 2.799 | 0.613 | 20.49 | 24.4 |
| 3.4 | 6.74 | 8.53 | 7.28 | -0.68 | 2.31 | 3.34 | 4.17 | -0.35 | 2.803 | 0.583 | 20.10 | 24.2 |
| 3.5 | 6.87 | 8.68 | 7.49 | -0.73 | 2.53 | 2.94 | 4.63 | -0.63 | 2.835 | 0.594 | 21.07 | 24.7 |
| 3.6 | 6.66 | 9.33 | 6.92 | -0.45 | 2.62 | 2.82 | 4.72 | -0.76 | 2.827 | 0.599 | 21.85 | 24.8 |
| 3.7 | 6.81 | 9.88 | 6.77 | -0.40 | 2.45 | 3.40 | 4.38 | -0.50 | 2.859 | 0.596 | 22.36 | 25.0 |
| 3.8 | 7.02 | 9.83 | 6.70 | -0.58 | 2.67 | 3.59 | 4.00 | -0.45 | 2.865 | 0.597 | 22.97 | 25.0 |
| 3.9 | 7.01 | 10.73 | 7.23 | -0.69 | 2.88 | 3.56 | 3.52 | -0.53 | 2.940 | 0.565 | 22.32 | 25.5 |
| 4.0 | 6.99 | 11.53 | 7.97 | -0.81 | 2.99 | 4.74 | 3.72 | -0.54 | 3.037 | 0.628 | 25.46 | 26.8 |
| 4.1 | 7.08 | 11.66 | 8.43 | -1.01 | 3.01 | 5.91 | 4.25 | -0.74 | 3.092 | 0.710 | 29.49 | 27.7 |
| 4.2 | 7.26 | 11.46 | 8.54 | -1.03 | 3.26 | 7.37 | 4.80 | -1.08 | 3.125 | 0.823 | 35.04 | 28.7 |
| 4.3 | 7.25 | 10.27 | 8.73 | -0.85 | 3.48 | 8.33 | 5.24 | -1.31 | 3.097 | 0.918 | 39.99 | 29.3 |
| 4.4 | 7.39 | 9.43 | 8.81 | -0.73 | 3.65 | 8.15 | 5.84 | -1.42 | 3.075 | 0.956 | 42.65 | 29.5 |
| 4.5 | 7.49 | 9.54 | 8.92 | -0.66 | 3.95 | 8.18 | 6.47 | -1.55 | 3.106 | 0.998 | 45.51 | 30.1 |
| 4.6 | 7.77 | 9.55 | 9.01 | -0.63 | 4.29 | 8.61 | 7.37 | -1.86 | 3.151 | 1.072 | 49.97 | 31.1 |
| 4.7 | 7.83 | 9.95 | 8.72 | -0.21 | 5.23 | 9.39 | 9.03 | -2.48 | 3.215 | 1.226 | 58.39 | 33.0 |
| 4.8 | 7.17 | 9.39 | 6.57 | 1.04 | 5.92 | 11.22 | 10.15 | -2.38 | 3.133 | 1.451 | 70.59 | 34.7 |
| 4.9 | 6.55 | 7.73 | 4.93 | 1.33 | 6.06 | 11.92 | 9.34 | -1.26 | 2.961 | 1.538 | 76.39 | 34.5 |
| 5.0 | 6.23 | 6.67 | 4.31 | 0.86 | 6.18 | 12.24 | 8.34 | -0.89 | 2.858 | 1.560 | 79.06 | 33.8 |
| 5.1 | 5.81 | 4.74 | 4.63 | 0.76 | 6.40 | 12.35 | 7.71 | -0.96 | 2.759 | 1.598 | 82.62 | 33.6 |
| 5.2 | 5.31 | 3.63 | 4.64 | 0.92 | 6.59 | 10.70 | 8.15 | -0.87 | 2.659 | 1.594 | 84.03 | 33.4 |
| 5.3 | 4.52 | 4.16 | 3.80 | 0.86 | 6.44 | 9.60 | 8.10 | -0.55 | 2.571 | 1.565 | 84.08 | 32.4 |
| 5.4 | 4.32 | 5.14 | 3.68 | 0.66 | 5.80 | 9.51 | 7.39 | -0.48 | 2.562 | 1.477 | 80.84 | 30.9 |
| 5.5 | 4.53 | 6.00 | 3.86 | 0.56 | 5.75 | 10.67 | 7.53 | -0.45 | 2.657 | 1.503 | 83.76 | 31.6 |
| 5.6 | 4.26 | 5.58 | 3.29 | 0.45 | 5.88 | 12.83 | 7.52 | -0.49 | 2.660 | 1.644 | 93.30 | 33.1 |
| 5.7 | 4.09 | 3.11 | 3.19 | 0.51 | 5.61 | 14.64 | 6.87 | -0.58 | 2.563 | 1.763 | 101.86 | 33.6 |
| 5.8 | 4.15 | -0.60 | 3.57 | 0.52 | 5.52 | 13.86 | 6.74 | -0.43 | 2.388 | 1.824 | 107.20 | 34.4 |
| 5.9 | 4.16 | -1.96 | 3.68 | 0.36 | 5.55 | 10.34 | 6.92 | -0.48 | 2.215 | 1.717 | 102.67 | 34.1 |
| 6.0 | 4.16 | 0.12 | 3.61 | 0.41 | 5.51 | 8.01 | 7.01 | -0.62 | 2.232 | 1.533 | 93.24 | 31.2 |
| 6.1 | 4.32 | 2.94 | 3.72 | 0.54 | 5.70 | 9.70 | 7.00 | -0.59 | 2.447 | 1.526 | 94.33 | 31.0 |
| 6.2 | 4.20 | 0.45 | 3.98 | 0.54 | 5.99 | 13.60 | 7.39 | -0.54 | 2.482 | 1.812 | 113.84 | 34.8 |
| 6.3 | 4.01 | -3.41 | 3.72 | 0.59 | 6.25 | 11.22 | 8.07 | -0.51 | 2.244 | 1.897 | 121.12 | 37.3 |
| 6.4 | 3.71 | -2.93 | 3.09 | 0.58 | 6.38 | 9.44 | 8.31 | -0.45 | 2.172 | 1.851 | 120.07 | 37.0 |
| 6.5 | 3.52 | -3.85 | 2.81 | 0.60 | 6.59 | 8.88 | 8.33 | -0.44 | 2.098 | 1.890 | 124.53 | 38.2 |
| 6.6 | 2.96 | -4.04 | 2.43 | 0.63 | 6.84 | 6.90 | 8.76 | -0.38 | 1.995 | 1.879 | 125.71 | 39.3 |
| 6.7 | 2.38 | -3.23 | 1.40 | 0.62 | 6.61 | 5.88 | 8.78 | -0.30 | 1.907 | 1.859 | 126.22 | 38.7 |
| 6.8 | 2.14 | -2.53 | 1.01 | 0.55 | 6.27 | 5.31 | 8.10 | -0.24 | 1.840 | 1.783 | 122.87 | 36.9 |
| 6.9 | 2.00 | -2.04 | 1.02 | 0.49 | 6.20 | 5.39 | 8.05 | -0.25 | 1.855 | 1.764 | 123.40 | 35.9 |
| 7.0 | 1.60 | -2.24 | 0.57 | 0.42 | 6.02 | 5.17 | 8.04 | -0.26 | 1.787 | 1.794 | 127.26 | 36.7 |
| 7.1 | 1.41 | -2.03 | 0.20 | 0.36 | 5.53 | 4.47 | 7.81 | -0.37 | 1.702 | 1.743 | 125.43 | 35.9 |
| 7.2 | 1.53 | -1.41 | -0.10 | 0.43 | 5.14 | 4.17 | 7.57 | -0.54 | 1.678 | 1.677 | 122.35 | 33.9 |
| 7.3 | 1.79 | -1.01 | -0.39 | 0.73 | 4.96 | 4.23 | 7.25 | -0.61 | 1.675 | 1.636 | 121.06 | 32.7 |
| 7.4 | 2.01 | -0.82 | -0.47 | 0.90 | 5.10 | 4.26 | 6.97 | -0.29 | 1.686 | 1.613 | 121.01 | 32.4 |
| 7.5 | 1.91 | -0.59 | -0.74 | 0.77 | 5.36 | 4.28 | 6.86 | -0.09 | 1.688 | 1.630 | 123.87 | 32.5 |
| 7.6 | 1.51 | -0.43 | -1.05 | 0.62 | 5.36 | 4.46 | 6.45 | -0.02 | 1.649 | 1.645 | 126.74 | 32.7 |
| 7.7 | 1.35 | -0.53 | -1.13 | 0.49 | 4.89 | 4.68 | 5.90 | -0.07 | 1.590 | 1.622 | 126.57 | 32.4 |
| 7.8 | 1.74 | -0.78 | -0.76 | 0.43 | 4.71 | 4.66 | 5.57 | -0.18 | 1.588 | 1.568 | 123.95 | 31.5 |
| 7.9 | 1.81 | -0.92 | -0.64 | 0.49 | 5.02 | 4.42 | 5.70 | -0.31 | 1.601 | 1.576 | 126.17 | 31.9 |
| 8.0 | 1.60 | -0.89 | -0.85 | 0.68 | 5.03 | 4.19 | 5.78 | -0.33 | 1.574 | 1.588 | 128.79 | 32.2 |
| 8.1 | 1.59 | -0.79 | -1.13 | 0.79 | 4.94 | 3.98 | 5.51 | -0.13 | 1.533 | 1.569 | 128.81 | 32.2 |
| 8.2 | 1.56 | -0.50 | -1.18 | 0.63 | 5.00 | 3.83 | 5.24 | 0.01 | 1.525 | 1.538 | 127.80 | 31.4 |
| 8.3 | 1.47 | -0.16 | -1.21 | 0.56 | 4.96 | 4.11 | 4.99 | -0.11 | 1.537 | 1.525 | 128.32 | 30.8 |
| 8.4 | 1.51 | -0.56 | -1.23 | 0.67 | 4.88 | 4.58 | 4.71 | -0.12 | 1.521 | 1.551 | 132.06 | 31.8 |
| 8.5 | 1.71 | -0.96 | -0.97 | 0.66 | 5.01 | 4.10 | 4.40 | -0.02 | 1.488 | 1.513 | 130.33 | 31.7 |
| 8.6 | 1.60 | -0.65 | -0.70 | 0.60 | 5.43 | 3.85 | 4.50 | -0.10 | 1.529 | 1.502 | 130.91 | 30.8 |
| 8.7 | 1.08 | -0.53 | -0.73 | 0.74 | 5.65 | 4.02 | 4.70 | -0.11 | 1.538 | 1.557 | 137.29 | 31.6 |
| 8.8 | 0.56 | -0.67 | -1.04 | 0.81 | 5.30 | 4.09 | 4.77 | -0.01 | 1.475 | 1.600 | 142.68 | 32.9 |
| 8.9 | 0.67 | -0.76 | -1.22 | 0.82 | 4.82 | 4.06 | 4.40 | 0.07 | 1.417 | 1.562 | 140.94 | 32.7 |
| 9.0 | 0.95 | -0.93 | -1.05 | 0.85 | 4.84 | 4.07 | 4.25 | 0.21 | 1.425 | 1.540 | 140.50 | 32.5 |
| 9.1 | 0.94 | -1.13 | -1.05 | 0.74 | 5.12 | 3.90 | 4.30 | 0.33 | 1.422 | 1.561 | 143.99 | 33.2 |
| 9.2 | 0.64 | -1.25 | -1.16 | 0.65 | 5.20 | 3.61 | 4.28 | 0.33 | 1.381 | 1.580 | 147.32 | 34.0 |
| 9.3 | 0.47 | -1.09 | -1.33 | 0.64 | 5.12 | 3.30 | 4.21 | 0.34 | 1.343 | 1.567 | 147.70 | 34.0 |
| 9.4 | 0.33 | -0.88 | -1.52 | 0.60 | 5.05 | 3.27 | 3.96 | 0.41 | 1.316 | 1.556 | 148.20 | 33.9 |
| 9.5 | 0.23 | -0.83 | -1.49 | 0.54 | 4.95 | 3.35 | 3.66 | 0.41 | 1.294 | 1.540 | 148.32 | 33.7 |
| 9.6 | 0.16 | -0.95 | -1.39 | 0.50 | 4.90 | 3.32 | 3.47 | 0.46 | 1.273 | 1.531 | 148.92 | 33.8 |
| 9.7 | 0.04 | -0.93 | -1.27 | 0.39 | 4.84 | 3.15 | 3.34 | 0.43 | 1.249 | 1.511 | 148.56 | 33.4 |
| 9.8 | 0.06 | -0.81 | -1.11 | 0.46 | 4.69 | 3.06 | 3.30 | 0.34 | 1.249 | 1.476 | 146.58 | 32.2 |
| 9.9 | 0.15 | -0.69 | -1.10 | 0.51 | 4.89 | 3.09 | 3.40 | 0.48 | 1.282 | 1.480 | 148.52 | 32.1 |
| 10.0 | -0.21 | -0.66 | -1.24 | 0.38 | 5.11 | 3.23 | 3.40 | 0.59 | 1.279 | 1.529 | 154.98 | 33.2 |
| 10.1 | -0.64 | -0.83 | -1.37 | 0.26 | 4.94 | 3.27 | 3.21 | 0.55 | 1.219 | 1.559 | 159.63 | 34.6 |
| 10.2 | -0.82 | -0.79 | -1.28 | 0.20 | 4.61 | 3.14 | 2.97 | 0.51 | 1.169 | 1.527 | 157.90 | 34.3 |
| 10.3 | -0.85 | -0.75 | -1.14 | 0.15 | 4.33 | 3.41 | 2.91 | 0.46 | 1.173 | 1.513 | 157.92 | 33.6 |
| 10.4 | -0.74 | -1.30 | -1.09 | 0.15 | 4.17 | 3.44 | 2.92 | 0.40 | 1.144 | 1.534 | 161.70 | 34.7 |
| 10.5 | -0.69 | -1.40 | -1.08 | 0.16 | 4.15 | 2.98 | 2.88 | 0.39 | 1.106 | 1.509 | 160.58 | 34.9 |
| 10.6 | -0.77 | -1.34 | -1.08 | 0.19 | 4.26 | 2.85 | 2.89 | 0.40 | 1.103 | 1.511 | 162.30 | 35.1 |
| 10.7 | -0.99 | -1.37 | -1.13 | 0.15 | 4.13 | 2.65 | 2.79 | 0.47 | 1.056 | 1.510 | 163.76 | 36.0 |
| 10.8 | -1.06 | -1.27 | -1.04 | 0.03 | 4.01 | 2.47 | 2.72 | 0.46 | 1.035 | 1.481 | 162.10 | 35.4 |
| 10.9 | -1.18 | -1.15 | -1.05 | -0.01 | 3.84 | 2.40 | 2.78 | 0.35 | 1.020 | 1.472 | 162.66 | 35.1 |
| 11.0 | -1.15 | -1.09 | -1.12 | 0.04 | 3.69 | 2.33 | 2.72 | 0.31 | 1.000 | 1.457 | 162.41 | 35.1 |
| 11.5 | -1.30 | -0.95 | -1.23 | 0.07 | 3.04 | 2.33 | 2.48 | 0.25 | 0.923 | 1.418 | 165.34 | 35.5 |
| 12.0 | -1.21 | -1.32 | -1.19 | 0.02 | 2.69 | 1.90 | 1.95 | 0.30 | 0.797 | 1.369 | 166.54 | 38.2 |
| 12.5 | -1.27 | -0.99 | -1.10 | -0.04 | 2.46 | 1.60 | 1.74 | 0.31 | 0.747 | 1.295 | 164.08 | 37.3 |
| 13.0 | -1.33 | -0.85 | -1.00 | -0.10 | 2.12 | 1.41 | 1.46 | 0.20 | 0.675 | 1.232 | 162.31 | 37.7 |
| 13.5 | -1.25 | -0.78 | -0.93 | -0.16 | 1.87 | 1.25 | 1.36 | 0.17 | 0.634 | 1.179 | 161.27 | 37.4 |
| 14.0 | -1.23 | -0.76 | -0.79 | -0.10 | 1.41 | 1.12 | 1.18 | 0.10 | 0.557 | 1.112 | 157.83 | 38.9 |
| 14.5 | -1.07 | -0.62 | -0.72 | -0.10 | 1.08 | 0.95 | 0.98 | 0.05 | 0.491 | 1.021 | 150.02 | 39.5 |
| 15.0 | -0.90 | -0.49 | -0.59 | -0.11 | 0.92 | 0.91 | 0.84 | 0.03 | 0.473 | 0.940 | 142.97 | 37.8 |
| 15.5 | -0.74 | -0.43 | -0.54 | -0.05 | 0.79 | 0.92 | 0.81 | 0.00 | 0.472 | 0.891 | 139.91 | 36.4 |
| 16.0 | -0.60 | -0.44 | -0.48 | -0.05 | 0.63 | 0.78 | 0.66 | 0.01 | 0.418 | 0.826 | 133.90 | 38.1 |
| 16.5 | -0.48 | -0.39 | -0.41 | -0.04 | 0.57 | 0.65 | 0.61 | 0.00 | 0.400 | 0.766 | 128.08 | 37.3 |
| 17.0 | -0.34 | -0.31 | -0.30 | -0.04 | 0.52 | 0.54 | 0.53 | 0.00 | 0.386 | 0.684 | 117.93 | 35.4 |
| 17.5 | -0.28 | -0.23 | -0.20 | -0.04 | 0.46 | 0.45 | 0.46 | 0.00 | 0.371 | 0.613 | 108.80 | 34.2 |
| 18.0 | -0.21 | -0.15 | -0.14 | -0.03 | 0.40 | 0.42 | 0.41 | -0.01 | 0.374 | 0.551 | 100.56 | 31.7 |
| 18.5 | -0.12 | -0.09 | -0.06 | -0.02 | 0.36 | 0.37 | 0.37 | 0.00 | 0.379 | 0.485 | 90.91 | 29.1 |
| 19.0 | -0.05 | -0.02 | 0.00 | -0.02 | 0.33 | 0.35 | 0.34 | -0.01 | 0.399 | 0.427 | 82.21 | 25.5 |
| 19.5 | 0.01 | 0.02 | 0.05 | -0.02 | 0.29 | 0.30 | 0.31 | 0.00 | 0.405 | 0.372 | 73.46 | 23.3 |
| 20.0 | 0.06 | 0.07 | 0.10 | -0.02 | 0.27 | 0.27 | 0.28 | 0.00 | 0.424 | 0.322 | 65.31 | 20.5 |
| 20.5 | 0.11 | 0.12 | 0.14 | -0.01 | 0.24 | 0.23 | 0.26 | -0.01 | 0.446 | 0.275 | 57.10 | 17.7 |
| 21.0 | 0.17 | 0.16 | 0.18 | -0.01 | 0.23 | 0.22 | 0.24 | 0.00 | 0.478 | 0.244 | 51.84 | 14.8 |
| 21.5 | 0.20 | 0.21 | 0.22 | 0.00 | 0.21 | 0.19 | 0.23 | -0.01 | 0.502 | 0.211 | 45.91 | 12.8 |
| 22.0 | 0.23 | 0.24 | 0.25 | 0.00 | 0.20 | 0.17 | 0.20 | 0.00 | 0.524 | 0.183 | 40.91 | 11.1 |

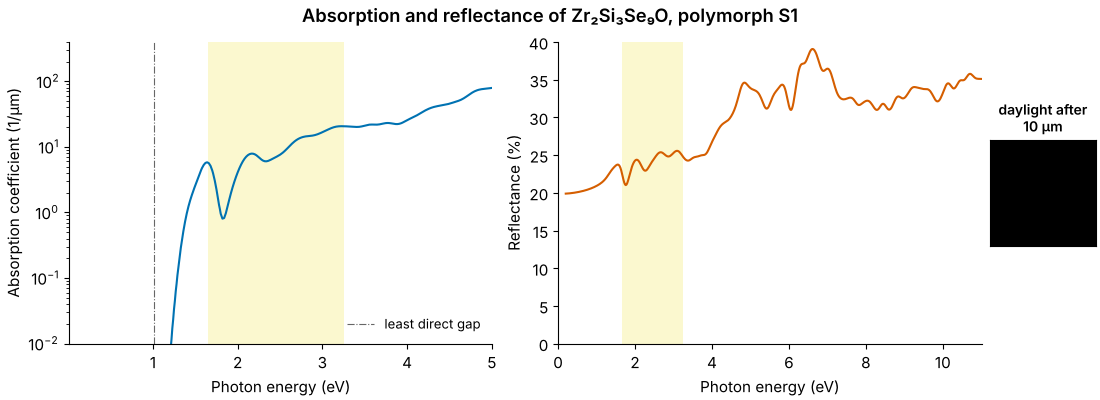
The absorption coefficient of the mean permittivity (left), and the reflectance face on as a mean over polarisations, smoothed by 0.05 eV (middle), moved up by 0.41 eV to HSE06's gap. Yellow marks the visible range. The square is the colour of daylight after 10 µm of the crystal, with no loss to reflection.

Daylight that has passed 10 µm of the crystal has the CIELAB coordinates L* 0, a* 0, b* 0, which is black. With no shift it has L* 0, a* 0, b* 0, which is black. Daylight and the eye are the CIE's standards, D65 and the observer of 1931.

These are the most prominent peaks of the mean ε₂ between bands below 11 eV, after smoothing by 0.1 eV. The shares are those of the transitions within 0.25 eV of each, by the shells on which they start and end.

| Energy (eV) | ε₂ | Largest shares |
| --- | --- | --- |
| 1.62 | 1.35 | Se p → Zr d 50% and Se p → Se p 22% |
| 4.92 | 8.97 | Se p → Zr d 45% and Se p → Se p 19% |
| 5.68 | 8.74 | Se p → Zr d 38% and Se p → Se p 20% |
| 6.26 | 8.45 | Se p → Zr d 31% and Se p → Se p 21% |

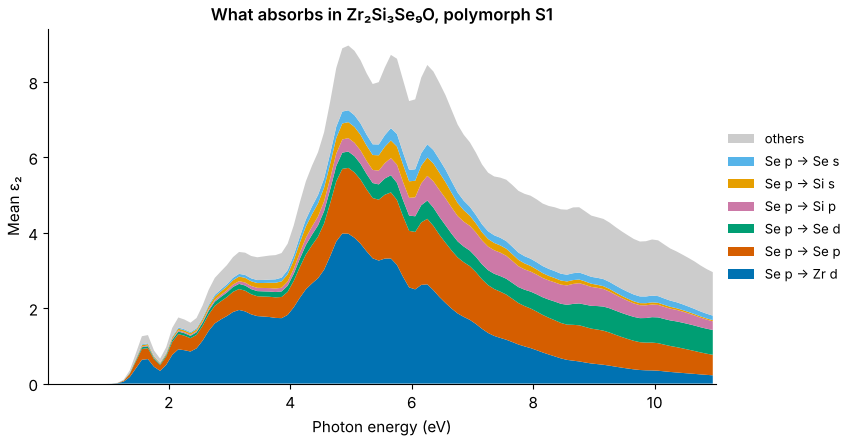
The mean ε₂, moved up by 0.41 eV to HSE06's gap, smoothed by 0.1 eV and split by the shells on which its transitions start and end. The shares are those at the coarser mesh's points, by the states' weights in the atoms' spheres.

#### Energy loss and films

A fast electron loses energy in proportion to −Im(1/ε), which peaks at a plasmon, where ε₁ passes through zero. A peak at which ε₁ stays far from zero comes from transitions between bands, and the main plasmon can lie above the range shown. Local fields, which are left out, move such peaks, and transitions above 30 eV count here only by their static part.

A free-standing film of thickness d passes the share |(1 − r²) e^(iδ) / (1 − r² e^(2iδ))|² of the light, with r = (√ε − 1)/(√ε + 1) and δ = 2π √ε d/λ. The table gives it in %, for the mean permittivity.

| Wavelength (nm) | 50 nm | 200 nm | 1000 nm |
| --- | --- | --- | --- |
| 193 | 0.2 | 0.0 | 0.0 |
| 248 | 1.1 | 0.0 | 0.0 |
| 355 | 22.9 | 0.9 | 0.0 |
| 405 | 23.4 | 1.5 | 0.0 |
| 486 | 29.9 | 9.5 | 0.0 |
| 589 | 29.6 | 15.6 | 0.0 |
| 656 | 37.8 | 43.5 | 14.5 |
| 1064 | 57.4 | 98.6 | 75.8 |
| 1550 | 74.3 | 52.5 | 44.2 |
| 2500 | 88.2 | 45.6 | 87.9 |

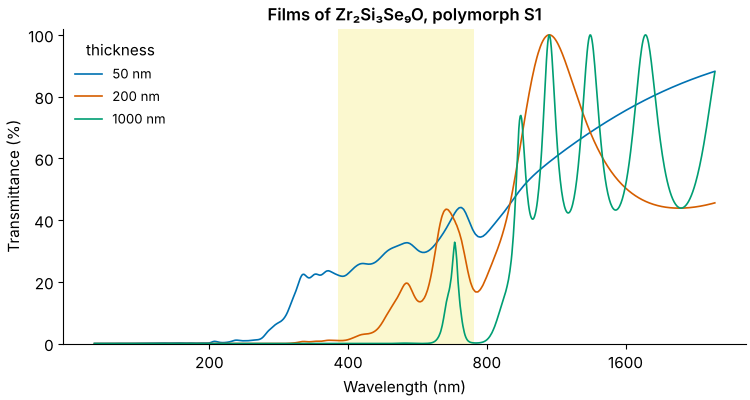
The transmittance of free-standing films of fine grains, with their interference fringes, moved up by 0.41 eV to HSE06's gap. Yellow marks the visible range.

#### Refractive index

Under the gap the principal indices are the roots of the tensor's eigenvalues, and the birefringence is the greatest less the least. The lattice's part, which lowers the index in the infrared, is left out.

| Wavelength (nm) | Least | Middle | Greatest | Mean | Birefringence |
| --- | --- | --- | --- | --- | --- |
| 1550 | 2.388 | 2.726 | 2.857 | 2.657 | 0.469 |
| 2500 | 2.372 | 2.699 | 2.811 | 2.627 | 0.439 |
| 5000 | 2.365 | 2.687 | 2.792 | 2.615 | 0.427 |

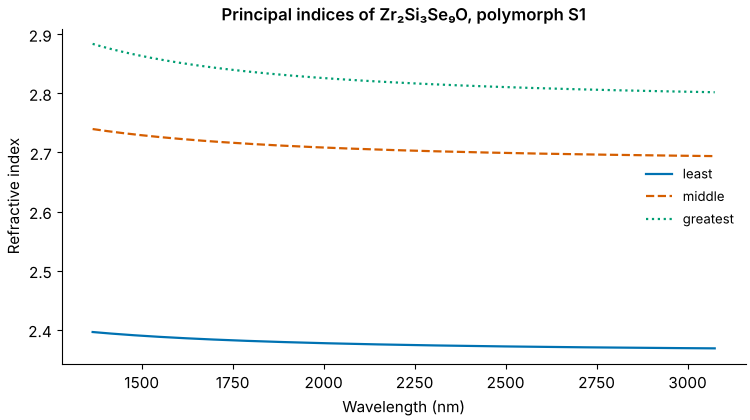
The three principal refractive indices where the crystal doesn't absorb by direct transitions, moved up by 0.41 eV to HSE06's gap. The lattice's part is left out.

Up to 0.76 eV the mean permittivity fits Sellmeier's form n² = 5.0496 + 1.7981 λ²/(λ² − 0.29440), with λ in µm, and misses by 4.7e-05 as a root mean square. From it come the group index, n − λ dn/dλ, and the dispersion of the group velocity, λ³/(2πc²) d²n/dλ². The lattice's part, which turns the dispersion negative in the infrared, is left out.

| Wavelength (nm) | Index | Group index | Dispersion (fs²/mm) |
| --- | --- | --- | --- |
| 2500 | 2.634 | 2.669 | 499 |

#### Excitons

The band structure's run gave the edges' curvatures along x, y and z, as inverse masses in units of the free electron's: 0.021, 6.772, 0.031 for holes and 0.252, 4.021, 0.388 for electrons. Their means are 2.275 and 1.554, so the reduced mass is μ = 1/(2.275 + 1.554) = 0.261. With the electronic permittivity ε = 6.85, the hydrogen model binds an exciton by 13.606 eV × μ/ε² = 76 meV, at a radius of 0.529 Å × ε/μ = 13.9 Å. The model leaves out the masses' anisotropy, and the lattice's own screening, which would lower the binding. kT at 300 K is 25.9 meV.

#### As a solar absorber

A film of thickness d with a mirror behind it absorbs the share 1 − exp(−2αd) of each energy in the standard spectrum AM1.5G (ASTM G173, 1000 W/m²), which gives its short-circuit current J. Its dark current is taken as the emission of a perfect absorber with its gap of 1.0081 eV, without spin–orbit coupling, at 300 K: J₀ = 2πq (kT)³ (x² + 2x + 2) exp(−x)/(h³c²) = 5.08e-12 mA/cm², with q the electron's charge and x the gap over kT. So a weak edge lowers the current, and isn't allowed to raise the open-circuit voltage, V = kT ln(J/J₀ + 1)/q. The efficiency is the greatest power on the diode's curve, J × V × the fill factor, over the sunlight's. All the sunlight above the gap would give 47.8 mA/cm² and 31.6%, which is Shockley and Queisser's limit. Defects, reflection and transport are left out.

| Thickness (nm) | J (mA/cm²) | Share of the light above the gap (%) | V (V) | Fill factor | Efficiency (%) |
| --- | --- | --- | --- | --- | --- |
| 50 | 13.22 | 28 | 0.739 | 0.852 | 8.3 |
| 100 | 19.65 | 41 | 0.749 | 0.853 | 12.6 |
| 200 | 25.86 | 54 | 0.756 | 0.854 | 16.7 |
| 500 | 31.70 | 66 | 0.762 | 0.855 | 20.6 |
| 1000 | 34.33 | 72 | 0.764 | 0.856 | 22.4 |
| 2000 | 35.84 | 75 | 0.765 | 0.856 | 23.4 |
| 5000 | 37.02 | 77 | 0.766 | 0.856 | 24.2 |

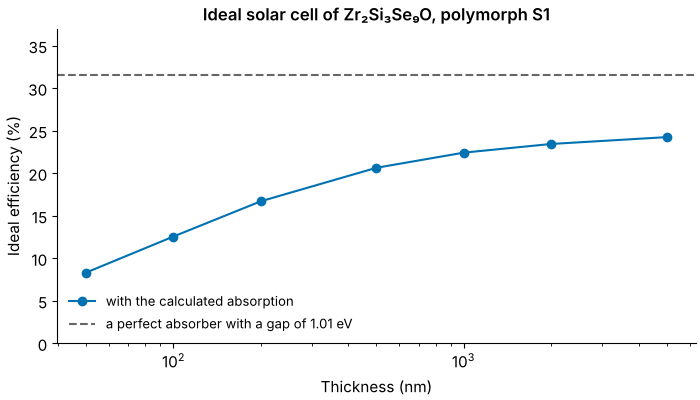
An ideal solar cell's efficiency against the film's thickness, with two passes of the light and a perfect absorber's dark current.

#### Error bars

Each value was found again from the coarser mesh's spectrum, and with the gap raised by its own error bar. Its error bar is the root of the sum of the two changes' squares. That covers the sampling of the Brillouin zone alone. The last column has each value with r²SCAN+rVV10's own gap, and so shows how much it hangs on the functional. Neither covers excitons, local fields or the lattice's motion.

|  | Finer mesh | Coarser mesh | Gap raised by its error bar | ± | With no shift |
| --- | --- | --- | --- | --- | --- |
| Mean electronic permittivity after the shift | 6.848 | 6.707 | 6.826 | 0.143 | 7.412 |
| Least principal permittivity | 5.580 | 5.588 | 5.566 | 0.016 | 5.937 |
| Greatest principal permittivity | 7.761 | 7.320 | 7.733 | 0.441 | 8.515 |
| Mean index at 1550 nm | 2.6571 | 2.6236 | 2.6520 | 0.0339 | – |
| Birefringence at 1550 nm without local fields | 0.4695 | 0.3652 | 0.4659 | 0.1044 | – |
| Energy at which absorption first reaches 1 per µm (eV) | 1.402 | 1.600 | 1.419 | 0.198 | 1.025 |
| Absorption 0.5 eV above the least direct gap (1/µm) | 2.77 | 0.21 | 2.80 | 2.56 | 1.98 |
| Absorption 1 eV above the least direct gap (1/µm) | 4.33 | 3.97 | 4.37 | 0.36 | 3.40 |
| Ideal solar efficiency of a 500 nm film (%) | 20.64 | 16.81 | 20.79 | 3.83 | 13.39 |
| Ideal solar efficiency of a 2 µm film (%) | 23.44 | 18.87 | 23.66 | 4.58 | 15.40 |
| Solar limit of a perfect absorber with the same gap (%) | 31.59 | 31.59 | 31.71 | 0.11 | 19.02 |
| Reflectance at 589 nm (%) | 24.29 | 24.04 | 24.41 | 0.28 | 25.08 |

The error bar of HSE06's gaps is the 0.0178 eV between its two meshes, and covers the mesh alone.

#### Limits

The shift rests on HSE06. Another hybrid can give another gap, which the error bars don't cover.

Local fields differ between the axes, so they can change the birefringence by far more than its error bar here. A self-consistent response to a field includes them, and this spectrum doesn't.

Gaussians at a few k-points give the absorption just above the edge as separate bumps, and what they spill under the least direct gap is cut from ε₂ but kept in ε₁. So the onset and any thin film's efficiency are rough.

```

mean index at 1550 nm: 2.661, not 2.657 (0.2% more)
local fields are still left out, and the other values, tables and pictures keep the first bands
```

Further known sources of error: the limited number of empty bands.

## Molecular dynamics of Zr2Si3Se9O, polymorph S1

Classical molecular dynamics in a learned interatomic potential, by velocity Verlet with stochastic rescaling of the velocities and of the cell, which sample the constant-temperature, constant-pressure ensemble. It asks whether the structure survives heat, where it melts, and how its atoms move. The nuclei are classical, which overstates the heat capacity and the expansion of light or stiffly bound atoms near room temperature, and understates their motion. The potential has no explicit electrons. The runs last tens of picoseconds in small boxes, so surviving them shows that nothing happens quickly, and says nothing of slow decomposition.

### The box

Relaxed again in the learned potential, the cell has 45 atoms, with a = 3.541, b = 15.059 and c = 21.627 Å, α = 91.3°, β = 90.0° and γ = 96.8°. Its volume is 25.441 Å³ per atom, 2.1% less than in r²SCAN+rVV10. This is the smallest cell with its shortest edges, and all directions below refer to it.

| Atom | Element | x | y | z |
| --- | --- | --- | --- | --- |
| 1 | O | 0.7072 | 0.4144 | 0.9749 |
| 2 | O | 0.9447 | 0.8894 | 0.2539 |
| 3 | O | 0.5372 | 0.0744 | 0.6141 |
| 4 | Si | 0.7614 | 0.5227 | 0.9715 |
| 5 | Si | 0.8914 | 0.7828 | 0.2393 |
| 6 | Si | 0.4560 | 0.9121 | 0.7826 |
| 7 | Si | 0.9953 | 0.9905 | 0.2284 |
| 8 | Si | 0.5107 | 0.0214 | 0.5476 |
| 9 | Si | 0.2306 | 0.4611 | 0.2287 |
| 10 | Si | 0.5851 | 0.1703 | 0.6507 |
| 11 | Si | 0.6590 | 0.3181 | 0.9391 |
| 12 | Si | 0.3153 | 0.6307 | 0.5268 |
| 13 | Se | 0.7871 | 0.5741 | 0.8736 |
| 14 | Se | 0.3578 | 0.7155 | 0.2858 |
| 15 | Se | 0.8797 | 0.7595 | 0.1351 |
| 16 | Se | 0.7619 | 0.5238 | 0.1782 |
| 17 | Se | 0.4105 | 0.8210 | 0.8643 |
| 18 | Se | 0.5211 | 0.0423 | 0.8391 |
| 19 | Se | 0.9047 | 0.8095 | 0.9948 |
| 20 | Se | 0.5067 | 0.0133 | 0.9950 |
| 21 | Se | 0.2906 | 0.5811 | 0.0254 |
| 22 | Se | 0.9996 | 0.9991 | 0.1242 |
| 23 | Se | 0.9627 | 0.9254 | 0.5398 |
| 24 | Se | 0.5564 | 0.1129 | 0.4661 |
| 25 | Se | 0.8217 | 0.6434 | 0.4599 |
| 26 | Se | 0.1549 | 0.3098 | 0.2249 |
| 27 | Se | 0.2383 | 0.4766 | 0.3333 |
| 28 | Se | 0.1077 | 0.2153 | 0.3632 |
| 29 | Se | 0.6874 | 0.3748 | 0.4501 |
| 30 | Se | 0.5340 | 0.0680 | 0.2689 |
| 31 | Se | 0.6423 | 0.2846 | 0.5835 |
| 32 | Se | 0.1160 | 0.2321 | 0.9682 |
| 33 | Se | 0.6689 | 0.3378 | 0.8355 |
| 34 | Se | 0.9477 | 0.8954 | 0.7156 |
| 35 | Se | 0.2543 | 0.5087 | 0.5867 |
| 36 | Se | 0.3656 | 0.7313 | 0.6072 |
| 37 | Se | 0.7220 | 0.4440 | 0.7120 |
| 38 | Se | 0.3199 | 0.6398 | 0.7502 |
| 39 | Se | 0.0912 | 0.1825 | 0.7168 |
| 40 | Zr | 0.4360 | 0.8720 | 0.0761 |
| 41 | Zr | 0.9747 | 0.9494 | 0.9147 |
| 42 | Zr | 0.1273 | 0.2546 | 0.4875 |
| 43 | Zr | 0.6656 | 0.3313 | 0.3245 |
| 44 | Zr | 0.2355 | 0.4711 | 0.8018 |
| 45 | Zr | 0.8055 | 0.6110 | 0.6612 |

It was repeated 5×1×1 times, which gives 225 atoms and a box 15.0 Å wide at its narrowest. The time step was 2 fs, set by the lightest atom.

### Heating until it flows

Three independent runs began at 100 K and were heated at 20 K/ps at zero pressure, with the cell free to change size and shape. The first run's table has every element. Each row is a mean over 2 ps. An element's order is the projection of its 20 strongest Bragg amplitudes on those of the crystal at rest, Re Σ F(hkl) F₀(hkl)* / Σ |F₀(hkl)|². Vibration lowers it gently, and melting takes it to 0. Its move is the mean squared shift, in Å², of its atoms' mean positions since two rows before. The order counts as lost from where its mean over the atoms stays under 0.25, which sliding layers or turning groups can bring about too. The box flows from where every element's move stays over 1.5 Å².

| T (K) | Enthalpy (meV/atom) | V (Å³/atom) | O order | Si order | Se order | Zr order | Mean order | O move | Si move | Se move | Zr move |
| --- | --- | --- | --- | --- | --- | --- | --- | --- | --- | --- | --- |
| 120 | 0.0 | 25.415 | 0.99 | 0.99 | 0.99 | 1.00 | 0.99 | 0.00 | 0.00 | 0.00 | 0.00 |
| 160 | 10.1 | 25.655 | 0.98 | 0.98 | 0.98 | 0.99 | 0.98 | 0.00 | 0.00 | 0.00 | 0.00 |
| 200 | 19.5 | 25.493 | 0.98 | 0.98 | 0.98 | 0.99 | 0.98 | 0.00 | 0.00 | 0.00 | 0.00 |
| 240 | 28.4 | 25.502 | 0.97 | 0.98 | 0.97 | 0.98 | 0.97 | 0.00 | 0.00 | 0.00 | 0.00 |
| 280 | 39.4 | 25.652 | 0.97 | 0.98 | 0.97 | 0.99 | 0.97 | 0.00 | 0.00 | 0.00 | 0.00 |
| 320 | 51.1 | 25.828 | 0.97 | 0.96 | 0.96 | 0.99 | 0.97 | 0.01 | 0.01 | 0.01 | 0.00 |
| 360 | 61.2 | 25.872 | 0.97 | 0.96 | 0.96 | 0.98 | 0.96 | 0.01 | 0.01 | 0.01 | 0.00 |
| 400 | 69.9 | 25.664 | 0.96 | 0.96 | 0.95 | 0.98 | 0.96 | 0.00 | 0.01 | 0.01 | 0.00 |
| 440 | 85.3 | 25.643 | 0.95 | 0.95 | 0.95 | 0.98 | 0.95 | 0.01 | 0.01 | 0.01 | 0.00 |
| 480 | 94.6 | 25.980 | 0.95 | 0.95 | 0.94 | 0.97 | 0.95 | 0.01 | 0.00 | 0.00 | 0.00 |
| 520 | 112.6 | 25.934 | 0.94 | 0.94 | 0.93 | 0.97 | 0.94 | 0.01 | 0.01 | 0.00 | 0.00 |
| 560 | 119.1 | 26.126 | 0.93 | 0.94 | 0.93 | 0.97 | 0.94 | 0.00 | 0.00 | 0.00 | 0.00 |
| 600 | 125.4 | 25.725 | 0.94 | 0.94 | 0.92 | 0.96 | 0.93 | 0.01 | 0.02 | 0.01 | 0.00 |
| 640 | 142.8 | 26.015 | 0.93 | 0.92 | 0.91 | 0.96 | 0.92 | 0.00 | 0.00 | 0.00 | 0.00 |
| 680 | 153.2 | 26.036 | 0.92 | 0.91 | 0.90 | 0.96 | 0.91 | 0.01 | 0.01 | 0.01 | 0.00 |
| 720 | 162.5 | 26.192 | 0.88 | 0.87 | 0.83 | 0.94 | 0.86 | 0.06 | 0.07 | 0.07 | 0.02 |
| 760 | 177.9 | 26.226 | 0.89 | 0.87 | 0.83 | 0.93 | 0.85 | 0.02 | 0.03 | 0.03 | 0.02 |
| 800 | 181.7 | 26.583 | 0.90 | 0.87 | 0.82 | 0.91 | 0.85 | 0.06 | 0.07 | 0.06 | 0.02 |
| 840 | 200.4 | 26.730 | 0.90 | 0.86 | 0.85 | 0.94 | 0.87 | 0.07 | 0.07 | 0.06 | 0.02 |
| 880 | 206.4 | 26.427 | 0.91 | 0.89 | 0.88 | 0.95 | 0.89 | 0.02 | 0.02 | 0.03 | 0.02 |
| 920 | 218.8 | 26.655 | 0.92 | 0.89 | 0.88 | 0.94 | 0.89 | 0.02 | 0.02 | 0.02 | 0.01 |
| 960 | 221.3 | 26.619 | 0.92 | 0.90 | 0.89 | 0.95 | 0.90 | 0.02 | 0.01 | 0.01 | 0.00 |
| 1000 | 229.7 | 26.253 | 0.89 | 0.89 | 0.87 | 0.94 | 0.89 | 0.01 | 0.01 | 0.01 | 0.00 |
| 1040 | 229.0 | 26.127 | 0.89 | 0.88 | 0.88 | 0.94 | 0.89 | 0.02 | 0.01 | 0.01 | 0.00 |
| 1080 | 259.1 | 26.645 | 0.88 | 0.86 | 0.85 | 0.93 | 0.86 | 0.03 | 0.03 | 0.03 | 0.01 |
| 1120 | 265.1 | 26.584 | 0.87 | 0.85 | 0.83 | 0.92 | 0.85 | 0.03 | 0.04 | 0.04 | 0.01 |
| 1160 | 262.2 | 26.430 | 0.88 | 0.86 | 0.84 | 0.93 | 0.86 | 0.02 | 0.01 | 0.01 | 0.00 |
| 1200 | 281.6 | 26.206 | 0.87 | 0.82 | 0.83 | 0.93 | 0.84 | 0.02 | 0.02 | 0.02 | 0.01 |
| 1240 | 300.6 | 26.632 | 0.84 | 0.81 | 0.78 | 0.90 | 0.81 | 0.09 | 0.07 | 0.06 | 0.02 |
| 1280 | 309.1 | 27.460 | 0.84 | 0.82 | 0.82 | 0.92 | 0.83 | 0.10 | 0.09 | 0.08 | 0.04 |
| 1320 | 316.5 | 27.462 | 0.84 | 0.83 | 0.82 | 0.91 | 0.83 | 0.03 | 0.03 | 0.03 | 0.02 |
| 1360 | 327.8 | 27.181 | 0.84 | 0.82 | 0.81 | 0.93 | 0.83 | 0.03 | 0.03 | 0.03 | 0.02 |
| 1400 | 343.1 | 27.209 | 0.81 | 0.77 | 0.74 | 0.90 | 0.77 | 0.04 | 0.06 | 0.06 | 0.03 |
| 1440 | 349.6 | 27.009 | 0.83 | 0.81 | 0.77 | 0.90 | 0.80 | 0.01 | 0.01 | 0.01 | 0.01 |
| 1480 | 392.6 | 27.349 | 0.84 | 0.80 | 0.76 | 0.88 | 0.79 | 0.04 | 0.04 | 0.04 | 0.01 |
| 1520 | 397.9 | 27.296 | 0.81 | 0.79 | 0.77 | 0.88 | 0.79 | 0.07 | 0.07 | 0.06 | 0.03 |
| 1560 | 407.6 | 27.359 | 0.84 | 0.79 | 0.75 | 0.88 | 0.78 | 0.09 | 0.10 | 0.09 | 0.04 |
| 1600 | 395.2 | 27.308 | 0.84 | 0.80 | 0.77 | 0.89 | 0.80 | 0.03 | 0.03 | 0.03 | 0.02 |
| 1640 | 419.7 | 26.976 | 0.83 | 0.78 | 0.76 | 0.88 | 0.78 | 0.05 | 0.05 | 0.05 | 0.03 |
| 1680 | 428.8 | 27.059 | 0.79 | 0.71 | 0.68 | 0.85 | 0.72 | 0.04 | 0.05 | 0.06 | 0.02 |
| 1720 | 427.4 | 27.103 | 0.80 | 0.77 | 0.76 | 0.89 | 0.78 | 0.06 | 0.05 | 0.05 | 0.02 |
| 1760 | 451.0 | 27.158 | 0.79 | 0.76 | 0.75 | 0.89 | 0.77 | 0.03 | 0.05 | 0.06 | 0.03 |
| 1800 | 448.3 | 27.246 | 0.82 | 0.74 | 0.75 | 0.87 | 0.77 | 0.05 | 0.06 | 0.07 | 0.04 |
| 1840 | 481.6 | 26.555 | 0.84 | 0.74 | 0.76 | 0.87 | 0.78 | 0.15 | 0.14 | 0.11 | 0.05 |
| 1880 | 483.9 | 26.907 | 0.82 | 0.76 | 0.75 | 0.86 | 0.77 | 0.10 | 0.08 | 0.07 | 0.04 |
| 1920 | 489.7 | 26.720 | 0.85 | 0.78 | 0.76 | 0.87 | 0.79 | 0.03 | 0.04 | 0.04 | 0.02 |
| 1960 | 506.6 | 27.007 | 0.81 | 0.74 | 0.74 | 0.86 | 0.76 | 0.03 | 0.03 | 0.03 | 0.03 |
| 2000 | 529.2 | 27.117 | 0.80 | 0.70 | 0.71 | 0.84 | 0.73 | 0.06 | 0.07 | 0.08 | 0.04 |
| 2040 | 557.8 | 27.649 | 0.77 | 0.69 | 0.67 | 0.83 | 0.70 | 0.13 | 0.11 | 0.13 | 0.09 |
| 2080 | 601.1 | 28.133 | 0.72 | 0.51 | 0.52 | 0.70 | 0.56 | 0.19 | 0.18 | 0.33 | 0.20 |
| 2120 | 592.4 | 28.213 | 0.69 | 0.46 | 0.53 | 0.74 | 0.55 | 0.39 | 0.45 | 0.58 | 0.33 |
| 2160 | 633.6 | 28.824 | 0.61 | 0.41 | 0.45 | 0.68 | 0.48 | 0.18 | 0.29 | 0.36 | 0.45 |
| 2200 | 654.0 | 28.299 | 0.56 | 0.36 | 0.27 | 0.37 | 0.32 | 0.81 | 1.00 | 1.16 | 0.97 |
| 2240 | 691.7 | 28.791 | 0.55 | 0.32 | 0.28 | 0.37 | 0.32 | 0.77 | 1.15 | 1.32 | 0.96 |
| 2280 | 703.6 | 28.889 | 0.49 | 0.21 | 0.25 | 0.39 | 0.28 | 0.51 | 1.18 | 2.46 | 2.22 |
| 2320 | 758.8 | 30.351 | 0.43 | 0.21 | 0.21 | 0.32 | 0.24 | 0.75 | 2.35 | 3.23 | 2.06 |
| 2360 | 800.2 | 31.221 | 0.35 | 0.27 | 0.22 | 0.24 | 0.24 | 3.19 | 3.94 | 3.45 | 3.74 |
| 2400 | 880.7 | 31.669 | 0.41 | 0.16 | 0.18 | 0.27 | 0.20 | 3.31 | 4.82 | 5.91 | 5.43 |
| 2440 | 908.3 | 31.642 | 0.29 | 0.10 | 0.06 | 0.13 | 0.09 | 5.08 | 7.71 | 7.46 | 7.12 |
| 2480 | 1013.0 | 30.516 | 0.11 | 0.03 | 0.00 | 0.07 | 0.02 | 10.13 | 11.89 | 14.95 | 14.15 |
| 2520 | 1030.2 | 29.575 | 0.04 | 0.01 | -0.01 | 0.00 | 0.00 | 20.94 | 25.53 | 23.54 | 12.75 |
| 2560 | 1066.0 | 29.688 | 0.03 | -0.03 | 0.00 | 0.04 | 0.00 | 19.89 | 25.90 | 25.94 | 18.98 |
| 2600 | 1056.2 | 29.270 | 0.05 | -0.01 | -0.03 | 0.01 | -0.02 | 15.30 | 24.01 | 25.33 | 14.49 |
| 2640 | 1061.0 | 30.332 | 0.04 | 0.02 | 0.01 | -0.02 | 0.01 | 10.43 | 24.14 | 26.69 | 14.00 |

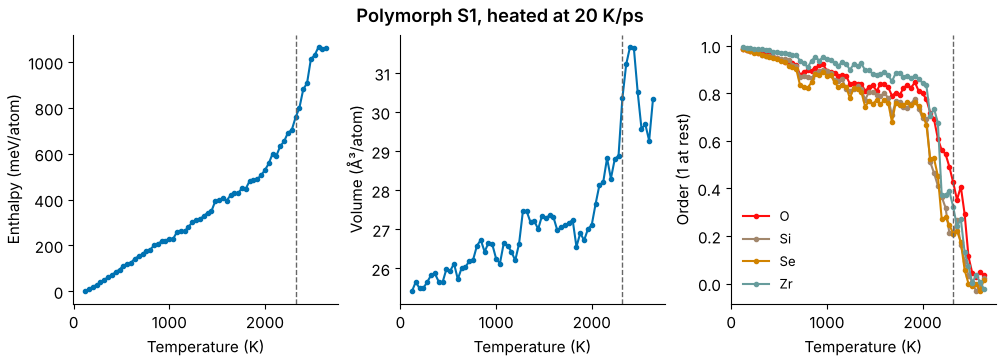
The enthalpy (from the first point), volume and each element's order as polymorph S1 is heated at 20 K/ps in the learned potential. The dashed line, at 2320 K, is where the order's mean over the atoms falls under 0.25 for good.

Heated at 20 K/ps, the crystal lost its order at about 2320 K, and all its atoms flowed from about 2360 K. A perfect crystal with no surface superheats at this rate, so it would melt below where it flowed.

Another run, with the order's mean over the atoms, and the least move among the elements:

| T (K) | Enthalpy (meV/atom) | V (Å³/atom) | Mean order | Move |
| --- | --- | --- | --- | --- |
| 120 | 0.0 | 25.374 | 0.99 | 0.00 |
| 160 | 9.7 | 25.372 | 0.98 | 0.00 |
| 200 | 21.9 | 25.499 | 0.98 | 0.00 |
| 240 | 31.8 | 25.464 | 0.98 | 0.00 |
| 280 | 43.0 | 25.723 | 0.97 | 0.00 |
| 320 | 49.7 | 25.847 | 0.97 | 0.00 |
| 360 | 64.9 | 25.942 | 0.96 | 0.00 |
| 400 | 74.3 | 26.035 | 0.96 | 0.00 |
| 440 | 86.9 | 26.128 | 0.95 | 0.00 |
| 480 | 99.3 | 26.060 | 0.95 | 0.00 |
| 520 | 104.6 | 25.877 | 0.94 | 0.00 |
| 560 | 113.3 | 25.916 | 0.94 | 0.00 |
| 600 | 120.6 | 25.980 | 0.93 | 0.00 |
| 640 | 135.1 | 26.099 | 0.94 | 0.00 |
| 680 | 143.4 | 26.230 | 0.93 | 0.00 |
| 720 | 162.8 | 26.013 | 0.91 | 0.01 |
| 760 | 168.7 | 26.359 | 0.91 | 0.00 |
| 800 | 181.8 | 26.358 | 0.91 | 0.01 |
| 840 | 188.0 | 26.604 | 0.90 | 0.01 |
| 880 | 208.5 | 26.705 | 0.86 | 0.01 |
| 920 | 212.7 | 26.292 | 0.87 | 0.01 |
| 960 | 226.7 | 26.233 | 0.88 | 0.01 |
| 1000 | 241.4 | 26.593 | 0.89 | 0.01 |
| 1040 | 252.0 | 26.774 | 0.88 | 0.02 |
| 1080 | 258.1 | 27.061 | 0.88 | 0.00 |
| 1120 | 267.2 | 26.977 | 0.86 | 0.01 |
| 1160 | 287.4 | 26.845 | 0.88 | 0.01 |
| 1200 | 289.0 | 26.432 | 0.85 | 0.01 |
| 1240 | 298.3 | 26.786 | 0.88 | 0.01 |
| 1280 | 321.5 | 27.554 | 0.85 | 0.02 |
| 1320 | 336.8 | 26.917 | 0.83 | 0.01 |
| 1360 | 326.3 | 26.250 | 0.84 | 0.02 |
| 1400 | 351.9 | 26.491 | 0.83 | 0.02 |
| 1440 | 362.1 | 26.924 | 0.75 | 0.04 |
| 1480 | 364.8 | 27.158 | 0.80 | 0.01 |
| 1520 | 369.8 | 27.224 | 0.78 | 0.07 |
| 1560 | 392.1 | 27.201 | 0.73 | 0.11 |
| 1600 | 421.6 | 26.931 | 0.79 | 0.03 |
| 1640 | 409.2 | 26.124 | 0.79 | 0.09 |
| 1680 | 416.0 | 26.887 | 0.80 | 0.02 |
| 1720 | 440.8 | 27.041 | 0.61 | 0.13 |
| 1760 | 455.0 | 27.239 | 0.68 | 0.06 |
| 1800 | 470.9 | 27.356 | 0.66 | 0.05 |
| 1840 | 493.8 | 27.401 | 0.64 | 0.25 |
| 1880 | 498.7 | 28.040 | 0.72 | 0.11 |
| 1920 | 482.2 | 27.786 | 0.69 | 0.06 |
| 1960 | 522.5 | 27.616 | 0.69 | 0.12 |
| 2000 | 545.9 | 28.350 | 0.69 | 0.04 |
| 2040 | 527.1 | 27.714 | 0.73 | 0.13 |
| 2080 | 555.1 | 27.915 | 0.61 | 0.06 |
| 2120 | 562.7 | 27.948 | 0.69 | 0.12 |
| 2160 | 587.0 | 27.962 | 0.56 | 0.05 |
| 2200 | 610.8 | 27.678 | 0.52 | 0.44 |
| 2240 | 637.8 | 27.579 | 0.36 | 0.27 |
| 2280 | 671.3 | 27.390 | 0.42 | 0.14 |
| 2320 | 718.5 | 27.470 | 0.38 | 0.42 |
| 2360 | 726.8 | 27.723 | 0.38 | 1.73 |
| 2400 | 802.7 | 28.855 | 0.30 | 3.10 |
| 2440 | 876.6 | 29.570 | 0.21 | 2.33 |
| 2480 | 966.5 | 30.741 | 0.09 | 6.92 |
| 2520 | 986.0 | 31.069 | 0.03 | 9.91 |
| 2560 | 1041.8 | 32.324 | 0.00 | 10.27 |
| 2600 | 1081.8 | 32.900 | 0.00 | 15.10 |
| 2640 | 1177.3 | 34.630 | 0.01 | 16.17 |

Another run, with the order's mean over the atoms, and the least move among the elements:

| T (K) | Enthalpy (meV/atom) | V (Å³/atom) | Mean order | Move |
| --- | --- | --- | --- | --- |
| 120 | 0.0 | 25.658 | 0.98 | 0.00 |
| 160 | 10.1 | 25.587 | 0.98 | 0.00 |
| 200 | 20.0 | 25.510 | 0.98 | 0.00 |
| 240 | 31.4 | 25.806 | 0.98 | 0.00 |
| 280 | 41.4 | 25.785 | 0.97 | 0.00 |
| 320 | 54.0 | 25.946 | 0.97 | 0.00 |
| 360 | 62.0 | 25.910 | 0.97 | 0.00 |
| 400 | 77.2 | 25.787 | 0.96 | 0.00 |
| 440 | 84.5 | 25.935 | 0.95 | 0.00 |
| 480 | 89.8 | 25.709 | 0.95 | 0.00 |
| 520 | 107.6 | 25.749 | 0.94 | 0.00 |
| 560 | 115.0 | 25.783 | 0.94 | 0.01 |
| 600 | 129.5 | 25.645 | 0.93 | 0.00 |
| 640 | 140.2 | 26.213 | 0.92 | 0.00 |
| 680 | 147.4 | 26.051 | 0.92 | 0.00 |
| 720 | 158.6 | 25.880 | 0.91 | 0.00 |
| 760 | 164.0 | 26.256 | 0.92 | 0.01 |
| 800 | 177.1 | 27.065 | 0.91 | 0.01 |
| 840 | 192.5 | 26.328 | 0.92 | 0.01 |
| 880 | 193.7 | 25.852 | 0.91 | 0.02 |
| 920 | 207.6 | 26.376 | 0.89 | 0.00 |
| 960 | 236.4 | 26.490 | 0.87 | 0.01 |
| 1000 | 237.8 | 26.465 | 0.86 | 0.00 |
| 1040 | 244.7 | 26.831 | 0.84 | 0.00 |
| 1080 | 267.6 | 26.903 | 0.86 | 0.01 |
| 1120 | 253.3 | 26.766 | 0.87 | 0.01 |
| 1160 | 266.0 | 26.878 | 0.88 | 0.01 |
| 1200 | 299.7 | 27.200 | 0.83 | 0.01 |
| 1240 | 306.9 | 27.436 | 0.82 | 0.01 |
| 1280 | 299.4 | 27.111 | 0.82 | 0.02 |
| 1320 | 323.2 | 27.454 | 0.84 | 0.03 |
| 1360 | 341.1 | 26.867 | 0.81 | 0.03 |
| 1400 | 360.0 | 26.812 | 0.83 | 0.04 |
| 1440 | 356.8 | 27.085 | 0.84 | 0.02 |
| 1480 | 381.8 | 26.815 | 0.82 | 0.05 |
| 1520 | 400.7 | 27.211 | 0.80 | 0.02 |
| 1560 | 393.3 | 27.018 | 0.78 | 0.02 |
| 1600 | 403.2 | 27.536 | 0.80 | 0.01 |
| 1640 | 432.0 | 27.539 | 0.80 | 0.02 |
| 1680 | 428.7 | 28.268 | 0.73 | 0.05 |
| 1720 | 434.5 | 27.886 | 0.73 | 0.06 |
| 1760 | 449.6 | 28.052 | 0.69 | 0.01 |
| 1800 | 464.2 | 27.503 | 0.76 | 0.06 |
| 1840 | 482.1 | 27.065 | 0.76 | 0.19 |
| 1880 | 479.2 | 27.689 | 0.73 | 0.10 |
| 1920 | 513.6 | 28.236 | 0.76 | 0.04 |
| 1960 | 502.9 | 27.456 | 0.78 | 0.04 |
| 2000 | 537.1 | 27.789 | 0.74 | 0.11 |
| 2040 | 542.9 | 28.645 | 0.73 | 0.03 |
| 2080 | 529.8 | 28.359 | 0.68 | 0.03 |
| 2120 | 569.3 | 28.078 | 0.66 | 0.03 |
| 2160 | 570.8 | 27.653 | 0.68 | 0.11 |
| 2200 | 624.5 | 28.157 | 0.51 | 0.21 |
| 2240 | 617.7 | 29.752 | 0.50 | 0.28 |
| 2280 | 623.5 | 29.319 | 0.58 | 0.27 |
| 2320 | 646.4 | 27.640 | 0.50 | 0.15 |
| 2360 | 674.7 | 27.357 | 0.44 | 0.48 |
| 2400 | 715.1 | 28.582 | 0.33 | 0.34 |
| 2440 | 753.9 | 28.972 | 0.19 | 1.12 |
| 2480 | 896.8 | 29.486 | 0.15 | 1.51 |
| 2520 | 1000.9 | 30.989 | 0.04 | 4.12 |
| 2560 | 1062.3 | 32.053 | 0.01 | 8.83 |
| 2600 | 1089.3 | 32.699 | 0.01 | 16.24 |
| 2640 | 1129.0 | 34.012 | 0.00 | 14.97 |
| 2680 | 1162.6 | 33.322 | 0.00 | 14.36 |

Read in the same way, the runs give:

| Run | Order lost (K) | Flows (K) |
| --- | --- | --- |
| 1 | 2320 | 2360 |
| 2 | 2440 | 2360 |
| 3 | 2440 | 2480 |

Over 3 independent heating runs the order was lost at 2400 ± 40 K. That error is the runs' scatter, and leaves out the potential's own. It is the standard error of the mean, or half the step between rows if that is larger.

### The crystal beside its own melt

A second copy of the box was melted, and cooled to 1720 K. That melt and the crystal were each followed there for 8 ps at zero pressure. The enthalpy is from the crystal at rest. Errors are from five blocks, and are doubled, since blocks so short are correlated.

|  | Enthalpy (meV/atom) | V (Å³/atom) |
| --- | --- | --- |
| Crystal | 474.4 ± 15.2 | 27.449 ± 0.472 |
| Melt | 711.8 ± 16.2 | 32.048 ± 0.578 |

So the heat of melting at that temperature is 711.8 − 474.4 = 237 ± 22 meV per atom, and the volume changes by 32.048/27.449 − 1 = 17%. A melt that is thick at that temperature may not have had time to settle, which those errors leave out.

A surface takes away the barrier to melting, so such a melt was stacked on a slab of the crystal 31.5 Å thick, cut across the b axis where that leaves the least dipole. That gave 675 atoms, 50.8 Å long, with two interfaces of 387 Å². Copies settled for 4 ps at each temperature and then ran for 40 ps at zero pressure. Melting takes up heat and freezing gives it out, so the enthalpy shows which side grows. The table has it in meV per atom, from the mean of each run's first three values.

| Time (ps) | 1390 K | 1560 K | 1740 K | 1910 K | 2080 K | 2260 K |
| --- | --- | --- | --- | --- | --- | --- |
| 1 | -5.5 | -4.8 | -4.8 | 5.9 | 0.3 | -14.5 |
| 3 | 3.3 | 1.2 | -10.9 | -11.0 | 2.6 | 1.8 |
| 5 | 2.2 | 3.6 | 15.7 | 5.0 | -2.9 | 12.7 |
| 7 | -2.3 | 19.7 | 7.5 | 4.3 | 1.0 | 15.3 |
| 9 | -5.8 | 4.9 | -9.5 | 21.4 | 1.1 | -6.0 |
| 11 | -21.4 | -5.8 | -15.3 | 22.3 | 26.1 | -10.3 |
| 13 | -12.8 | -0.5 | -11.1 | 20.6 | 31.4 | 6.9 |
| 15 | -18.8 | 18.8 | 9.3 | 24.8 | 7.1 | 26.7 |
| 17 | -20.2 | 9.1 | 0.7 | 33.7 | 2.1 | 9.8 |
| 19 | -26.9 | 0.6 | -2.8 | 20.1 | 3.1 | 39.2 |
| 21 | -22.3 | -5.2 | -7.9 | 14.7 | 4.4 | 63.5 |
| 23 | -24.3 | -4.1 | -2.1 | 23.7 | 18.5 | 78.7 |
| 25 | -27.3 | 12.3 | 2.3 | 27.9 | 23.3 | 86.5 |
| 27 | -34.2 | 6.9 | -4.4 | 28.9 | 17.4 | 80.0 |
| 29 | -27.8 | 0.6 | -7.5 | 18.8 | 14.4 | 90.3 |
| 31 | -22.2 | -1.0 | -0.9 | 27.1 | 37.0 | 103.9 |
| 33 | -26.5 | -4.6 | -13.2 | 34.0 | 37.1 | 104.0 |
| 35 | -20.1 | -1.8 | -29.3 | 38.2 | 33.8 | 126.9 |
| 37 | -19.7 | 4.4 | -11.8 | 30.6 | 37.2 | 102.1 |
| 39 | -24.7 | 17.8 | -14.3 | 18.6 | 26.9 | 101.3 |

The mean of the last three values, over the heat of melting of 237 meV per atom, is the run's rise, which is about the share of the box that melted between those times. It misses what melted sooner, so it can be small in a hot run whose slab has gone. Its error is from the scatter between successive values, taken 1.6 times since they are correlated. The table also gives the share of each element's atoms in the slab that ended within 1.5 Å of where they began, and the share of the melt's atoms within 0.7 Å of the crystal's lattice, carried on beyond its faces, at the start and at the end. A run melts if its rise is over 6% and over twice its error. If instead no element kept 30% of its places, its slab counts as gone, by melting while it settled, provided that a colder run melted. Otherwise it has only left its places, as sliding would do too. It grows if half the melt ends on the lattice, or if the enthalpy fell by 6% and the share on the lattice rose by 10 points, since a cold melt also gives out heat by relaxing.

| T (K) | Rise (%) | O kept (%) | Si kept (%) | Se kept (%) | Zr kept (%) | Melt on the lattice (%) | Verdict |
| --- | --- | --- | --- | --- | --- | --- | --- |
| 1390 | -9 ± 2 | 57 | 57 | 61 | 67 | 2 to 3 | steady |
| 1560 | 3 ± 4 | 67 | 68 | 67 | 67 | 1 to 2 | steady |
| 1740 | -8 ± 5 | 50 | 51 | 50 | 50 | 2 to 4 | steady |
| 1910 | 12 ± 4 | 53 | 54 | 57 | 58 | 1 to 3 | melts |
| 2080 | 14 ± 4 | 3 | 7 | 1 | 0 | 3 to 2 | melts |
| 2260 | 46 ± 6 | 3 | 0 | 1 | 0 | 1 to 1 | melts |

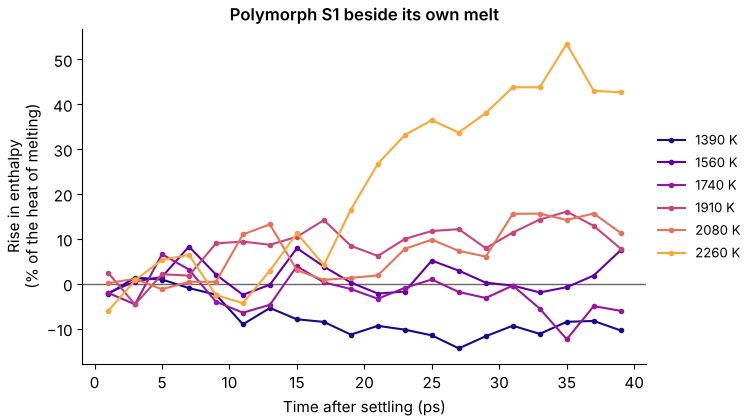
The enthalpy of a box of polymorph S1 and its melt against time, at 6 temperatures, from each run's start and as a share of the heat of melting. A rising line is melting, and a falling one is growth or a relaxing melt. A level line is a slab that neither melts nor grows, or one that has already gone.

Beside its own melt it melted from 1910 K, and at 1740 K did not clearly melt in 40 ps. It was never seen to grow, so the melting point may be well below 1910 K, and below runs in which the slab stood. A complex crystal grows far more slowly than it melts, and a slab this thin can melt a little below the bulk. This is melting to a liquid of the same composition, and a real sample may first split into other compounds, which takes longer than any of these runs.

### Runs at fixed temperatures

Independent runs began from the crystal at rest. Each settled for 10 ps and was measured for 20 ps at zero pressure, and then ran for 20 ps in its mean cell with a weak thermostat, so that the vibrations are undisturbed. The temperatures were chosen from the runs above. The enthalpy is measured from the crystal at rest, and errors are from five blocks.

| T set (K) | T found (K) | Enthalpy (meV/atom) | V (Å³/atom) | a (Å) | b (Å) | c (Å) | α (°) | β (°) | γ (°) |
| --- | --- | --- | --- | --- | --- | --- | --- | --- | --- |
| 300 | 296 | 77.2 ± 0.5 | 25.736 ± 0.018 | 3.546 ± 0.002 | 15.214 ± 0.037 | 21.616 ± 0.045 | 91.24 ± 0.22 | 90.05 ± 0.13 | 96.60 ± 0.17 |
| 650 | 655 | 172.1 ± 1.5 | 26.028 ± 0.052 | 3.557 ± 0.001 | 15.179 ± 0.060 | 21.842 ± 0.047 | 90.59 ± 0.24 | 90.52 ± 0.22 | 96.48 ± 0.21 |
| 1025 | 1024 | 272.5 ± 2.7 | 26.498 ± 0.166 | 3.561 ± 0.003 | 15.370 ± 0.045 | 21.972 ± 0.111 | 91.50 ± 0.09 | 89.08 ± 0.45 | 97.06 ± 0.43 |
| 1400 | 1379 | 372.4 ± 4.2 | 27.072 ± 0.059 | 3.570 ± 0.004 | 15.963 ± 0.069 | 21.611 ± 0.095 | 90.28 ± 0.21 | 89.76 ± 0.37 | 98.21 ± 0.22 |
| 1750 | 1714 | 469.2 ± 4.5 | 27.149 ± 0.068 | 3.573 ± 0.005 | 15.708 ± 0.090 | 21.911 ± 0.096 | 92.01 ± 0.27 | 89.08 ± 0.42 | 95.41 ± 1.14 |

A run that is still changing shows a drift. These are successive tenths of each measured stretch, as the enthalpy in meV per atom and V in Å³ per atom.

| Tenth | 300 K | 650 K | 1025 K | 1400 K | 1750 K |
| --- | --- | --- | --- | --- | --- |
| 1 | 77.0, 25.743 | 169.9, 26.012 | 286.1, 26.467 | 374.4, 26.659 | 462.8, 27.721 |
| 2 | 76.1, 25.739 | 162.8, 26.065 | 268.2, 26.382 | 380.4, 27.207 | 448.4, 26.958 |
| 3 | 77.8, 25.704 | 167.4, 26.312 | 266.8, 25.835 | 356.8, 27.024 | 470.9, 26.987 |
| 4 | 77.0, 25.836 | 179.0, 25.922 | 272.3, 26.337 | 354.4, 27.192 | 476.2, 27.286 |
| 5 | 76.8, 25.638 | 178.7, 25.866 | 274.2, 26.162 | 374.4, 26.982 | 473.3, 26.973 |
| 6 | 77.1, 25.717 | 168.1, 26.076 | 258.1, 26.279 | 377.1, 27.493 | 451.7, 26.941 |
| 7 | 80.5, 25.917 | 173.5, 25.761 | 262.2, 26.955 | 371.4, 27.343 | 463.7, 27.243 |
| 8 | 77.2, 25.629 | 175.3, 25.964 | 276.2, 26.652 | 379.0, 26.539 | 482.8, 27.271 |
| 9 | 76.0, 25.620 | 173.3, 26.065 | 285.4, 26.918 | 376.7, 26.919 | 478.3, 27.061 |
| 10 | 76.6, 25.817 | 173.5, 26.241 | 275.3, 26.990 | 379.0, 27.366 | 484.4, 27.053 |

Straight lines were put through the runs at 300, 650, 1025, 1400 and 1750 K. They take the two coldest runs, and further ones for as long as the framework stands, no element diffuses and the relaxed frame stays within 3 meV per atom of the coldest's (below). A line's slope is Σ (T − T̄) y / Σ (T − T̄)², where T is the temperature found and Σ (T − T̄)² = 1267729 K². With y = ln V, the volume's expansion is 52.193/1267729 = 41 ± 4 × 10⁻⁶/K. The same for a, b and c gives 5 ± 1, 32 ± 12 and 5 ± 7 × 10⁻⁶/K. With y the enthalpy in meV, the heat capacity is 350431/1267729 = 0.2764 meV/K per atom, or 3.21 ± 0.03 k. The errors are from the blocks' errors, or from the points' scatter about the line where that is larger. These are means over that range with classical nuclei, and a classical harmonic crystal has exactly 3 k.

### Whether it survives

The last frame of each run was relaxed at 0 K, cell and all. A crystal that only vibrated returns to its starting energy, one that gathered defects ends above it, and an end below it is a lower structure or distortion that this box can hold. The framework counts as standing if the order's mean over the atoms is over 0.2 and some element's is over 0.3.

| T (K) | O order | Si order | Se order | Zr order | Mean order | Relaxed energy (meV/atom) | Relaxed V (Å³/atom) | Atoms off their sites |
| --- | --- | --- | --- | --- | --- | --- | --- | --- |
| 300 | 0.97 | 0.97 | 0.97 | 0.98 | 0.97 | 0.0 | 25.439 | 0 |
| 650 | 0.94 | 0.93 | 0.92 | 0.97 | 0.93 | 0.0 | 25.444 | 0 |
| 1025 | 0.90 | 0.88 | 0.88 | 0.95 | 0.89 | 0.0 | 25.448 | 0 |
| 1400 | 0.86 | 0.81 | 0.79 | 0.90 | 0.81 | 0.0 | 25.443 | 0 |
| 1750 | 0.83 | 0.75 | 0.76 | 0.88 | 0.78 | 0.0 | 25.445 | 0 |

The framework stood for 50 ps at 300, 650, 1025, 1400 and 1750 K. Relaxed at 0 K, the last frame from 300, 650, 1025, 1400 and 1750 K returned to the starting structure. No element's own diffusion was resolved while the framework stood.

### Thermal motion

The atoms' paths were followed over the last 40 ps of each run.

The mean squared displacement of O, in Å²:

| Time (ps) | 300 K | 650 K | 1025 K | 1400 K | 1750 K |
| --- | --- | --- | --- | --- | --- |
| 0.05 | 0.057 | 0.112 | 0.175 | 0.227 | 0.295 |
| 0.10 | 0.076 | 0.151 | 0.237 | 0.304 | 0.394 |
| 0.15 | 0.104 | 0.210 | 0.327 | 0.418 | 0.539 |
| 0.25 | 0.132 | 0.256 | 0.396 | 0.518 | 0.667 |
| 0.45 | 0.125 | 0.251 | 0.406 | 0.576 | 0.695 |
| 0.75 | 0.129 | 0.236 | 0.428 | 0.645 | 0.709 |
| 1.35 | 0.133 | 0.252 | 0.436 | 0.752 | 0.742 |
| 2.30 | 0.129 | 0.255 | 0.389 | 0.670 | 0.712 |
| 4.00 | 0.151 | 0.263 | 0.385 | 0.589 | 0.651 |
| 6.00 | 0.127 | 0.217 | 0.384 | 0.669 | 0.696 |
| 8.00 | 0.117 | 0.249 | 0.418 | 0.594 | 0.672 |
| 10.00 | 0.151 | 0.279 | 0.401 | 0.659 | 0.685 |
| 12.00 | 0.149 | 0.236 | 0.374 | 0.581 | 0.708 |
| 14.00 | 0.119 | 0.245 | 0.414 | 0.648 | 0.728 |
| 16.00 | 0.107 | 0.279 | 0.468 | 0.590 | 0.724 |

The mean squared displacement of Si, in Å²:

| Time (ps) | 300 K | 650 K | 1025 K | 1400 K | 1750 K |
| --- | --- | --- | --- | --- | --- |
| 0.05 | 0.021 | 0.048 | 0.077 | 0.106 | 0.139 |
| 0.10 | 0.037 | 0.079 | 0.125 | 0.167 | 0.214 |
| 0.15 | 0.051 | 0.108 | 0.178 | 0.245 | 0.319 |
| 0.25 | 0.062 | 0.125 | 0.209 | 0.293 | 0.380 |
| 0.45 | 0.082 | 0.162 | 0.280 | 0.410 | 0.491 |
| 0.75 | 0.085 | 0.145 | 0.288 | 0.462 | 0.489 |
| 1.35 | 0.097 | 0.182 | 0.329 | 0.594 | 0.546 |
| 2.30 | 0.076 | 0.151 | 0.241 | 0.500 | 0.485 |
| 4.00 | 0.102 | 0.168 | 0.245 | 0.408 | 0.443 |
| 6.00 | 0.080 | 0.125 | 0.231 | 0.512 | 0.506 |
| 8.00 | 0.066 | 0.157 | 0.259 | 0.413 | 0.450 |
| 10.00 | 0.095 | 0.169 | 0.250 | 0.468 | 0.516 |
| 12.00 | 0.091 | 0.141 | 0.224 | 0.401 | 0.482 |
| 14.00 | 0.063 | 0.143 | 0.268 | 0.477 | 0.507 |
| 16.00 | 0.066 | 0.177 | 0.276 | 0.426 | 0.478 |

The mean squared displacement of Se, in Å²:

| Time (ps) | 300 K | 650 K | 1025 K | 1400 K | 1750 K |
| --- | --- | --- | --- | --- | --- |
| 0.05 | 0.020 | 0.043 | 0.068 | 0.089 | 0.116 |
| 0.10 | 0.051 | 0.109 | 0.174 | 0.233 | 0.308 |
| 0.15 | 0.069 | 0.143 | 0.234 | 0.320 | 0.426 |
| 0.25 | 0.084 | 0.167 | 0.279 | 0.388 | 0.516 |
| 0.45 | 0.091 | 0.179 | 0.319 | 0.460 | 0.593 |
| 0.75 | 0.095 | 0.168 | 0.336 | 0.513 | 0.587 |
| 1.35 | 0.103 | 0.196 | 0.371 | 0.634 | 0.639 |
| 2.30 | 0.091 | 0.174 | 0.278 | 0.526 | 0.564 |
| 4.00 | 0.109 | 0.188 | 0.285 | 0.471 | 0.536 |
| 6.00 | 0.088 | 0.153 | 0.283 | 0.555 | 0.599 |
| 8.00 | 0.077 | 0.180 | 0.304 | 0.452 | 0.556 |
| 10.00 | 0.101 | 0.189 | 0.295 | 0.511 | 0.599 |
| 12.00 | 0.099 | 0.165 | 0.270 | 0.452 | 0.592 |
| 14.00 | 0.078 | 0.166 | 0.305 | 0.523 | 0.591 |
| 16.00 | 0.078 | 0.193 | 0.332 | 0.481 | 0.589 |

The mean squared displacement of Zr, in Å²:

| Time (ps) | 300 K | 650 K | 1025 K | 1400 K | 1750 K |
| --- | --- | --- | --- | --- | --- |
| 0.05 | 0.016 | 0.035 | 0.056 | 0.074 | 0.097 |
| 0.10 | 0.035 | 0.075 | 0.125 | 0.168 | 0.229 |
| 0.15 | 0.045 | 0.094 | 0.160 | 0.217 | 0.305 |
| 0.25 | 0.057 | 0.115 | 0.203 | 0.281 | 0.397 |
| 0.45 | 0.062 | 0.122 | 0.235 | 0.327 | 0.443 |
| 0.75 | 0.062 | 0.111 | 0.256 | 0.358 | 0.450 |
| 1.35 | 0.060 | 0.123 | 0.279 | 0.434 | 0.472 |
| 2.30 | 0.062 | 0.116 | 0.191 | 0.333 | 0.401 |
| 4.00 | 0.066 | 0.112 | 0.197 | 0.349 | 0.426 |
| 6.00 | 0.057 | 0.103 | 0.201 | 0.389 | 0.447 |
| 8.00 | 0.053 | 0.115 | 0.212 | 0.310 | 0.411 |
| 10.00 | 0.062 | 0.117 | 0.211 | 0.351 | 0.439 |
| 12.00 | 0.058 | 0.110 | 0.197 | 0.327 | 0.438 |
| 14.00 | 0.054 | 0.106 | 0.216 | 0.361 | 0.417 |
| 16.00 | 0.053 | 0.121 | 0.236 | 0.344 | 0.414 |

U is the variance of an atom's position along one direction, for the atoms that kept to one site, with their mean position over each picosecond within 1 Å of it, and B = 8π²U is the thermal factor that diffraction would measure. Their errors are from the scatter among copies of one site, and from how far the run was off its temperature, and are doubled, since the copies don't move independently. The counts and the furthest move compare an atom's mean position in the last picosecond with that in the first, so they leave out vibration and fast turning. D is a sixth of the slope of the mean squared displacement, between a tenth and four tenths of the run. It is resolved if it's over three times its error, from resampling the atoms, and ten atoms went beyond 2 Å, or if it's over twice its error and five went beyond 6 Å. The element then diffuses if two went beyond 6 Å, and otherwise D is an upper limit. Short of that, it changes place if any atom went beyond 2 Å, and strays if over a quarter of its atoms didn't keep to one site. Otherwise it vibrates, off its site if half its atoms ended over 0.5 Å from any.

| T (K) | Element | Atoms | Kept one site | Median from a site (Å) | U (Å²) | B (Å²) | Over 2 Å | Over 6 Å | Furthest (Å) | D (cm²/s) | Verdict |
| --- | --- | --- | --- | --- | --- | --- | --- | --- | --- | --- | --- |
| 300 | O | 15 | 15 | 0.06 | 0.0218 ± 0.0007 | 1.72 ± 0.06 | 0 | 0 | 0.2 | not resolved | vibrates |
| 300 | Si | 45 | 45 | 0.06 | 0.0134 ± 0.0004 | 1.06 ± 0.03 | 0 | 0 | 0.2 | not resolved | vibrates |
| 300 | Se | 135 | 135 | 0.06 | 0.0151 ± 0.0004 | 1.19 ± 0.03 | 0 | 0 | 0.2 | not resolved | vibrates |
| 300 | Zr | 30 | 30 | 0.05 | 0.0096 ± 0.0003 | 0.76 ± 0.02 | 0 | 0 | 0.1 | not resolved | vibrates |
| 650 | O | 15 | 15 | 0.12 | 0.0413 ± 0.0013 | 3.26 ± 0.10 | 0 | 0 | 0.3 | not resolved | vibrates |
| 650 | Si | 45 | 45 | 0.12 | 0.0253 ± 0.0005 | 2.00 ± 0.04 | 0 | 0 | 0.3 | not resolved | vibrates |
| 650 | Se | 135 | 135 | 0.09 | 0.0288 ± 0.0005 | 2.27 ± 0.04 | 0 | 0 | 0.4 | not resolved | vibrates |
| 650 | Zr | 30 | 30 | 0.06 | 0.0186 ± 0.0005 | 1.47 ± 0.04 | 0 | 0 | 0.1 | not resolved | vibrates |
| 1025 | O | 15 | 15 | 0.11 | 0.0676 ± 0.0013 | 5.34 ± 0.10 | 0 | 0 | 0.4 | not resolved | vibrates |
| 1025 | Si | 45 | 45 | 0.10 | 0.0451 ± 0.0004 | 3.56 ± 0.04 | 0 | 0 | 0.5 | not resolved | vibrates |
| 1025 | Se | 135 | 135 | 0.09 | 0.0521 ± 0.0004 | 4.12 ± 0.03 | 0 | 0 | 0.6 | not resolved | vibrates |
| 1025 | Zr | 30 | 30 | 0.08 | 0.0383 ± 0.0005 | 3.02 ± 0.04 | 0 | 0 | 0.4 | not resolved | vibrates |
| 1400 | O | 15 | 15 | 0.16 | 0.1071 ± 0.0037 | 8.46 ± 0.30 | 0 | 0 | 0.4 | not resolved | vibrates |
| 1400 | Si | 45 | 43 | 0.21 | 0.0765 ± 0.0025 | 6.04 ± 0.20 | 0 | 0 | 0.3 | not resolved | vibrates |
| 1400 | Se | 135 | 122 | 0.20 | 0.0794 ± 0.0025 | 6.27 ± 0.19 | 0 | 0 | 0.5 | not resolved | vibrates |
| 1400 | Zr | 30 | 30 | 0.17 | 0.0582 ± 0.0021 | 4.59 ± 0.16 | 0 | 0 | 0.2 | not resolved | vibrates |
| 1750 | O | 15 | 15 | 0.18 | 0.1169 ± 0.0053 | 9.23 ± 0.42 | 0 | 0 | 0.5 | not resolved | vibrates |
| 1750 | Si | 45 | 42 | 0.21 | 0.0798 ± 0.0035 | 6.30 ± 0.27 | 0 | 0 | 0.5 | not resolved | vibrates |
| 1750 | Se | 135 | 128 | 0.23 | 0.0934 ± 0.0039 | 7.38 ± 0.31 | 0 | 0 | 0.7 | not resolved | vibrates |
| 1750 | Zr | 30 | 30 | 0.22 | 0.0705 ± 0.0031 | 5.57 ± 0.25 | 0 | 0 | 0.3 | not resolved | vibrates |

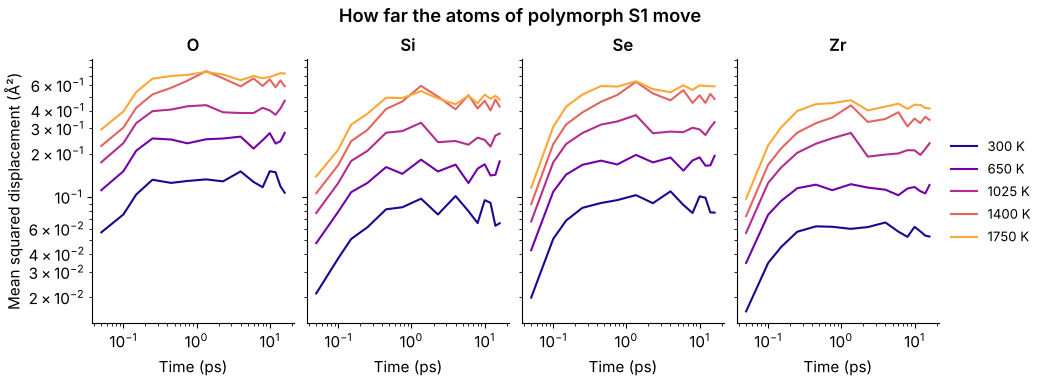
Each element's mean squared displacement against time in polymorph S1, with no defects put in. A level line is bounded motion, such as vibration or a group's turning, and one that keeps rising is hopping, diffusion or the sliding of layers or chains.

### Radial distributions

g(r) is the density of one element's atoms at a distance r from another's, over their mean density. It was gathered in the mean cell in steps of 0.05 Å, and is printed in steps of 0.1 Å from the first that isn't empty.

At 300 K:

| r (Å) | O–O | O–Si | O–Se | O–Zr | Si–Si | Si–Se | Si–Zr | Se–Se | Se–Zr | Zr–Zr |
| --- | --- | --- | --- | --- | --- | --- | --- | --- | --- | --- |
| 1.55 | 0 | 16.42 | 0 | 0 | 0 | 0 | 0 | 0 | 0 | 0 |
| 1.65 | 0 | 60.28 | 0 | 0 | 0 | 0 | 0 | 0 | 0 | 0 |
| 1.75 | 0 | 0.87 | 0 | 0 | 0 | 0 | 0 | 0 | 0 | 0 |
| 1.85 | 0 | 0 | 0 | 0 | 0 | 0 | 0 | 0 | 0 | 0 |
| 1.95 | 0 | 0 | 0 | 0 | 0 | 0 | 0 | 0 | 0 | 0 |
| 2.05 | 0 | 0 | 0 | 0 | 0 | 0 | 0 | 0 | 0 | 0 |
| 2.15 | 0 | 0 | 0 | 0 | 0 | 0.98 | 0 | 0 | 0 | 0 |
| 2.25 | 0 | 0 | 0 | 0 | 0 | 13.01 | 0 | 0 | 0 | 0 |
| 2.35 | 0 | 0 | 0 | 0 | 0 | 7.51 | 0 | 0 | 0 | 0 |
| 2.45 | 0 | 0 | 0 | 0 | 0 | 0.31 | 0 | 0 | 0.09 | 0 |
| 2.55 | 0 | 0 | 0 | 0 | 0 | 0 | 0 | 0 | 2.32 | 0 |
| 2.65 | 0 | 0 | 0 | 0 | 0 | 0 | 0 | 0 | 7.69 | 0 |
| 2.75 | 0 | 0 | 0 | 0 | 0 | 0 | 0 | 0 | 11.58 | 0 |
| 2.85 | 0 | 0 | 0 | 0 | 0 | 0 | 0 | 0 | 7.63 | 0 |
| 2.95 | 0.65 | 0 | 0.08 | 0 | 0.09 | 0 | 0 | 0.02 | 1.98 | 0 |
| 3.05 | 1.14 | 0 | 1.23 | 0 | 2.57 | 0 | 0 | 0.17 | 0.24 | 0 |
| 3.15 | 3.60 | 0 | 5.50 | 0 | 3.99 | 0 | 0.07 | 0.55 | 0.02 | 0 |
| 3.25 | 4.56 | 0 | 8.13 | 0 | 0.42 | 0 | 0.86 | 1.09 | 0 | 0 |
| 3.35 | 7.27 | 0.05 | 3.85 | 0 | 0.64 | 0 | 3.21 | 2.07 | 0 | 0.41 |
| 3.45 | 6.67 | 0.16 | 0.73 | 0 | 3.89 | 0 | 3.50 | 3.13 | 0 | 5.71 |
| 3.55 | 8.13 | 0.99 | 0.07 | 0 | 7.51 | 0 | 1.07 | 3.70 | 0 | 12.92 |
| 3.65 | 5.78 | 2.43 | 0.09 | 0 | 3.66 | 0.01 | 0.11 | 3.01 | 0 | 4.91 |
| 3.75 | 4.55 | 4.97 | 0.15 | 0 | 0.52 | 0.05 | 0.01 | 2.58 | 0 | 0.46 |
| 3.85 | 3.43 | 5.88 | 0.22 | 0.10 | 0.01 | 0.21 | 0.04 | 2.53 | 0.02 | 0.34 |
| 3.95 | 2.42 | 5.42 | 0.23 | 0.68 | 0 | 0.63 | 0.61 | 2.02 | 0.05 | 1.93 |
| 4.05 | 0.90 | 4.21 | 0.27 | 1.76 | 0 | 1.32 | 2.69 | 1.29 | 0.09 | 5.27 |
| 4.15 | 0.19 | 2.11 | 0.25 | 3.85 | 0 | 2.08 | 4.39 | 0.82 | 0.21 | 6.00 |
| 4.25 | 0.09 | 0.86 | 0.14 | 4.63 | 0 | 2.02 | 3.12 | 0.58 | 0.48 | 3.49 |
| 4.35 | 0.04 | 0.46 | 0.16 | 3.91 | 0.01 | 1.30 | 0.89 | 0.49 | 1.25 | 0.86 |
| 4.45 | 0 | 0.49 | 0.31 | 1.64 | 0.11 | 0.82 | 0.08 | 0.37 | 1.81 | 0.14 |
| 4.55 | 0 | 0.36 | 0.62 | 0.41 | 0.56 | 1.08 | 0.01 | 0.30 | 1.73 | 0.01 |
| 4.65 | 0 | 0.22 | 1.08 | 0.08 | 2.02 | 1.53 | 0 | 0.34 | 1.07 | 0 |
| 4.75 | 0 | 0.11 | 1.36 | 0 | 2.34 | 1.37 | 0 | 0.54 | 0.55 | 0 |
| 4.85 | 0 | 0.05 | 1.58 | 0 | 1.35 | 0.83 | 0 | 0.71 | 0.26 | 0 |
| 4.95 | 0 | 0 | 1.06 | 0 | 0.54 | 0.46 | 0 | 0.80 | 0.30 | 0 |
| 5.05 | 0 | 0 | 0.62 | 0 | 0.50 | 0.36 | 0.01 | 0.81 | 0.49 | 0 |
| 5.15 | 0 | 0 | 0.35 | 0 | 0.59 | 0.66 | 0.04 | 0.96 | 0.52 | 0 |
| 5.25 | 0 | 0.02 | 0.22 | 0 | 0.52 | 1.30 | 0.10 | 1.09 | 0.35 | 0 |
| 5.35 | 0 | 0.08 | 0.21 | 0 | 0.43 | 1.86 | 0.23 | 0.93 | 0.36 | 0 |
| 5.45 | 0 | 0.23 | 0.25 | 0 | 0.31 | 2.18 | 0.31 | 0.59 | 0.74 | 0 |
| 5.55 | 0 | 0.52 | 0.47 | 0 | 0.19 | 2.07 | 0.41 | 0.45 | 2.01 | 0 |
| 5.65 | 0 | 0.80 | 0.78 | 0 | 0.16 | 1.48 | 0.65 | 0.52 | 3.72 | 0 |
| 5.75 | 0 | 0.88 | 1.34 | 0 | 0.37 | 1.19 | 0.93 | 0.63 | 3.95 | 0 |
| 5.85 | 0 | 0.71 | 1.79 | 0 | 0.53 | 1.05 | 1.21 | 0.64 | 2.61 | 0 |
| 5.95 | 0 | 0.49 | 1.91 | 0 | 0.76 | 0.98 | 1.57 | 0.74 | 1.38 | 0 |

At 650 K:

| r (Å) | O–O | O–Si | O–Se | O–Zr | Si–Si | Si–Se | Si–Zr | Se–Se | Se–Zr | Zr–Zr |
| --- | --- | --- | --- | --- | --- | --- | --- | --- | --- | --- |
| 1.55 | 0 | 20.56 | 0 | 0 | 0 | 0 | 0 | 0 | 0 | 0 |
| 1.65 | 0 | 53.55 | 0 | 0 | 0 | 0 | 0 | 0 | 0 | 0 |
| 1.75 | 0 | 4.02 | 0 | 0 | 0 | 0 | 0 | 0 | 0 | 0 |
| 1.85 | 0 | 0 | 0 | 0 | 0 | 0 | 0 | 0 | 0 | 0 |
| 1.95 | 0 | 0 | 0 | 0 | 0 | 0 | 0 | 0 | 0 | 0 |
| 2.05 | 0 | 0 | 0 | 0 | 0 | 0.05 | 0 | 0 | 0 | 0 |
| 2.15 | 0 | 0 | 0 | 0 | 0 | 2.41 | 0 | 0 | 0 | 0 |
| 2.25 | 0 | 0 | 0 | 0 | 0 | 9.93 | 0 | 0 | 0 | 0 |
| 2.35 | 0 | 0 | 0 | 0 | 0 | 7.68 | 0 | 0 | 0.01 | 0 |
| 2.45 | 0 | 0 | 0 | 0 | 0 | 1.65 | 0 | 0 | 0.48 | 0 |
| 2.55 | 0 | 0 | 0 | 0 | 0 | 0.16 | 0 | 0 | 3.26 | 0 |
| 2.65 | 0.12 | 0 | 0 | 0 | 0 | 0.01 | 0 | 0 | 7.03 | 0 |
| 2.75 | 0.22 | 0 | 0 | 0 | 0 | 0 | 0 | 0 | 9.47 | 0 |
| 2.85 | 0.91 | 0 | 0.05 | 0 | 0 | 0 | 0 | 0.01 | 6.86 | 0 |
| 2.95 | 1.33 | 0 | 0.60 | 0 | 0.37 | 0 | 0 | 0.06 | 3.23 | 0 |
| 3.05 | 2.12 | 0.03 | 1.97 | 0 | 2.32 | 0 | 0.03 | 0.26 | 0.98 | 0 |
| 3.15 | 5.01 | 0.01 | 4.52 | 0 | 3.54 | 0 | 0.35 | 0.63 | 0.28 | 0 |
| 3.25 | 5.25 | 0.14 | 6.42 | 0 | 1.16 | 0 | 1.37 | 1.28 | 0.05 | 0.14 |
| 3.35 | 5.75 | 0.33 | 4.06 | 0 | 1.50 | 0 | 2.41 | 2.02 | 0.01 | 1.17 |
| 3.45 | 5.92 | 0.80 | 1.67 | 0.07 | 3.50 | 0 | 2.45 | 2.77 | 0 | 5.67 |
| 3.55 | 4.87 | 1.73 | 0.40 | 0.03 | 5.18 | 0.01 | 1.57 | 3.27 | 0.01 | 9.24 |
| 3.65 | 4.99 | 2.75 | 0.12 | 0.11 | 3.87 | 0.04 | 0.58 | 3.13 | 0.01 | 6.18 |
| 3.75 | 3.88 | 4.02 | 0.17 | 0.19 | 1.67 | 0.11 | 0.16 | 2.73 | 0.02 | 2.00 |
| 3.85 | 3.24 | 4.67 | 0.14 | 0.66 | 0.29 | 0.34 | 0.29 | 2.36 | 0.06 | 1.41 |
| 3.95 | 2.71 | 4.14 | 0.20 | 1.27 | 0.05 | 0.73 | 1.02 | 1.85 | 0.07 | 2.52 |
| 4.05 | 1.68 | 3.81 | 0.19 | 1.94 | 0.01 | 1.23 | 2.35 | 1.44 | 0.15 | 4.11 |
| 4.15 | 0.92 | 2.61 | 0.22 | 2.98 | 0.01 | 1.71 | 3.19 | 0.94 | 0.31 | 4.59 |
| 4.25 | 0.55 | 1.33 | 0.28 | 3.19 | 0 | 1.69 | 2.86 | 0.67 | 0.60 | 3.64 |
| 4.35 | 0.31 | 0.85 | 0.29 | 3.04 | 0.06 | 1.39 | 1.48 | 0.52 | 1.04 | 1.35 |
| 4.45 | 0.13 | 0.59 | 0.47 | 2.19 | 0.31 | 1.17 | 0.51 | 0.42 | 1.44 | 0.46 |
| 4.55 | 0.12 | 0.46 | 0.70 | 1.16 | 0.87 | 1.16 | 0.12 | 0.41 | 1.50 | 0.23 |
| 4.65 | 0.08 | 0.30 | 0.89 | 0.30 | 1.45 | 1.30 | 0.01 | 0.46 | 1.08 | 0.02 |
| 4.75 | 0.04 | 0.17 | 1.12 | 0.13 | 1.91 | 1.28 | 0 | 0.53 | 0.71 | 0.01 |
| 4.85 | 0 | 0.12 | 1.12 | 0.04 | 1.47 | 0.87 | 0 | 0.69 | 0.49 | 0 |
| 4.95 | 0.03 | 0.08 | 1.09 | 0 | 0.83 | 0.63 | 0.01 | 0.75 | 0.42 | 0 |
| 5.05 | 0 | 0.02 | 0.80 | 0 | 0.51 | 0.54 | 0.04 | 0.78 | 0.46 | 0 |
| 5.15 | 0 | 0.03 | 0.49 | 0 | 0.40 | 0.80 | 0.09 | 0.90 | 0.44 | 0 |
| 5.25 | 0 | 0.08 | 0.40 | 0 | 0.41 | 1.20 | 0.15 | 0.98 | 0.48 | 0 |
| 5.35 | 0 | 0.17 | 0.33 | 0 | 0.46 | 1.68 | 0.23 | 0.86 | 0.56 | 0 |
| 5.45 | 0 | 0.23 | 0.37 | 0 | 0.42 | 1.95 | 0.31 | 0.69 | 1.01 | 0 |
| 5.55 | 0 | 0.33 | 0.50 | 0 | 0.33 | 1.84 | 0.46 | 0.55 | 1.96 | 0 |
| 5.65 | 0 | 0.50 | 0.87 | 0 | 0.29 | 1.57 | 0.76 | 0.54 | 2.82 | 0 |
| 5.75 | 0 | 0.55 | 1.21 | 0.02 | 0.37 | 1.25 | 0.78 | 0.61 | 3.22 | 0 |
| 5.85 | 0 | 0.57 | 1.57 | 0.03 | 0.50 | 1.06 | 1.01 | 0.72 | 2.67 | 0 |
| 5.95 | 0.02 | 0.58 | 1.72 | 0.07 | 0.56 | 0.98 | 1.24 | 0.81 | 1.95 | 0.01 |

At 1025 K:

| r (Å) | O–O | O–Si | O–Se | O–Zr | Si–Si | Si–Se | Si–Zr | Se–Se | Se–Zr | Zr–Zr |
| --- | --- | --- | --- | --- | --- | --- | --- | --- | --- | --- |
| 1.45 | 0 | 0.26 | 0 | 0 | 0 | 0 | 0 | 0 | 0 | 0 |
| 1.55 | 0 | 22.46 | 0 | 0 | 0 | 0 | 0 | 0 | 0 | 0 |
| 1.65 | 0 | 46.86 | 0 | 0 | 0 | 0 | 0 | 0 | 0 | 0 |
| 1.75 | 0 | 9.08 | 0 | 0 | 0 | 0 | 0 | 0 | 0 | 0 |
| 1.85 | 0 | 0.21 | 0 | 0 | 0 | 0 | 0 | 0 | 0 | 0 |
| 1.95 | 0 | 0 | 0 | 0 | 0 | 0 | 0 | 0 | 0 | 0 |
| 2.05 | 0 | 0 | 0 | 0 | 0 | 0.19 | 0 | 0 | 0 | 0 |
| 2.15 | 0 | 0 | 0 | 0 | 0 | 3.18 | 0 | 0 | 0 | 0 |
| 2.25 | 0 | 0 | 0 | 0 | 0 | 8.76 | 0 | 0 | 0 | 0 |
| 2.35 | 0.15 | 0 | 0 | 0 | 0 | 7.09 | 0 | 0 | 0.10 | 0 |
| 2.45 | 0 | 0 | 0 | 0 | 0 | 2.40 | 0 | 0 | 1.01 | 0 |
| 2.55 | 0 | 0 | 0 | 0 | 0 | 0.50 | 0 | 0 | 3.66 | 0 |
| 2.65 | 0.24 | 0 | 0.01 | 0 | 0 | 0.06 | 0 | 0 | 6.74 | 0 |
| 2.75 | 1.02 | 0 | 0.04 | 0 | 0 | 0.01 | 0 | 0.01 | 7.76 | 0 |
| 2.85 | 1.55 | 0 | 0.29 | 0 | 0.02 | 0 | 0 | 0.04 | 6.31 | 0 |
| 2.95 | 2.14 | 0 | 1.08 | 0 | 0.54 | 0 | 0.04 | 0.14 | 3.70 | 0 |
| 3.05 | 3.08 | 0.09 | 2.72 | 0 | 2.21 | 0 | 0.14 | 0.33 | 1.65 | 0.02 |
| 3.15 | 4.59 | 0.13 | 4.10 | 0 | 2.99 | 0 | 0.60 | 0.74 | 0.70 | 0.04 |
| 3.25 | 4.71 | 0.31 | 5.01 | 0.04 | 1.98 | 0 | 1.19 | 1.27 | 0.24 | 0.44 |
| 3.35 | 5.49 | 0.61 | 3.93 | 0.02 | 1.86 | 0.01 | 2.15 | 1.96 | 0.07 | 2.34 |
| 3.45 | 4.68 | 1.33 | 2.04 | 0.04 | 3.22 | 0.01 | 1.97 | 2.69 | 0.03 | 5.66 |
| 3.55 | 4.36 | 2.32 | 0.76 | 0.08 | 4.24 | 0.02 | 1.50 | 2.93 | 0.02 | 6.74 |
| 3.65 | 4.63 | 2.63 | 0.31 | 0.30 | 3.75 | 0.07 | 0.96 | 2.91 | 0.02 | 5.55 |
| 3.75 | 3.90 | 3.47 | 0.15 | 0.54 | 2.11 | 0.22 | 0.49 | 2.64 | 0.03 | 3.64 |
| 3.85 | 2.57 | 3.82 | 0.11 | 0.97 | 0.68 | 0.45 | 0.62 | 2.24 | 0.04 | 2.36 |
| 3.95 | 2.01 | 3.59 | 0.13 | 1.39 | 0.13 | 0.78 | 1.31 | 1.82 | 0.09 | 2.65 |
| 4.05 | 2.72 | 3.10 | 0.19 | 2.07 | 0.06 | 1.16 | 2.05 | 1.45 | 0.21 | 3.52 |
| 4.15 | 1.37 | 2.76 | 0.27 | 2.78 | 0.01 | 1.42 | 2.63 | 1.12 | 0.34 | 3.14 |
| 4.25 | 0.70 | 1.91 | 0.32 | 2.58 | 0.07 | 1.54 | 2.31 | 0.77 | 0.65 | 3.27 |
| 4.35 | 0.49 | 1.19 | 0.47 | 2.42 | 0.18 | 1.42 | 1.71 | 0.62 | 0.97 | 2.20 |
| 4.45 | 0.38 | 0.75 | 0.59 | 1.94 | 0.43 | 1.22 | 0.82 | 0.52 | 1.20 | 1.05 |
| 4.55 | 0.41 | 0.37 | 0.63 | 1.28 | 0.90 | 1.17 | 0.35 | 0.47 | 1.21 | 0.51 |
| 4.65 | 0.12 | 0.29 | 0.85 | 0.71 | 1.33 | 1.21 | 0.11 | 0.56 | 1.06 | 0.13 |
| 4.75 | 0.04 | 0.26 | 0.90 | 0.32 | 1.39 | 1.11 | 0.05 | 0.60 | 0.82 | 0.03 |
| 4.85 | 0 | 0.13 | 0.97 | 0.13 | 1.37 | 0.92 | 0.01 | 0.65 | 0.61 | 0.01 |
| 4.95 | 0 | 0.14 | 0.87 | 0.06 | 0.86 | 0.73 | 0.03 | 0.75 | 0.55 | 0.01 |
| 5.05 | 0 | 0.10 | 0.76 | 0.02 | 0.64 | 0.74 | 0.07 | 0.80 | 0.50 | 0 |
| 5.15 | 0 | 0.14 | 0.59 | 0 | 0.47 | 0.92 | 0.07 | 0.85 | 0.49 | 0 |
| 5.25 | 0 | 0.16 | 0.54 | 0 | 0.43 | 1.19 | 0.15 | 0.89 | 0.55 | 0 |
| 5.35 | 0 | 0.16 | 0.44 | 0.01 | 0.41 | 1.50 | 0.17 | 0.87 | 0.75 | 0 |
| 5.45 | 0 | 0.21 | 0.52 | 0 | 0.36 | 1.76 | 0.27 | 0.75 | 1.18 | 0 |
| 5.55 | 0 | 0.28 | 0.69 | 0 | 0.35 | 1.75 | 0.43 | 0.66 | 1.90 | 0 |
| 5.65 | 0 | 0.37 | 0.93 | 0 | 0.39 | 1.55 | 0.55 | 0.60 | 2.39 | 0 |
| 5.75 | 0 | 0.41 | 1.20 | 0.02 | 0.42 | 1.33 | 0.80 | 0.64 | 2.59 | 0 |
| 5.85 | 0 | 0.43 | 1.31 | 0.07 | 0.45 | 1.12 | 0.95 | 0.76 | 2.46 | 0 |
| 5.95 | 0 | 0.44 | 1.45 | 0.07 | 0.53 | 0.94 | 1.18 | 0.83 | 2.09 | 0.03 |

At 1400 K:

| r (Å) | O–O | O–Si | O–Se | O–Zr | Si–Si | Si–Se | Si–Zr | Se–Se | Se–Zr | Zr–Zr |
| --- | --- | --- | --- | --- | --- | --- | --- | --- | --- | --- |
| 1.45 | 0 | 1.06 | 0 | 0 | 0 | 0 | 0 | 0 | 0 | 0 |
| 1.55 | 0 | 25.30 | 0 | 0 | 0 | 0 | 0 | 0 | 0 | 0 |
| 1.65 | 0 | 42.54 | 0 | 0 | 0 | 0 | 0 | 0 | 0 | 0 |
| 1.75 | 0 | 10.55 | 0 | 0 | 0 | 0 | 0 | 0 | 0 | 0 |
| 1.85 | 0 | 1.11 | 0 | 0 | 0 | 0 | 0 | 0 | 0 | 0 |
| 1.95 | 0 | 0.12 | 0 | 0 | 0 | 0 | 0 | 0 | 0 | 0 |
| 2.05 | 0 | 0 | 0 | 0 | 0 | 0.40 | 0 | 0 | 0 | 0 |
| 2.15 | 0 | 0 | 0 | 0 | 0 | 3.65 | 0 | 0 | 0 | 0 |
| 2.25 | 0 | 0 | 0 | 0 | 0 | 7.70 | 0 | 0 | 0.01 | 0 |
| 2.35 | 0 | 0 | 0 | 0 | 0 | 6.76 | 0 | 0 | 0.12 | 0 |
| 2.45 | 0 | 0 | 0 | 0 | 0 | 2.84 | 0 | 0 | 1.32 | 0 |
| 2.55 | 0.39 | 0 | 0 | 0 | 0 | 0.91 | 0 | 0 | 3.80 | 0 |
| 2.65 | 0.37 | 0 | 0.01 | 0 | 0 | 0.21 | 0 | 0 | 6.46 | 0 |
| 2.75 | 0.90 | 0 | 0.15 | 0.03 | 0.01 | 0.04 | 0.01 | 0.02 | 7.51 | 0 |
| 2.85 | 1.91 | 0 | 0.44 | 0 | 0.11 | 0.01 | 0.01 | 0.07 | 5.82 | 0 |
| 2.95 | 2.16 | 0.03 | 1.23 | 0 | 0.83 | 0 | 0.07 | 0.20 | 3.69 | 0 |
| 3.05 | 4.44 | 0.12 | 2.73 | 0 | 2.02 | 0 | 0.25 | 0.40 | 2.01 | 0 |
| 3.15 | 4.87 | 0.27 | 4.13 | 0.04 | 2.82 | 0 | 0.73 | 0.78 | 0.86 | 0.11 |
| 3.25 | 4.07 | 0.49 | 4.26 | 0.02 | 2.22 | 0 | 1.24 | 1.38 | 0.45 | 0.77 |
| 3.35 | 4.61 | 0.91 | 3.73 | 0 | 2.13 | 0.01 | 1.93 | 1.89 | 0.21 | 1.93 |
| 3.45 | 5.00 | 1.42 | 2.25 | 0.25 | 3.25 | 0.03 | 1.65 | 2.42 | 0.09 | 5.13 |
| 3.55 | 4.11 | 2.13 | 1.12 | 0.26 | 3.61 | 0.04 | 1.60 | 2.79 | 0.05 | 6.62 |
| 3.65 | 4.14 | 2.93 | 0.45 | 0.44 | 3.32 | 0.15 | 1.05 | 2.77 | 0.03 | 6.10 |
| 3.75 | 3.54 | 3.23 | 0.18 | 0.61 | 2.21 | 0.25 | 0.71 | 2.53 | 0.02 | 4.08 |
| 3.85 | 2.73 | 3.50 | 0.16 | 1.08 | 1.08 | 0.46 | 0.95 | 2.18 | 0.04 | 2.55 |
| 3.95 | 2.76 | 3.20 | 0.19 | 1.86 | 0.43 | 0.77 | 1.33 | 1.79 | 0.09 | 2.84 |
| 4.05 | 1.58 | 3.22 | 0.24 | 1.92 | 0.15 | 1.07 | 1.98 | 1.44 | 0.16 | 3.07 |
| 4.15 | 1.46 | 2.53 | 0.27 | 2.23 | 0.07 | 1.31 | 2.33 | 1.05 | 0.35 | 3.55 |
| 4.25 | 1.05 | 1.95 | 0.37 | 2.45 | 0.10 | 1.38 | 1.87 | 0.78 | 0.58 | 2.53 |
| 4.35 | 0.68 | 1.25 | 0.49 | 2.06 | 0.22 | 1.29 | 1.75 | 0.65 | 0.85 | 2.19 |
| 4.45 | 0.69 | 0.89 | 0.57 | 2.04 | 0.48 | 1.19 | 1.07 | 0.58 | 1.03 | 1.38 |
| 4.55 | 0.54 | 0.58 | 0.75 | 1.34 | 0.83 | 1.17 | 0.62 | 0.57 | 1.11 | 0.66 |
| 4.65 | 0.12 | 0.45 | 0.75 | 0.81 | 1.17 | 1.12 | 0.19 | 0.60 | 0.98 | 0.32 |
| 4.75 | 0.08 | 0.29 | 0.90 | 0.49 | 1.25 | 1.06 | 0.09 | 0.66 | 0.86 | 0.10 |
| 4.85 | 0.04 | 0.23 | 0.87 | 0.19 | 1.14 | 0.93 | 0.05 | 0.74 | 0.73 | 0.04 |
| 4.95 | 0.07 | 0.18 | 0.86 | 0.09 | 0.99 | 0.90 | 0.02 | 0.78 | 0.62 | 0.01 |
| 5.05 | 0 | 0.16 | 0.74 | 0.02 | 0.68 | 0.87 | 0.04 | 0.81 | 0.56 | 0.02 |
| 5.15 | 0.03 | 0.17 | 0.63 | 0.01 | 0.53 | 1.00 | 0.04 | 0.86 | 0.53 | 0 |
| 5.25 | 0 | 0.22 | 0.55 | 0 | 0.39 | 1.21 | 0.08 | 0.91 | 0.61 | 0 |
| 5.35 | 0 | 0.26 | 0.60 | 0 | 0.40 | 1.52 | 0.12 | 0.86 | 0.82 | 0 |
| 5.45 | 0 | 0.25 | 0.69 | 0 | 0.45 | 1.63 | 0.18 | 0.77 | 1.17 | 0 |
| 5.55 | 0 | 0.31 | 0.76 | 0.05 | 0.42 | 1.66 | 0.29 | 0.73 | 1.63 | 0.01 |
| 5.65 | 0 | 0.39 | 0.99 | 0.03 | 0.54 | 1.50 | 0.34 | 0.68 | 2.21 | 0 |
| 5.75 | 0 | 0.38 | 1.13 | 0.08 | 0.44 | 1.33 | 0.46 | 0.72 | 2.46 | 0.01 |
| 5.85 | 0 | 0.37 | 1.26 | 0.12 | 0.47 | 1.12 | 0.75 | 0.75 | 2.26 | 0.01 |
| 5.95 | 0.05 | 0.35 | 1.34 | 0.18 | 0.53 | 0.95 | 1.07 | 0.88 | 1.99 | 0.08 |

At 1750 K:

| r (Å) | O–O | O–Si | O–Se | O–Zr | Si–Si | Si–Se | Si–Zr | Se–Se | Se–Zr | Zr–Zr |
| --- | --- | --- | --- | --- | --- | --- | --- | --- | --- | --- |
| 1.45 | 0 | 1.06 | 0 | 0 | 0 | 0 | 0 | 0 | 0 | 0 |
| 1.55 | 0 | 22.84 | 0 | 0 | 0 | 0 | 0 | 0 | 0 | 0 |
| 1.65 | 0 | 39.50 | 0 | 0 | 0 | 0 | 0 | 0 | 0 | 0 |
| 1.75 | 0 | 14.64 | 0 | 0 | 0 | 0 | 0 | 0 | 0 | 0 |
| 1.85 | 0 | 1.72 | 0 | 0 | 0 | 0 | 0 | 0 | 0 | 0 |
| 1.95 | 0 | 0.31 | 0 | 0 | 0 | 0.02 | 0 | 0 | 0 | 0 |
| 2.05 | 0 | 0 | 0 | 0 | 0 | 0.70 | 0 | 0 | 0 | 0 |
| 2.15 | 0 | 0 | 0 | 0 | 0 | 3.76 | 0 | 0 | 0 | 0 |
| 2.25 | 0.17 | 0 | 0 | 0 | 0 | 6.61 | 0 | 0 | 0.03 | 0 |
| 2.35 | 0 | 0 | 0 | 0 | 0 | 6.27 | 0 | 0 | 0.36 | 0 |
| 2.45 | 0.28 | 0 | 0 | 0 | 0 | 3.31 | 0 | 0 | 1.65 | 0 |
| 2.55 | 0.26 | 0 | 0.01 | 0 | 0 | 1.22 | 0 | 0.01 | 4.02 | 0 |
| 2.65 | 0.61 | 0.02 | 0.06 | 0.06 | 0 | 0.39 | 0.01 | 0.01 | 6.21 | 0 |
| 2.75 | 1.26 | 0.02 | 0.23 | 0 | 0.04 | 0.11 | 0.01 | 0.05 | 6.22 | 0 |
| 2.85 | 2.23 | 0.04 | 0.74 | 0.05 | 0.15 | 0.03 | 0.06 | 0.12 | 5.15 | 0 |
| 2.95 | 2.67 | 0.02 | 1.61 | 0.02 | 1.09 | 0.01 | 0.14 | 0.27 | 3.51 | 0 |
| 3.05 | 4.43 | 0.37 | 2.61 | 0.05 | 1.95 | 0 | 0.37 | 0.51 | 2.10 | 0.05 |
| 3.15 | 4.79 | 0.43 | 3.58 | 0.06 | 2.87 | 0 | 0.62 | 0.87 | 1.27 | 0.28 |
| 3.25 | 4.77 | 0.68 | 3.78 | 0.08 | 2.32 | 0.01 | 1.22 | 1.33 | 0.71 | 1.06 |
| 3.35 | 3.99 | 1.08 | 3.27 | 0.19 | 2.21 | 0.04 | 1.46 | 1.89 | 0.42 | 2.85 |
| 3.45 | 3.85 | 1.63 | 2.35 | 0.25 | 2.92 | 0.07 | 1.48 | 2.30 | 0.22 | 4.42 |
| 3.55 | 3.57 | 2.16 | 1.39 | 0.48 | 3.16 | 0.12 | 1.48 | 2.49 | 0.15 | 5.34 |
| 3.65 | 4.47 | 2.42 | 0.77 | 0.55 | 2.85 | 0.21 | 1.12 | 2.61 | 0.10 | 5.41 |
| 3.75 | 3.20 | 3.06 | 0.43 | 0.84 | 2.14 | 0.34 | 1.19 | 2.40 | 0.10 | 4.23 |
| 3.85 | 2.28 | 3.22 | 0.26 | 1.20 | 1.49 | 0.54 | 1.26 | 2.14 | 0.12 | 3.07 |
| 3.95 | 1.94 | 3.08 | 0.29 | 1.26 | 0.69 | 0.81 | 1.46 | 1.84 | 0.17 | 2.73 |
| 4.05 | 2.16 | 2.73 | 0.33 | 1.79 | 0.30 | 0.96 | 1.76 | 1.44 | 0.25 | 2.69 |
| 4.15 | 1.31 | 2.34 | 0.28 | 1.96 | 0.20 | 1.22 | 1.84 | 1.14 | 0.37 | 2.60 |
| 4.25 | 1.01 | 1.94 | 0.42 | 2.17 | 0.16 | 1.25 | 1.88 | 0.91 | 0.56 | 2.66 |
| 4.35 | 1.24 | 1.49 | 0.46 | 1.83 | 0.33 | 1.23 | 1.68 | 0.75 | 0.78 | 2.13 |
| 4.45 | 0.52 | 0.98 | 0.51 | 1.76 | 0.53 | 1.26 | 1.02 | 0.67 | 0.86 | 1.75 |
| 4.55 | 0.58 | 0.75 | 0.65 | 1.33 | 0.86 | 1.18 | 0.60 | 0.65 | 0.96 | 1.12 |
| 4.65 | 0.44 | 0.47 | 0.65 | 0.98 | 1.03 | 1.06 | 0.40 | 0.60 | 0.94 | 0.64 |
| 4.75 | 0.31 | 0.35 | 0.74 | 0.69 | 1.20 | 1.04 | 0.17 | 0.66 | 0.83 | 0.27 |
| 4.85 | 0.15 | 0.23 | 0.78 | 0.38 | 1.03 | 0.97 | 0.10 | 0.68 | 0.72 | 0.11 |
| 4.95 | 0.04 | 0.18 | 0.74 | 0.21 | 0.86 | 0.93 | 0.09 | 0.74 | 0.72 | 0.13 |
| 5.05 | 0 | 0.23 | 0.73 | 0.07 | 0.65 | 0.95 | 0.06 | 0.77 | 0.67 | 0.04 |
| 5.15 | 0.07 | 0.18 | 0.71 | 0.06 | 0.51 | 1.03 | 0.10 | 0.84 | 0.69 | 0.02 |
| 5.25 | 0.03 | 0.29 | 0.71 | 0.02 | 0.44 | 1.20 | 0.12 | 0.85 | 0.78 | 0.02 |
| 5.35 | 0 | 0.32 | 0.69 | 0.02 | 0.47 | 1.41 | 0.21 | 0.83 | 1.01 | 0 |
| 5.45 | 0 | 0.27 | 0.76 | 0.03 | 0.45 | 1.55 | 0.27 | 0.81 | 1.24 | 0 |
| 5.55 | 0 | 0.30 | 0.84 | 0.10 | 0.44 | 1.51 | 0.33 | 0.73 | 1.58 | 0 |
| 5.65 | 0 | 0.36 | 0.97 | 0.09 | 0.40 | 1.44 | 0.46 | 0.76 | 1.93 | 0.01 |
| 5.75 | 0 | 0.38 | 1.11 | 0.12 | 0.50 | 1.32 | 0.60 | 0.79 | 2.04 | 0.03 |
| 5.85 | 0.08 | 0.42 | 1.14 | 0.15 | 0.49 | 1.20 | 0.77 | 0.82 | 2.13 | 0.06 |
| 5.95 | 0.07 | 0.39 | 1.34 | 0.13 | 0.49 | 1.00 | 1.03 | 0.90 | 1.92 | 0.09 |

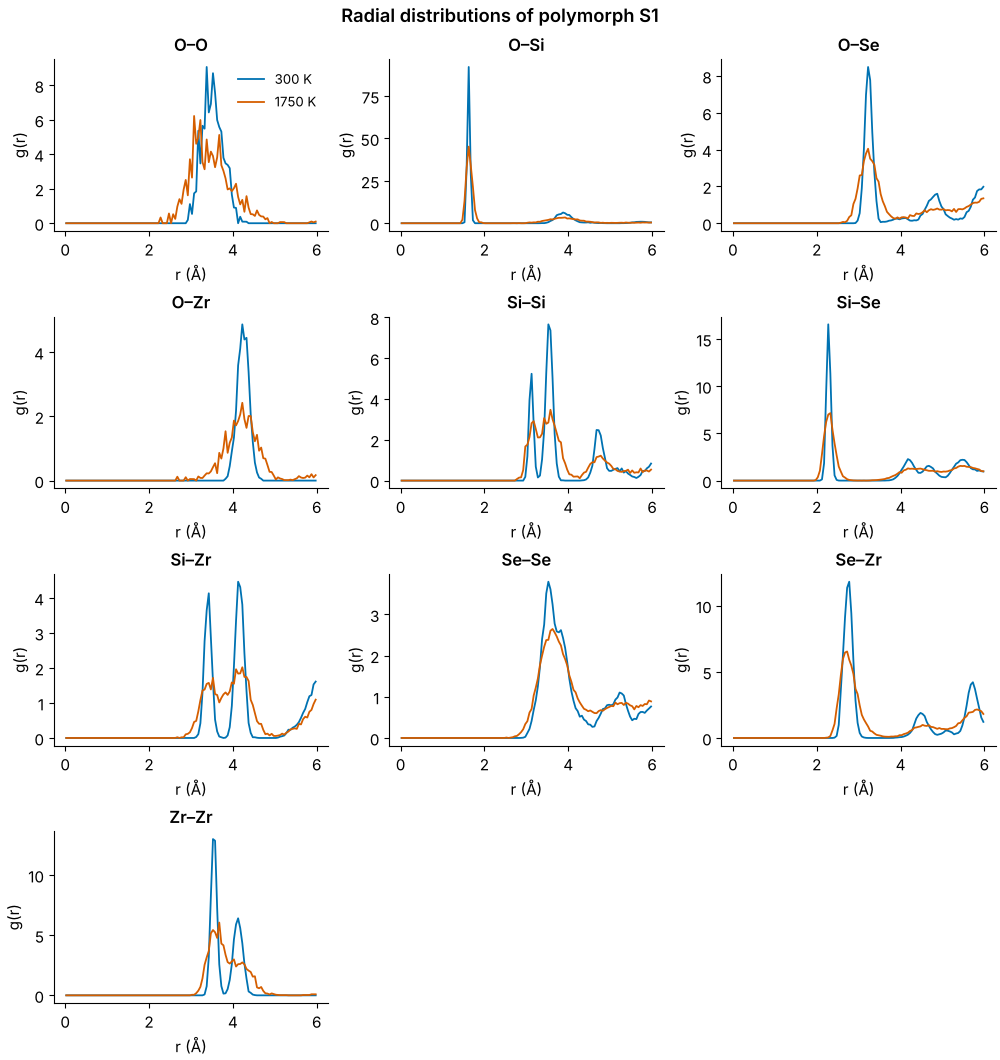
The radial distribution of each pair of elements in polymorph S1, at 300 and 1750 K.

The number of neighbours is the integral of 4πr²ρ g(r) out to the minimum after the first peak, on the finer steps. A peak under 0.8 doesn't count, and a pair is left out unless g(r), smoothed, then falls to under 1 and under 0.6 of the peak within the range gathered.

| T (K) | Pair | Peak (Å) | Height | Minimum (Å) | Of the second round the first | Of the first round the second |
| --- | --- | --- | --- | --- | --- | --- |
| 300 | O–O | 3.38 | 9.1 | 4.50 | 2.00 | 2.00 |
| 650 | O–O | 3.38 | 6.1 | 5.10 | 2.00 | 2.00 |
| 1025 | O–O | 3.38 | 5.6 | 4.95 | 2.00 | 2.00 |
| 1400 | O–O | 3.43 | 5.4 | 5.30 | 2.00 | 2.00 |
| 1750 | O–O | 3.08 | 6.2 | 5.40 | 2.00 | 2.00 |
| 300 | O–Si | 1.62 | 92.1 | 1.90 | 2.00 | 0.67 |
| 650 | O–Si | 1.62 | 70.3 | 1.95 | 2.00 | 0.67 |
| 1025 | O–Si | 1.62 | 53.1 | 2.00 | 2.00 | 0.67 |
| 1400 | O–Si | 1.62 | 48.5 | 2.10 | 2.00 | 0.67 |
| 1750 | O–Si | 1.62 | 45.2 | 2.15 | 2.00 | 0.67 |
| 300 | O–Se | 3.23 | 8.5 | 3.65 | 6.03 | 0.67 |
| 650 | O–Se | 3.23 | 6.4 | 3.70 | 6.05 | 0.67 |
| 1025 | O–Se | 3.23 | 5.2 | 3.90 | 6.17 | 0.69 |
| 1400 | O–Se | 3.18 | 4.5 | 3.85 | 6.11 | 0.68 |
| 1750 | O–Se | 3.23 | 4.0 | 3.95 | 6.30 | 0.70 |
| 300 | O–Zr | 4.23 | 4.9 | 4.85 | 2.00 | 1.00 |
| 650 | O–Zr | 4.17 | 3.4 | 5.00 | 2.00 | 1.00 |
| 1025 | O–Zr | 4.28 | 3.0 | 5.25 | 2.00 | 1.00 |
| 1400 | O–Zr | 4.28 | 2.5 | 5.30 | 2.00 | 1.00 |
| 1750 | O–Zr | 4.23 | 2.4 | 5.35 | 2.00 | 1.00 |
| 300 | Si–Si | 3.12 | 5.2 | 3.30 | 0.67 | 0.67 |
| 1400 | Si–Si | 3.58 | 3.8 | 4.20 | 2.67 | 2.67 |
| 1750 | Si–Si | 3.58 | 3.5 | 4.25 | 2.71 | 2.71 |
| 300 | Si–Se | 2.27 | 16.5 | 2.70 | 3.33 | 1.11 |
| 650 | Si–Se | 2.27 | 11.2 | 2.85 | 3.33 | 1.11 |
| 1025 | Si–Se | 2.27 | 9.6 | 3.05 | 3.33 | 1.11 |
| 1400 | Si–Se | 2.27 | 8.2 | 3.15 | 3.33 | 1.11 |
| 1750 | Si–Se | 2.33 | 7.1 | 3.10 | 3.33 | 1.11 |
| 300 | Si–Zr | 3.43 | 4.1 | 3.80 | 0.67 | 1.00 |
| 650 | Si–Zr | 3.38 | 2.8 | 3.80 | 0.67 | 1.01 |
| 1025 | Si–Zr | 3.38 | 2.2 | 3.80 | 0.67 | 1.01 |
| 1400 | Si–Zr | 3.38 | 2.0 | 3.80 | 0.67 | 1.01 |
| 300 | Se–Se | 3.53 | 3.8 | 4.60 | 9.95 | 9.95 |
| 650 | Se–Se | 3.53 | 3.3 | 4.55 | 9.79 | 9.79 |
| 1025 | Se–Se | 3.58 | 3.0 | 4.55 | 9.61 | 9.61 |
| 1400 | Se–Se | 3.53 | 2.8 | 4.55 | 9.23 | 9.23 |
| 1750 | Se–Se | 3.62 | 2.6 | 4.65 | 9.64 | 9.64 |
| 300 | Se–Zr | 2.78 | 11.8 | 3.35 | 1.56 | 7.00 |
| 650 | Se–Zr | 2.73 | 9.5 | 3.50 | 1.56 | 7.00 |
| 1025 | Se–Zr | 2.73 | 8.0 | 3.60 | 1.56 | 7.00 |
| 1400 | Se–Zr | 2.73 | 7.7 | 3.75 | 1.56 | 7.00 |
| 1750 | Se–Zr | 2.73 | 6.5 | 3.75 | 1.55 | 6.99 |
| 300 | Zr–Zr | 3.53 | 13.0 | 3.85 | 2.01 | 2.01 |
| 1750 | Zr–Zr | 3.68 | 6.1 | 5.45 | 4.00 | 4.00 |

### Vibrational spectra

Each element's spectrum is the power of the Fourier transform of its velocities, in overlapping windows of 4 ps, with the frequencies corrected for the time step. For comparison the 675 harmonic modes of the same box were found at 0 K by finite displacements, up to 32.9 THz, and none is imaginary beyond 0.3i THz. The difference between the two is from expansion and anharmonic motion.

The spectrum of O in 1/THz, smoothed by a Gaussian of σ = 0.45 THz, up to 37.1 THz and without the empty rows:

| THz | Harmonic | 300 K | 650 K | 1025 K | 1400 K | 1750 K |
| --- | --- | --- | --- | --- | --- | --- |
| 0.38 | 0.004 | 0.004 | 0.004 | 0.005 | 0.006 | 0.006 |
| 1.12 | 0.022 | 0.023 | 0.022 | 0.020 | 0.020 | 0.021 |
| 1.88 | 0.035 | 0.042 | 0.036 | 0.036 | 0.033 | 0.040 |
| 2.62 | 0.048 | 0.046 | 0.045 | 0.046 | 0.042 | 0.044 |
| 3.38 | 0.054 | 0.043 | 0.046 | 0.045 | 0.042 | 0.040 |
| 4.12 | 0.028 | 0.026 | 0.027 | 0.028 | 0.025 | 0.027 |
| 4.88 | 0.020 | 0.019 | 0.019 | 0.022 | 0.019 | 0.020 |
| 5.62 | 0.027 | 0.028 | 0.025 | 0.027 | 0.026 | 0.027 |
| 6.38 | 0.091 | 0.087 | 0.079 | 0.064 | 0.069 | 0.066 |
| 7.12 | 0.129 | 0.129 | 0.136 | 0.125 | 0.116 | 0.124 |
| 7.88 | 0.091 | 0.109 | 0.135 | 0.156 | 0.146 | 0.186 |
| 8.62 | 0.141 | 0.172 | 0.186 | 0.185 | 0.176 | 0.175 |
| 9.38 | 0.164 | 0.145 | 0.115 | 0.088 | 0.079 | 0.063 |
| 10.12 | 0.017 | 0.018 | 0.016 | 0.016 | 0.018 | 0.021 |
| 10.88 | 0.001 | 0.003 | 0.005 | 0.008 | 0.011 | 0.015 |
| 11.62 | 0.001 | 0.003 | 0.006 | 0.009 | 0.014 | 0.016 |
| 12.38 | 0.006 | 0.008 | 0.011 | 0.013 | 0.017 | 0.016 |
| 13.12 | 0.009 | 0.009 | 0.013 | 0.015 | 0.018 | 0.017 |
| 13.88 | 0.013 | 0.012 | 0.017 | 0.014 | 0.014 | 0.012 |
| 14.62 | 0.009 | 0.007 | 0.009 | 0.008 | 0.009 | 0.006 |
| 15.38 | 0.005 | 0.005 | 0.004 | 0.004 | 0.004 | 0.004 |
| 16.12 | 0.001 | 0.002 | 0.001 | 0.002 | 0.003 | 0.004 |
| 16.88 | 0.000 | 0.001 | 0.001 | 0.002 | 0.004 | 0.005 |
| 17.62 | 0.000 | 0.001 | 0.002 | 0.003 | 0.005 | 0.007 |
| 18.38 | 0.000 | 0.002 | 0.003 | 0.006 | 0.011 | 0.011 |
| 19.12 | 0.002 | 0.007 | 0.012 | 0.018 | 0.017 | 0.012 |
| 19.88 | 0.025 | 0.024 | 0.023 | 0.018 | 0.011 | 0.008 |
| 20.62 | 0.033 | 0.018 | 0.011 | 0.007 | 0.006 | 0.006 |
| 21.38 | 0.004 | 0.003 | 0.004 | 0.004 | 0.004 | 0.005 |
| 22.12 | 0.000 | 0.001 | 0.002 | 0.003 | 0.003 | 0.004 |
| 22.88 | 0.000 | 0.001 | 0.001 | 0.002 | 0.003 | 0.004 |
| 23.62 | 0.000 | 0.001 | 0.001 | 0.002 | 0.003 | 0.004 |
| 24.38 | 0.000 | 0.001 | 0.002 | 0.003 | 0.004 | 0.005 |
| 25.12 | 0.000 | 0.001 | 0.002 | 0.003 | 0.004 | 0.006 |
| 25.88 | 0.000 | 0.001 | 0.002 | 0.003 | 0.005 | 0.007 |
| 26.62 | 0.000 | 0.001 | 0.002 | 0.003 | 0.008 | 0.011 |
| 27.38 | 0.000 | 0.001 | 0.002 | 0.005 | 0.013 | 0.019 |
| 28.12 | 0.000 | 0.002 | 0.005 | 0.008 | 0.023 | 0.029 |
| 28.88 | 0.000 | 0.004 | 0.008 | 0.018 | 0.047 | 0.050 |
| 29.62 | 0.000 | 0.010 | 0.025 | 0.056 | 0.074 | 0.062 |
| 30.38 | 0.018 | 0.060 | 0.085 | 0.095 | 0.077 | 0.047 |
| 31.12 | 0.111 | 0.124 | 0.100 | 0.073 | 0.047 | 0.027 |
| 31.88 | 0.139 | 0.084 | 0.051 | 0.030 | 0.020 | 0.013 |
| 32.62 | 0.068 | 0.034 | 0.014 | 0.011 | 0.009 | 0.008 |
| 33.38 | 0.014 | 0.006 | 0.005 | 0.005 | 0.005 | 0.005 |
| 34.12 | 0.000 | 0.002 | 0.003 | 0.003 | 0.003 | 0.003 |
| 34.88 | 0.000 | 0.001 | 0.001 | 0.002 | 0.002 | 0.003 |
| 35.62 | 0.000 | 0.001 | 0.001 | 0.002 | 0.002 | 0.002 |
| 36.38 | 0.000 | 0.000 | 0.001 | 0.001 | 0.001 | 0.002 |
| 37.12 | 0.000 | 0.000 | 0.001 | 0.001 | 0.001 | 0.001 |

The spectrum of Si in 1/THz, smoothed by a Gaussian of σ = 0.45 THz, up to 37.1 THz and without the empty rows:

| THz | Harmonic | 300 K | 650 K | 1025 K | 1400 K | 1750 K |
| --- | --- | --- | --- | --- | --- | --- |
| 0.38 | 0.007 | 0.007 | 0.006 | 0.007 | 0.009 | 0.009 |
| 1.12 | 0.018 | 0.021 | 0.021 | 0.020 | 0.020 | 0.023 |
| 1.88 | 0.023 | 0.029 | 0.027 | 0.027 | 0.027 | 0.030 |
| 2.62 | 0.040 | 0.042 | 0.042 | 0.043 | 0.042 | 0.042 |
| 3.38 | 0.053 | 0.048 | 0.049 | 0.051 | 0.048 | 0.047 |
| 4.12 | 0.038 | 0.037 | 0.038 | 0.039 | 0.038 | 0.041 |
| 4.88 | 0.028 | 0.028 | 0.028 | 0.028 | 0.027 | 0.028 |
| 5.62 | 0.014 | 0.013 | 0.013 | 0.014 | 0.014 | 0.015 |
| 6.38 | 0.006 | 0.007 | 0.008 | 0.009 | 0.009 | 0.011 |
| 7.12 | 0.004 | 0.004 | 0.006 | 0.007 | 0.009 | 0.014 |
| 7.88 | 0.003 | 0.005 | 0.009 | 0.015 | 0.020 | 0.030 |
| 8.62 | 0.023 | 0.032 | 0.037 | 0.047 | 0.048 | 0.051 |
| 9.38 | 0.052 | 0.048 | 0.041 | 0.043 | 0.044 | 0.050 |
| 10.12 | 0.014 | 0.020 | 0.035 | 0.041 | 0.056 | 0.075 |
| 10.88 | 0.037 | 0.048 | 0.074 | 0.090 | 0.104 | 0.132 |
| 11.62 | 0.104 | 0.130 | 0.153 | 0.175 | 0.175 | 0.168 |
| 12.38 | 0.217 | 0.218 | 0.198 | 0.183 | 0.174 | 0.149 |
| 13.12 | 0.187 | 0.175 | 0.163 | 0.152 | 0.140 | 0.116 |
| 13.88 | 0.167 | 0.145 | 0.128 | 0.097 | 0.083 | 0.065 |
| 14.62 | 0.089 | 0.068 | 0.059 | 0.043 | 0.041 | 0.031 |
| 15.38 | 0.035 | 0.039 | 0.028 | 0.020 | 0.018 | 0.018 |
| 16.12 | 0.014 | 0.011 | 0.008 | 0.009 | 0.011 | 0.014 |
| 16.88 | 0.001 | 0.002 | 0.005 | 0.008 | 0.011 | 0.015 |
| 17.62 | 0.000 | 0.003 | 0.006 | 0.009 | 0.013 | 0.018 |
| 18.38 | 0.000 | 0.003 | 0.008 | 0.015 | 0.025 | 0.028 |
| 19.12 | 0.003 | 0.014 | 0.026 | 0.040 | 0.038 | 0.028 |
| 19.88 | 0.048 | 0.052 | 0.049 | 0.040 | 0.024 | 0.016 |
| 20.62 | 0.065 | 0.038 | 0.022 | 0.013 | 0.010 | 0.010 |
| 21.38 | 0.009 | 0.006 | 0.006 | 0.005 | 0.006 | 0.007 |
| 22.12 | 0.000 | 0.002 | 0.003 | 0.003 | 0.004 | 0.005 |
| 22.88 | 0.000 | 0.001 | 0.002 | 0.003 | 0.003 | 0.004 |
| 23.62 | 0.000 | 0.001 | 0.002 | 0.003 | 0.003 | 0.003 |
| 24.38 | 0.000 | 0.001 | 0.001 | 0.002 | 0.002 | 0.003 |
| 25.12 | 0.000 | 0.001 | 0.001 | 0.002 | 0.002 | 0.002 |
| 25.88 | 0.000 | 0.001 | 0.001 | 0.001 | 0.002 | 0.002 |
| 26.62 | 0.000 | 0.000 | 0.001 | 0.001 | 0.001 | 0.002 |
| 27.38 | 0.000 | 0.000 | 0.001 | 0.001 | 0.002 | 0.002 |
| 28.12 | 0.000 | 0.000 | 0.001 | 0.001 | 0.002 | 0.003 |
| 28.88 | 0.000 | 0.000 | 0.001 | 0.002 | 0.004 | 0.004 |
| 29.62 | 0.000 | 0.001 | 0.002 | 0.005 | 0.006 | 0.006 |
| 30.38 | 0.002 | 0.005 | 0.007 | 0.008 | 0.007 | 0.004 |
| 31.12 | 0.010 | 0.011 | 0.009 | 0.006 | 0.004 | 0.003 |
| 31.88 | 0.012 | 0.008 | 0.005 | 0.003 | 0.002 | 0.001 |
| 32.62 | 0.006 | 0.003 | 0.001 | 0.001 | 0.001 | 0.001 |
| 33.38 | 0.001 | 0.001 | 0.001 | 0.001 | 0.000 | 0.001 |

The spectrum of Se in 1/THz, smoothed by a Gaussian of σ = 0.45 THz, up to 37.1 THz and without the empty rows:

| THz | Harmonic | 300 K | 650 K | 1025 K | 1400 K | 1750 K |
| --- | --- | --- | --- | --- | --- | --- |
| 0.38 | 0.020 | 0.019 | 0.017 | 0.020 | 0.026 | 0.028 |
| 1.12 | 0.070 | 0.079 | 0.077 | 0.071 | 0.078 | 0.087 |
| 1.88 | 0.118 | 0.140 | 0.126 | 0.122 | 0.130 | 0.135 |
| 2.62 | 0.146 | 0.160 | 0.157 | 0.160 | 0.168 | 0.174 |
| 3.38 | 0.171 | 0.167 | 0.182 | 0.192 | 0.194 | 0.200 |
| 4.12 | 0.183 | 0.185 | 0.192 | 0.199 | 0.192 | 0.194 |
| 4.88 | 0.194 | 0.182 | 0.178 | 0.175 | 0.166 | 0.159 |
| 5.62 | 0.122 | 0.113 | 0.115 | 0.118 | 0.115 | 0.112 |
| 6.38 | 0.101 | 0.095 | 0.102 | 0.097 | 0.090 | 0.078 |
| 7.12 | 0.081 | 0.069 | 0.065 | 0.056 | 0.049 | 0.043 |
| 7.88 | 0.031 | 0.027 | 0.027 | 0.027 | 0.026 | 0.027 |
| 8.62 | 0.015 | 0.019 | 0.021 | 0.023 | 0.022 | 0.022 |
| 9.38 | 0.019 | 0.018 | 0.015 | 0.014 | 0.013 | 0.012 |
| 10.12 | 0.003 | 0.004 | 0.006 | 0.006 | 0.008 | 0.009 |
| 10.88 | 0.003 | 0.005 | 0.007 | 0.008 | 0.010 | 0.011 |
| 11.62 | 0.009 | 0.010 | 0.012 | 0.013 | 0.013 | 0.012 |
| 12.38 | 0.016 | 0.015 | 0.013 | 0.011 | 0.011 | 0.009 |
| 13.12 | 0.011 | 0.009 | 0.008 | 0.007 | 0.007 | 0.006 |
| 13.88 | 0.007 | 0.007 | 0.006 | 0.005 | 0.004 | 0.004 |
| 14.62 | 0.004 | 0.003 | 0.003 | 0.002 | 0.002 | 0.002 |
| 15.38 | 0.002 | 0.002 | 0.001 | 0.001 | 0.001 | 0.001 |
| 16.12 | 0.001 | 0.001 | 0.000 | 0.001 | 0.001 | 0.001 |
| 16.88 | 0.000 | 0.000 | 0.000 | 0.000 | 0.001 | 0.001 |
| 17.62 | 0.000 | 0.000 | 0.000 | 0.000 | 0.000 | 0.001 |

The spectrum of Zr in 1/THz, smoothed by a Gaussian of σ = 0.45 THz, up to 37.1 THz and without the empty rows:

| THz | Harmonic | 300 K | 650 K | 1025 K | 1400 K | 1750 K |
| --- | --- | --- | --- | --- | --- | --- |
| 0.38 | 0.019 | 0.015 | 0.013 | 0.017 | 0.021 | 0.025 |
| 1.12 | 0.049 | 0.057 | 0.052 | 0.051 | 0.055 | 0.070 |
| 1.88 | 0.082 | 0.104 | 0.091 | 0.091 | 0.098 | 0.117 |
| 2.62 | 0.154 | 0.165 | 0.160 | 0.154 | 0.162 | 0.162 |
| 3.38 | 0.135 | 0.128 | 0.143 | 0.133 | 0.145 | 0.140 |
| 4.12 | 0.083 | 0.088 | 0.098 | 0.104 | 0.109 | 0.115 |
| 4.88 | 0.085 | 0.084 | 0.094 | 0.103 | 0.106 | 0.116 |
| 5.62 | 0.087 | 0.109 | 0.130 | 0.140 | 0.147 | 0.144 |
| 6.38 | 0.216 | 0.203 | 0.196 | 0.182 | 0.172 | 0.151 |
| 7.12 | 0.210 | 0.189 | 0.177 | 0.175 | 0.151 | 0.129 |
| 7.88 | 0.166 | 0.135 | 0.113 | 0.106 | 0.084 | 0.073 |
| 8.62 | 0.033 | 0.033 | 0.032 | 0.032 | 0.031 | 0.031 |
| 9.38 | 0.001 | 0.006 | 0.010 | 0.013 | 0.015 | 0.017 |
| 10.12 | 0.000 | 0.003 | 0.005 | 0.007 | 0.009 | 0.011 |
| 10.88 | 0.000 | 0.002 | 0.004 | 0.006 | 0.007 | 0.009 |
| 11.62 | 0.001 | 0.003 | 0.004 | 0.006 | 0.007 | 0.008 |
| 12.38 | 0.003 | 0.004 | 0.005 | 0.005 | 0.005 | 0.005 |
| 13.12 | 0.003 | 0.003 | 0.003 | 0.003 | 0.003 | 0.003 |
| 13.88 | 0.001 | 0.001 | 0.001 | 0.001 | 0.002 | 0.002 |
| 14.62 | 0.000 | 0.001 | 0.001 | 0.001 | 0.001 | 0.001 |
| 15.38 | 0.000 | 0.000 | 0.000 | 0.000 | 0.000 | 0.001 |

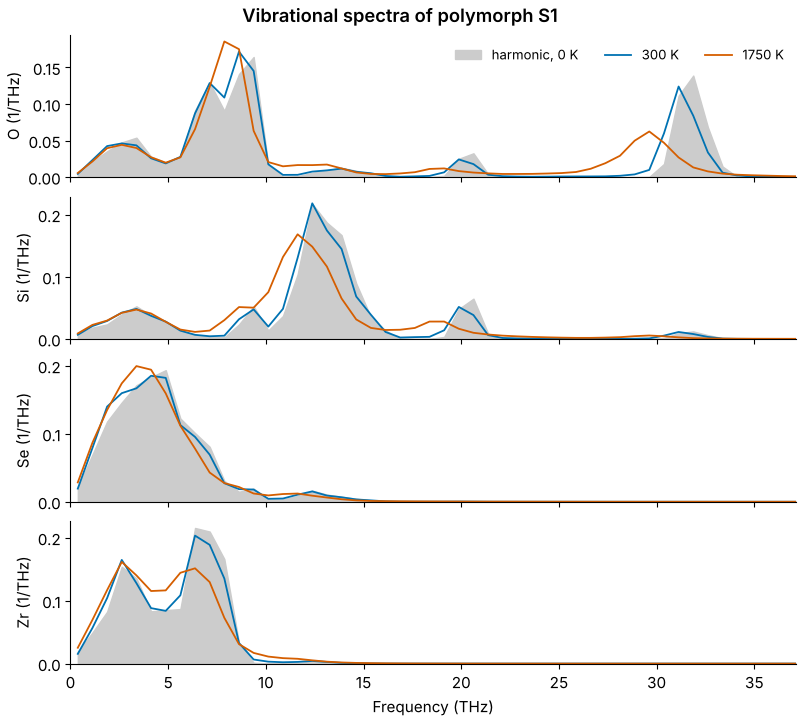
Each element's vibrational spectrum in polymorph S1, from its velocities at 300 and 1750 K, over the harmonic spectrum of the same box at 0 K (grey). Each curve has an area of 1.

Each element's mean frequency is the first moment of its spectrum before smoothing, from 0.2 THz to a quarter above the highest harmonic mode. Broad tails count in it, so it can rise while the peaks fall. The table has it in THz, with the error from the scatter between parts of the run, and its change from the harmonic one.

| Element | Harmonic | 300 K | 650 K | 1025 K | 1400 K | 1750 K |
| --- | --- | --- | --- | --- | --- | --- |
| O | 14.26 | 13.76 ± 0.25 (−3.5%) | 13.37 ± 0.63 (−6.2%) | 13.54 ± 0.34 (−5.0%) | 13.95 ± 0.43 (−2.2%) | 13.07 ± 0.32 (−8.3%) |
| Si | 12.25 | 12.05 ± 0.04 (−1.6%) | 11.89 ± 0.04 (−2.9%) | 11.70 ± 0.06 (−4.5%) | 11.64 ± 0.06 (−5.0%) | 11.32 ± 0.07 (−7.6%) |
| Se | 4.62 | 4.50 ± 0.04 (−2.5%) | 4.54 ± 0.04 (−1.7%) | 4.50 ± 0.03 (−2.5%) | 4.42 ± 0.02 (−4.3%) | 4.32 ± 0.02 (−6.5%) |
| Zr | 5.17 | 5.07 ± 0.06 (−2.0%) | 5.08 ± 0.05 (−1.8%) | 5.09 ± 0.02 (−1.5%) | 4.96 ± 0.03 (−4.2%) | 4.82 ± 0.01 (−6.9%) |

## Valence photoemission of Zr2Si3Se9O, polymorph S1

An X-ray ejects a valence electron from close to a nucleus, where its orbital is much as in the free atom. So the spectrum is the density of filled states, with each element's s, p, d and f parts weighted by that atomic shell's cross-section: I(E) = Σ (σ/s) × D(E), with s the share that is explained below. The weights fall at different rates as the photons harden, so two photon energies tell the orbitals apart.

The states are from r²SCAN, at a cutoff of 500 eV, on the structure that r²SCAN+rVV10 relaxed, and are repeated in LAK, a meta-GGA of another design, for an error bar. Their energies are Kohn–Sham levels, which put localised bands at too small a binding energy. Spin–orbit splitting, satellites, lifetimes and the angle of emission are left out. Spectra are broadened to 0.6 eV at half height.

A cross-section is for a whole electron, while D(E) counts only the part of each state that lies inside the atoms' spheres. So each cross-section is divided by the share of the free atom's orbital that lies inside the same sphere. That is rough where the share is small, as for a cation's empty outer shells.

Nothing bound by more than 34 eV is shown.

Polymorph S1 has the space group Cm and 45 atoms in its cell.

For reference, SiSe2, ZrSe2 and SiO2 are relaxed in the same way and put through the same calculation. They made up the lowest mixture of competing phases at 0 K in the learned potential of the structure search. DFT may favour another mixture, so a sample that split could hold other phases, with other spectra.

The cross-sections are calculated for free atoms in their ground configurations, in the Hartree–Fock–Slater model, without relativity. For each electron of a shell l they are σ = (4π²αω/3)[l R(l − 1)² + (l + 1) R(l + 1)²]/(2l + 1), with R the radial dipole integral to the continuum. Each orbital is given the cross-section of the element's outermost shell of that kind. Where the filled s or p shell beneath is in the valence too, states within 6 eV of that deep band's peak are given the deep shell's cross-section instead. A d or f part with no such shell in the valence is mostly the neighbours' tails, and gets no weight.

| Shell | Level in the free atom (eV) | Barns per electron at 1.5 keV | Barns per electron at 6 keV | Radius set for the sphere (Å) | Share inside it |
| --- | --- | --- | --- | --- | --- |
| O 2s | -29.2 | 934 | 18.3 | 0.85 | 0.85 |
| O 2p | -14.2 | 63.5 | 0.31 | 0.85 | 0.778 |
| Si 3s | -13.6 | 538 | 16.4 | 1.11 | 0.571 |
| Si 3p | -6.5 | 92.5 | 0.771 | 1.11 | 0.358 |
| Se 4s | -20.4 | 1070 | 63.6 | 1.2 | 0.805 |
| Se 4p | -9.6 | 695 | 18 | 1.2 | 0.602 |
| Zr 5s | -5.9 | 234 | 14.9 | 1.45 | 0.235 |
| Zr 5p | -3.2 | 102 | 3.34 | 1.45 | 0.0668 |
| Zr 4p | -37.1 | 2290 | 75.9 | 1.45 | 0.988 |
| Zr 4d | -7.0 | 586 | 4.87 | 1.45 | 0.821 |

### Zr2Si3Se9O, polymorph S1

In r²SCAN, on a 8×2×2 mesh, the highest filled level is at 2.9859 eV. The settings and the last cycles are below, and then, as a sample of VASP's projections, those of the highest filled band at the first k-point. The atoms are 3 O, 9 Si, 27 Se, 6 Zr, in that order.

```
ENCUT = 500
ISMEAR = 0
SIGMA = 0.03
METAGGA = R2SCAN
LORBIT = 1
RWIGS = 0.85 1.11 1.2 1.45

       N       E                     dE             d eps       ncg     rms          rms(c)
DAV:   7    -0.681967662678E+03   -0.19816E-04   -0.11896E-03  9504   0.111E-01    0.420E-02
DAV:   8    -0.681967655387E+03    0.72907E-05   -0.20601E-04  6744   0.683E-02
   1 F= -.68196766E+03 E0= -.68196766E+03  d E =-.573539E-35

band   144 # energy    2.98434325 # occ.  2.00000000
ion      s     py     pz     px    dxy    dyz    dz2    dxz  x2-y2  fy3x2   fxyz   fyz2    fz3   fxz2   fzx2    fx3    tot
    1  0.000  0.000  0.000  0.000  0.000  0.000  0.000  0.000  0.000  0.000  0.000  0.000  0.000  0.000  0.000  0.000  0.000
    2  0.000  0.000  0.000  0.000  0.000  0.000  0.000  0.000  0.000  0.000  0.000  0.000  0.000  0.000  0.000  0.000  0.000
    3  0.000  0.000  0.000  0.000  0.000  0.000  0.000  0.000  0.000  0.000  0.000  0.000  0.000  0.000  0.000  0.000  0.000
    4  0.000  0.000  0.000  0.000  0.000  0.000  0.000  0.000  0.000  0.000  0.000  0.000  0.000  0.000  0.000  0.000  0.000
    5  0.000  0.000  0.000  0.000  0.000  0.000  0.000  0.000  0.000  0.000  0.000  0.000  0.000  0.000  0.000  0.000  0.000
    6  0.000  0.000  0.000  0.000  0.000  0.000  0.000  0.000  0.000  0.000  0.000  0.000  0.000  0.000  0.000  0.000  0.000
    7  0.000  0.000  0.000  0.000  0.000  0.000  0.000  0.000  0.000  0.000  0.000  0.000  0.000  0.000  0.000  0.000  0.000
    8  0.000  0.001  0.000  0.000  0.002  0.001  0.000  0.000  0.000  0.000  0.000  0.000  0.000  0.000  0.000  0.000  0.004
    9  0.000  0.001  0.000  0.000  0.000  0.002  0.000  0.000  0.000  0.000  0.000  0.000  0.000  0.000  0.000  0.000  0.003
   10  0.000  0.000  0.000  0.000  0.000  0.000  0.000  0.000  0.000  0.000  0.000  0.000  0.000  0.000  0.000  0.000  0.000
   11  0.000  0.000  0.000  0.000  0.000  0.000  0.000  0.000  0.000  0.000  0.000  0.000  0.000  0.000  0.000  0.000  0.000
   12  0.000  0.000  0.000  0.000  0.000  0.000  0.000  0.000  0.000  0.000  0.000  0.000  0.000  0.000  0.000  0.000  0.001
   13  0.000  0.015  0.000  0.000  0.000  0.000  0.000  0.000  0.000  0.000  0.000  0.000  0.000  0.000  0.000  0.000  0.015
   14  0.000  0.000  0.000  0.000  0.000  0.000  0.000  0.000  0.000  0.000  0.000  0.000  0.000  0.000  0.000  0.000  0.000
   15  0.000  0.000  0.000  0.000  0.000  0.000  0.000  0.000  0.000  0.000  0.000  0.000  0.000  0.000  0.000  0.000  0.000
   16  0.000  0.006  0.000  0.000  0.000  0.000  0.000  0.000  0.000  0.000  0.000  0.000  0.000  0.000  0.000  0.000  0.006
   17  0.000  0.007  0.000  0.000  0.000  0.000  0.000  0.000  0.000  0.000  0.000  0.000  0.000  0.000  0.000  0.000  0.007
   18  0.000  0.000  0.000  0.000  0.000  0.000  0.000  0.000  0.000  0.000  0.000  0.000  0.000  0.000  0.000  0.000  0.000
   19  0.000  0.007  0.000  0.000  0.000  0.000  0.000  0.000  0.000  0.000  0.000  0.000  0.000  0.000  0.000  0.000  0.007
   20  0.000  0.007  0.000  0.000  0.000  0.000  0.000  0.000  0.000  0.000  0.000  0.000  0.000  0.000  0.000  0.000  0.007
   21  0.000  0.001  0.000  0.000  0.000  0.000  0.000  0.000  0.000  0.000  0.000  0.000  0.000  0.000  0.000  0.000  0.001
   22  0.000  0.009  0.000  0.000  0.000  0.000  0.000  0.000  0.000  0.000  0.000  0.000  0.000  0.000  0.000  0.000  0.009
   23  0.000  0.008  0.000  0.000  0.000  0.000  0.000  0.000  0.000  0.000  0.000  0.000  0.000  0.000  0.000  0.000  0.008
   24  0.000  0.131  0.000  0.000  0.000  0.000  0.000  0.000  0.000  0.000  0.000  0.000  0.000  0.000  0.000  0.000  0.132
   25  0.000  0.001  0.000  0.000  0.000  0.000  0.000  0.000  0.000  0.000  0.000  0.000  0.000  0.000  0.000  0.000  0.001
   26  0.000  0.000  0.000  0.000  0.000  0.000  0.000  0.000  0.000  0.000  0.000  0.000  0.000  0.000  0.000  0.000  0.000
   27  0.000  0.110  0.000  0.000  0.000  0.000  0.000  0.000  0.000  0.000  0.000  0.000  0.000  0.000  0.000  0.000  0.110
   28  0.000  0.099  0.000  0.000  0.001  0.001  0.000  0.000  0.000  0.000  0.000  0.000  0.000  0.000  0.000  0.000  0.101
   29  0.000  0.115  0.000  0.000  0.001  0.000  0.000  0.000  0.000  0.000  0.000  0.000  0.000  0.000  0.000  0.000  0.116
   30  0.000  0.001  0.000  0.000  0.000  0.000  0.000  0.000  0.000  0.000  0.000  0.000  0.000  0.000  0.000  0.000  0.001
   31  0.000  0.001  0.000  0.000  0.000  0.000  0.000  0.000  0.000  0.000  0.000  0.000  0.000  0.000  0.000  0.000  0.001
   32  0.000  0.000  0.000  0.000  0.000  0.000  0.000  0.000  0.000  0.000  0.000  0.000  0.000  0.000  0.000  0.000  0.000
   33  0.000  0.000  0.000  0.000  0.000  0.000  0.000  0.000  0.000  0.000  0.000  0.000  0.000  0.000  0.000  0.000  0.000
   34  0.000  0.000  0.000  0.000  0.000  0.000  0.000  0.000  0.000  0.000  0.000  0.000  0.000  0.000  0.000  0.000  0.000
   35  0.000  0.020  0.000  0.000  0.000  0.000  0.000  0.000  0.000  0.000  0.000  0.000  0.000  0.000  0.000  0.000  0.020
   36  0.000  0.000  0.000  0.000  0.000  0.000  0.000  0.000  0.000  0.000  0.000  0.000  0.000  0.000  0.000  0.000  0.000
   37  0.000  0.012  0.000  0.000  0.000  0.000  0.000  0.000  0.000  0.000  0.000  0.000  0.000  0.000  0.000  0.000  0.012
   38  0.000  0.016  0.000  0.000  0.000  0.000  0.000  0.000  0.000  0.000  0.000  0.000  0.000  0.000  0.000  0.000  0.016
   39  0.000  0.000  0.000  0.000  0.000  0.000  0.000  0.000  0.000  0.000  0.000  0.000  0.000  0.000  0.000  0.000  0.000
   40  0.000  0.000  0.000  0.000  0.000  0.001  0.000  0.000  0.000  0.000  0.000  0.000  0.000  0.000  0.000  0.000  0.002
   41  0.000  0.000  0.000  0.000  0.000  0.001  0.000  0.000  0.000  0.000  0.000  0.000  0.000  0.000  0.000  0.000  0.002
   42  0.000  0.007  0.000  0.000  0.006  0.009  0.000  0.000  0.000  0.004  0.000  0.000  0.000  0.000  0.000  0.000  0.027
   43  0.000  0.006  0.000  0.000  0.007  0.010  0.000  0.000  0.000  0.004  0.001  0.000  0.000  0.000  0.000  0.000  0.028
   44  0.000  0.001  0.000  0.000  0.000  0.002  0.000  0.000  0.000  0.000  0.000  0.000  0.000  0.000  0.000  0.000  0.003
   45  0.000  0.001  0.000  0.000  0.000  0.001  0.000  0.000  0.000  0.000  0.000  0.001  0.000  0.000  0.000  0.000  0.003
tot    0.000  0.584  0.000  0.000  0.018  0.031  0.000  0.000  0.000  0.009  0.003  0.002  0.000  0.000  0.000  0.000  0.647
```

In LAK, on a 8×2×2 mesh, the highest filled level is at 3.0738 eV. The settings and the last cycles are below, and then, as a sample of VASP's projections, those of the highest filled band at the first k-point. The atoms are 3 O, 9 Si, 27 Se, 6 Zr, in that order.

```
ENCUT = 500
ISMEAR = 0
SIGMA = 0.03
METAGGA = LAK
LORBIT = 1
RWIGS = 0.85 1.11 1.2 1.45

       N       E                     dE             d eps       ncg     rms          rms(c)
DAV:  12     0.386543434898E+03   -0.46986E-04   -0.46484E-05  5792   0.230E-02    0.392E-03
DAV:  13     0.386543430367E+03   -0.45303E-05   -0.35706E-05  5408   0.212E-02
   1 F= 0.38654343E+03 E0= 0.38654343E+03  d E =-.105701E-17

band   144 # energy    3.07241040 # occ.  2.00000000
ion      s     py     pz     px    dxy    dyz    dz2    dxz  x2-y2  fy3x2   fxyz   fyz2    fz3   fxz2   fzx2    fx3    tot
    1  0.000  0.000  0.000  0.000  0.000  0.000  0.000  0.000  0.000  0.000  0.000  0.000  0.000  0.000  0.000  0.000  0.000
    2  0.000  0.000  0.000  0.000  0.000  0.000  0.000  0.000  0.000  0.000  0.000  0.000  0.000  0.000  0.000  0.000  0.000
    3  0.000  0.000  0.000  0.000  0.000  0.000  0.000  0.000  0.000  0.000  0.000  0.000  0.000  0.000  0.000  0.000  0.000
    4  0.000  0.000  0.000  0.000  0.000  0.000  0.000  0.000  0.000  0.000  0.000  0.000  0.000  0.000  0.000  0.000  0.000
    5  0.000  0.000  0.000  0.000  0.000  0.000  0.000  0.000  0.000  0.000  0.000  0.000  0.000  0.000  0.000  0.000  0.000
    6  0.000  0.000  0.000  0.000  0.000  0.000  0.000  0.000  0.000  0.000  0.000  0.000  0.000  0.000  0.000  0.000  0.000
    7  0.000  0.000  0.000  0.000  0.000  0.000  0.000  0.000  0.000  0.000  0.000  0.000  0.000  0.000  0.000  0.000  0.000
    8  0.000  0.000  0.000  0.000  0.002  0.001  0.000  0.000  0.000  0.000  0.000  0.000  0.000  0.000  0.000  0.000  0.004
    9  0.000  0.001  0.000  0.000  0.000  0.002  0.000  0.000  0.000  0.000  0.000  0.000  0.000  0.000  0.000  0.000  0.003
   10  0.000  0.000  0.000  0.000  0.000  0.000  0.000  0.000  0.000  0.000  0.000  0.000  0.000  0.000  0.000  0.000  0.000
   11  0.000  0.000  0.000  0.000  0.000  0.000  0.000  0.000  0.000  0.000  0.000  0.000  0.000  0.000  0.000  0.000  0.000
   12  0.000  0.000  0.000  0.000  0.000  0.000  0.000  0.000  0.000  0.000  0.000  0.000  0.000  0.000  0.000  0.000  0.001
   13  0.000  0.013  0.000  0.000  0.000  0.000  0.000  0.000  0.000  0.000  0.000  0.000  0.000  0.000  0.000  0.000  0.013
   14  0.000  0.000  0.000  0.000  0.000  0.000  0.000  0.000  0.000  0.000  0.000  0.000  0.000  0.000  0.000  0.000  0.000
   15  0.000  0.000  0.000  0.000  0.000  0.000  0.000  0.000  0.000  0.000  0.000  0.000  0.000  0.000  0.000  0.000  0.000
   16  0.000  0.006  0.000  0.000  0.000  0.000  0.000  0.000  0.000  0.000  0.000  0.000  0.000  0.000  0.000  0.000  0.006
   17  0.000  0.006  0.000  0.000  0.000  0.000  0.000  0.000  0.000  0.000  0.000  0.000  0.000  0.000  0.000  0.000  0.006
   18  0.000  0.000  0.000  0.000  0.000  0.000  0.000  0.000  0.000  0.000  0.000  0.000  0.000  0.000  0.000  0.000  0.000
   19  0.000  0.005  0.000  0.000  0.000  0.000  0.000  0.000  0.000  0.000  0.000  0.000  0.000  0.000  0.000  0.000  0.005
   20  0.000  0.005  0.000  0.000  0.000  0.000  0.000  0.000  0.000  0.000  0.000  0.000  0.000  0.000  0.000  0.000  0.005
   21  0.000  0.001  0.000  0.000  0.000  0.000  0.000  0.000  0.000  0.000  0.000  0.000  0.000  0.000  0.000  0.000  0.001
   22  0.000  0.007  0.000  0.000  0.000  0.000  0.000  0.000  0.000  0.000  0.000  0.000  0.000  0.000  0.000  0.000  0.007
   23  0.000  0.008  0.000  0.000  0.000  0.000  0.000  0.000  0.000  0.000  0.000  0.000  0.000  0.000  0.000  0.000  0.008
   24  0.000  0.137  0.000  0.000  0.000  0.001  0.000  0.000  0.000  0.000  0.000  0.000  0.000  0.000  0.000  0.000  0.137
   25  0.000  0.001  0.000  0.000  0.000  0.000  0.000  0.000  0.000  0.000  0.000  0.000  0.000  0.000  0.000  0.000  0.001
   26  0.000  0.000  0.000  0.000  0.000  0.000  0.000  0.000  0.000  0.000  0.000  0.000  0.000  0.000  0.000  0.000  0.000
   27  0.000  0.112  0.000  0.000  0.000  0.000  0.000  0.000  0.000  0.000  0.000  0.000  0.000  0.000  0.000  0.000  0.112
   28  0.000  0.100  0.000  0.000  0.001  0.001  0.000  0.000  0.000  0.000  0.000  0.000  0.000  0.000  0.000  0.000  0.101
   29  0.000  0.117  0.000  0.000  0.001  0.000  0.000  0.000  0.000  0.000  0.000  0.000  0.000  0.000  0.000  0.000  0.118
   30  0.000  0.001  0.000  0.000  0.000  0.000  0.000  0.000  0.000  0.000  0.000  0.000  0.000  0.000  0.000  0.000  0.001
   31  0.000  0.001  0.000  0.000  0.000  0.000  0.000  0.000  0.000  0.000  0.000  0.000  0.000  0.000  0.000  0.000  0.001
   32  0.000  0.000  0.000  0.000  0.000  0.000  0.000  0.000  0.000  0.000  0.000  0.000  0.000  0.000  0.000  0.000  0.000
   33  0.000  0.000  0.000  0.000  0.000  0.000  0.000  0.000  0.000  0.000  0.000  0.000  0.000  0.000  0.000  0.000  0.000
   34  0.000  0.000  0.000  0.000  0.000  0.000  0.000  0.000  0.000  0.000  0.000  0.000  0.000  0.000  0.000  0.000  0.000
   35  0.000  0.018  0.000  0.000  0.000  0.000  0.000  0.000  0.000  0.000  0.000  0.000  0.000  0.000  0.000  0.000  0.018
   36  0.000  0.000  0.000  0.000  0.000  0.000  0.000  0.000  0.000  0.000  0.000  0.000  0.000  0.000  0.000  0.000  0.000
   37  0.000  0.010  0.000  0.000  0.000  0.000  0.000  0.000  0.000  0.000  0.000  0.000  0.000  0.000  0.000  0.000  0.010
   38  0.000  0.014  0.000  0.000  0.000  0.000  0.000  0.000  0.000  0.000  0.000  0.000  0.000  0.000  0.000  0.000  0.014
   39  0.000  0.000  0.000  0.000  0.000  0.000  0.000  0.000  0.000  0.000  0.000  0.000  0.000  0.000  0.000  0.000  0.000
   40  0.000  0.000  0.000  0.000  0.000  0.001  0.000  0.000  0.000  0.000  0.000  0.000  0.000  0.000  0.000  0.000  0.001
   41  0.000  0.000  0.000  0.000  0.000  0.001  0.000  0.000  0.000  0.000  0.000  0.000  0.000  0.000  0.000  0.000  0.001
   42  0.000  0.007  0.000  0.000  0.006  0.009  0.000  0.000  0.000  0.005  0.000  0.000  0.000  0.000  0.000  0.000  0.028
   43  0.000  0.006  0.000  0.000  0.007  0.010  0.000  0.000  0.000  0.004  0.001  0.001  0.000  0.000  0.000  0.000  0.029
   44  0.000  0.001  0.000  0.000  0.000  0.001  0.000  0.000  0.000  0.000  0.000  0.000  0.000  0.000  0.000  0.000  0.003
   45 -0.000  0.001  0.000  0.000  0.000  0.001  0.000  0.000  0.000  0.000  0.000  0.000  0.000  0.000  0.000  0.000  0.003
tot    0.000  0.580  0.000  0.000  0.018  0.030  0.000  0.000  0.000  0.009  0.002  0.002  0.000  0.000  0.000  0.000  0.642
```

The filled states of r²SCAN, per eV and atom, summed from VASP's projections with a Gaussian of standard deviation 0.15 eV, and the two spectra in barns per eV and atom, are below. Rows with next to no filled states are left out.

| Binding energy (eV) | O s | O p | Si s | Si p | Si d | Se s | Se p | Zr s | Zr p | Zr d | At 1.5 keV | At 6 keV |
| --- | --- | --- | --- | --- | --- | --- | --- | --- | --- | --- | --- | --- |
| -0.2 | 0.000 | 0.000 | 0.000 | 0.000 | 0.000 | 0.000 | 0.007 | 0.000 | 0.000 | 0.000 | 11.6 | 0.296 |
| 0.0 | 0.000 | 0.000 | 0.000 | 0.000 | 0.000 | 0.000 | 0.023 | 0.000 | 0.001 | 0.002 | 19.1 | 0.485 |
| 0.2 | 0.000 | 0.000 | 0.000 | 0.000 | 0.000 | 0.000 | 0.015 | 0.000 | 0.000 | 0.001 | 24.3 | 0.618 |
| 0.4 | 0.000 | 0.000 | 0.000 | 0.000 | 0.000 | 0.000 | 0.009 | 0.000 | 0.000 | 0.001 | 49.6 | 1.26 |
| 0.6 | 0.000 | 0.000 | 0.000 | 0.001 | 0.001 | 0.001 | 0.067 | 0.000 | 0.002 | 0.009 | 126 | 3.21 |
| 0.8 | 0.000 | 0.001 | 0.001 | 0.003 | 0.002 | 0.003 | 0.195 | 0.001 | 0.005 | 0.026 | 245 | 6.25 |
| 1.0 | 0.000 | 0.003 | 0.001 | 0.003 | 0.004 | 0.004 | 0.290 | 0.001 | 0.007 | 0.035 | 366 | 9.31 |
| 1.2 | 0.000 | 0.004 | 0.001 | 0.004 | 0.005 | 0.004 | 0.365 | 0.001 | 0.007 | 0.046 | 468 | 11.8 |
| 1.4 | 0.000 | 0.005 | 0.001 | 0.005 | 0.007 | 0.006 | 0.437 | 0.001 | 0.007 | 0.061 | 542 | 13.7 |
| 1.6 | 0.000 | 0.006 | 0.001 | 0.006 | 0.007 | 0.007 | 0.452 | 0.001 | 0.008 | 0.067 | 576 | 14.5 |
| 1.8 | 0.000 | 0.008 | 0.002 | 0.008 | 0.008 | 0.009 | 0.439 | 0.002 | 0.009 | 0.075 | 567 | 14.2 |
| 2.0 | 0.000 | 0.009 | 0.002 | 0.011 | 0.007 | 0.009 | 0.379 | 0.002 | 0.007 | 0.081 | 525 | 13.1 |
| 2.2 | 0.000 | 0.010 | 0.002 | 0.013 | 0.006 | 0.009 | 0.335 | 0.002 | 0.006 | 0.076 | 468 | 11.7 |
| 2.4 | 0.000 | 0.014 | 0.001 | 0.014 | 0.006 | 0.008 | 0.284 | 0.002 | 0.006 | 0.055 | 418 | 10.6 |
| 2.6 | 0.000 | 0.022 | 0.001 | 0.017 | 0.007 | 0.009 | 0.272 | 0.002 | 0.006 | 0.040 | 395 | 10.1 |
| 2.8 | 0.000 | 0.026 | 0.002 | 0.020 | 0.008 | 0.010 | 0.294 | 0.003 | 0.007 | 0.042 | 396 | 10.2 |
| 3.0 | 0.000 | 0.025 | 0.002 | 0.023 | 0.007 | 0.010 | 0.289 | 0.004 | 0.006 | 0.043 | 394 | 10.2 |
| 3.2 | 0.000 | 0.025 | 0.002 | 0.032 | 0.008 | 0.009 | 0.279 | 0.005 | 0.005 | 0.038 | 380 | 9.86 |
| 3.4 | 0.000 | 0.020 | 0.002 | 0.028 | 0.006 | 0.009 | 0.252 | 0.006 | 0.005 | 0.036 | 357 | 9.34 |
| 3.6 | 0.000 | 0.017 | 0.003 | 0.021 | 0.005 | 0.010 | 0.236 | 0.007 | 0.006 | 0.036 | 336 | 8.84 |
| 3.8 | 0.000 | 0.016 | 0.003 | 0.024 | 0.005 | 0.008 | 0.211 | 0.005 | 0.005 | 0.030 | 327 | 8.64 |
| 4.0 | 0.001 | 0.024 | 0.004 | 0.038 | 0.007 | 0.010 | 0.251 | 0.005 | 0.007 | 0.027 | 331 | 8.83 |
| 4.2 | 0.001 | 0.025 | 0.005 | 0.032 | 0.006 | 0.012 | 0.236 | 0.007 | 0.007 | 0.023 | 322 | 8.73 |
| 4.4 | 0.001 | 0.014 | 0.004 | 0.026 | 0.004 | 0.013 | 0.196 | 0.010 | 0.004 | 0.022 | 291 | 8.02 |
| 4.6 | 0.000 | 0.008 | 0.003 | 0.025 | 0.002 | 0.011 | 0.179 | 0.010 | 0.003 | 0.021 | 251 | 6.93 |
| 4.8 | 0.000 | 0.004 | 0.002 | 0.026 | 0.002 | 0.007 | 0.135 | 0.006 | 0.002 | 0.015 | 208 | 5.68 |
| 5.0 | 0.000 | 0.003 | 0.001 | 0.033 | 0.001 | 0.007 | 0.121 | 0.002 | 0.001 | 0.011 | 172 | 4.66 |
| 5.2 | 0.000 | 0.022 | 0.002 | 0.030 | 0.002 | 0.008 | 0.098 | 0.003 | 0.001 | 0.007 | 142 | 3.9 |
| 5.4 | 0.000 | 0.075 | 0.004 | 0.022 | 0.004 | 0.010 | 0.062 | 0.003 | 0.000 | 0.004 | 117 | 3.3 |
| 5.6 | 0.000 | 0.099 | 0.008 | 0.024 | 0.005 | 0.011 | 0.049 | 0.001 | 0.001 | 0.002 | 104 | 2.96 |
| 5.8 | 0.000 | 0.087 | 0.010 | 0.029 | 0.004 | 0.012 | 0.056 | 0.000 | 0.001 | 0.002 | 97.2 | 2.76 |
| 6.0 | 0.001 | 0.078 | 0.008 | 0.027 | 0.004 | 0.009 | 0.044 | 0.000 | 0.001 | 0.002 | 85.7 | 2.39 |
| 6.2 | 0.001 | 0.087 | 0.004 | 0.026 | 0.003 | 0.007 | 0.033 | 0.000 | 0.000 | 0.001 | 70.4 | 1.93 |
| 6.4 | 0.001 | 0.072 | 0.003 | 0.021 | 0.002 | 0.006 | 0.025 | 0.000 | 0.000 | 0.001 | 61 | 1.68 |
| 6.6 | 0.000 | 0.032 | 0.006 | 0.018 | 0.002 | 0.004 | 0.027 | 0.000 | 0.000 | 0.001 | 68.4 | 2.01 |
| 6.8 | 0.002 | 0.028 | 0.021 | 0.018 | 0.002 | 0.012 | 0.040 | 0.001 | 0.000 | 0.002 | 94.4 | 3.01 |
| 7.0 | 0.003 | 0.025 | 0.040 | 0.013 | 0.001 | 0.024 | 0.053 | 0.001 | 0.000 | 0.002 | 119 | 4.02 |
| 7.2 | 0.002 | 0.009 | 0.040 | 0.005 | 0.000 | 0.026 | 0.043 | 0.001 | 0.000 | 0.002 | 120 | 4.22 |
| 7.4 | 0.000 | 0.002 | 0.036 | 0.002 | 0.000 | 0.023 | 0.032 | 0.001 | 0.000 | 0.001 | 101 | 3.61 |
| 7.6 | 0.001 | 0.001 | 0.026 | 0.003 | 0.000 | 0.011 | 0.024 | 0.000 | 0.000 | 0.000 | 79.3 | 2.77 |
| 7.8 | 0.001 | 0.001 | 0.023 | 0.005 | 0.000 | 0.006 | 0.023 | 0.000 | 0.000 | 0.000 | 68.4 | 2.29 |
| 8.0 | 0.001 | 0.000 | 0.030 | 0.004 | 0.000 | 0.009 | 0.026 | 0.000 | 0.000 | 0.000 | 66.2 | 2.19 |
| 8.2 | 0.001 | 0.000 | 0.029 | 0.003 | 0.000 | 0.009 | 0.024 | 0.000 | 0.000 | 0.000 | 58 | 1.93 |
| 8.4 | 0.000 | 0.000 | 0.015 | 0.001 | 0.000 | 0.005 | 0.012 | 0.000 | 0.000 | 0.000 | 39 | 1.31 |
| 8.6 | 0.000 | 0.000 | 0.007 | 0.001 | 0.000 | 0.002 | 0.005 | 0.000 | 0.000 | 0.000 | 19.6 | 0.662 |
| 8.8 | 0.000 | 0.000 | 0.001 | 0.000 | 0.000 | 0.000 | 0.001 | 0.000 | 0.000 | 0.000 | 6.99 | 0.237 |
| 9.6 | 0.000 | 0.001 | 0.000 | 0.000 | 0.000 | 0.000 | 0.000 | 0.000 | 0.000 | 0.000 | 7.73 | 0.292 |
| 9.8 | 0.000 | 0.018 | 0.006 | 0.004 | 0.001 | 0.005 | 0.000 | 0.000 | 0.000 | 0.000 | 23.8 | 0.899 |
| 10.0 | 0.000 | 0.067 | 0.024 | 0.015 | 0.004 | 0.017 | 0.002 | 0.000 | 0.000 | 0.000 | 44 | 1.65 |
| 10.2 | 0.000 | 0.070 | 0.028 | 0.015 | 0.004 | 0.018 | 0.003 | 0.000 | 0.000 | 0.000 | 53 | 1.97 |
| 10.4 | 0.000 | 0.045 | 0.023 | 0.008 | 0.003 | 0.011 | 0.003 | 0.000 | 0.000 | 0.000 | 48.8 | 1.79 |
| 10.6 | 0.000 | 0.040 | 0.025 | 0.007 | 0.002 | 0.010 | 0.004 | 0.000 | 0.000 | 0.000 | 38.2 | 1.37 |
| 10.8 | 0.000 | 0.019 | 0.012 | 0.003 | 0.001 | 0.004 | 0.002 | 0.000 | 0.000 | 0.000 | 23.3 | 0.823 |
| 11.0 | 0.000 | 0.003 | 0.002 | 0.000 | 0.000 | 0.001 | 0.000 | 0.000 | 0.000 | 0.000 | 9.61 | 0.335 |
| 12.0 | 0.000 | 0.000 | 0.000 | 0.000 | 0.000 | 0.004 | 0.000 | 0.000 | 0.000 | 0.000 | 46.3 | 2.68 |
| 12.2 | 0.000 | 0.000 | 0.000 | 0.000 | 0.000 | 0.067 | 0.000 | 0.000 | 0.001 | 0.002 | 141 | 8.18 |
| 12.4 | 0.000 | 0.000 | 0.001 | 0.001 | 0.000 | 0.236 | 0.001 | 0.001 | 0.003 | 0.007 | 267 | 15.5 |
| 12.6 | 0.000 | 0.000 | 0.001 | 0.001 | 0.000 | 0.274 | 0.002 | 0.001 | 0.004 | 0.007 | 356 | 20.6 |
| 12.8 | 0.000 | 0.000 | 0.001 | 0.003 | 0.001 | 0.283 | 0.003 | 0.002 | 0.005 | 0.005 | 406 | 23.6 |
| 13.0 | 0.000 | 0.000 | 0.001 | 0.006 | 0.001 | 0.310 | 0.003 | 0.001 | 0.004 | 0.004 | 472 | 27.5 |
| 13.2 | 0.000 | 0.000 | 0.002 | 0.013 | 0.003 | 0.427 | 0.004 | 0.000 | 0.003 | 0.003 | 562 | 32.8 |
| 13.4 | 0.000 | 0.001 | 0.004 | 0.018 | 0.003 | 0.521 | 0.005 | 0.001 | 0.004 | 0.002 | 600 | 34.9 |
| 13.6 | 0.000 | 0.001 | 0.006 | 0.013 | 0.002 | 0.381 | 0.005 | 0.002 | 0.003 | 0.001 | 532 | 30.9 |
| 13.8 | 0.001 | 0.002 | 0.012 | 0.009 | 0.001 | 0.290 | 0.005 | 0.003 | 0.002 | 0.001 | 415 | 23.9 |
| 14.0 | 0.001 | 0.001 | 0.014 | 0.005 | 0.001 | 0.194 | 0.004 | 0.002 | 0.001 | 0.001 | 310 | 17.7 |
| 14.2 | 0.001 | 0.001 | 0.016 | 0.003 | 0.001 | 0.141 | 0.004 | 0.001 | 0.001 | 0.000 | 246 | 13.8 |
| 14.4 | 0.001 | 0.002 | 0.021 | 0.003 | 0.001 | 0.143 | 0.004 | 0.001 | 0.001 | 0.000 | 229 | 12.7 |
| 14.6 | 0.002 | 0.002 | 0.026 | 0.003 | 0.001 | 0.163 | 0.005 | 0.001 | 0.001 | 0.000 | 225 | 12.4 |
| 14.8 | 0.001 | 0.003 | 0.027 | 0.001 | 0.000 | 0.137 | 0.004 | 0.001 | 0.000 | 0.000 | 194 | 10.7 |
| 15.0 | 0.000 | 0.001 | 0.019 | 0.000 | 0.000 | 0.088 | 0.003 | 0.001 | 0.000 | 0.000 | 131 | 7.2 |
| 15.2 | 0.000 | 0.000 | 0.005 | 0.000 | 0.000 | 0.024 | 0.001 | 0.000 | 0.000 | 0.000 | 62.9 | 3.45 |
| 15.4 | 0.000 | 0.000 | 0.000 | 0.000 | 0.000 | 0.002 | 0.000 | 0.000 | 0.000 | 0.000 | 19.5 | 1.07 |
| 21.8 | 0.003 | 0.000 | 0.000 | 0.000 | 0.000 | 0.000 | 0.000 | 0.000 | 0.000 | 0.000 | 35.4 | 0.711 |
| 22.0 | 0.060 | 0.000 | 0.005 | 0.004 | 0.002 | 0.000 | 0.000 | 0.000 | 0.000 | 0.000 | 104 | 2.09 |
| 22.2 | 0.224 | 0.002 | 0.017 | 0.015 | 0.007 | 0.000 | 0.000 | 0.000 | 0.000 | 0.000 | 167 | 3.35 |
| 22.4 | 0.155 | 0.001 | 0.012 | 0.010 | 0.005 | 0.000 | 0.000 | 0.000 | 0.000 | 0.000 | 146 | 2.94 |
| 22.6 | 0.020 | 0.000 | 0.002 | 0.001 | 0.001 | 0.000 | 0.000 | 0.000 | 0.000 | 0.000 | 69.9 | 1.41 |
| 22.8 | 0.000 | 0.000 | 0.000 | 0.000 | 0.000 | 0.000 | 0.000 | 0.000 | 0.000 | 0.000 | 18.3 | 0.368 |
| 28.0 | 0.000 | 0.000 | 0.000 | 0.000 | 0.000 | 0.000 | 0.000 | 0.000 | 0.020 | 0.000 | 414 | 13.7 |
| 28.2 | 0.000 | 0.000 | 0.000 | 0.000 | 0.000 | 0.000 | 0.000 | 0.000 | 0.332 | 0.000 | 1300 | 43.1 |
| 28.4 | 0.000 | 0.000 | 0.000 | 0.000 | 0.000 | 0.001 | 0.001 | 0.000 | 1.385 | 0.000 | 2360 | 78.1 |
| 28.6 | 0.000 | 0.000 | 0.000 | 0.000 | 0.000 | 0.002 | 0.001 | 0.000 | 1.532 | 0.000 | 2470 | 81.7 |
| 28.8 | 0.000 | 0.000 | 0.000 | 0.000 | 0.000 | 0.001 | 0.000 | 0.000 | 0.467 | 0.000 | 1490 | 49.5 |
| 29.0 | 0.000 | 0.000 | 0.000 | 0.000 | 0.000 | 0.000 | 0.000 | 0.000 | 0.036 | 0.000 | 523 | 17.3 |
| 29.2 | 0.000 | 0.000 | 0.000 | 0.000 | 0.000 | 0.000 | 0.000 | 0.000 | 0.001 | 0.000 | 105 | 3.48 |

The peaks at 1.5 keV are below. A peak's place in LAK is the energy that has the same share of the electrons above it.

| Phase | Binding energy (eV) | In LAK (eV) | Height (b/eV per atom) | Made of |
| --- | --- | --- | --- | --- |
| S1 | 1.7 ± <0.1 | 1.7 | 577 | Se p 86% |
| S1 | 7.1 ± <0.1 | 7.1 | 122 | Se p 41%, Si s 28%, Se s 24% |
| S1 | 10.2 ± <0.1 | 10.2 | 53 | Si s 43%, Se s 37% |
| S1 | 13.4 ± <0.1 | 13.4 | 600 | Se s 97% |
| S1 | 22.3 ± 0.5 | 22.8 | 168 | O s 92% |
| S1 | 28.5 ± 0.3 | 28.8 | 2590 | Zr p 100% |

### SiSe2, a competing phase

In r²SCAN, on a 5×5×4 mesh, the highest filled level is at 1.7391 eV. The settings and the last cycles are below, and then, as a sample of VASP's projections, those of the highest filled band at the first k-point. The atoms are 4 Si, 8 Se, in that order.

```
ENCUT = 500
ISMEAR = 0
SIGMA = 0.03
METAGGA = R2SCAN
LORBIT = 1
RWIGS = 1.11 1.2

       N       E                     dE             d eps       ncg     rms          rms(c)
DAV:   6    -0.155808515374E+03   -0.36427E-04   -0.25190E-04  4260   0.620E-02    0.303E-02
DAV:   7    -0.155808507954E+03    0.74203E-05   -0.98496E-06  2784   0.148E-02
   1 F= -.15580851E+03 E0= -.15580851E+03  d E =-.359176E-12

band    32 # energy    1.65510494 # occ.  2.00000000
ion      s     py     pz     px    dxy    dyz    dz2    dxz  x2-y2    tot
    1  0.000  0.000  0.000  0.000  0.000  0.000  0.004  0.002  0.003  0.010
    2  0.000  0.000  0.000  0.000  0.000  0.000  0.004  0.002  0.003  0.010
    3  0.000  0.000  0.000  0.000  0.000  0.000  0.004  0.002  0.003  0.010
    4  0.000  0.000  0.000  0.000  0.000  0.000  0.004  0.002  0.003  0.010
    5  0.000  0.000  0.042  0.029  0.000  0.000  0.000  0.000  0.000  0.072
    6  0.000  0.000  0.042  0.029  0.000  0.000  0.000  0.000  0.000  0.072
    7  0.000  0.000  0.042  0.029  0.000  0.000  0.000  0.000  0.000  0.072
    8  0.000  0.000  0.042  0.029  0.000  0.000  0.000  0.000  0.000  0.072
    9  0.000  0.000  0.039  0.027  0.000  0.000  0.000  0.000  0.000  0.068
   10  0.000  0.000  0.039  0.027  0.000  0.000  0.000  0.000  0.000  0.068
   11  0.000  0.000  0.039  0.027  0.000  0.000  0.000  0.000  0.000  0.068
   12  0.000  0.000  0.039  0.027  0.000  0.000  0.000  0.000  0.000  0.068
tot    0.001  0.001  0.327  0.226  0.000  0.002  0.019  0.008  0.012  0.596
```

In LAK, on a 5×5×4 mesh, the highest filled level is at 1.8245 eV. The settings and the last cycles are below, and then, as a sample of VASP's projections, those of the highest filled band at the first k-point. The atoms are 4 Si, 8 Se, in that order.

```
ENCUT = 500
ISMEAR = 0
SIGMA = 0.03
METAGGA = LAK
LORBIT = 1
RWIGS = 1.11 1.2

       N       E                     dE             d eps       ncg     rms          rms(c)
DAV:   7     0.969171052974E+02   -0.38762E-04   -0.90442E-05  3699   0.543E-02    0.665E-03
DAV:   8     0.969171073393E+02    0.20419E-05   -0.36565E-06  2276   0.916E-03
   1 F= 0.96917107E+02 E0= 0.96917107E+02  d E =-.435024E-16

band    32 # energy    1.76328078 # occ.  2.00000000
ion      s     py     pz     px    dxy    dyz    dz2    dxz  x2-y2    tot
    1  0.000  0.000  0.000  0.000  0.000  0.000  0.004  0.002  0.003  0.010
    2  0.000  0.000  0.000  0.000  0.000  0.000  0.004  0.002  0.003  0.010
    3  0.000  0.000  0.000  0.000  0.000  0.000  0.004  0.002  0.003  0.010
    4  0.000  0.000  0.000  0.000  0.000  0.000  0.004  0.002  0.003  0.010
    5  0.000  0.000  0.041  0.030  0.000  0.000  0.000  0.000  0.000  0.072
    6  0.000  0.000  0.041  0.030  0.000  0.000  0.000  0.000  0.000  0.072
    7  0.000  0.000  0.041  0.030  0.000  0.000  0.000  0.000  0.000  0.072
    8  0.000  0.000  0.041  0.030  0.000  0.000  0.000  0.000  0.000  0.072
    9  0.000  0.000  0.038  0.028  0.000  0.000  0.000  0.000  0.000  0.067
   10  0.000  0.000  0.038  0.028  0.000  0.000  0.000  0.000  0.000  0.067
   11  0.000  0.000  0.038  0.028  0.000  0.000  0.000  0.000  0.000  0.067
   12  0.000  0.000  0.038  0.028  0.000  0.000  0.000  0.000  0.000  0.067
tot    0.002  0.002  0.317  0.233  0.000  0.002  0.019  0.008  0.012  0.594
```

The filled states of r²SCAN, per eV and atom, summed from VASP's projections with a Gaussian of standard deviation 0.15 eV, and the two spectra in barns per eV and atom, are below. Rows with next to no filled states are left out.

| Binding energy (eV) | Si s | Si p | Si d | Se s | Se p | Se d | At 1.5 keV | At 6 keV |
| --- | --- | --- | --- | --- | --- | --- | --- | --- |
| -0.4 | 0.000 | 0.000 | 0.000 | 0.000 | 0.002 | 0.000 | 30.8 | 0.804 |
| -0.2 | 0.000 | 0.000 | 0.001 | 0.000 | 0.037 | 0.000 | 122 | 3.19 |
| 0.0 | 0.001 | 0.003 | 0.007 | 0.001 | 0.234 | 0.001 | 303 | 7.9 |
| 0.2 | 0.002 | 0.007 | 0.016 | 0.003 | 0.504 | 0.003 | 500 | 13.1 |
| 0.4 | 0.002 | 0.010 | 0.019 | 0.004 | 0.576 | 0.004 | 604 | 15.8 |
| 0.6 | 0.003 | 0.012 | 0.017 | 0.006 | 0.530 | 0.004 | 584 | 15.4 |
| 0.8 | 0.003 | 0.012 | 0.014 | 0.007 | 0.421 | 0.003 | 485 | 12.8 |
| 1.0 | 0.002 | 0.010 | 0.010 | 0.006 | 0.272 | 0.002 | 373 | 9.89 |
| 1.2 | 0.002 | 0.012 | 0.009 | 0.005 | 0.223 | 0.002 | 312 | 8.32 |
| 1.4 | 0.002 | 0.020 | 0.010 | 0.007 | 0.247 | 0.002 | 315 | 8.42 |
| 1.6 | 0.002 | 0.032 | 0.010 | 0.010 | 0.284 | 0.003 | 352 | 9.42 |
| 1.8 | 0.002 | 0.046 | 0.010 | 0.012 | 0.309 | 0.003 | 402 | 10.8 |
| 2.0 | 0.003 | 0.069 | 0.012 | 0.016 | 0.382 | 0.005 | 447 | 12 |
| 2.2 | 0.003 | 0.077 | 0.012 | 0.017 | 0.389 | 0.005 | 446 | 11.9 |
| 2.4 | 0.002 | 0.064 | 0.008 | 0.014 | 0.294 | 0.005 | 393 | 10.6 |
| 2.6 | 0.004 | 0.061 | 0.006 | 0.015 | 0.252 | 0.004 | 326 | 8.82 |
| 2.8 | 0.004 | 0.049 | 0.005 | 0.014 | 0.193 | 0.004 | 265 | 7.23 |
| 3.0 | 0.004 | 0.040 | 0.003 | 0.011 | 0.141 | 0.003 | 229 | 6.22 |
| 3.2 | 0.003 | 0.053 | 0.004 | 0.008 | 0.165 | 0.004 | 236 | 6.29 |
| 3.4 | 0.004 | 0.077 | 0.006 | 0.008 | 0.228 | 0.006 | 262 | 6.88 |
| 3.6 | 0.004 | 0.070 | 0.004 | 0.008 | 0.198 | 0.005 | 273 | 7.2 |
| 3.8 | 0.005 | 0.077 | 0.004 | 0.013 | 0.206 | 0.006 | 275 | 7.32 |
| 4.0 | 0.006 | 0.081 | 0.003 | 0.014 | 0.213 | 0.006 | 268 | 7.17 |
| 4.2 | 0.003 | 0.065 | 0.002 | 0.010 | 0.166 | 0.004 | 256 | 6.84 |
| 4.4 | 0.003 | 0.078 | 0.002 | 0.013 | 0.190 | 0.005 | 252 | 6.78 |
| 4.6 | 0.002 | 0.088 | 0.002 | 0.017 | 0.214 | 0.005 | 223 | 6.05 |
| 4.8 | 0.001 | 0.038 | 0.001 | 0.008 | 0.092 | 0.002 | 141 | 3.83 |
| 5.0 | 0.000 | 0.004 | 0.000 | 0.001 | 0.010 | 0.000 | 55.5 | 1.52 |
| 5.4 | 0.001 | 0.000 | 0.000 | 0.001 | 0.001 | 0.000 | 17 | 0.659 |
| 5.6 | 0.007 | 0.001 | 0.000 | 0.008 | 0.008 | 0.000 | 52.6 | 2.09 |
| 5.8 | 0.030 | 0.003 | 0.001 | 0.031 | 0.032 | 0.001 | 123 | 4.86 |
| 6.0 | 0.066 | 0.005 | 0.001 | 0.062 | 0.068 | 0.003 | 208 | 8.15 |
| 6.2 | 0.096 | 0.007 | 0.002 | 0.085 | 0.097 | 0.004 | 255 | 10 |
| 6.4 | 0.082 | 0.006 | 0.002 | 0.072 | 0.081 | 0.003 | 227 | 8.87 |
| 6.6 | 0.037 | 0.002 | 0.001 | 0.031 | 0.035 | 0.001 | 157 | 6.07 |
| 6.8 | 0.027 | 0.002 | 0.000 | 0.016 | 0.022 | 0.001 | 122 | 4.55 |
| 7.0 | 0.060 | 0.004 | 0.001 | 0.027 | 0.045 | 0.003 | 142 | 5.1 |
| 7.2 | 0.087 | 0.005 | 0.001 | 0.033 | 0.062 | 0.004 | 170 | 5.96 |
| 7.4 | 0.084 | 0.004 | 0.001 | 0.026 | 0.057 | 0.004 | 168 | 5.76 |
| 7.6 | 0.068 | 0.003 | 0.001 | 0.017 | 0.044 | 0.003 | 142 | 4.74 |
| 7.8 | 0.056 | 0.002 | 0.000 | 0.009 | 0.035 | 0.003 | 113 | 3.65 |
| 8.0 | 0.055 | 0.002 | 0.000 | 0.006 | 0.032 | 0.003 | 85.3 | 2.67 |
| 8.2 | 0.030 | 0.001 | 0.000 | 0.002 | 0.017 | 0.001 | 52.7 | 1.62 |
| 8.4 | 0.007 | 0.000 | 0.000 | 0.000 | 0.004 | 0.000 | 22.9 | 0.691 |
| 8.6 | 0.000 | 0.000 | 0.000 | 0.000 | 0.000 | 0.000 | 6.42 | 0.191 |
| 12.0 | 0.000 | 0.000 | 0.000 | 0.011 | 0.000 | 0.000 | 98.9 | 5.79 |
| 12.2 | 0.000 | 0.006 | 0.002 | 0.133 | 0.002 | 0.000 | 326 | 19.1 |
| 12.4 | 0.001 | 0.024 | 0.006 | 0.530 | 0.006 | 0.000 | 681 | 39.9 |
| 12.6 | 0.003 | 0.044 | 0.010 | 0.921 | 0.011 | 0.001 | 915 | 53.5 |
| 12.8 | 0.005 | 0.034 | 0.006 | 0.660 | 0.009 | 0.001 | 820 | 47.8 |
| 13.0 | 0.012 | 0.014 | 0.002 | 0.295 | 0.006 | 0.001 | 566 | 32.7 |
| 13.2 | 0.022 | 0.011 | 0.002 | 0.258 | 0.006 | 0.001 | 390 | 22.2 |
| 13.4 | 0.023 | 0.008 | 0.001 | 0.209 | 0.006 | 0.001 | 284 | 16 |
| 13.6 | 0.013 | 0.003 | 0.001 | 0.102 | 0.003 | 0.000 | 197 | 11 |
| 13.8 | 0.012 | 0.002 | 0.000 | 0.064 | 0.003 | 0.000 | 170 | 9.36 |
| 14.0 | 0.030 | 0.003 | 0.000 | 0.130 | 0.007 | 0.000 | 228 | 12.4 |
| 14.2 | 0.056 | 0.004 | 0.001 | 0.229 | 0.012 | 0.001 | 301 | 16.2 |
| 14.4 | 0.055 | 0.003 | 0.000 | 0.218 | 0.011 | 0.001 | 298 | 16.1 |
| 14.6 | 0.036 | 0.001 | 0.000 | 0.135 | 0.006 | 0.000 | 212 | 11.4 |
| 14.8 | 0.011 | 0.000 | 0.000 | 0.043 | 0.002 | 0.000 | 106 | 5.68 |
| 15.0 | 0.001 | 0.000 | 0.000 | 0.004 | 0.000 | 0.000 | 34.8 | 1.87 |

The peaks at 1.5 keV are below. A peak's place in LAK is the energy that has the same share of the electrons above it.

| Phase | Binding energy (eV) | In LAK (eV) | Height (b/eV per atom) | Made of |
| --- | --- | --- | --- | --- |
| SiSe2 | 0.5 ± <0.1 | 0.5 | 607 | Se p 98% |
| SiSe2 | 2.1 ± <0.1 | 2.1 | 454 | Se p 91% |
| SiSe2 | 3.8 ± <0.1 | 3.8 | 275 | Se p 86% |
| SiSe2 | 6.2 ± <0.1 | 6.2 | 255 | Se s 36%, Se p 35%, Si s 28% |
| SiSe2 | 7.3 ± <0.1 | 7.3 | 173 | Si s 42%, Se p 36%, Se s 21% |
| SiSe2 | 12.6 ± 0.1 | 12.5 | 915 | Se s 98% |
| SiSe2 | 14.3 ± <0.1 | 14.3 | 312 | Se s 82%, Si s 14% |

### ZrSe2, a competing phase

In r²SCAN, on a 8×8×5 mesh, the highest filled level is at 4.0269 eV. The settings and the last cycles are below, and then, as a sample of VASP's projections, those of the highest filled band at the first k-point. The atoms are 2 Se, 1 Zr, in that order.

```
ENCUT = 500
ISMEAR = 0
SIGMA = 0.03
METAGGA = R2SCAN
LORBIT = 1
RWIGS = 1.2 1.45

       N       E                     dE             d eps       ncg     rms          rms(c)
DAV:   6    -0.578928770206E+02   -0.43326E-05   -0.65091E-05  2168   0.620E-02    0.639E-03
DAV:   7    -0.578928768506E+02    0.17001E-06   -0.93748E-06  1860   0.210E-02
   1 F= -.57892877E+02 E0= -.57892877E+02  d E =-.125680E-49

band    12 # energy    4.02692041 # occ.  2.00000000
ion      s     py     pz     px    dxy    dyz    dz2    dxz  x2-y2  fy3x2   fxyz   fyz2    fz3   fxz2   fzx2    fx3    tot
    1  0.001  0.000  0.297  0.000  0.000  0.000  0.001  0.000  0.000  0.000  0.000  0.000  0.000  0.000  0.000  0.000  0.299
    2  0.001  0.000  0.297  0.000  0.000  0.000  0.001  0.000  0.000  0.000  0.000  0.000  0.000  0.000  0.000  0.000  0.299
    3  0.000  0.000  0.008  0.000  0.000  0.000  0.000  0.000  0.000  0.015  0.000  0.000  0.010  0.000  0.000  0.000  0.033
tot    0.002  0.000  0.601  0.000  0.000  0.000  0.002  0.000  0.000  0.015  0.000  0.000  0.010  0.000  0.000  0.000  0.631
```

In LAK, on a 8×8×5 mesh, the highest filled level is at 4.1960 eV. The settings and the last cycles are below, and then, as a sample of VASP's projections, those of the highest filled band at the first k-point. The atoms are 2 Se, 1 Zr, in that order.

```
ENCUT = 500
ISMEAR = 0
SIGMA = 0.03
METAGGA = LAK
LORBIT = 1
RWIGS = 1.2 1.45

       N       E                     dE             d eps       ncg     rms          rms(c)
DAV:   8     0.393717373678E+02   -0.58753E-05   -0.79954E-06  1996   0.202E-02    0.181E-03
DAV:   9     0.393717365904E+02   -0.77737E-06   -0.11313E-06  1188   0.828E-03
   1 F= 0.39371737E+02 E0= 0.39371737E+02  d E =-.111077E-15

band    12 # energy    4.19595348 # occ.  2.00000000
ion      s     py     pz     px    dxy    dyz    dz2    dxz  x2-y2  fy3x2   fxyz   fyz2    fz3   fxz2   fzx2    fx3    tot
    1  0.001  0.000  0.294  0.000  0.000  0.000  0.001  0.000  0.000  0.000  0.000  0.000  0.000  0.000  0.000  0.000  0.296
    2  0.001  0.000  0.294  0.000  0.000  0.000  0.001  0.000  0.000  0.000  0.000  0.000  0.000  0.000  0.000  0.000  0.296
    3  0.000  0.000  0.008  0.000  0.000  0.000  0.000  0.000  0.000  0.015  0.000  0.000  0.010  0.000  0.000  0.000  0.033
tot    0.003  0.000  0.596  0.000  0.000  0.000  0.002  0.000  0.000  0.015  0.000  0.000  0.010  0.000  0.000  0.000  0.626
```

The filled states of r²SCAN, per eV and atom, summed from VASP's projections with a Gaussian of standard deviation 0.15 eV, and the two spectra in barns per eV and atom, are below. Rows with next to no filled states are left out.

| Binding energy (eV) | Se s | Se p | Se d | Zr s | Zr p | Zr d | Zr f | At 1.5 keV | At 6 keV |
| --- | --- | --- | --- | --- | --- | --- | --- | --- | --- |
| -0.2 | 0.000 | 0.007 | 0.000 | 0.000 | 0.000 | 0.000 | 0.000 | 19.5 | 0.511 |
| 0.0 | 0.000 | 0.036 | 0.000 | 0.000 | 0.001 | 0.000 | 0.001 | 49.2 | 1.28 |
| 0.2 | 0.000 | 0.066 | 0.000 | 0.000 | 0.002 | 0.002 | 0.002 | 97.1 | 2.51 |
| 0.4 | 0.001 | 0.126 | 0.001 | 0.000 | 0.004 | 0.011 | 0.004 | 162 | 4.15 |
| 0.6 | 0.002 | 0.188 | 0.001 | 0.000 | 0.007 | 0.022 | 0.005 | 233 | 5.97 |
| 0.8 | 0.002 | 0.201 | 0.001 | 0.000 | 0.009 | 0.021 | 0.005 | 322 | 8.29 |
| 1.0 | 0.005 | 0.338 | 0.002 | 0.001 | 0.018 | 0.037 | 0.008 | 449 | 11.6 |
| 1.2 | 0.007 | 0.475 | 0.004 | 0.002 | 0.026 | 0.064 | 0.011 | 556 | 14.3 |
| 1.4 | 0.007 | 0.445 | 0.004 | 0.002 | 0.026 | 0.065 | 0.009 | 575 | 14.8 |
| 1.6 | 0.006 | 0.347 | 0.003 | 0.003 | 0.022 | 0.054 | 0.006 | 552 | 14.2 |
| 1.8 | 0.007 | 0.415 | 0.004 | 0.005 | 0.027 | 0.077 | 0.007 | 547 | 14 |
| 2.0 | 0.008 | 0.363 | 0.004 | 0.006 | 0.021 | 0.079 | 0.006 | 557 | 14.1 |
| 2.2 | 0.011 | 0.337 | 0.004 | 0.005 | 0.017 | 0.107 | 0.004 | 638 | 15.7 |
| 2.4 | 0.016 | 0.523 | 0.007 | 0.004 | 0.025 | 0.221 | 0.003 | 829 | 19.7 |
| 2.6 | 0.015 | 0.743 | 0.012 | 0.008 | 0.027 | 0.380 | 0.003 | 971 | 22.5 |
| 2.8 | 0.010 | 0.610 | 0.011 | 0.010 | 0.019 | 0.333 | 0.003 | 882 | 20.4 |
| 3.0 | 0.007 | 0.322 | 0.006 | 0.013 | 0.012 | 0.148 | 0.002 | 660 | 15.7 |
| 3.2 | 0.012 | 0.296 | 0.005 | 0.017 | 0.015 | 0.108 | 0.002 | 516 | 13 |
| 3.4 | 0.013 | 0.282 | 0.003 | 0.015 | 0.017 | 0.085 | 0.002 | 489 | 12.8 |
| 3.6 | 0.012 | 0.340 | 0.003 | 0.018 | 0.021 | 0.091 | 0.002 | 525 | 13.9 |
| 3.8 | 0.012 | 0.405 | 0.003 | 0.022 | 0.024 | 0.110 | 0.002 | 547 | 14.5 |
| 4.0 | 0.009 | 0.342 | 0.003 | 0.029 | 0.014 | 0.096 | 0.001 | 498 | 13.4 |
| 4.2 | 0.007 | 0.247 | 0.002 | 0.032 | 0.006 | 0.065 | 0.001 | 397 | 11 |
| 4.4 | 0.006 | 0.189 | 0.002 | 0.031 | 0.003 | 0.046 | 0.001 | 289 | 8.22 |
| 4.6 | 0.003 | 0.119 | 0.001 | 0.021 | 0.001 | 0.028 | 0.000 | 183 | 5.3 |
| 4.8 | 0.001 | 0.038 | 0.000 | 0.007 | 0.000 | 0.009 | 0.000 | 89.5 | 2.61 |
| 5.0 | 0.000 | 0.006 | 0.000 | 0.001 | 0.000 | 0.001 | 0.000 | 30.7 | 0.895 |
| 12.0 | 0.019 | 0.000 | 0.000 | 0.000 | 0.001 | 0.000 | 0.000 | 201 | 11.6 |
| 12.2 | 0.278 | 0.001 | 0.000 | 0.000 | 0.008 | 0.005 | 0.001 | 626 | 36.2 |
| 12.4 | 1.050 | 0.005 | 0.000 | 0.003 | 0.027 | 0.025 | 0.004 | 1180 | 68.5 |
| 12.6 | 1.326 | 0.007 | 0.000 | 0.006 | 0.027 | 0.040 | 0.004 | 1420 | 82.1 |
| 12.8 | 0.862 | 0.005 | 0.000 | 0.009 | 0.014 | 0.027 | 0.002 | 1150 | 66.6 |
| 13.0 | 0.379 | 0.003 | 0.000 | 0.009 | 0.006 | 0.007 | 0.001 | 703 | 40.8 |
| 13.2 | 0.223 | 0.002 | 0.000 | 0.009 | 0.003 | 0.001 | 0.000 | 390 | 22.8 |
| 13.4 | 0.152 | 0.001 | 0.000 | 0.008 | 0.002 | 0.000 | 0.000 | 225 | 13.2 |
| 13.6 | 0.077 | 0.001 | 0.000 | 0.004 | 0.000 | 0.000 | 0.000 | 122 | 7.18 |
| 13.8 | 0.018 | 0.000 | 0.000 | 0.001 | 0.000 | 0.000 | 0.000 | 50.9 | 3.01 |
| 14.0 | 0.001 | 0.000 | 0.000 | 0.000 | 0.000 | 0.000 | 0.000 | 14.5 | 0.855 |
| 28.0 | 0.000 | 0.000 | 0.000 | 0.000 | 0.007 | 0.000 | 0.000 | 643 | 21.3 |
| 28.2 | 0.000 | 0.000 | 0.000 | 0.000 | 0.335 | 0.000 | 0.000 | 2550 | 84.4 |
| 28.4 | 0.003 | 0.003 | 0.001 | 0.000 | 2.837 | 0.000 | 0.000 | 5560 | 184 |
| 28.6 | 0.007 | 0.005 | 0.002 | 0.000 | 4.633 | 0.000 | 0.000 | 6670 | 221 |
| 28.8 | 0.003 | 0.002 | 0.000 | 0.000 | 1.517 | 0.000 | 0.000 | 4420 | 146 |
| 29.0 | 0.000 | 0.000 | 0.000 | 0.000 | 0.101 | 0.000 | 0.000 | 1620 | 53.5 |
| 29.2 | 0.000 | 0.000 | 0.000 | 0.000 | 0.001 | 0.000 | 0.000 | 327 | 10.8 |

The peaks at 1.5 keV are below. A peak's place in LAK is the energy that has the same share of the electrons above it.

| Phase | Binding energy (eV) | In LAK (eV) | Height (b/eV per atom) | Made of |
| --- | --- | --- | --- | --- |
| ZrSe2 | 2.6 ± <0.1 | 2.6 | 971 | Se p 72%, Zr d 22% |
| ZrSe2 | 12.6 ± <0.1 | 12.6 | 1420 | Se s 95% |
| ZrSe2 | 28.6 ± 0.3 | 28.9 | 6670 | Zr p 100% |

### SiO2, a competing phase

In r²SCAN, on a 7×7×5 mesh, the highest filled level is at 1.4779 eV. The settings and the last cycles are below, and then, as a sample of VASP's projections, those of the highest filled band at the first k-point. The atoms are 6 O, 3 Si, in that order.

```
ENCUT = 500
ISMEAR = 0
SIGMA = 0.03
METAGGA = R2SCAN
LORBIT = 1
RWIGS = 0.85 1.11

       N       E                     dE             d eps       ncg     rms          rms(c)
DAV:   5    -0.895651157692E+02   -0.10911E-04   -0.59640E-04  3448   0.208E-01    0.228E-02
DAV:   6    -0.895651167567E+02   -0.98743E-06   -0.69635E-05  3200   0.725E-02
   1 F= -.89565117E+02 E0= -.89565117E+02  d E =-.853331E-19

band    24 # energy    1.21723752 # occ.  2.00000000
ion      s     py     pz     px    dxy    dyz    dz2    dxz  x2-y2    tot
    1  0.000  0.024  0.068  0.034  0.000  0.000  0.000  0.000  0.000  0.126
    2  0.000  0.067  0.090  0.035  0.000  0.000  0.000  0.000  0.000  0.192
    3  0.000  0.003  0.001  0.029  0.000  0.000  0.000  0.000  0.000  0.034
    4  0.000  0.004  0.058  0.047  0.000  0.000  0.000  0.000  0.000  0.109
    5  0.000  0.012  0.005  0.025  0.000  0.000  0.000  0.000  0.000  0.043
    6  0.000  0.090  0.096  0.014  0.000  0.000  0.000  0.000  0.000  0.200
    7  0.000  0.000  0.001  0.001  0.001  0.000  0.000  0.001  0.004  0.007
    8  0.000  0.001  0.000  0.000  0.005  0.001  0.000  0.000  0.000  0.007
    9  0.000  0.000  0.002  0.000  0.001  0.002  0.000  0.001  0.002  0.007
tot    0.001  0.200  0.321  0.186  0.006  0.003  0.000  0.001  0.006  0.725
```

In LAK, on a 7×7×5 mesh, the highest filled level is at 1.5102 eV. The settings and the last cycles are below, and then, as a sample of VASP's projections, those of the highest filled band at the first k-point. The atoms are 6 O, 3 Si, in that order.

```
ENCUT = 500
ISMEAR = 0
SIGMA = 0.03
METAGGA = LAK
LORBIT = 1
RWIGS = 0.85 1.11

       N       E                     dE             d eps       ncg     rms          rms(c)
DAV:   6    -0.687093929118E+02   -0.17325E-04   -0.13630E-04  3456   0.104E-01    0.315E-02
DAV:   7    -0.687093934058E+02   -0.49407E-06   -0.59383E-05  2688   0.851E-02
   1 F= -.68709393E+02 E0= -.68709393E+02  d E =-.306244E-26

band    24 # energy    1.25679176 # occ.  2.00000000
ion      s     py     pz     px    dxy    dyz    dz2    dxz  x2-y2    tot
    1  0.000  0.024  0.060  0.028  0.000  0.000  0.000  0.000  0.000  0.111
    2  0.000  0.066  0.095  0.038  0.000  0.000  0.000  0.000  0.000  0.200
    3  0.000  0.006  0.004  0.030  0.000  0.000  0.000  0.000  0.000  0.040
    4  0.000  0.007  0.065  0.049  0.000  0.000  0.000  0.000  0.000  0.121
    5  0.000  0.014  0.002  0.019  0.000  0.000  0.000  0.000  0.000  0.036
    6  0.000  0.086  0.091  0.017  0.000  0.000  0.000  0.000  0.000  0.195
    7  0.000  0.000  0.001  0.001  0.001  0.000  0.000  0.000  0.004  0.007
    8  0.000  0.001  0.001  0.000  0.004  0.001  0.000  0.000  0.000  0.007
    9  0.000  0.000  0.002  0.000  0.001  0.001  0.000  0.000  0.002  0.007
tot    0.001  0.202  0.321  0.182  0.006  0.003  0.000  0.001  0.006  0.723
```

The filled states of r²SCAN, per eV and atom, summed from VASP's projections with a Gaussian of standard deviation 0.15 eV, and the two spectra in barns per eV and atom, are below. Rows with next to no filled states are left out.

| Binding energy (eV) | O s | O p | Si s | Si p | Si d | At 1.5 keV | At 6 keV |
| --- | --- | --- | --- | --- | --- | --- | --- |
| -0.4 | 0.000 | 0.002 | 0.000 | 0.000 | 0.000 | 3.33 | 0.0206 |
| -0.2 | 0.000 | 0.057 | 0.000 | 0.000 | 0.001 | 12.4 | 0.0777 |
| 0.0 | 0.001 | 0.331 | 0.001 | 0.002 | 0.005 | 28 | 0.179 |
| 0.2 | 0.002 | 0.565 | 0.002 | 0.004 | 0.011 | 41.4 | 0.274 |
| 0.4 | 0.003 | 0.496 | 0.002 | 0.004 | 0.012 | 46.6 | 0.328 |
| 0.6 | 0.004 | 0.448 | 0.002 | 0.006 | 0.015 | 49.6 | 0.375 |
| 0.8 | 0.005 | 0.540 | 0.003 | 0.009 | 0.022 | 57.2 | 0.452 |
| 1.0 | 0.007 | 0.697 | 0.004 | 0.012 | 0.036 | 65.6 | 0.524 |
| 1.2 | 0.007 | 0.696 | 0.004 | 0.013 | 0.044 | 68 | 0.543 |
| 1.4 | 0.007 | 0.626 | 0.003 | 0.013 | 0.047 | 63.8 | 0.514 |
| 1.6 | 0.008 | 0.518 | 0.002 | 0.014 | 0.040 | 57.2 | 0.472 |
| 1.8 | 0.007 | 0.424 | 0.002 | 0.013 | 0.034 | 52.4 | 0.446 |
| 2.0 | 0.008 | 0.459 | 0.003 | 0.015 | 0.039 | 50.6 | 0.441 |
| 2.2 | 0.008 | 0.432 | 0.002 | 0.016 | 0.038 | 49 | 0.436 |
| 2.4 | 0.007 | 0.367 | 0.002 | 0.014 | 0.034 | 48.1 | 0.455 |
| 2.6 | 0.010 | 0.382 | 0.005 | 0.015 | 0.035 | 51 | 0.526 |
| 2.8 | 0.013 | 0.404 | 0.005 | 0.020 | 0.036 | 55.7 | 0.607 |
| 3.0 | 0.016 | 0.398 | 0.005 | 0.027 | 0.033 | 56.5 | 0.627 |
| 3.2 | 0.016 | 0.370 | 0.003 | 0.032 | 0.028 | 47.1 | 0.52 |
| 3.4 | 0.006 | 0.146 | 0.001 | 0.014 | 0.011 | 27.7 | 0.303 |
| 3.6 | 0.001 | 0.014 | 0.000 | 0.001 | 0.001 | 10.3 | 0.111 |
| 4.2 | 0.000 | 0.002 | 0.000 | 0.001 | 0.000 | 3.09 | 0.0229 |
| 4.4 | 0.000 | 0.029 | 0.000 | 0.009 | 0.003 | 11.4 | 0.0864 |
| 4.6 | 0.001 | 0.141 | 0.001 | 0.046 | 0.012 | 28.1 | 0.218 |
| 4.8 | 0.002 | 0.295 | 0.002 | 0.098 | 0.024 | 49.2 | 0.389 |
| 5.0 | 0.003 | 0.378 | 0.003 | 0.130 | 0.028 | 67.6 | 0.542 |
| 5.2 | 0.003 | 0.457 | 0.004 | 0.164 | 0.030 | 77.9 | 0.628 |
| 5.4 | 0.002 | 0.474 | 0.003 | 0.176 | 0.028 | 72.1 | 0.6 |
| 5.6 | 0.002 | 0.213 | 0.004 | 0.079 | 0.012 | 52.7 | 0.508 |
| 5.8 | 0.002 | 0.092 | 0.008 | 0.031 | 0.005 | 39.1 | 0.523 |
| 6.0 | 0.004 | 0.117 | 0.017 | 0.036 | 0.007 | 40.8 | 0.699 |
| 6.2 | 0.006 | 0.148 | 0.025 | 0.044 | 0.009 | 47 | 0.877 |
| 6.4 | 0.006 | 0.136 | 0.026 | 0.040 | 0.008 | 45.5 | 0.884 |
| 6.6 | 0.004 | 0.074 | 0.017 | 0.021 | 0.004 | 37.9 | 0.774 |
| 6.8 | 0.003 | 0.054 | 0.016 | 0.013 | 0.003 | 37.8 | 0.827 |
| 7.0 | 0.005 | 0.086 | 0.030 | 0.019 | 0.005 | 52.1 | 1.2 |
| 7.2 | 0.010 | 0.149 | 0.057 | 0.030 | 0.008 | 68.7 | 1.61 |
| 7.4 | 0.010 | 0.149 | 0.061 | 0.028 | 0.008 | 65.9 | 1.56 |
| 7.6 | 0.003 | 0.052 | 0.022 | 0.009 | 0.003 | 45.2 | 1.09 |
| 7.8 | 0.002 | 0.025 | 0.013 | 0.004 | 0.001 | 35 | 0.876 |
| 8.0 | 0.003 | 0.052 | 0.030 | 0.006 | 0.002 | 52 | 1.34 |
| 8.2 | 0.007 | 0.133 | 0.080 | 0.015 | 0.004 | 82.1 | 2.14 |
| 8.4 | 0.008 | 0.166 | 0.103 | 0.017 | 0.005 | 92.4 | 2.42 |
| 8.6 | 0.004 | 0.087 | 0.058 | 0.007 | 0.002 | 72.5 | 1.92 |
| 8.8 | 0.002 | 0.048 | 0.035 | 0.003 | 0.001 | 44.5 | 1.19 |
| 9.0 | 0.001 | 0.024 | 0.018 | 0.001 | 0.000 | 24.1 | 0.655 |
| 9.2 | 0.000 | 0.011 | 0.008 | 0.000 | 0.000 | 11.4 | 0.313 |
| 9.4 | 0.000 | 0.002 | 0.001 | 0.000 | 0.000 | 4.14 | 0.115 |
| 17.8 | 0.018 | 0.000 | 0.000 | 0.002 | 0.001 | 188 | 3.63 |
| 18.0 | 0.345 | 0.003 | 0.000 | 0.036 | 0.016 | 546 | 10.5 |
| 18.2 | 1.215 | 0.012 | 0.001 | 0.128 | 0.057 | 882 | 17 |
| 18.4 | 0.857 | 0.009 | 0.003 | 0.090 | 0.040 | 834 | 16.1 |
| 18.6 | 0.283 | 0.004 | 0.012 | 0.025 | 0.011 | 552 | 10.8 |
| 18.8 | 0.315 | 0.005 | 0.025 | 0.023 | 0.010 | 370 | 7.36 |
| 19.0 | 0.215 | 0.003 | 0.020 | 0.015 | 0.006 | 303 | 6.13 |
| 19.2 | 0.212 | 0.004 | 0.029 | 0.011 | 0.005 | 295 | 6.05 |
| 19.4 | 0.289 | 0.005 | 0.044 | 0.013 | 0.006 | 313 | 6.48 |
| 19.6 | 0.222 | 0.004 | 0.039 | 0.007 | 0.003 | 321 | 6.7 |
| 19.8 | 0.278 | 0.005 | 0.056 | 0.006 | 0.003 | 316 | 6.65 |
| 20.0 | 0.240 | 0.004 | 0.051 | 0.004 | 0.002 | 267 | 5.65 |
| 20.2 | 0.118 | 0.002 | 0.026 | 0.001 | 0.001 | 171 | 3.62 |
| 20.4 | 0.037 | 0.001 | 0.009 | 0.000 | 0.000 | 78.2 | 1.66 |
| 20.6 | 0.004 | 0.000 | 0.001 | 0.000 | 0.000 | 25 | 0.532 |

The peaks at 1.5 keV are below. A peak's place in LAK is the energy that has the same share of the electrons above it.

| Phase | Binding energy (eV) | In LAK (eV) | Height (b/eV per atom) | Made of |
| --- | --- | --- | --- | --- |
| SiO2 | 1.2 ± <0.1 | 1.2 | 68 | O p 79%, O s 12% |
| SiO2 | 2.9 ± <0.1 | 2.9 | 57 | O p 56%, O s 26%, Si p 11% |
| SiO2 | 5.2 ± 0.1 | 5.3 | 77.9 | Si p 49%, O p 43% |
| SiO2 | 6.3 ± 0.1 | 6.4 | 47.5 | Si s 45%, O p 22%, Si p 20%, O s 13% |
| SiO2 | 7.3 ± 0.1 | 7.4 | 70.5 | Si s 65%, O p 14%, O s 12% |
| SiO2 | 8.4 ± 0.1 | 8.5 | 92.4 | Si s 79%, O p 11% |
| SiO2 | 18.3 ± 0.6 | 18.9 | 911 | O s 97% |
| SiO2 | 19.7 ± 0.5 | 20.2 | 321 | O s 86%, Si s 14% |

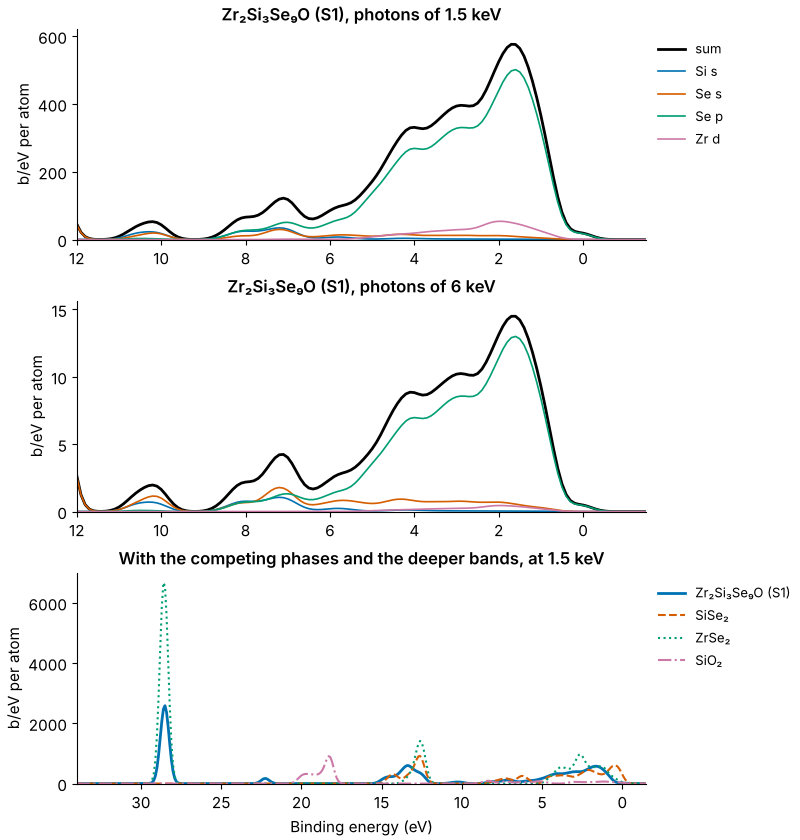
The valence photoemission of Zr2Si3Se9O (S1) in r²SCAN without spin–orbit coupling, by orbital at two photon energies, and beside its competing phases. Each crystal's energies are counted from its own valence top, or Fermi level if it has no gap, and lines are drawn 0.6 eV wide. The first two panels are scaled to the upper band, so a deeper peak may run off them.

Each is the whole time from the start to the converged result. Like runs can differ several times over from one machine to another.

```
```

## X-ray absorption at the K edges of Zr2Si3Se9O, polymorph S1

At a K edge an X-ray lifts a 1s electron into the empty states that have p character at the same atom. The edge's place follows the atom's charge, and its shape the neighbours' arrangement, so it is a fingerprint of the site that needs no long-range order. An electron-loss spectrum at small angles has the same shape.

The hole pulls those states down, so it is put in. For each absorbing site a supercell is converged in r²SCAN at a cutoff of 450 eV, with the atoms held and one electron taken from that atom's 1s shell. With that density held, many more bands are found on a mesh at least as fine, and VASP sums the dipole transitions into the imaginary permittivity ε₂. It prints that multiplied by the factor CH_AMPLIFICATION, and the cross-section is σ = ωε₂V/c, with V the supercell's volume.

A transition's energy is the cost of making the hole, plus the empty level's own energy, which in a metal is counted from the Fermi level. That holds a constant of the absorber's PAW file, so only differences between crystals have meaning. The absorbing atom can have a fuller PAW file than the others, with its hole or without, so one supercell's energy and count of electrons can differ from one absorbing element to the next. The holes are made on sites that are picked to differ in the ground state's core levels and in neighbours, and each stands for the sites that are most like it in both. Quadrupole transitions, spin–orbit coupling, vibrations, multiplets and the hole's lifetime are left out.

Polymorph S1 has the space group Cm and 45 atoms in its cell.

For reference, SiSe2, ZrSe2 and SiO2 are relaxed in the same way and put through the same calculation. They made up the lowest mixture of competing phases at 0 K in the learned potential of the structure search. DFT may favour another mixture, so a sample that split could hold other phases, with other spectra.

### Zr2Si3Se9O, polymorph S1

Within 0.02 Å its space group is Cm, and its cell of 45 atoms has these vectors in Å, which fix x, y and z: a₁ = (0.0000, -3.5829, 0.0000); a₂ = (-15.0274, 1.7915, 0.0205); a₃ = (0.5117, 0.0000, -21.7237). Each atom's number in VASP's tables for this cell (a supercell has its own), its site and its fractional coordinates are:

(This output is printed above, under “Core-level photoemission of Zr2Si3Se9O, polymorph S1”.)

(This table is printed above, under “Core-level photoemission of Zr2Si3Se9O, polymorph S1”.)

Its holes are made in a supercell of 135 atoms, in which a hole's images lie at least 10.7 Å away. The electron leaves the cell, whose charge a uniform background cancels.

A hole in O3's 1s shell, on a 2×2×1 mesh. The settings with the hole are below, and then the last cycles without it and with it.

(This output is printed above, under “Core-level photoemission of Zr2Si3Se9O, polymorph S1”.)

The transitions use 2400 bands on a 3×2×2 mesh, and are amplified 10000 times. These are VASP's rows round the strongest, with the energy in eV on its own scale and ε₂ along xx, yy and zz, cut of the off-diagonal columns, which aren't used:

```
    521.013026257239      0.142355152721      0.152754910062      0.173329625744
    521.038786159392      0.213768796938      0.159197379955      0.188505673191
    521.064546061545      0.287798991228      0.176271553734      0.198472373864
    521.090305963698      0.309823787214      0.190402270121      0.204356242763
    521.116065865850      0.317633307097      0.235516934670      0.238216829919
    521.141825768003      0.345858040079      0.320358589435      0.297262206503
    521.167585670156      0.338702798382      0.360203350477      0.311307908220
    521.193345572309      0.264279923582      0.301297440747      0.247138130627
    521.219105474462      0.175586248062      0.214120574375      0.164745829168
    521.244865376615      0.114602834312      0.167795049484      0.121235197438
    521.270625278768      0.083503078735      0.158844338234      0.115855190743
    521.296385180920      0.089139400757      0.171709509657      0.131456357915
    521.322145083073      0.128215404157      0.194047694291      0.163662768992
```

In the strongest row the mean of xx, yy and zz is 0.337, so before any further broadening σ = 521.2 eV × (0.337/10000) × 3509 Å³/(ħc = 1973.3 eV Å) = 3.12 Mb, as 1 Å² is 100 Mb. The table's scale differs from the bands' by a constant, and on theirs that row is at 6.46 eV.

With the PAW file's arbitrary constant, the hole changes the energy by (-2140.819) − (-2013.133) = -127.686 eV, and the lowest empty level is at 3.491 eV. So on the scale with that constant, which isn't the photon's energy, the transitions begin at -124.194 eV. This site stands for O1, O2, O3.

A hole in Si5's 1s shell, on a 2×2×1 mesh. The settings with the hole are below, and then the last cycles without it and with it.

```
ENCUT = 450
LREAL = Auto
NBANDS = 457
ISMEAR = 0
SIGMA = 0.03
NELECT = 872.0
METAGGA = R2SCAN
ICORELEVEL = 2
CLNT = 2
CLN = 1
CLL = 0
CLZ = 1

       N       E                     dE             d eps       ncg     rms          rms(c)
DAV:   7    -0.201237268531E+04   -0.48931E-04   -0.14742E-03  3840   0.556E-02    0.594E-02
DAV:   8    -0.201237275260E+04   -0.67288E-04   -0.21891E-04  2460   0.249E-02
   1 F= -.20123728E+04 E0= -.20123728E+04  d E =-.301911E-29
the core state eigenenergies are
  10-  1s  -1806.0924

       N       E                     dE             d eps       ncg     rms          rms(c)
DAV:  18    -0.245740937620E+04   -0.26782E-03   -0.33398E-04  2760   0.264E-02    0.309E-02
DAV:  19    -0.245740943540E+04   -0.59209E-04   -0.74762E-05  2070   0.162E-02
   1 F= -.24574094E+04 E0= -.24574092E+04  d E =-.464935E-03
```

The transitions use 2400 bands on a 3×2×2 mesh, and are amplified 100000 times. These are VASP's rows round the strongest, with the energy in eV on its own scale and ε₂ along xx, yy and zz, cut of the off-diagonal columns, which aren't used:

```
   1791.501319800026      0.454765347408      0.200963103755      0.040462040928
   1791.539340752252      0.446050558640      0.179724667826      0.031312001901
   1791.577361704479      0.235470251339      0.084816157828      0.068872794374
   1791.615382656705      0.121909876307      0.053544686527      0.118873830407
   1791.653403608932      0.094684630976      0.078547848795      0.254576431090
   1791.691424561158      0.115637704357      0.132793052341      0.674097661139
   1791.729445513384      0.117674054009      0.347658762007      0.956617393497
   1791.767466465611      0.128424786411      0.648161546231      0.637337482608
   1791.805487417837      0.103593020954      0.527078290212      0.217689505133
   1791.843508370064      0.050071486526      0.386454233532      0.042807000438
   1791.881529322290      0.085782333323      0.528499638482      0.009360810960
   1791.919550274516      0.211635469794      0.876012605657      0.011805637661
   1791.957571226743      0.262059809321      1.089426092852      0.018002915183
```

In the strongest row the mean of xx, yy and zz is 0.474, so before any further broadening σ = 1791.7 eV × (0.474/100000) × 3509 Å³/(ħc = 1973.3 eV Å) = 1.51 Mb, as 1 Å² is 100 Mb. The table's scale differs from the bands' by a constant, and on theirs that row is at 5.05 eV.

With the PAW file's arbitrary constant, the hole changes the energy by (-2457.409) − (-2012.373) = -445.036 eV, and the lowest empty level is at 3.175 eV. So on the scale with that constant, which isn't the photon's energy, the transitions begin at -441.862 eV. This site stands for Si1, Si2, Si3, Si4, Si5, Si6, Si7, Si8, Si9.

The K edge of Si6 gave nothing, since the electrons didn't settle.

A hole in Se17's 1s shell, on a 2×2×1 mesh. The settings with the hole are below, and then the last cycles without it and with it.

```
ENCUT = 450
LREAL = Auto
NBANDS = 453
ISMEAR = 0
SIGMA = 0.03
METAGGA = R2SCAN
ICORELEVEL = 2
CLNT = 3
CLN = 1
CLL = 0
CLZ = 1
NELECT = 864.0

       N       E                     dE             d eps       ncg     rms          rms(c)
DAV:   7    -0.201313963792E+04   -0.94897E-04   -0.15188E-03  3870   0.522E-02    0.571E-02
DAV:   8    -0.201313971560E+04   -0.77677E-04   -0.18097E-04  2400   0.213E-02
   1 F= -.20131397E+04 E0= -.20131397E+04  d E =-.963770E-33
the core state eigenenergies are
  37-  1s -12568.7754  2s  -1622.8277  2p  -1430.7224  3s   -214.8803  3p   -153.5710
       3d    -51.8323

       N       E                     dE             d eps       ncg     rms          rms(c)
DAV:  14    -0.170984432982E+04   -0.14024E-03   -0.63231E-03  3780   0.970E-02    0.192E-01
DAV:  15    -0.170984424906E+04    0.80761E-04   -0.82974E-04  3795   0.504E-02
   1 F= -.17098442E+04 E0= -.17098442E+04  d E =-.867961E-05
```

The transitions use 2400 bands on a 3×2×2 mesh, and are amplified 6e+06 times. These are VASP's rows round the strongest, with the energy in eV on its own scale and ε₂ along xx, yy and zz, cut of the off-diagonal columns, which aren't used:

```
  12509.485037081693      0.071057030042      0.172728904600      0.155718395676
  12509.510014170644      0.072883955010      0.229481467698      0.158636927017
  12509.534991259598      0.086000472748      0.273107846569      0.172673224628
  12509.559968348549      0.106242334618      0.251119110202      0.225283146733
  12509.584945437502      0.134467328786      0.192632316549      0.356840139140
  12509.609922526453      0.164671246554      0.156688718067      0.528646603407
  12509.634899615407      0.165903520396      0.148509786563      0.622861597760
  12509.659876704360      0.130015113891      0.148171761518      0.592609686696
  12509.684853793311      0.087609809205      0.147910399004      0.484154300408
  12509.709830882264      0.059699847621      0.144912532589      0.344938129997
  12509.734807971216      0.047306115475      0.150994496917      0.218723522732
  12509.759785060169      0.047407797643      0.193378095829      0.139373705432
  12509.784762149120      0.053504154248      0.266798178850      0.106301239839
```

In the strongest row the mean of xx, yy and zz is 0.312, so before any further broadening σ = 12509.6 eV × (0.312/6e+06) × 3509 Å³/(ħc = 1973.3 eV Å) = 0.116 Mb, as 1 Å² is 100 Mb. The table's scale differs from the bands' by a constant, and on theirs that row is at 6.09 eV.

With the PAW file's arbitrary constant, the hole changes the energy by (-1709.844) − (-2013.140) = 303.295 eV, and the lowest empty level is at 3.241 eV. So on the scale with that constant, which isn't the photon's energy, the transitions begin at 306.536 eV. This site stands for Se7, Se8, Se16, Se17, Se25, Se26.

A hole in Se24's 1s shell, on a 2×2×1 mesh. The settings with the hole are below, and then the last cycles without it and with it.

```
ENCUT = 450
LREAL = Auto
NBANDS = 453
ISMEAR = 0
SIGMA = 0.03
METAGGA = R2SCAN
ICORELEVEL = 2
CLNT = 3
CLN = 1
CLL = 0
CLZ = 1
NELECT = 864.0

       N       E                     dE             d eps       ncg     rms          rms(c)
DAV:   7    -0.201314150683E+04   -0.95108E-04   -0.15094E-03  3855   0.521E-02    0.567E-02
DAV:   8    -0.201314158419E+04   -0.77359E-04   -0.17971E-04  2400   0.212E-02
   1 F= -.20131416E+04 E0= -.20131416E+04  d E =-.127061E-32
the core state eigenenergies are
  37-  1s -12569.3662  2s  -1623.4113  2p  -1431.3067  3s   -215.4649  3p   -154.1557
       3d    -52.4161

       N       E                     dE             d eps       ncg     rms          rms(c)
DAV:  17    -0.170903976021E+04   -0.47077E-03   -0.91965E-04  3660   0.496E-02    0.297E-02
DAV:  18    -0.170903982547E+04   -0.65264E-04   -0.29650E-04  2520   0.228E-02
   1 F= -.17090398E+04 E0= -.17090398E+04  d E =-.512042E-09
```

The transitions use 2400 bands on a 3×2×2 mesh, and are amplified 6e+06 times. These are VASP's rows round the strongest, with the energy in eV on its own scale and ε₂ along xx, yy and zz, cut of the off-diagonal columns, which aren't used:

```
  12508.102203880993      0.008905429846      0.001450297481      0.036064826704
  12508.127178800629      0.013630278757      0.001545621587      0.088780968825
  12508.152153720264      0.024800877345      0.001835488409      0.213748147519
  12508.177128639900      0.065263094381      0.002092276998      0.428224397344
  12508.202103559535      0.182509689418      0.002221949718      0.731085045792
  12508.227078479171      0.399773361077      0.002664832479      1.090610421571
  12508.252053398806      0.627163320365      0.003971674687      1.289174094585
  12508.277028318442      0.713534511823      0.007801347778      1.115488025932
  12508.302003238077      0.606893134850      0.017250578046      0.720446019170
  12508.326978157713      0.397419182290      0.031313094683      0.370642976820
  12508.351953077348      0.211662575045      0.040814413150      0.157779444946
  12508.376927996984      0.097520471811      0.037165428724      0.058295024821
  12508.401902916619      0.038404925034      0.023535114820      0.021032547416
```

In the strongest row the mean of xx, yy and zz is 0.64, so before any further broadening σ = 12508.3 eV × (0.64/6e+06) × 3509 Å³/(ħc = 1973.3 eV Å) = 0.237 Mb, as 1 Å² is 100 Mb. The table's scale differs from the bands' by a constant, and on theirs that row is at 4.71 eV.

With the PAW file's arbitrary constant, the hole changes the energy by (-1709.040) − (-2013.142) = 304.102 eV, and the lowest empty level is at 3.308 eV. So on the scale with that constant, which isn't the photon's energy, the transitions begin at 307.409 eV. This site stands for Se1, Se2, Se3, Se4, Se5, Se6, Se9, Se10, Se11, Se12, Se13, Se14, Se15, Se18, Se19, Se20, Se21, Se22, Se23, Se24, Se27.

A hole in Zr3's 1s shell, on a 2×2×1 mesh. The hole pulls an empty level down to the valence top or below it, and the gap, which is negative if an empty level of one spin lies under a filled one of the other, goes from 0.63 to 0.04 eV. Electrons flow into that level, and the charge may spread. The settings with the hole are below, and then the last cycles without it and with it.

```
ENCUT = 450
LREAL = Auto
NBANDS = 453
ISMEAR = 0
SIGMA = 0.03
METAGGA = R2SCAN
ICORELEVEL = 2
CLNT = 4
CLN = 1
CLL = 0
CLZ = 1
NELECT = 864.0

       N       E                     dE             d eps       ncg     rms          rms(c)
DAV:   6    -0.201489770095E+04   -0.19511E-03   -0.37182E-03  4245   0.894E-02    0.138E-01
DAV:   7    -0.201489774871E+04   -0.47755E-04   -0.10927E-03  3840   0.525E-02
   1 F= -.20148977E+04 E0= -.20148977E+04  d E =-.169750E-34
the core state eigenenergies are
 118-  1s -17905.4462  2s  -2493.8315  2p  -2228.2606  3s   -411.4168  3p   -323.6141
       3d   -179.1887

       N       E                     dE             d eps       ncg     rms          rms(c)
DAV:  23    -0.179690138880E+04   -0.62374E-03   -0.74865E-04  3570   0.516E-02    0.185E-01
DAV:  24    -0.179690143763E+04   -0.48835E-04   -0.53708E-04  3480   0.321E-02
   1 F= -.17969014E+04 E0= -.17968951E+04  d E =-.127133E-01
```

The transitions use 2400 bands on a 3×2×2 mesh, and are amplified 1e+07 times. These are VASP's rows round the strongest, with the energy in eV on its own scale and ε₂ along xx, yy and zz, cut of the off-diagonal columns, which aren't used:

```
  17829.268417674073      0.104017161349      0.030772892194      0.060334749591
  17829.293466425432      0.088721893928      0.036789347248      0.050269901137
  17829.318515176787      0.066419827351      0.044735800748      0.043514619817
  17829.343563928142      0.052920247430      0.055437298230      0.042079849769
  17829.368612679500      0.061701546757      0.070737493969      0.046515654915
  17829.393661430855      0.087478846569      0.087883019052      0.051780031424
  17829.418710182210      0.104636573929      0.098565304273      0.050939122998
  17829.443758933565      0.096833678991      0.093383444910      0.043998839005
  17829.468807684923      0.078962704948      0.074556432163      0.037683182993
  17829.493856436278      0.072181247692      0.057185201822      0.039444091884
  17829.518905187633      0.073537266378      0.052350014583      0.050900565204
  17829.543953938992      0.067181177328      0.058001451853      0.063121019160
  17829.569002690347      0.052824393790      0.063596939354      0.064743875329
```

In the strongest row the mean of xx, yy and zz is 0.0847, so before any further broadening σ = 17829.4 eV × (0.0847/1e+07) × 3509 Å³/(ħc = 1973.3 eV Å) = 0.0269 Mb, as 1 Å² is 100 Mb. The table's scale differs from the bands' by a constant, and on theirs that row is at 10.50 eV.

With the PAW file's arbitrary constant, the hole changes the energy by (-1796.895) − (-2014.898) = 218.003 eV, and the lowest empty level is at 2.974 eV. So on the scale with that constant, which isn't the photon's energy, the transitions begin at 220.977 eV. This site stands for Zr1, Zr2, Zr3, Zr4, Zr5, Zr6.

### SiSe2, a competing phase

Within 0.02 Å its space group is P21/c, and its cell of 12 atoms has these vectors in Å, which fix x, y and z: a₁ = (-1.4477, 0.0000, 5.9823); a₂ = (6.4617, 0.0000, 0.0512); a₃ = (0.0000, 8.2632, 0.0000). Each atom's number in VASP's tables for this cell (a supercell has its own), its site and its fractional coordinates are:

(This output is printed above, under “Core-level photoemission of Zr2Si3Se9O, polymorph S1”.)

(This table is printed above, under “Core-level photoemission of Zr2Si3Se9O, polymorph S1”.)

Its holes are made in a supercell of 36 atoms, in which a hole's images lie at least 9.9 Å away. The electron leaves the cell, whose charge a uniform background cancels.

With this electronic permittivity, from r²SCAN for independent particles, the images' energy is 0.347 eV.

(This output is printed above, under “Core-level photoemission of Zr2Si3Se9O, polymorph S1”.)

A hole in Si1's 1s shell, on a 2×2×2 mesh. The settings with the hole are below, and then the last cycles without it and with it.

```
ENCUT = 450
LREAL = Auto
NBANDS = 108
ISMEAR = 0
SIGMA = 0.03
NELECT = 200.0
METAGGA = R2SCAN
ICORELEVEL = 2
CLNT = 1
CLN = 1
CLL = 0
CLZ = 1

       N       E                     dE             d eps       ncg     rms          rms(c)
DAV:   6    -0.466523936338E+03    0.39868E-04   -0.12677E-03  2264   0.849E-02    0.549E-02
DAV:   7    -0.466523941586E+03   -0.52486E-05   -0.70488E-05  1196   0.322E-02
   1 F= -.46652394E+03 E0= -.46652394E+03  d E =-.797825E-16
the core state eigenenergies are
   1-  1s  -1806.3701

       N       E                     dE             d eps       ncg     rms          rms(c)
DAV:  10    -0.911754742054E+03    0.39307E-05   -0.99593E-04  2136   0.131E-01    0.599E-02
DAV:  11    -0.911754723260E+03    0.18794E-04   -0.17488E-04  1704   0.727E-02
   1 F= -.91175472E+03 E0= -.91175472E+03  d E =-.376051E-81
```

The transitions use 640 bands on a 3×3×3 mesh, and are amplified 100000 times. These are VASP's rows round the strongest, with the energy in eV on its own scale and ε₂ along xx, yy and zz, cut of the off-diagonal columns, which aren't used:

```
   1790.749663240106      0.021369054136      0.008454665121      0.004709632097
   1790.787646499072      0.116677164784      0.046679714980      0.025961716320
   1790.825629758038      0.235192774556      0.108133204437      0.059332008428
   1790.863613017004      0.492226768473      0.341000955811      0.183135374586
   1790.901596275970      1.503114873543      1.179088414081      0.637074611517
   1790.939579534936      2.811014783969      2.320349622089      1.296480938073
   1790.977562793902      3.297420805658      2.592877976453      1.558619043760
   1791.015546052867      2.429925979293      1.494501252388      1.085851529327
   1791.053529311833      1.885781389603      0.737251857613      0.815132066893
   1791.091512570799      2.086887787558      0.744692693449      0.931881236980
   1791.129495829765      1.611641505414      0.615319740545      0.923403699147
   1791.167479088731      0.783826799330      0.372055587281      0.934189738489
   1791.205462347697      0.405088649148      0.282974612840      0.911047001158
```

In the strongest row the mean of xx, yy and zz is 2.48, so before any further broadening σ = 1791.0 eV × (2.48/100000) × 960 Å³/(ħc = 1973.3 eV Å) = 2.16 Mb, as 1 Å² is 100 Mb. The table's scale differs from the bands' by a constant, and on theirs that row is at 4.30 eV.

With the PAW file's arbitrary constant, the hole changes the energy by (-911.755) − (-466.524) = -445.231 eV, and the lowest empty level is at 3.414 eV. So on the scale with that constant, which isn't the photon's energy, the transitions begin at -441.817 eV. This site stands for Si1.

A hole in Se1's 1s shell, on a 2×2×2 mesh. The settings with the hole are below, and then the last cycles without it and with it.

```
ENCUT = 450
LREAL = Auto
NBANDS = 104
ISMEAR = 0
SIGMA = 0.03
METAGGA = R2SCAN
ICORELEVEL = 2
CLNT = 2
CLN = 1
CLL = 0
CLZ = 1
NELECT = 192.0

       N       E                     dE             d eps       ncg     rms          rms(c)
DAV:   6    -0.467283441951E+03    0.64654E-04   -0.86757E-04  1904   0.624E-02    0.519E-02
DAV:   7    -0.467283450606E+03   -0.86549E-05   -0.54614E-05  1024   0.213E-02
   1 F= -.46728345E+03 E0= -.46728345E+03  d E =-.715003E-13
the core state eigenenergies are
  13-  1s -12569.9392  2s  -1623.9764  2p  -1431.8727  3s   -216.0250  3p   -154.7156
       3d    -52.9747

       N       E                     dE             d eps       ncg     rms          rms(c)
DAV:  15    -0.162552887926E+03    0.27252E-04   -0.93109E-04  2168   0.834E-02    0.209E-02
DAV:  16    -0.162552913538E+03   -0.25613E-04   -0.33727E-04  1488   0.445E-02
   1 F= -.16255291E+03 E0= -.16255291E+03  d E =-.463531E-20
```

The transitions use 640 bands on a 3×3×3 mesh, and are amplified 6e+06 times. These are VASP's rows round the strongest, with the energy in eV on its own scale and ε₂ along xx, yy and zz, cut of the off-diagonal columns, which aren't used:

```
  12507.321650464623      0.038065494709      0.097639463872      0.038240113576
  12507.345907910969      0.181002467341      0.459650500079      0.180594871780
  12507.370165357313      0.569541387649      1.436023058118      0.565674105391
  12507.394422803660      1.225160090403      3.088921801734      1.218607106031
  12507.418680250004      1.902271825352      4.852180912794      1.914942948620
  12507.442937696351      2.293100988859      5.980858578117      2.361314141862
  12507.467195142695      2.268329546319      6.047104732811      2.392285988764
  12507.491452589040      1.831669871899      4.936522625319      1.959877311263
  12507.515710035386      1.146531010931      3.090690901456      1.231438762017
  12507.539967481731      0.526857319258      1.413208010737      0.564468561195
  12507.564224928077      0.170632854137      0.454890762701      0.181913278146
  12507.588482374422      0.037779457431      0.100152638147      0.040061849669
  12507.612739820768      0.005582327005      0.014730677373      0.005890742672
```

In the strongest row the mean of xx, yy and zz is 3.57, so before any further broadening σ = 12507.5 eV × (3.57/6e+06) × 960 Å³/(ħc = 1973.3 eV Å) = 0.362 Mb, as 1 Å² is 100 Mb. The table's scale differs from the bands' by a constant, and on theirs that row is at 3.93 eV.

With the PAW file's arbitrary constant, the hole changes the energy by (-162.553) − (-467.283) = 304.731 eV, and the lowest empty level is at 3.865 eV. So on the scale with that constant, which isn't the photon's energy, the transitions begin at 308.595 eV. This site stands for Se1, Se2.

### ZrSe2, a competing phase

Within 0.02 Å its space group is P-3m1, and its cell of 3 atoms has these vectors in Å, which fix x, y and z: a₁ = (3.8029, 0.0000, 0.0000); a₂ = (-1.9014, 3.2934, 0.0000); a₃ = (0.0000, 0.0000, 6.1646). Each atom's number in VASP's tables for this cell (a supercell has its own), its site and its fractional coordinates are:

```
  1 Se1   0.33333 0.66667 0.24678
  2 Se1   0.66667 0.33333 0.75322
  3 Zr1   0.00000 0.00000 0.50000
```

| Site | Atoms in the cell | Neighbours (within 1.2 times either atom's nearest, as they are or scaled by covalent radii, with no atom but hydrogen between; a cation among anions lists only those) |
| --- | --- | --- |
| Se1 | 2 | 3 Zr at 2.69 Å |
| Zr1 | 1 | 6 Se at 2.69 Å |

Its holes are made in a supercell of 36 atoms, in which a hole's images lie at least 9.8 Å away. The electron leaves the cell, whose charge a uniform background cancels.

With this electronic permittivity, from r²SCAN for independent particles, the images' energy is 0.183 eV.

(This output is printed above, under “Core-level photoemission of Zr2Si3Se9O, polymorph S1”.)

A hole in Se1's 1s shell, on a 3×3×2 mesh. The settings with the hole are below, and then the last cycles without it and with it.

```
ENCUT = 450
LREAL = Auto
NBANDS = 152
ISMEAR = 0
SIGMA = 0.03
METAGGA = R2SCAN
ICORELEVEL = 2
CLNT = 1
CLN = 1
CLL = 0
CLZ = 1
NELECT = 288.0

       N       E                     dE             d eps       ncg     rms          rms(c)
DAV:   6    -0.673237052248E+03    0.36428E-04   -0.42147E-04  3200   0.435E-02    0.676E-02
DAV:   7    -0.673237046493E+03    0.57553E-05   -0.60312E-05  1760   0.232E-02
   1 F= -.67323705E+03 E0= -.67323705E+03  d E =-.793147E-38
the core state eigenenergies are
   1-  1s -12567.7659  2s  -1621.8174  2p  -1429.7123  3s   -213.8665  3p   -152.5572
       3d    -50.8186

       N       E                     dE             d eps       ncg     rms          rms(c)
DAV:  11    -0.371052703641E+03   -0.15296E-03   -0.15594E-03  3616   0.692E-02    0.548E-02
DAV:  12    -0.371052701672E+03    0.19684E-05   -0.23277E-04  2680   0.331E-02
   1 F= -.37105270E+03 E0= -.37105270E+03  d E =-.946152E-34
```

The transitions use 672 bands on a 3×3×3 mesh, and are amplified 6e+06 times. These are VASP's rows round the strongest, with the energy in eV on its own scale and ε₂ along xx, yy and zz, cut of the off-diagonal columns, which aren't used:

```
  12511.284116591978      0.436857074043      0.197951567076      0.100823826842
  12511.309077837555      0.597236874252      0.286502066726      0.170075496772
  12511.334039083134      0.769716810393      0.464222524519      0.287710455908
  12511.359000328712      0.952406384509      0.755810061892      0.439596955469
  12511.383961574291      1.198333718105      1.143136060819      0.604679145187
  12511.408922819868      1.361886328476      1.494803281007      0.737229853202
  12511.433884065447      1.252683685039      1.678240442460      0.814646075234
  12511.458845311025      0.984389200309      1.693170730551      0.894156870392
  12511.483806556604      0.809688251302      1.641104443045      1.020229185991
  12511.508767802181      0.788967352394      1.554498919188      1.073003499274
  12511.533729047760      0.817357992857      1.319739447246      0.885074029028
  12511.558690293339      0.863874593245      0.956256258333      0.550695489497
  12511.583651538916      0.954547844060      0.655312370403      0.295904021246
```

In the strongest row the mean of xx, yy and zz is 1.25, so before any further broadening σ = 12511.4 eV × (1.25/6e+06) × 927 Å³/(ħc = 1973.3 eV Å) = 0.122 Mb, as 1 Å² is 100 Mb. The table's scale differs from the bands' by a constant, and on theirs that row is at 7.89 eV.

With the PAW file's arbitrary constant, the hole changes the energy by (-371.053) − (-673.237) = 302.184 eV, and the lowest empty level is at 4.692 eV. So on the scale with that constant, which isn't the photon's energy, the transitions begin at 306.877 eV. This site stands for Se1.

A hole in Zr1's 1s shell, on a 3×3×2 mesh. The settings with the hole are below, and then the last cycles without it and with it.

```
ENCUT = 450
LREAL = Auto
NBANDS = 152
ISMEAR = 0
SIGMA = 0.03
METAGGA = R2SCAN
ICORELEVEL = 2
CLNT = 2
CLN = 1
CLL = 0
CLZ = 1
NELECT = 288.0

       N       E                     dE             d eps       ncg     rms          rms(c)
DAV:   6    -0.674997117558E+03    0.12738E-04   -0.59716E-04  3976   0.671E-02    0.559E-02
DAV:   7    -0.674997113420E+03    0.41375E-05   -0.10320E-04  1936   0.285E-02
   1 F= -.67499711E+03 E0= -.67499711E+03  d E =-.150006E-39
the core state eigenenergies are
  25-  1s -17904.3935  2s  -2492.8065  2p  -2227.2336  3s   -410.3966  3p   -322.5943
       3d   -178.1705

       N       E                     dE             d eps       ncg     rms          rms(c)
DAV:  22    -0.458023670318E+03   -0.55798E-04   -0.75945E-05  2312   0.223E-02    0.389E-02
DAV:  23    -0.458023672948E+03   -0.26300E-05   -0.23020E-05  1824   0.105E-02
   1 F= -.45802367E+03 E0= -.45802367E+03  d E =-.890140E-07
```

The transitions use 672 bands on a 3×3×3 mesh, and are amplified 1e+07 times. These are VASP's rows round the strongest, with the energy in eV on its own scale and ε₂ along xx, yy and zz, cut of the off-diagonal columns, which aren't used:

```
  17832.958848820188      0.328120874163      0.360458373058      0.206738538660
  17832.983893495064      0.306533420799      0.327012820095      0.163770922573
  17833.008938169936      0.299370143880      0.316393838232      0.146054381809
  17833.033982844812      0.307267640514      0.372555812848      0.149973989445
  17833.059027519688      0.335012053831      0.478707149938      0.192513403405
  17833.084072194564      0.375212368235      0.565949659240      0.268897055329
  17833.109116869440      0.406601824794      0.590263377902      0.322521169716
  17833.134161544316      0.403756899237      0.557699884781      0.305989989356
  17833.159206219192      0.361570263390      0.475874793500      0.231605702326
  17833.184250894068      0.314012590800      0.364403860269      0.153662014021
  17833.209295568944      0.295014834852      0.272711106412      0.129616470759
  17833.234340243820      0.284887384506      0.231805118600      0.188548597254
  17833.259384918696      0.260026450257      0.238581650219      0.312209817846
```

In the strongest row the mean of xx, yy and zz is 0.44, so before any further broadening σ = 17833.1 eV × (0.44/1e+07) × 927 Å³/(ħc = 1973.3 eV Å) = 0.0368 Mb, as 1 Å² is 100 Mb. The table's scale differs from the bands' by a constant, and on theirs that row is at 14.19 eV.

With the PAW file's arbitrary constant, the hole changes the energy by (-458.024) − (-674.997) = 216.973 eV, and the lowest empty level is at 4.232 eV. So on the scale with that constant, which isn't the photon's energy, the transitions begin at 221.205 eV. This site stands for Zr1.

### SiO2, a competing phase

Within 0.02 Å its space group is P3221, and its cell of 9 atoms has these vectors in Å, which fix x, y and z: a₁ = (4.8644, 0.0000, 0.0000); a₂ = (-2.4322, 4.2127, 0.0000); a₃ = (0.0000, 0.0000, 5.3741). Each atom's number in VASP's tables for this cell (a supercell has its own), its site and its fractional coordinates are:

(This output is printed above, under “Core-level photoemission of Zr2Si3Se9O, polymorph S1”.)

| Site | Atoms in the cell | Neighbours (within 1.2 times either atom's nearest, as they are or scaled by covalent radii, with no atom but hydrogen between; a cation among anions lists only those) |
| --- | --- | --- |
| O1 | 6 | 2 Si at 1.61–1.62 Å |
| Si1 | 3 | 4 O at 1.61–1.62 Å |

Its holes are made in a supercell of 54 atoms, in which a hole's images lie at least 8.4 Å away. The electron leaves the cell, whose charge a uniform background cancels.

With this electronic permittivity, from r²SCAN for independent particles, the images' energy is 0.936 eV.

```
  frequency dependent      REAL DIELECTRIC FUNCTION (independent particle, no local field effects) density-density
     E(ev)        X           Y           Z
  ------------------------------------------------
    0.000000    2.435757    2.435757    2.448386
```

Only the diagonal is shown and used.

A hole in O1's 1s shell, on a 3×3×2 mesh. The settings with the hole are below, and then the last cycles without it and with it.

(This output is printed above, under “Core-level photoemission of Zr2Si3Se9O, polymorph S1”.)

The transitions use 528 bands on a 4×4×3 mesh, and are amplified 10000 times. These are VASP's rows round the strongest, with the energy in eV on its own scale and ε₂ along xx, yy and zz, cut of the off-diagonal columns, which aren't used:

```
    524.403280961369      1.162887234463      3.207877995571      0.586025990201
    524.425080574781      1.652981770224      3.309882841807      0.517264869778
    524.446880188193      2.250654948713      3.041479324737      0.486972725825
    524.468679801604      3.049825325246      2.922978228733      0.602601233605
    524.490479415016      3.929248206042      3.042703232529      0.971672712198
    524.512279028427      4.530387410788      2.975402436989      1.579428901422
    524.534078641839      4.636297997287      2.507202209713      2.209222011521
    524.555878255251      4.391270256927      1.942799258464      2.594020535759
    524.577677868662      4.042399061928      1.576920394485      2.633717936585
    524.599477482074      3.560580588981      1.323402892294      2.383571896213
    524.621277095486      2.776248519520      0.996282913950      1.968002884053
    524.643076708897      1.843349957990      0.643272300381      1.582373697262
    524.664876322309      1.147897644187      0.449301571520      1.425762180282
```

In the strongest row the mean of xx, yy and zz is 3.12, so before any further broadening σ = 524.5 eV × (3.12/10000) × 661 Å³/(ħc = 1973.3 eV Å) = 5.48 Mb, as 1 Å² is 100 Mb. The table's scale differs from the bands' by a constant, and on theirs that row is at 9.83 eV.

With the PAW file's arbitrary constant, the hole changes the energy by (-665.235) − (-536.676) = -128.559 eV, and the lowest empty level is at 7.107 eV. So on the scale with that constant, which isn't the photon's energy, the transitions begin at -121.452 eV. This site stands for O1.

A hole in Si1's 1s shell, on a 3×3×2 mesh. The settings with the hole are below, and then the last cycles without it and with it.

```
ENCUT = 450
LREAL = Auto
NBANDS = 157
ISMEAR = 0
SIGMA = 0.03
NELECT = 296.0
METAGGA = R2SCAN
ICORELEVEL = 2
CLNT = 2
CLN = 1
CLL = 0
CLZ = 1

       N       E                     dE             d eps       ncg     rms          rms(c)
DAV:   6    -0.535900491019E+03   -0.11638E-04   -0.56113E-04  3936   0.104E-01    0.447E-02
DAV:   7    -0.535900528704E+03   -0.37686E-04   -0.87126E-05  1952   0.348E-02
   1 F= -.53590053E+03 E0= -.53590053E+03  d E =-.211698E-12
the core state eigenenergies are
  37-  1s  -1804.7923

       N       E                     dE             d eps       ncg     rms          rms(c)
DAV:  14    -0.980779323764E+03    0.12028E-03   -0.71075E-04  3264   0.963E-02    0.559E-02
DAV:  15    -0.980779318847E+03    0.49171E-05   -0.51807E-05  1824   0.266E-02
   1 F= -.98077932E+03 E0= -.98077932E+03  d E =-.194353E-29
```

The transitions use 528 bands on a 4×4×3 mesh, and are amplified 100000 times. These are VASP's rows round the strongest, with the energy in eV on its own scale and ε₂ along xx, yy and zz, cut of the off-diagonal columns, which aren't used:

```
   1794.899069753676      0.008069403100      0.105622565651      0.069507624081
   1794.937397658802      0.136898446876      1.091790239489      0.252930305496
   1794.975725563929      1.091489941178      5.221514684119      0.622721690378
   1795.014053469056      3.718355759926     11.087410474901      1.208871349327
   1795.052381374183      5.757156412108     11.398832573843      1.304228176666
   1795.090709279310      9.086943809617      9.997113683334      1.127588934477
   1795.129037184437     16.940849185010      9.639286855217      1.265160377212
   1795.167365089563     16.448659171101      5.007014193654      1.405820511216
   1795.205692994690      7.617488911337      2.036841053843      2.630115974237
   1795.244020899817      3.130511266235      1.883773076647      6.682151435349
   1795.282348804944      1.901288501130      1.792882359946     13.243390046729
   1795.320676710071      0.885623323076      1.406544570132     14.468891175822
   1795.359004615197      0.342012321497      0.971566861454      8.801459540842
```

In the strongest row the mean of xx, yy and zz is 9.28, so before any further broadening σ = 1795.1 eV × (9.28/100000) × 661 Å³/(ħc = 1973.3 eV Å) = 5.58 Mb, as 1 Å² is 100 Mb. The table's scale differs from the bands' by a constant, and on theirs that row is at 8.45 eV.

With the PAW file's arbitrary constant, the hole changes the energy by (-980.779) − (-535.901) = -444.879 eV, and the lowest empty level is at 6.781 eV. So on the scale with that constant, which isn't the photon's energy, the transitions begin at -438.097 eV. This site stands for Si1.

### The spectra

Each is the mean over directions and sites, broadened by a Gaussian of 0.7 eV and a Lorentzian of 0.4 eV. Energies are counted from where the reference's curve first reaches half its greatest height. Two crystals' maxima need not be the same features. So the reference's whole curve is moved, in steps of 0.01 eV up to 4 either way, and scaled, until it fits the other best by least squares, leaving out the last 4 eV. The misfit is the root mean square of what is left, as a share of the curve's own, and the shift is given only where that is under 15%. Transitions are kept up to 20 eV above the lowest empty level, or until bands run out, so an edge with weak low states ends soon after its main peak. A charged cell's images would raise a tightly bound final state by their energy and lower a free one by as much, so they aren't corrected for. The error bar is the largest of the difference between two crystals' image energies, the fit's own uncertainty, taken as half the range of shifts whose misfit is within a tenth of the best, and the spectra's step of 0.05 eV. Si's curve in S1 rests only on Si5 (of 9 sites). No edge came from Si6, which may differ. In S1 these sites' edges stand in for their element's other sites: O3 (of 3 sites); Se17 and Se24 (of 27 sites); Zr3 (of 6 sites). A hole on Zr closes or all but closes the gap in Zr2Si3Se9O, so its charge may spread there.

#### O

The curves' zero, the half height of SiO2's, lies at -119.51 eV on the scale with the file's constant. The cross-sections are in Mb per atom.

| Energy (eV) | Zr2Si3Se9O (S1) | SiO2 |
| --- | --- | --- |
| -7.70 | 0.00384 | 0 |
| -7.45 | 0.0051 | 0 |
| -7.20 | 0.00647 | 0 |
| -6.95 | 0.0077 | 0 |
| -6.70 | 0.00909 | 0 |
| -6.45 | 0.0107 | 0 |
| -6.20 | 0.0126 | 0 |
| -5.95 | 0.015 | 0 |
| -5.70 | 0.0181 | 0 |
| -5.45 | 0.0225 | 0.00297 |
| -5.20 | 0.0294 | 0.00456 |
| -4.95 | 0.0412 | 0.00659 |
| -4.70 | 0.0629 | 0.00846 |
| -4.45 | 0.0997 | 0.0105 |
| -4.20 | 0.148 | 0.0126 |
| -3.95 | 0.199 | 0.015 |
| -3.70 | 0.255 | 0.0178 |
| -3.45 | 0.321 | 0.0211 |
| -3.20 | 0.385 | 0.0252 |
| -2.95 | 0.461 | 0.0306 |
| -2.70 | 0.591 | 0.0383 |
| -2.45 | 0.801 | 0.0513 |
| -2.20 | 1.07 | 0.0759 |
| -1.95 | 1.31 | 0.119 |
| -1.70 | 1.41 | 0.175 |
| -1.45 | 1.31 | 0.219 |
| -1.20 | 1.12 | 0.235 |
| -0.95 | 0.933 | 0.262 |
| -0.70 | 0.819 | 0.365 |
| -0.45 | 0.764 | 0.573 |
| -0.20 | 0.746 | 0.865 |
| +0.05 | 0.767 | 1.22 |
| +0.30 | 0.826 | 1.63 |
| +0.55 | 0.873 | 2.01 |
| +0.80 | 0.849 | 2.22 |
| +1.05 | 0.77 | 2.19 |
| +1.30 | 0.682 | 2 |
| +1.55 | 0.604 | 1.79 |
| +1.80 | 0.553 | 1.61 |
| +2.05 | 0.542 | 1.48 |
| +2.30 | 0.558 | 1.38 |
| +2.55 | 0.572 | 1.29 |
| +2.80 | 0.564 | 1.17 |
| +3.05 | 0.542 | 1.02 |
| +3.30 | 0.521 | 0.89 |
| +3.55 | 0.503 | 0.801 |
| +3.80 | 0.483 | 0.763 |
| +4.05 | 0.458 | 0.75 |
| +4.30 | 0.428 | 0.731 |
| +4.55 | 0.4 | 0.695 |
| +4.80 | 0.381 | 0.652 |
| +5.05 | 0.374 | 0.604 |
| +5.30 | 0.376 | 0.541 |
| +5.55 | 0.382 | 0.47 |
| +5.80 | 0.39 | 0.415 |
| +6.05 | 0.398 | 0.386 |
| +6.30 | 0.406 | 0.376 |
| +6.55 | 0.41 | 0.377 |
| +6.80 | 0.405 | 0.395 |
| +7.05 | 0.393 | 0.446 |
| +7.30 | 0.383 | 0.528 |
| +7.55 | 0.385 | 0.612 |
| +7.80 | 0.401 | 0.655 |
| +8.05 | 0.425 | 0.635 |
| +8.30 | 0.448 | 0.568 |
| +8.55 | 0.468 | 0.492 |
| +8.80 | 0.486 | 0.436 |
| +9.05 | 0.506 | 0.413 |
| +9.30 | 0.527 | 0.418 |
| +9.55 | 0.546 | 0.437 |
| +9.80 | 0.561 | 0.448 |
| +10.05 | 0.575 | 0.443 |
| +10.30 | 0.589 | 0.432 |
| +10.55 | 0.6 | 0.427 |
| +10.80 | 0.605 | 0.424 |
| +11.05 | 0.6 | 0.413 |
| +11.30 | 0.591 | 0.388 |
| +11.55 | 0.586 | 0.358 |
| +11.80 | 0.592 | 0.336 |
| +12.05 | 0.608 | 0.329 |
| +12.30 | 0.633 | 0.329 |
| +12.55 | 0.655 | 0.33 |
| +12.80 | 0.662 | 0.334 |
| +13.05 | 0.651 | 0.349 |
| +13.30 | 0.638 | 0.374 |
| +13.55 | 0.629 | 0.392 |
| +13.80 | 0.625 | 0.394 |
| +14.05 | 0.621 | 0.388 |
| +14.30 |  | 0.387 |
| +14.55 |  | 0.384 |
| +14.80 |  | 0.375 |
| +15.05 |  | 0.366 |
| +15.30 |  | 0.361 |
| +15.55 |  | 0.357 |
| +15.80 |  | 0.352 |
| +16.05 |  | 0.346 |
| +16.30 |  | 0.349 |
| +16.55 |  | 0.361 |
| +16.80 |  | 0.378 |

#### Si

The curves' zero, the half height of SiSe2's, lies at -441.26 eV on the scale with the file's constant. The cross-sections are in Mb per atom.

| Energy (eV) | Zr2Si3Se9O (S1) | SiSe2 | SiO2 |
| --- | --- | --- | --- |
| -3.60 | 0.00278 | 0.00387 | 0 |
| -3.35 | 0.00324 | 0.00447 | 0 |
| -3.10 | 0.00381 | 0.00517 | 0 |
| -2.85 | 0.00447 | 0.00601 | 0 |
| -2.60 | 0.00525 | 0.00704 | 0 |
| -2.35 | 0.00619 | 0.00831 | 0 |
| -2.10 | 0.00735 | 0.00999 | 0 |
| -1.85 | 0.00896 | 0.0122 | 0 |
| -1.60 | 0.0113 | 0.0153 | 0 |
| -1.35 | 0.0153 | 0.02 | 0 |
| -1.10 | 0.0227 | 0.0276 | 0 |
| -0.85 | 0.0346 | 0.0411 | 0.00248 |
| -0.60 | 0.0515 | 0.0671 | 0.00323 |
| -0.35 | 0.0743 | 0.124 | 0.00374 |
| -0.10 | 0.104 | 0.239 | 0.0042 |
| +0.15 | 0.143 | 0.402 | 0.00471 |
| +0.40 | 0.197 | 0.532 | 0.00528 |
| +0.65 | 0.283 | 0.571 | 0.00595 |
| +0.90 | 0.402 | 0.54 | 0.00675 |
| +1.15 | 0.506 | 0.479 | 0.0077 |
| +1.40 | 0.529 | 0.409 | 0.00888 |
| +1.65 | 0.469 | 0.346 | 0.0103 |
| +1.90 | 0.388 | 0.295 | 0.0122 |
| +2.15 | 0.333 | 0.257 | 0.0147 |
| +2.40 | 0.303 | 0.227 | 0.0179 |
| +2.65 | 0.284 | 0.201 | 0.0224 |
| +2.90 | 0.264 | 0.179 | 0.0288 |
| +3.15 | 0.236 | 0.161 | 0.0386 |
| +3.40 | 0.201 | 0.149 | 0.0548 |
| +3.65 | 0.17 | 0.14 | 0.0857 |
| +3.90 | 0.152 | 0.128 | 0.156 |
| +4.15 | 0.144 | 0.113 | 0.325 |
| +4.40 | 0.143 | 0.0955 | 0.66 |
| +4.65 | 0.146 | 0.0801 | 1.07 |
| +4.90 | 0.143 | 0.0704 | 1.27 |
| +5.15 | 0.128 | 0.0698 | 1.06 |
| +5.40 | 0.109 | 0.0765 | 0.683 |
| +5.65 | 0.0936 | 0.0862 | 0.382 |
| +5.90 | 0.0834 | 0.0945 | 0.22 |
| +6.15 | 0.0776 | 0.0983 | 0.143 |
| +6.40 | 0.0769 | 0.0972 | 0.104 |
| +6.65 | 0.0808 | 0.0964 | 0.0811 |
| +6.90 | 0.0872 | 0.0979 | 0.0689 |
| +7.15 | 0.0928 | 0.0988 | 0.0662 |
| +7.40 | 0.0962 | 0.0979 | 0.0717 |
| +7.65 | 0.0988 | 0.0968 | 0.0816 |
| +7.90 | 0.102 | 0.0967 | 0.0905 |
| +8.15 | 0.106 | 0.0985 | 0.0945 |
| +8.40 | 0.11 | 0.102 | 0.0946 |
| +8.65 | 0.114 | 0.106 | 0.094 |
| +8.90 | 0.12 | 0.108 | 0.0952 |
| +9.15 | 0.124 | 0.109 | 0.0974 |
| +9.40 | 0.122 | 0.11 | 0.0969 |
| +9.65 | 0.116 | 0.111 | 0.0923 |
| +9.90 | 0.111 | 0.112 | 0.0871 |
| +10.15 | 0.109 | 0.113 | 0.0852 |
| +10.40 | 0.108 | 0.114 | 0.0871 |
| +10.65 | 0.108 | 0.114 | 0.0913 |
| +10.90 | 0.108 | 0.113 | 0.0975 |
| +11.15 | 0.108 | 0.111 | 0.108 |
| +11.40 | 0.108 | 0.109 | 0.121 |
| +11.65 | 0.109 | 0.106 | 0.135 |
| +11.90 | 0.111 | 0.101 | 0.152 |
| +12.15 | 0.115 | 0.0985 | 0.174 |
| +12.40 | 0.12 | 0.0972 | 0.195 |
| +12.65 | 0.124 | 0.095 | 0.203 |
| +12.90 | 0.128 | 0.092 | 0.193 |
| +13.15 | 0.13 | 0.0906 | 0.172 |
| +13.40 | 0.13 | 0.0918 | 0.15 |
| +13.65 | 0.129 | 0.0941 | 0.132 |
| +13.90 | 0.126 | 0.0955 | 0.119 |
| +14.15 | 0.122 | 0.0946 | 0.112 |
| +14.40 | 0.116 | 0.0923 | 0.113 |
| +14.65 | 0.111 | 0.0908 | 0.125 |
| +14.90 | 0.107 | 0.0901 | 0.144 |
| +15.15 | 0.106 | 0.0883 | 0.159 |
| +15.40 | 0.106 | 0.0852 | 0.162 |
| +15.65 | 0.105 | 0.0819 | 0.156 |
| +15.90 | 0.105 | 0.0792 | 0.147 |
| +16.15 | 0.104 | 0.0784 | 0.139 |
| +16.40 | 0.104 | 0.0806 | 0.131 |
| +16.65 | 0.103 | 0.0852 | 0.123 |
| +16.90 | 0.103 | 0.0905 | 0.118 |
| +17.15 | 0.103 | 0.0944 | 0.116 |
| +17.40 | 0.102 | 0.0968 | 0.114 |
| +17.65 | 0.0983 | 0.0982 | 0.112 |
| +17.90 | 0.0954 | 0.0985 | 0.112 |
| +18.15 | 0.0944 | 0.097 | 0.116 |
| +18.40 |  |  | 0.124 |
| +18.65 |  |  | 0.132 |
| +18.90 |  |  | 0.136 |
| +19.15 |  |  | 0.139 |
| +19.40 |  |  | 0.14 |
| +19.65 |  |  | 0.143 |
| +19.90 |  |  | 0.144 |
| +20.15 |  |  | 0.146 |
| +20.40 |  |  | 0.148 |
| +20.65 |  |  | 0.149 |
| +20.90 |  |  | 0.148 |
| +21.15 |  |  | 0.143 |
| +21.40 |  |  | 0.139 |
| +21.65 |  |  | 0.14 |
| +21.90 |  |  | 0.145 |

#### Se

The curves' zero, the half height of SiSe2's, lies at 308.22 eV on the scale with the file's constant. The cross-sections are in Mb per atom.

| Energy (eV) | Zr2Si3Se9O (S1) | SiSe2 | ZrSe2 |
| --- | --- | --- | --- |
| -4.70 | 0.000184 | 0.000162 | 0.000167 |
| -4.45 | 0.000225 | 0.000193 | 0.000191 |
| -4.20 | 0.000263 | 0.000229 | 0.00023 |
| -3.95 | 0.000306 | 0.00027 | 0.000304 |
| -3.70 | 0.000359 | 0.000321 | 0.000382 |
| -3.45 | 0.000425 | 0.00038 | 0.000475 |
| -3.20 | 0.000501 | 0.000452 | 0.000613 |
| -2.95 | 0.000596 | 0.000536 | 0.000857 |
| -2.70 | 0.000721 | 0.00063 | 0.00131 |
| -2.45 | 0.000906 | 0.000742 | 0.00198 |
| -2.20 | 0.00121 | 0.000885 | 0.00262 |
| -1.95 | 0.00172 | 0.00106 | 0.00314 |
| -1.70 | 0.00246 | 0.0013 | 0.00414 |
| -1.45 | 0.00342 | 0.00163 | 0.00637 |
| -1.20 | 0.00467 | 0.00211 | 0.00964 |
| -0.95 | 0.00653 | 0.00289 | 0.0129 |
| -0.70 | 0.00944 | 0.00434 | 0.0153 |
| -0.45 | 0.0134 | 0.00759 | 0.0172 |
| -0.20 | 0.0187 | 0.0152 | 0.019 |
| +0.05 | 0.0263 | 0.0294 | 0.0207 |
| +0.30 | 0.0359 | 0.0451 | 0.0217 |
| +0.55 | 0.0447 | 0.0519 | 0.0209 |
| +0.80 | 0.049 | 0.0489 | 0.0188 |
| +1.05 | 0.0474 | 0.0433 | 0.0172 |
| +1.30 | 0.0409 | 0.038 | 0.0192 |
| +1.55 | 0.0331 | 0.0347 | 0.0267 |
| +1.80 | 0.0281 | 0.0344 | 0.0355 |
| +2.05 | 0.0265 | 0.0359 | 0.0378 |
| +2.30 | 0.0258 | 0.0375 | 0.0327 |
| +2.55 | 0.024 | 0.0382 | 0.0258 |
| +2.80 | 0.0212 | 0.0369 | 0.0203 |
| +3.05 | 0.0185 | 0.0336 | 0.0158 |
| +3.30 | 0.0167 | 0.0295 | 0.012 |
| +3.55 | 0.0154 | 0.0259 | 0.00926 |
| +3.80 | 0.014 | 0.0226 | 0.00788 |
| +4.05 | 0.0123 | 0.0194 | 0.008 |
| +4.30 | 0.0112 | 0.0168 | 0.00958 |
| +4.55 | 0.0114 | 0.0147 | 0.0124 |
| +4.80 | 0.0125 | 0.0129 | 0.0161 |
| +5.05 | 0.0141 | 0.0114 | 0.0202 |
| +5.30 | 0.0156 | 0.0108 | 0.0238 |
| +5.55 | 0.0167 | 0.0113 | 0.0257 |
| +5.80 | 0.0175 | 0.0129 | 0.0254 |
| +6.05 | 0.0179 | 0.0152 | 0.0241 |
| +6.30 | 0.0184 | 0.0174 | 0.0236 |
| +6.55 | 0.0194 | 0.0194 | 0.0245 |
| +6.80 | 0.0211 | 0.0207 | 0.0264 |
| +7.05 | 0.023 | 0.0214 | 0.028 |
| +7.30 | 0.0246 | 0.0219 | 0.0292 |
| +7.55 | 0.0256 | 0.0225 | 0.0301 |
| +7.80 | 0.0264 | 0.0228 | 0.0304 |
| +8.05 | 0.027 | 0.0227 | 0.0299 |
| +8.30 | 0.0273 | 0.0227 | 0.0294 |
| +8.55 | 0.0271 | 0.0226 | 0.0292 |
| +8.80 | 0.0265 | 0.0222 | 0.0289 |
| +9.05 | 0.0259 | 0.0214 | 0.0281 |
| +9.30 | 0.0255 | 0.0207 | 0.0271 |
| +9.55 | 0.0252 | 0.0202 | 0.026 |
| +9.80 | 0.025 | 0.0201 | 0.0247 |
| +10.05 | 0.0245 | 0.0202 | 0.0232 |
| +10.30 | 0.0236 | 0.0203 | 0.0216 |
| +10.55 | 0.0224 | 0.0204 | 0.02 |
| +10.80 | 0.0212 | 0.0204 | 0.0189 |
| +11.05 | 0.02 | 0.0201 | 0.0182 |
| +11.30 | 0.0191 | 0.0197 | 0.0176 |
| +11.55 | 0.0188 | 0.0195 | 0.017 |
| +11.80 | 0.0188 | 0.0197 | 0.0165 |
| +12.05 | 0.0192 | 0.0199 | 0.0158 |
| +12.30 | 0.0195 | 0.02 | 0.0152 |
| +12.55 | 0.0197 | 0.0201 | 0.0152 |
| +12.80 | 0.02 | 0.0205 | 0.0157 |
| +13.05 | 0.0204 | 0.0208 | 0.0163 |
| +13.30 | 0.0209 | 0.0208 | 0.0166 |
| +13.55 | 0.0211 | 0.0205 | 0.0167 |
| +13.80 | 0.0206 | 0.0203 | 0.0166 |
| +14.05 | 0.0199 | 0.0208 | 0.0161 |
| +14.30 | 0.0192 | 0.0217 | 0.0156 |
| +14.55 | 0.0187 | 0.0223 | 0.0154 |
| +14.80 | 0.0184 | 0.022 | 0.0157 |
| +15.05 | 0.0182 | 0.0212 | 0.0165 |
| +15.30 | 0.0179 | 0.0204 | 0.0174 |
| +15.55 | 0.0176 | 0.0201 | 0.0178 |
| +15.80 | 0.0174 | 0.02 | 0.0178 |
| +16.05 | 0.0174 | 0.02 | 0.0176 |
| +16.30 | 0.0175 | 0.0198 | 0.0173 |
| +16.55 | 0.0175 | 0.0197 | 0.017 |
| +16.80 | 0.0176 | 0.0198 | 0.0171 |
| +17.05 | 0.0179 | 0.0202 | 0.0179 |
| +17.30 |  | 0.0208 | 0.0188 |
| +17.55 |  | 0.0217 |  |
| +17.80 |  | 0.0224 |  |
| +18.05 |  | 0.0226 |  |
| +18.30 |  | 0.0225 |  |
| +18.55 |  | 0.0223 |  |
| +18.80 |  | 0.0219 |  |
| +19.05 |  | 0.0214 |  |

#### Zr

The curves' zero, the half height of ZrSe2's, lies at 227.98 eV on the scale with the file's constant. The cross-sections are in Mb per atom.

| Energy (eV) | Zr2Si3Se9O (S1) | ZrSe2 |
| --- | --- | --- |
| -10.00 | 0.0000181 | 0 |
| -9.75 | 0.0000219 | 0 |
| -9.50 | 0.0000269 | 0 |
| -9.25 | 0.0000332 | 0 |
| -9.00 | 0.000041 | 0 |
| -8.75 | 0.0000513 | 0 |
| -8.50 | 0.0000659 | 0 |
| -8.25 | 0.0000877 | 0.0000322 |
| -8.00 | 0.000125 | 0.0000475 |
| -7.75 | 0.000203 | 0.0000783 |
| -7.50 | 0.00038 | 0.000131 |
| -7.25 | 0.000741 | 0.000187 |
| -7.00 | 0.00127 | 0.000219 |
| -6.75 | 0.0017 | 0.000234 |
| -6.50 | 0.00171 | 0.000275 |
| -6.25 | 0.00136 | 0.000383 |
| -6.00 | 0.00103 | 0.000578 |
| -5.75 | 0.000948 | 0.000825 |
| -5.50 | 0.00101 | 0.00104 |
| -5.25 | 0.00111 | 0.00116 |
| -5.00 | 0.00124 | 0.00121 |
| -4.75 | 0.00142 | 0.00125 |
| -4.50 | 0.00165 | 0.0013 |
| -4.25 | 0.00194 | 0.00127 |
| -4.00 | 0.00225 | 0.00112 |
| -3.75 | 0.00254 | 0.000918 |
| -3.50 | 0.00274 | 0.000808 |
| -3.25 | 0.00281 | 0.00091 |
| -3.00 | 0.00284 | 0.00121 |
| -2.75 | 0.00291 | 0.00155 |
| -2.50 | 0.00305 | 0.0018 |
| -2.25 | 0.00334 | 0.00196 |
| -2.00 | 0.00394 | 0.0021 |
| -1.75 | 0.00483 | 0.00232 |
| -1.50 | 0.00564 | 0.00272 |
| -1.25 | 0.00619 | 0.00344 |
| -1.00 | 0.00672 | 0.00462 |
| -0.75 | 0.00753 | 0.00637 |
| -0.50 | 0.00877 | 0.00851 |
| -0.25 | 0.0106 | 0.0107 |
| +0.00 | 0.0127 | 0.0126 |
| +0.25 | 0.0149 | 0.0142 |
| +0.50 | 0.0164 | 0.0151 |
| +0.75 | 0.017 | 0.0153 |
| +1.00 | 0.0171 | 0.0151 |
| +1.25 | 0.0168 | 0.0155 |
| +1.50 | 0.0166 | 0.0168 |
| +1.75 | 0.0165 | 0.0192 |
| +2.00 | 0.0166 | 0.0216 |
| +2.25 | 0.0168 | 0.0233 |
| +2.50 | 0.0173 | 0.0241 |
| +2.75 | 0.0178 | 0.0245 |
| +3.00 | 0.018 | 0.0244 |
| +3.25 | 0.0178 | 0.0236 |
| +3.50 | 0.0173 | 0.0222 |
| +3.75 | 0.0169 | 0.0204 |
| +4.00 | 0.0165 | 0.018 |
| +4.25 | 0.0161 | 0.015 |
| +4.50 | 0.0156 | 0.0121 |
| +4.75 | 0.0152 | 0.00995 |
| +5.00 | 0.015 | 0.00867 |
| +5.25 | 0.0152 | 0.00818 |
| +5.50 | 0.0157 | 0.00832 |
| +5.75 | 0.0163 | 0.00898 |
| +6.00 | 0.0168 | 0.00989 |
| +6.25 | 0.0169 | 0.0107 |
| +6.50 | 0.0168 | 0.0113 |
| +6.75 | 0.0165 | 0.0118 |
| +7.00 | 0.0161 | 0.0124 |
| +7.25 | 0.0155 | 0.0132 |
| +7.50 | 0.0146 | 0.0142 |
| +7.75 | 0.0138 | 0.0151 |
| +8.00 | 0.0132 | 0.0156 |
| +8.25 | 0.013 | 0.0156 |
| +8.50 | 0.013 | 0.0154 |
| +8.75 | 0.0129 | 0.015 |
| +9.00 | 0.0127 | 0.0145 |
| +9.25 | 0.0126 | 0.0137 |
| +9.50 | 0.0124 | 0.0132 |
| +9.75 | 0.0122 | 0.0134 |
| +10.00 | 0.0121 | 0.0139 |
| +10.25 | 0.012 | 0.014 |
| +10.50 | 0.0119 | 0.0135 |
| +10.75 | 0.0118 | 0.0125 |
| +11.00 | 0.0118 | 0.0116 |
| +11.25 | 0.0118 | 0.011 |
| +11.50 | 0.0116 | 0.0105 |
| +11.75 | 0.0112 | 0.0103 |
| +12.00 |  | 0.0104 |

| Element | Phase | Fitted shift (eV) | The fit's uncertainty (eV) | Difference of image energies (eV) |
| --- | --- | --- | --- | --- |
| Si | Zr2Si3Se9O (S1) | +0.63 | 0.08 | none |

| Element | Phase | Reference | Up to five most prominent maxima, in eV (height in Mb) | Misfit to the reference (%) | Shift that aligns them (eV) |
| --- | --- | --- | --- | --- | --- |
| O | Zr2Si3Se9O (S1) | SiO2 | -1.7 (1.41), +0.6 (0.874), +12.7 (0.662) | 33.3 | shapes differ |
| O | SiO2 | SiO2 | +0.9 (2.23), +7.8 (0.656) | the reference |  |
| Si | Zr2Si3Se9O (S1) | SiSe2 | +1.4 (0.533), +9.2 (0.124), +13.3 (0.13) | 13.4 | +0.63 ± 0.08 |
| Si | SiSe2 | SiSe2 | +0.7 (0.571), +10.6 (0.114) | the reference |  |
| Si | SiO2 | SiSe2 | +4.9 (1.27), +12.6 (0.203), +15.3 (0.163) | 40.4 | shapes differ |
| Se | Zr2Si3Se9O (S1) | SiSe2 | +0.8 (0.0492), +8.3 (0.0273), +13.5 (0.0211) | 22.0 | shapes differ |
| Se | SiSe2 | SiSe2 | +0.6 (0.0519), +2.6 (0.0382), +7.8 (0.0228), +14.6 (0.0223), +18.0 (0.0226) | the reference |  |
| Se | ZrSe2 | SiSe2 | +0.3 (0.0217), +2.0 (0.0381), +5.6 (0.0258), +7.7 (0.0304), +13.6 (0.0167) | 37.8 | shapes differ |
| Zr | Zr2Si3Se9O (S1) | ZrSe2 | -6.6 (0.00177), +0.8 (0.0171), +3.0 (0.018), +6.2 (0.0169) | 28.1 | shapes differ |
| Zr | ZrSe2 | ZrSe2 | +2.8 (0.0246), +8.1 (0.0157), +10.2 (0.0141) | the reference |  |

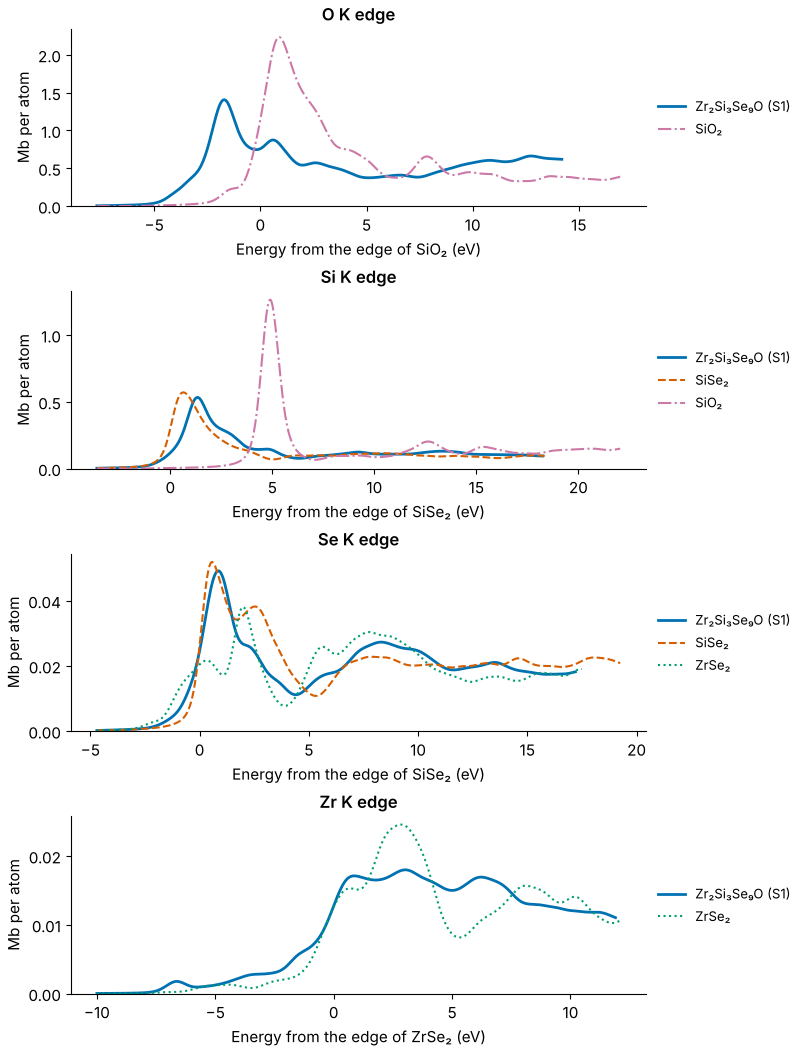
The K edges of a powder of Zr2Si3Se9O (S1) and of its competing phases, with a whole core hole, in r²SCAN. Lines are broadened by a Gaussian of 0.7 eV and a Lorentzian of 0.4 eV. The hole's lifetime isn't included, and would blur a heavy element's edge much more.

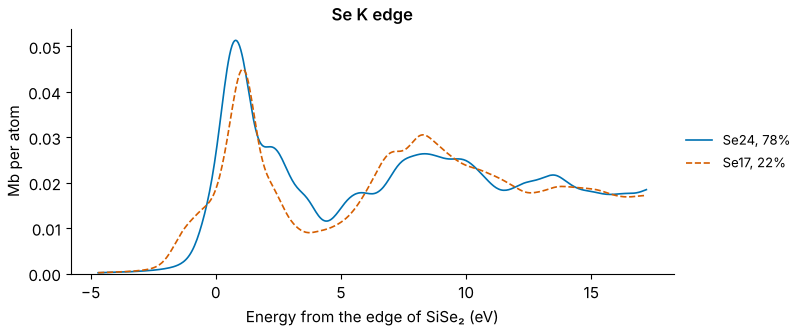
The K edges of single sites of Zr2Si3Se9O (S1), each with the share of the element's atoms that it stands for.

Each is the whole time from the start to the converged result. Like runs can differ several times over from one machine to another.

```
```

Further known sources of error: a numerical error that none of the above covers.

